# Simulated properties of KRbTlP3O9, polymorph F1 (part 3 of 7)

The nominal charges in KRbTlP3O9 are K +1, Rb +1, Tl +1, P +5 and O -2. A structure search gave the polymorphs and their orderings their names. “The learned potential” is the interatomic potential of that search. Our DFT code, like VASP, is a plane-wave DFT code. These logs supplement a report on the compound, whose other calculations supply the inputs that aren't derived here.

F1-1250, an ordering of polymorph F1, as relaxed in r²SCAN+rVV10 with no U, in fractional coordinates:
P1; a 7.574, b 10.395, c 11.915, α 85.5, β 84.4, γ 87.1
K 0.941 0.285 0.094
Rb 0.736 0.044 0.910
K 0.140 0.141 0.408
Rb 0.609 0.619 0.085
K 0.198 0.525 0.590
Rb 0.798 0.471 0.409
Rb 0.263 0.951 0.091
K 0.864 0.857 0.587
Tl 0.536 0.188 0.591
Tl 0.403 0.372 0.910
Tl 0.071 0.702 0.904
Tl 0.459 0.809 0.411
P 0.276 0.898 0.677
P 0.459 0.223 0.184
P 0.379 0.438 0.324
P 0.214 0.111 0.822
P 0.959 0.225 0.672
P 0.122 0.557 0.178
P 0.045 0.769 0.327
P 0.880 0.435 0.817
P 0.614 0.562 0.678
P 0.782 0.884 0.183
P 0.724 0.101 0.323
P 0.547 0.781 0.815
O 0.477 0.871 0.710
O 0.488 0.365 0.222
O 0.183 0.462 0.283
O 0.180 0.968 0.785
O 0.875 0.099 0.669
O 0.267 0.202 0.182
O 0.819 0.222 0.320
O 0.408 0.127 0.823
O 0.286 0.990 0.575
O 0.585 0.206 0.081
O 0.359 0.350 0.429
O 0.092 0.131 0.926
O 0.154 0.203 0.716
O 0.148 0.698 0.221
O 0.846 0.791 0.288
O 0.848 0.295 0.775
O 0.518 0.441 0.678
O 0.932 0.534 0.173
O 0.467 0.563 0.324
O 0.074 0.457 0.814
O 0.980 0.315 0.569
O 0.250 0.545 0.077
O 0.032 0.680 0.430
O 0.763 0.447 0.924
O 0.811 0.532 0.716
O 0.818 0.026 0.217
O 0.523 0.130 0.289
O 0.514 0.637 0.782
O 0.185 0.774 0.676
O 0.588 0.867 0.185
O 0.128 0.896 0.327
O 0.741 0.800 0.809
O 0.636 0.652 0.575
O 0.900 0.863 0.078
O 0.710 0.011 0.427
O 0.431 0.801 0.920
Rb has 7 O at 2.82–3.15 Å; K has 7 O at 2.71–3.16 Å; Tl has 7 O at 2.80–3.15 Å; P has 4 O at 1.48–1.62 Å.
By those neighbours, the Rb polyhedra share edges with one another and form isolated groups; the K polyhedra share edges with one another and form isolated groups; the Tl polyhedra share edges with one another and form isolated groups; the P polyhedra share corners with one another and form chains. All the bonds between cations and anions together form a three-dimensional network.

F1-287, an ordering of polymorph F1, as relaxed in r²SCAN+rVV10 with no U, in fractional coordinates:
P1; a 7.542, b 10.428, c 11.920, α 85.7, β 84.2, γ 87.0
K 0.536 0.193 0.590
Rb 0.739 0.044 0.908
K 0.135 0.139 0.411
Rb 0.392 0.372 0.915
K 0.265 0.954 0.091
K 0.859 0.856 0.593
Rb 0.062 0.709 0.906
Rb 0.465 0.806 0.409
Tl 0.930 0.291 0.096
Tl 0.598 0.625 0.089
Tl 0.199 0.521 0.589
Tl 0.800 0.477 0.413
P 0.283 0.899 0.673
P 0.454 0.213 0.185
P 0.387 0.432 0.322
P 0.222 0.108 0.819
P 0.957 0.224 0.674
P 0.123 0.558 0.184
P 0.042 0.776 0.323
P 0.877 0.436 0.819
P 0.612 0.560 0.679
P 0.789 0.891 0.176
P 0.724 0.101 0.325
P 0.542 0.777 0.818
O 0.480 0.866 0.711
O 0.484 0.358 0.217
O 0.187 0.462 0.287
O 0.183 0.968 0.780
O 0.869 0.101 0.670
O 0.261 0.191 0.187
O 0.814 0.226 0.323
O 0.417 0.126 0.812
O 0.306 0.992 0.572
O 0.575 0.195 0.080
O 0.371 0.344 0.426
O 0.108 0.125 0.926
O 0.153 0.202 0.716
O 0.153 0.699 0.223
O 0.846 0.796 0.281
O 0.847 0.296 0.777
O 0.523 0.436 0.677
O 0.929 0.538 0.183
O 0.479 0.556 0.320
O 0.070 0.457 0.818
O 0.979 0.313 0.571
O 0.246 0.543 0.080
O 0.021 0.691 0.429
O 0.755 0.450 0.923
O 0.811 0.533 0.717
O 0.820 0.031 0.218
O 0.522 0.126 0.291
O 0.508 0.633 0.784
O 0.187 0.779 0.667
O 0.595 0.874 0.170
O 0.130 0.900 0.321
O 0.736 0.794 0.817
O 0.631 0.651 0.577
O 0.919 0.875 0.075
O 0.713 0.014 0.429
O 0.419 0.799 0.921
Rb has 7 O at 2.83–3.15 Å; K has 7 O at 2.74–3.13 Å; Tl has 7 O at 2.80–3.19 Å; P has 4 O at 1.48–1.62 Å.
By those neighbours, the Rb polyhedra share edges with one another and form isolated groups and chains; the K polyhedra share edges with one another and form isolated groups; the Tl polyhedra share edges with one another and form isolated groups; the P polyhedra share corners with one another and form chains. All the bonds between cations and anions together form a three-dimensional network.

F1-2576, an ordering of polymorph F1, as relaxed in r²SCAN+rVV10 with no U, in fractional coordinates:
P1; a 7.499, b 10.498, c 11.928, α 86.2, β 84.0, γ 86.7
Rb 0.929 0.289 0.090
K 0.727 0.040 0.912
Rb 0.135 0.138 0.412
K 0.603 0.624 0.090
K 0.194 0.520 0.594
K 0.404 0.376 0.907
Rb 0.806 0.471 0.407
Rb 0.468 0.800 0.413
Tl 0.532 0.187 0.593
Tl 0.265 0.959 0.091
Tl 0.874 0.856 0.589
Tl 0.075 0.707 0.910
P 0.287 0.892 0.681
P 0.451 0.222 0.175
P 0.383 0.439 0.317
P 0.206 0.106 0.825
P 0.943 0.227 0.684
P 0.129 0.558 0.170
P 0.058 0.769 0.317
P 0.877 0.442 0.825
P 0.619 0.562 0.681
P 0.787 0.886 0.179
P 0.709 0.101 0.321
P 0.558 0.779 0.821
O 0.487 0.871 0.719
O 0.489 0.361 0.215
O 0.184 0.465 0.276
O 0.180 0.964 0.785
O 0.850 0.105 0.684
O 0.255 0.208 0.176
O 0.799 0.223 0.323
O 0.399 0.128 0.828
O 0.301 0.980 0.578
O 0.573 0.203 0.071
O 0.360 0.357 0.423
O 0.075 0.122 0.926
O 0.144 0.198 0.720
O 0.160 0.698 0.210
O 0.856 0.793 0.282
O 0.841 0.300 0.789
O 0.520 0.443 0.682
O 0.934 0.542 0.165
O 0.476 0.561 0.313
O 0.073 0.456 0.826
O 0.963 0.314 0.581
O 0.261 0.537 0.070
O 0.048 0.680 0.420
O 0.750 0.465 0.926
O 0.820 0.532 0.717
O 0.815 0.027 0.218
O 0.511 0.128 0.280
O 0.522 0.638 0.785
O 0.203 0.767 0.679
O 0.593 0.863 0.181
O 0.143 0.893 0.317
O 0.754 0.800 0.814
O 0.642 0.648 0.576
O 0.909 0.873 0.073
O 0.686 0.014 0.425
O 0.443 0.797 0.928
K has 7 O at 2.75–3.16 Å; Rb has 7 O at 2.81–3.17 Å; Tl has 7 O at 2.78–3.15 Å; P has 4 O at 1.48–1.62 Å.
By those neighbours, the K polyhedra share edges with one another and form isolated groups; the Rb polyhedra share edges with one another and form chains; the Tl polyhedra share edges with one another and form isolated groups; the P polyhedra share corners with one another and form chains. All the bonds between cations and anions together form a three-dimensional network.

A calculation below may use another cell or other axes, or relax the structure again.

## Vibrations at the zone centre, in DFT: polymorph F1 of KRbTlP3O9

Polymorph F1 of KRbTlP3O9 has several orderings, and each that is calculated stands for those nearest to it. At 300 K, ordering F1-1250 (P1) stands for 39%, ordering F1-287 (P1) stands for 36% and ordering F1-2576 (P1) stands for 14% of the polymorph. Orderings that stand for the other 11% weren't taken further.

### Ordering F1-2576 (P1)

#### The relaxed cell

Frequencies are curvatures of the energy at its minimum, and a low one moves a lot with a small error in the structure. So the cell and the atoms were relaxed again with the settings that give the forces: r²SCAN+rVV10 in our DFT code, with projector-augmented waves up to 500 eV and a mesh of 3×3×2 k-points through Γ. All the runs here are without spin polarisation or spin–orbit coupling. Our DFT code's steps follow, between which the energy can also shift slightly as the basis follows the cell. The aim was forces under 0.004 eV/Å and stresses under 0.01 GPa.

| Step | Energy above the lowest (meV/atom) | Largest force component (eV/Å) | Pressure (GPa) |
| --- | --- | --- | --- |
| 1 | 0.029 | 0.0896 | 0.190 |
| 2 | 0.006 | 0.0421 | 0.137 |
| 3 | 0.002 | 0.0145 | 0.022 |
| 4 | 0.002 | 0.0087 | -0.005 |
| 5 | 0.002 | 0.0042 | -0.008 |
| 6 | 0.001 | 0.0040 | -0.003 |
| 7 | 0.000 | 0.0040 | -0.003 |

The volume went from 15.509 to 15.513 Å³ per atom. The total energy at rest is -1578.3441 eV per atom, which compares only with runs of the same build and settings. The space group is P1 and the point group 1. The gap on this mesh is 5.29 eV. The primitive cell that it returned, averaged over that symmetry, has these vectors, as rows in Å. They fix the Cartesian axes x, y and z of every tensor below:

```
 7.4995  -0.0039   0.0000
 0.6002  10.4836   0.0010
 1.2412   0.7289  11.8382
```

| Atom | Fractional coordinates in the primitive cell |
| --- | --- |
| Rb1 | 0.92868 0.28861 0.08990 |
| Rb2 | 0.13485 0.13760 0.41181 |
| Rb3 | 0.80585 0.47050 0.40657 |
| Rb4 | 0.46811 0.80006 0.41256 |
| Tl1 | 0.53140 0.18728 0.59266 |
| Tl2 | 0.26478 0.95844 0.09093 |
| Tl3 | 0.87440 0.85647 0.58871 |
| Tl4 | 0.07541 0.70693 0.91024 |
| K1 | 0.72652 0.04021 0.91173 |
| K2 | 0.60326 0.62342 0.09023 |
| K3 | 0.19363 0.51953 0.59439 |
| K4 | 0.40366 0.37593 0.90660 |
| P1 | 0.28662 0.89247 0.68062 |
| P2 | 0.45118 0.22206 0.17536 |
| P3 | 0.38290 0.43929 0.31691 |
| P4 | 0.20562 0.10606 0.82494 |
| P5 | 0.94292 0.22665 0.68373 |
| P6 | 0.12851 0.55759 0.17010 |
| P7 | 0.05755 0.76845 0.31739 |
| P8 | 0.87690 0.44204 0.82492 |
| P9 | 0.61959 0.56238 0.68020 |
| P10 | 0.78706 0.88584 0.17903 |
| P11 | 0.70904 0.10157 0.32147 |
| P12 | 0.55820 0.77907 0.82100 |
| O1 | 0.48685 0.87070 0.71866 |
| O2 | 0.48855 0.36132 0.21500 |
| O3 | 0.18416 0.46452 0.27591 |
| O4 | 0.18034 0.96410 0.78515 |
| O5 | 0.84983 0.10473 0.68442 |
| O6 | 0.25486 0.20763 0.17586 |
| O7 | 0.79980 0.22348 0.32313 |
| O8 | 0.39949 0.12800 0.82813 |
| O9 | 0.30073 0.98014 0.57732 |
| O10 | 0.57350 0.20234 0.07097 |
| O11 | 0.35933 0.35718 0.42338 |
| O12 | 0.07487 0.12172 0.92604 |
| O13 | 0.14351 0.19764 0.71993 |
| O14 | 0.16005 0.69788 0.21044 |
| O15 | 0.85561 0.79290 0.28213 |
| O16 | 0.84131 0.30034 0.78913 |
| O17 | 0.52071 0.44338 0.68117 |
| O18 | 0.93364 0.54224 0.16529 |
| O19 | 0.47634 0.56080 0.31341 |
| O20 | 0.07338 0.45590 0.82620 |
| O21 | 0.96242 0.31409 0.58050 |
| O22 | 0.25988 0.53735 0.06958 |
| O23 | 0.04806 0.67936 0.42010 |
| O24 | 0.74952 0.46500 0.92632 |
| O25 | 0.81987 0.53193 0.71744 |
| O26 | 0.81577 0.02700 0.21836 |
| O27 | 0.51122 0.12795 0.27971 |
| O28 | 0.52221 0.63836 0.78512 |
| O29 | 0.20335 0.76692 0.67867 |
| O30 | 0.59313 0.86300 0.18029 |
| O31 | 0.14371 0.89272 0.31777 |
| O32 | 0.75421 0.79985 0.81398 |
| O33 | 0.64229 0.64860 0.57614 |
| O34 | 0.90926 0.87240 0.07345 |
| O35 | 0.68683 0.01458 0.42513 |
| O36 | 0.44337 0.79698 0.92857 |

#### Displaced cells and force constants

Each atom that symmetry doesn't relate to an earlier one was moved by 0.015 Å, in as many directions as its site's symmetry needs, and in both senses unless symmetry turns one into the other. That takes 360 cells, where there would be 360 without symmetry. Our DFT code returned these energies in eV (at zero smearing) and forces along x, y and z in eV/Å, with the shifts in Å:

```
at rest; energy -94700.645212
Rb1 -0.00026 -0.00032 -0.00001
Rb2 -0.00002 -0.00009 0.00011
Rb3 0.00011 -0.00032 0.00002
Rb4 0.00027 0.00014 -0.00023
Tl1 -0.00013 -0.00027 -0.00013
Tl2 -0.00001 -0.00019 0.00004
Tl3 -0.00019 0.00000 0.00018
Tl4 -0.00013 0.00032 -0.00008
K1 -0.00016 0.00014 0.00007
K2 0.00013 0.00006 0.00009
K3 -0.00012 0.00012 -0.00007
K4 -0.00014 -0.00002 -0.00034
P1 0.00109 -0.00083 0.00146
P2 0.00203 -0.00038 0.00225
P3 -0.00063 0.00020 -0.00227
P4 0.00057 0.00007 -0.00356
P5 0.00053 0.00056 0.00106
P6 0.00112 0.00230 0.00398
P7 -0.00170 -0.00216 -0.00325
P8 -0.00016 -0.00015 -0.00139
P9 0.00210 0.00113 0.00199
P10 0.00193 -0.00056 0.00208
P11 -0.00003 -0.00150 -0.00224
P12 -0.00120 -0.00283 -0.00328
O1 -0.00073 0.00256 0.00094
O2 -0.00221 0.00061 -0.00054
O3 0.00055 -0.00129 -0.00147
O4 0.00001 0.00026 -0.00080
O5 0.00003 0.00002 0.00043
O6 0.00055 0.00000 -0.00009
O7 0.00004 0.00017 0.00003
O8 -0.00098 0.00064 0.00107
O9 0.00023 0.00012 0.00033
O10 0.00046 0.00021 -0.00052
O11 -0.00015 0.00053 0.00054
O12 0.00007 -0.00022 0.00104
O13 0.00001 -0.00074 0.00043
O14 0.00032 -0.00093 -0.00010
O15 -0.00007 0.00205 0.00091
O16 0.00018 0.00046 -0.00027
O17 -0.00018 0.00078 -0.00010
O18 -0.00050 -0.00033 -0.00045
O19 0.00077 -0.00112 0.00069
O20 0.00016 -0.00009 -0.00074
O21 0.00012 -0.00006 0.00006
O22 -0.00030 -0.00011 -0.00037
O23 0.00016 0.00017 0.00010
O24 -0.00080 0.00004 -0.00004
O25 -0.00042 -0.00088 0.00086
O26 -0.00114 0.00036 -0.00015
O27 -0.00070 0.00106 0.00080
O28 -0.00136 -0.00029 0.00096
O29 -0.00066 -0.00008 -0.00021
O30 -0.00047 -0.00045 -0.00018
O31 0.00015 0.00017 0.00035
O32 0.00057 0.00034 0.00031
O33 0.00023 0.00007 -0.00020
O34 0.00033 0.00036 0.00014
O35 0.00007 -0.00009 -0.00025
O36 0.00069 0.00028 0.00004

Rb1 moved by 0.01500 -0.00001 0.00000; energy -94700.644884
Rb1 -0.04344 -0.00040 -0.00133
Rb2 0.00005 -0.00049 0.00157
Rb3 -0.00054 -0.00065 -0.00026
Rb4 0.00046 0.00015 -0.00023
Tl1 0.00017 -0.00024 -0.00046
Tl2 0.00141 -0.00317 0.00004
Tl3 -0.00037 0.00007 0.00017
Tl4 -0.00081 0.00066 -0.00061
K1 0.00011 0.00231 0.00177
K2 0.00122 -0.00211 -0.00008
K3 -0.00014 0.00010 -0.00005
K4 0.00420 0.00033 -0.00164
P1 0.00147 -0.00128 0.00085
P2 0.03027 0.00192 -0.00316
P3 0.00544 -0.00236 -0.00380
P4 0.00242 -0.00160 -0.00846
P5 -0.00159 0.00200 0.00210
P6 0.00040 0.01147 0.00844
P7 -0.00299 -0.00186 -0.00251
P8 -0.00651 -0.00118 0.00514
P9 0.00318 0.00076 0.00244
P10 0.00166 0.00263 0.00237
P11 0.00088 0.00231 -0.00808
P12 -0.00052 -0.00342 -0.00348
O1 -0.00102 0.00278 0.00097
O2 -0.00801 0.00136 0.00255
O3 -0.00236 -0.00182 -0.00312
O4 -0.00026 0.00110 0.00014
O5 0.00033 -0.00030 0.00013
O6 0.00582 -0.00334 0.00525
O7 0.00229 0.00052 -0.00149
O8 -0.00214 0.00089 0.00193
O9 0.00005 0.00014 0.00050
O10 0.00327 0.00240 0.00206
O11 -0.00117 0.00076 0.00106
O12 0.00170 -0.00250 -0.00094
O13 0.00082 -0.00138 0.00172
O14 0.00101 -0.00190 -0.00116
O15 0.00067 0.00125 0.00121
O16 0.00151 -0.00054 -0.00246
O17 -0.00050 0.00075 -0.00008
O18 0.00217 0.00055 -0.00037
O19 -0.00041 -0.00070 0.00112
O20 0.00332 -0.00062 -0.00042
O21 0.00055 -0.00027 -0.00040
O22 -0.00144 -0.00338 -0.00106
O23 0.00042 0.00020 -0.00029
O24 0.00289 -0.00101 -0.00018
O25 -0.00029 -0.00047 -0.00060
O26 -0.00052 -0.00121 -0.00033
O27 -0.00379 0.00095 0.00178
O28 -0.00165 0.00015 0.00109
O29 -0.00067 0.00010 0.00000
O30 -0.00103 -0.00089 -0.00028
O31 0.00049 0.00032 -0.00005
O32 0.00046 0.00032 0.00031
O33 0.00009 0.00023 -0.00030
O34 0.00106 -0.00030 -0.00017
O35 -0.00021 -0.00071 0.00067
O36 0.00015 0.00065 0.00051

Rb1 moved by -0.01500 0.00001 0.00000; energy -94700.644891
Rb1 0.04304 0.00043 0.00100
Rb2 -0.00011 0.00032 -0.00134
Rb3 0.00076 -0.00001 0.00029
Rb4 0.00008 0.00012 -0.00023
Tl1 -0.00043 -0.00030 0.00021
Tl2 -0.00145 0.00275 0.00004
Tl3 0.00000 -0.00007 0.00019
Tl4 0.00055 -0.00002 0.00044
K1 -0.00041 -0.00205 -0.00166
K2 -0.00094 0.00224 0.00025
K3 -0.00011 0.00014 -0.00008
K4 -0.00448 -0.00034 0.00090
P1 0.00070 -0.00039 0.00207
P2 -0.02630 -0.00282 0.00782
P3 -0.00674 0.00284 -0.00064
P4 -0.00135 0.00174 0.00137
P5 0.00265 -0.00087 0.00003
P6 0.00167 -0.00679 -0.00049
P7 -0.00042 -0.00247 -0.00399
P8 0.00623 0.00086 -0.00783
P9 0.00104 0.00149 0.00153
P10 0.00221 -0.00373 0.00180
P11 -0.00080 -0.00530 0.00365
P12 -0.00187 -0.00223 -0.00308
O1 -0.00044 0.00235 0.00092
O2 0.00360 -0.00021 -0.00371
O3 0.00351 -0.00080 0.00019
O4 0.00029 -0.00059 -0.00177
O5 -0.00028 0.00033 0.00072
O6 -0.00386 0.00308 -0.00504
O7 -0.00222 -0.00020 0.00159
O8 0.00020 0.00040 0.00022
O9 0.00041 0.00010 0.00015
O10 -0.00320 -0.00222 -0.00311
O11 0.00087 0.00030 -0.00001
O12 -0.00156 0.00203 0.00297
O13 -0.00079 -0.00010 -0.00088
O14 -0.00035 0.00004 0.00095
O15 -0.00080 0.00285 0.00060
O16 -0.00116 0.00144 0.00190
O17 0.00014 0.00080 -0.00011
O18 -0.00314 -0.00120 -0.00054
O19 0.00195 -0.00158 0.00024
O20 -0.00299 0.00046 -0.00109
O21 -0.00030 0.00014 0.00052
O22 0.00089 0.00312 0.00031
O23 -0.00009 0.00014 0.00049
O24 -0.00457 0.00119 -0.00003
O25 -0.00057 -0.00129 0.00231
O26 -0.00179 0.00190 0.00003
O27 0.00236 0.00121 -0.00026
O28 -0.00107 -0.00072 0.00084
O29 -0.00065 -0.00025 -0.00042
O30 0.00007 -0.00001 -0.00008
O31 -0.00018 0.00002 0.00074
O32 0.00068 0.00036 0.00032
O33 0.00037 -0.00008 -0.00010
O34 -0.00040 0.00101 0.00044
O35 0.00033 0.00051 -0.00116
O36 0.00123 -0.00009 -0.00042

Rb1 moved by 0.00086 0.01498 0.00000; energy -94700.644867
Rb1 -0.00323 -0.04564 -0.00250
Rb2 -0.00047 -0.00065 -0.00097
Rb3 -0.00021 -0.00044 0.00234
Rb4 0.00038 0.00107 -0.00043
Tl1 -0.00007 -0.00105 0.00002
Tl2 -0.00246 0.00405 -0.00054
Tl3 -0.00027 0.00080 -0.00008
Tl4 -0.00011 0.00367 -0.00139
K1 0.00185 0.00235 0.00283
K2 -0.00193 0.00369 0.00013
K3 -0.00002 0.00011 -0.00018
K4 0.00032 -0.00218 -0.00111
P1 0.00062 0.00156 0.00243
P2 0.00258 -0.00831 -0.00135
P3 0.00320 -0.00308 -0.00011
P4 -0.00307 0.00259 0.00554
P5 0.00255 -0.00228 0.00140
P6 0.01449 0.01694 0.01236
P7 -0.00346 0.00342 -0.00146
P8 -0.00146 -0.00369 -0.01297
P9 0.00057 0.00173 0.00109
P10 0.00315 0.00951 0.00106
P11 0.00413 -0.00268 -0.01278
P12 -0.00127 -0.00049 -0.00354
O1 -0.00011 0.00169 0.00125
O2 -0.00131 0.00596 0.00095
O3 -0.00424 -0.00039 -0.00492
O4 0.00041 -0.00247 -0.00282
O5 -0.00014 0.00072 -0.00007
O6 -0.00228 0.00283 -0.00063
O7 0.00071 0.00376 -0.00024
O8 0.00073 0.00074 -0.00097
O9 0.00032 -0.00043 0.00025
O10 0.00415 0.00447 -0.00001
O11 -0.00077 0.00215 -0.00072
O12 -0.00131 0.00625 0.00588
O13 -0.00116 0.00065 -0.00248
O14 -0.00069 -0.00659 -0.00302
O15 0.00177 -0.00118 0.00248
O16 -0.00007 0.00452 0.00139
O17 0.00012 0.00113 0.00023
O18 -0.00097 0.00946 0.00217
O19 0.00049 -0.00099 -0.00026
O20 -0.00042 0.00040 0.00238
O21 -0.00016 0.00109 -0.00022
O22 -0.00425 -0.00285 -0.00021
O23 0.00035 -0.00137 -0.00017
O24 -0.00241 0.00387 0.00019
O25 0.00061 -0.00132 0.00306
O26 -0.00223 -0.00115 0.00088
O27 -0.00165 0.00232 0.00165
O28 -0.00121 -0.00149 0.00087
O29 -0.00092 -0.00128 0.00017
O30 -0.00117 -0.00295 0.00006
O31 0.00002 -0.00216 0.00090
O32 0.00076 -0.00071 0.00045
O33 0.00044 -0.00059 0.00003
O34 0.00036 -0.00338 -0.00007
O35 -0.00025 -0.00039 0.00217
O36 0.00070 -0.00131 -0.00030

Rb1 moved by -0.00086 -0.01498 0.00000; energy -94700.644882
Rb1 0.00260 0.04416 0.00251
Rb2 0.00043 0.00050 0.00118
Rb3 0.00043 -0.00023 -0.00228
Rb4 0.00016 -0.00079 -0.00004
Tl1 -0.00019 0.00050 -0.00028
Tl2 0.00247 -0.00443 0.00063
Tl3 -0.00010 -0.00080 0.00044
Tl4 -0.00014 -0.00301 0.00119
K1 -0.00219 -0.00206 -0.00272
K2 0.00216 -0.00354 0.00004
K3 -0.00022 0.00012 0.00004
K4 -0.00060 0.00212 0.00044
P1 0.00155 -0.00321 0.00047
P2 0.00147 0.00755 0.00577
P3 -0.00441 0.00340 -0.00444
P4 0.00422 -0.00245 -0.01268
P5 -0.00149 0.00341 0.00072
P6 -0.01206 -0.01208 -0.00423
P7 0.00006 -0.00772 -0.00502
P8 0.00112 0.00332 0.01016
P9 0.00363 0.00051 0.00288
P10 0.00067 -0.01062 0.00317
P11 -0.00422 -0.00019 0.00839
P12 -0.00113 -0.00516 -0.00304
O1 -0.00134 0.00343 0.00065
O2 -0.00312 -0.00468 -0.00199
O3 0.00528 -0.00215 0.00194
O4 -0.00039 0.00296 0.00120
O5 0.00019 -0.00069 0.00093
O6 0.00339 -0.00280 0.00048
O7 -0.00064 -0.00345 0.00032
O8 -0.00270 0.00053 0.00311
O9 0.00014 0.00067 0.00041
O10 -0.00336 -0.00405 -0.00102
O11 0.00046 -0.00107 0.00180
O12 0.00164 -0.00697 -0.00422
O13 0.00119 -0.00213 0.00334
O14 0.00133 0.00471 0.00279
O15 -0.00191 0.00528 -0.00068
O16 0.00043 -0.00360 -0.00195
O17 -0.00047 0.00043 -0.00042
O18 0.00013 -0.00921 -0.00276
O19 0.00106 -0.00124 0.00164
O20 0.00075 -0.00054 -0.00385
O21 0.00042 -0.00122 0.00035
O22 0.00359 0.00263 -0.00052
O23 -0.00003 0.00171 0.00036
O24 0.00072 -0.00368 -0.00041
O25 -0.00146 -0.00044 -0.00134
O26 -0.00012 0.00163 -0.00110
O27 0.00027 -0.00022 -0.00004
O28 -0.00151 0.00093 0.00107
O29 -0.00041 0.00111 -0.00057
O30 0.00023 0.00205 -0.00043
O31 0.00028 0.00248 -0.00021
O32 0.00038 0.00139 0.00018
O33 0.00002 0.00074 -0.00043
O34 0.00030 0.00411 0.00033
O35 0.00038 0.00017 -0.00266
O36 0.00067 0.00187 0.00040

Rb1 moved by 0.00156 0.00092 0.01489; energy -94700.644862
Rb1 -0.00590 -0.00536 -0.04605
Rb2 0.00148 -0.00138 0.00341
Rb3 -0.00016 0.00194 0.00364
Rb4 0.00021 0.00006 0.00047
Tl1 -0.00018 -0.00002 0.00272
Tl2 -0.00055 -0.00032 -0.00309
Tl3 0.00000 -0.00012 0.00182
Tl4 -0.00064 -0.00090 -0.00150
K1 0.00177 0.00305 0.00046
K2 0.00015 -0.00015 -0.00202
K3 -0.00031 0.00000 0.00165
K4 -0.00088 -0.00080 -0.00073
P1 0.00041 0.00011 0.00473
P2 0.00563 -0.00255 -0.00582
P3 0.00118 0.00124 0.00085
P4 -0.00437 0.00520 0.00474
P5 0.00043 0.00362 0.00970
P6 0.00629 0.01032 -0.00067
P7 -0.00152 -0.00177 -0.00218
P8 0.00433 -0.00876 0.01433
P9 0.00455 -0.00074 0.00533
P10 0.00152 -0.00502 -0.00237
P11 -0.00830 -0.01408 0.00402
P12 -0.00079 -0.00375 -0.00365
O1 -0.00072 0.00257 0.00038
O2 -0.00181 0.00081 0.00023
O3 -0.00175 -0.00332 -0.00145
O4 0.00064 -0.00251 -0.00351
O5 -0.00088 -0.00136 -0.00162
O6 0.00497 -0.00069 0.00495
O7 -0.00070 0.00069 0.00781
O8 0.00126 -0.00001 -0.00095
O9 0.00039 0.00045 -0.00150
O10 -0.00063 0.00105 0.00513
O11 -0.00040 0.00064 -0.00140
O12 -0.00131 0.00506 0.00809
O13 -0.00002 -0.00097 -0.00259
O14 -0.00017 -0.00222 -0.00009
O15 -0.00020 0.00259 0.00119
O16 0.00033 -0.00121 -0.00621
O17 -0.00069 0.00092 -0.00144
O18 -0.00031 0.00298 0.00347
O19 0.00037 -0.00211 0.00023
O20 0.00105 0.00306 -0.00439
O21 0.00019 0.00029 -0.00392
O22 -0.00187 -0.00044 0.00335
O23 0.00013 -0.00025 -0.00091
O24 0.00040 -0.00057 0.00301
O25 -0.00300 0.00112 -0.00262
O26 -0.00061 0.00510 0.00315
O27 0.00128 0.00204 0.00275
O28 -0.00174 0.00060 0.00059
O29 -0.00093 -0.00032 -0.00098
O30 0.00047 0.00047 0.00092
O31 -0.00027 0.00039 0.00061
O32 0.00060 0.00049 -0.00008
O33 0.00004 0.00076 -0.00220
O34 -0.00034 0.00075 0.00286
O35 0.00131 0.00287 -0.00341
O36 0.00059 0.00048 0.00082

Rb1 moved by -0.00156 -0.00092 -0.01489; energy -94700.644863
Rb1 0.00546 0.00505 0.04598
Rb2 -0.00150 0.00119 -0.00317
Rb3 0.00036 -0.00255 -0.00357
Rb4 0.00033 0.00022 -0.00094
Tl1 -0.00009 -0.00053 -0.00298
Tl2 0.00052 -0.00003 0.00317
Tl3 -0.00037 0.00011 -0.00146
Tl4 0.00039 0.00155 0.00136
K1 -0.00210 -0.00280 -0.00031
K2 0.00013 0.00025 0.00220
K3 0.00007 0.00025 -0.00179
K4 0.00059 0.00077 0.00008
P1 0.00177 -0.00179 -0.00181
P2 -0.00154 0.00180 0.01021
P3 -0.00242 -0.00085 -0.00543
P4 0.00555 -0.00514 -0.01186
P5 0.00065 -0.00255 -0.00764
P6 -0.00412 -0.00570 0.00851
P7 -0.00188 -0.00255 -0.00436
P8 -0.00476 0.00873 -0.01730
P9 -0.00036 0.00300 -0.00134
P10 0.00233 0.00392 0.00652
P11 0.00813 0.01096 -0.00844
P12 -0.00161 -0.00190 -0.00288
O1 -0.00074 0.00256 0.00150
O2 -0.00262 0.00043 -0.00126
O3 0.00285 0.00072 -0.00145
O4 -0.00061 0.00303 0.00189
O5 0.00094 0.00141 0.00248
O6 -0.00372 0.00063 -0.00510
O7 0.00054 -0.00055 -0.00701
O8 -0.00323 0.00129 0.00309
O9 0.00007 -0.00020 0.00215
O10 0.00155 -0.00062 -0.00615
O11 0.00010 0.00042 0.00250
O12 0.00167 -0.00593 -0.00640
O13 0.00003 -0.00048 0.00343
O14 0.00082 0.00038 -0.00009
O15 0.00007 0.00151 0.00063
O16 0.00003 0.00211 0.00572
O17 0.00034 0.00063 0.00125
O18 -0.00065 -0.00349 -0.00437
O19 0.00117 -0.00014 0.00116
O20 -0.00075 -0.00327 0.00290
O21 0.00005 -0.00042 0.00406
O22 0.00129 0.00024 -0.00407
O23 0.00019 0.00059 0.00113
O24 -0.00211 0.00082 -0.00334
O25 0.00216 -0.00290 0.00434
O26 -0.00169 -0.00438 -0.00339
O27 -0.00263 0.00009 -0.00112
O28 -0.00098 -0.00118 0.00133
O29 -0.00039 0.00016 0.00056
O30 -0.00141 -0.00136 -0.00127
O31 0.00057 -0.00005 0.00010
O32 0.00053 0.00019 0.00070
O33 0.00042 -0.00063 0.00180
O34 0.00099 -0.00004 -0.00258
O35 -0.00117 -0.00306 0.00292
O36 0.00080 0.00008 -0.00075

Rb2 moved by 0.01500 -0.00001 0.00000; energy -94700.644920
Rb1 -0.00018 -0.00077 0.00151
Rb2 -0.03885 0.00158 -0.00121
Rb3 0.00127 -0.00281 0.00004
Rb4 0.00135 -0.00165 -0.00037
Tl1 0.00599 0.00004 0.00247
Tl2 -0.00069 -0.00066 -0.00014
Tl3 0.00001 0.00216 -0.00169
Tl4 -0.00033 0.00028 0.00009
K1 0.00004 0.00009 -0.00002
K2 0.00031 0.00017 -0.00003
K3 -0.00069 0.00037 0.00025
K4 -0.00016 0.00010 -0.00047
P1 0.00134 -0.00429 0.00638
P2 0.00492 0.00179 -0.00718
P3 -0.00003 0.00651 -0.00692
P4 -0.00008 0.00118 -0.00313
P5 -0.00155 -0.00009 -0.00559
P6 -0.00015 0.00315 0.00341
P7 -0.00242 -0.00047 -0.00258
P8 -0.00038 -0.00085 -0.00182
P9 0.00305 0.00147 0.00148
P10 0.00358 0.00272 0.00365
P11 0.02664 0.00208 0.00522
P12 -0.00005 -0.00331 -0.00272
O1 -0.00190 0.00342 -0.00018
O2 -0.00278 -0.00007 0.00079
O3 0.00258 -0.00238 0.00001
O4 0.00044 -0.00020 -0.00245
O5 -0.00125 0.00019 0.00246
O6 0.00317 0.00040 -0.00046
O7 0.00409 -0.00320 0.00214
O8 -0.00068 0.00052 0.00080
O9 0.00343 -0.00322 0.00386
O10 -0.00032 0.00029 0.00104
O11 0.00312 0.00309 0.00074
O12 0.00048 -0.00050 0.00079
O13 0.00159 -0.00163 0.00096
O14 0.00061 -0.00160 -0.00051
O15 0.00018 0.00145 0.00085
O16 0.00013 0.00110 0.00086
O17 -0.00058 0.00018 -0.00014
O18 0.00010 -0.00019 -0.00059
O19 0.00001 -0.00249 0.00153
O20 0.00041 0.00008 -0.00069
O21 0.00214 -0.00120 -0.00003
O22 0.00000 -0.00037 -0.00023
O23 0.00059 -0.00006 0.00001
O24 -0.00096 0.00022 0.00010
O25 -0.00073 -0.00073 0.00095
O26 -0.00405 -0.00236 -0.00207
O27 -0.00412 0.00134 -0.00157
O28 -0.00162 -0.00017 0.00101
O29 0.00024 0.00134 -0.00109
O30 -0.00168 -0.00094 -0.00012
O31 0.00140 0.00057 0.00043
O32 -0.00010 0.00027 0.00079
O33 -0.00047 -0.00017 0.00001
O34 0.00049 -0.00022 -0.00052
O35 -0.00731 -0.00196 -0.00004
O36 0.00044 0.00040 -0.00006

Rb2 moved by -0.01500 0.00001 0.00000; energy -94700.644919
Rb1 -0.00033 0.00014 -0.00153
Rb2 0.03919 -0.00221 0.00185
Rb3 -0.00104 0.00219 0.00000
Rb4 -0.00083 0.00191 -0.00009
Tl1 -0.00622 -0.00056 -0.00262
Tl2 0.00066 0.00029 0.00024
Tl3 -0.00035 -0.00218 0.00206
Tl4 0.00008 0.00037 -0.00026
K1 -0.00036 0.00018 0.00015
K2 -0.00004 -0.00005 0.00021
K3 0.00044 -0.00014 -0.00040
K4 -0.00012 -0.00013 -0.00021
P1 0.00084 0.00263 -0.00349
P2 -0.00094 -0.00251 0.01154
P3 -0.00126 -0.00606 0.00241
P4 0.00119 -0.00105 -0.00400
P5 0.00267 0.00122 0.00765
P6 0.00241 0.00146 0.00455
P7 -0.00091 -0.00378 -0.00391
P8 0.00007 0.00054 -0.00097
P9 0.00115 0.00079 0.00249
P10 0.00028 -0.00391 0.00049
P11 -0.02701 -0.00509 -0.00997
P12 -0.00235 -0.00233 -0.00383
O1 0.00046 0.00170 0.00208
O2 -0.00162 0.00127 -0.00186
O3 -0.00146 -0.00020 -0.00295
O4 -0.00042 0.00072 0.00085
O5 0.00127 -0.00015 -0.00161
O6 -0.00203 -0.00040 0.00027
O7 -0.00468 0.00369 -0.00236
O8 -0.00127 0.00076 0.00133
O9 -0.00290 0.00332 -0.00301
O10 0.00125 0.00013 -0.00206
O11 -0.00325 -0.00177 0.00032
O12 -0.00034 0.00007 0.00129
O13 -0.00156 0.00015 -0.00009
O14 0.00001 -0.00029 0.00028
O15 -0.00035 0.00267 0.00095
O16 0.00022 -0.00019 -0.00140
O17 0.00023 0.00136 -0.00005
O18 -0.00111 -0.00047 -0.00032
O19 0.00154 0.00025 -0.00016
O20 -0.00009 -0.00025 -0.00079
O21 -0.00191 0.00110 0.00021
O22 -0.00059 0.00015 -0.00052
O23 -0.00028 0.00038 0.00021
O24 -0.00065 -0.00015 -0.00016
O25 -0.00013 -0.00103 0.00078
O26 0.00177 0.00314 0.00184
O27 0.00302 0.00076 0.00303
O28 -0.00110 -0.00041 0.00092
O29 -0.00158 -0.00151 0.00068
O30 0.00074 0.00006 -0.00022
O31 -0.00111 -0.00023 0.00027
O32 0.00124 0.00040 -0.00017
O33 0.00092 0.00031 -0.00041
O34 0.00015 0.00094 0.00080
O35 0.00745 0.00183 -0.00046
O36 0.00094 0.00016 0.00015

Rb2 moved by 0.00086 0.01498 0.00000; energy -94700.644925
Rb1 -0.00066 -0.00091 -0.00113
Rb2 -0.00055 -0.03814 0.00140
Rb3 -0.00180 0.00332 -0.00005
Rb4 -0.00193 0.00357 -0.00010
Tl1 0.00068 -0.00362 0.00124
Tl2 -0.00045 -0.00088 0.00290
Tl3 0.00198 0.00206 -0.00301
Tl4 -0.00022 0.00128 -0.00057
K1 -0.00020 -0.00052 0.00026
K2 0.00018 0.00099 -0.00027
K3 0.00018 0.00278 0.00112
K4 -0.00015 0.00006 -0.00050
P1 0.00040 0.00195 -0.00571
P2 0.00490 -0.00605 -0.00082
P3 0.00538 0.00964 -0.01043
P4 0.00095 -0.00415 -0.00227
P5 -0.00112 -0.00484 0.01109
P6 0.00002 0.00991 -0.00018
P7 0.00281 0.01235 -0.00023
P8 -0.00006 0.00180 -0.00090
P9 0.00158 0.00437 0.00165
P10 0.00286 -0.00094 0.00455
P11 0.00247 -0.01197 0.00001
P12 -0.00074 -0.00103 -0.00415
O1 0.00024 0.00169 0.00267
O2 -0.00299 0.00246 0.00243
O3 0.00152 -0.00606 0.00321
O4 -0.00051 0.00226 0.00167
O5 0.00028 0.00358 -0.00071
O6 0.00108 0.00324 -0.00101
O7 -0.00073 0.00522 -0.00083
O8 -0.00090 0.00162 0.00046
O9 -0.00224 0.00474 -0.00244
O10 -0.00022 0.00137 0.00007
O11 0.00141 0.00434 0.00165
O12 -0.00014 0.00094 0.00034
O13 -0.00176 0.00166 -0.00243
O14 0.00044 -0.00720 -0.00284
O15 -0.00246 0.00072 -0.00046
O16 0.00053 -0.00002 -0.00245
O17 -0.00050 -0.00042 -0.00025
O18 -0.00027 -0.00208 0.00053
O19 -0.00046 -0.00480 0.00202
O20 0.00000 -0.00074 -0.00104
O21 -0.00012 0.00495 -0.00028
O22 -0.00027 -0.00155 0.00104
O23 -0.00080 -0.00440 0.00107
O24 -0.00068 -0.00050 -0.00004
O25 0.00018 -0.00197 0.00114
O26 -0.00263 0.00252 -0.00016
O27 -0.00175 0.00457 -0.00042
O28 -0.00124 -0.00185 0.00052
O29 -0.00072 -0.00147 0.00123
O30 -0.00051 -0.00060 -0.00089
O31 -0.00041 0.00581 0.00229
O32 0.00022 -0.00015 0.00155
O33 -0.00010 -0.00218 0.00018
O34 0.00046 0.00030 -0.00074
O35 -0.00094 0.00329 -0.00126
O36 0.00051 -0.00029 0.00028

Rb2 moved by -0.00086 -0.01498 0.00000; energy -94700.644926
Rb1 0.00014 0.00025 0.00113
Rb2 0.00016 0.03839 -0.00128
Rb3 0.00199 -0.00396 0.00009
Rb4 0.00250 -0.00331 -0.00037
Tl1 -0.00096 0.00305 -0.00151
Tl2 0.00042 0.00054 -0.00284
Tl3 -0.00239 -0.00207 0.00342
Tl4 -0.00003 -0.00063 0.00040
K1 -0.00011 0.00080 -0.00013
K2 0.00008 -0.00086 0.00044
K3 -0.00042 -0.00253 -0.00124
K4 -0.00013 -0.00010 -0.00017
P1 0.00180 -0.00358 0.00864
P2 -0.00091 0.00518 0.00536
P3 -0.00649 -0.00918 0.00586
P4 0.00019 0.00431 -0.00486
P5 0.00219 0.00592 -0.00902
P6 0.00220 -0.00529 0.00807
P7 -0.00627 -0.01681 -0.00636
P8 -0.00026 -0.00212 -0.00188
P9 0.00262 -0.00213 0.00234
P10 0.00097 -0.00011 -0.00042
P11 -0.00249 0.00909 -0.00445
P12 -0.00167 -0.00462 -0.00240
O1 -0.00169 0.00343 -0.00078
O2 -0.00144 -0.00119 -0.00346
O3 -0.00042 0.00346 -0.00609
O4 0.00053 -0.00176 -0.00329
O5 -0.00023 -0.00354 0.00158
O6 0.00004 -0.00324 0.00078
O7 0.00077 -0.00490 0.00088
O8 -0.00107 -0.00036 0.00169
O9 0.00284 -0.00460 0.00330
O10 0.00116 -0.00093 -0.00113
O11 -0.00139 -0.00284 -0.00059
O12 0.00028 -0.00138 0.00173
O13 0.00179 -0.00313 0.00329
O14 0.00020 0.00533 0.00265
O15 0.00236 0.00338 0.00231
O16 -0.00017 0.00095 0.00192
O17 0.00015 0.00199 0.00005
O18 -0.00072 0.00143 -0.00143
O19 0.00199 0.00257 -0.00065
O20 0.00033 0.00058 -0.00044
O21 0.00027 -0.00490 0.00065
O22 -0.00033 0.00133 -0.00176
O23 0.00114 0.00476 -0.00086
O24 -0.00092 0.00059 -0.00003
O25 -0.00103 0.00022 0.00058
O26 0.00035 -0.00188 -0.00016
O27 0.00035 -0.00245 0.00201
O28 -0.00148 0.00128 0.00141
O29 -0.00062 0.00130 -0.00165
O30 -0.00043 -0.00031 0.00054
O31 0.00064 -0.00626 -0.00192
O32 0.00092 0.00082 -0.00094
O33 0.00056 0.00233 -0.00059
O34 0.00020 0.00040 0.00102
O35 0.00106 -0.00353 0.00077
O36 0.00088 0.00085 -0.00019

Rb2 moved by 0.00156 0.00092 0.01489; energy -94700.644886
Rb1 0.00115 -0.00154 0.00328
Rb2 -0.00561 -0.00080 -0.04318
Rb3 -0.00003 -0.00038 -0.00231
Rb4 0.00014 0.00010 -0.00244
Tl1 0.00296 0.00056 0.00003
Tl2 -0.00024 0.00259 0.00445
Tl3 -0.00176 -0.00281 -0.00072
Tl4 -0.00001 0.00033 0.00191
K1 -0.00040 0.00014 0.00217
K2 0.00007 0.00007 0.00079
K3 0.00019 0.00137 -0.00048
K4 -0.00016 -0.00008 0.00140
P1 0.00288 -0.00752 0.00958
P2 -0.01057 -0.00519 0.00874
P3 -0.00237 -0.00226 -0.00994
P4 0.00239 -0.00138 0.00541
P5 -0.00413 0.00765 0.01645
P6 0.00140 0.00154 0.00577
P7 0.00009 0.00382 -0.00553
P8 0.00007 0.00285 0.00232
P9 0.00209 0.00235 0.00242
P10 0.00231 0.00375 0.00411
P11 0.00477 0.00257 -0.00921
P12 -0.00115 -0.00372 0.00064
O1 -0.00266 0.00422 -0.00186
O2 -0.00103 0.00434 0.00223
O3 0.00156 -0.00011 -0.00071
O4 0.00000 0.00041 -0.00392
O5 0.00188 0.00032 -0.00340
O6 0.00091 -0.00136 0.00553
O7 0.00362 -0.00068 0.00484
O8 -0.00186 0.00071 -0.00123
O9 0.00410 -0.00362 0.00631
O10 0.00309 0.00039 -0.00323
O11 0.00013 0.00067 0.00513
O12 0.00054 -0.00009 -0.00329
O13 -0.00184 0.00010 -0.00548
O14 0.00013 -0.00198 -0.00028
O15 -0.00051 0.00064 0.00134
O16 0.00069 -0.00272 -0.00390
O17 -0.00019 -0.00014 -0.00051
O18 -0.00071 0.00007 -0.00082
O19 0.00114 -0.00096 0.00229
O20 -0.00027 -0.00099 -0.00199
O21 -0.00041 0.00138 0.00303
O22 -0.00026 0.00040 -0.00161
O23 -0.00049 -0.00159 0.00293
O24 -0.00032 -0.00033 -0.00212
O25 -0.00035 -0.00148 0.00007
O26 -0.00276 -0.00273 -0.00062
O27 0.00142 0.00013 0.00390
O28 -0.00131 -0.00072 -0.00003
O29 0.00019 0.00235 -0.00194
O30 -0.00078 -0.00167 -0.00045
O31 0.00036 0.00298 0.00349
O32 0.00042 0.00057 -0.00094
O33 0.00054 0.00037 0.00028
O34 0.00041 -0.00060 -0.00150
O35 -0.00090 -0.00205 0.00532
O36 0.00145 -0.00023 -0.00251

Rb2 moved by -0.00156 -0.00092 -0.01489; energy -94700.644883
Rb1 -0.00170 0.00093 -0.00331
Rb2 0.00530 0.00064 0.04351
Rb3 0.00025 -0.00029 0.00235
Rb4 0.00038 0.00020 0.00197
Tl1 -0.00318 -0.00110 -0.00031
Tl2 0.00022 -0.00301 -0.00440
Tl3 0.00138 0.00280 0.00105
Tl4 -0.00025 0.00031 -0.00207
K1 0.00009 0.00013 -0.00203
K2 0.00020 0.00005 -0.00061
K3 -0.00043 -0.00113 0.00033
K4 -0.00012 0.00005 -0.00208
P1 -0.00065 0.00578 -0.00666
P2 0.01479 0.00447 -0.00428
P3 0.00109 0.00263 0.00550
P4 -0.00122 0.00148 -0.01248
P5 0.00503 -0.00634 -0.01417
P6 0.00086 0.00307 0.00222
P7 -0.00347 -0.00812 -0.00096
P8 -0.00040 -0.00313 -0.00511
P9 0.00211 -0.00009 0.00153
P10 0.00154 -0.00489 0.00007
P11 -0.00486 -0.00550 0.00484
P12 -0.00124 -0.00194 -0.00721
O1 0.00121 0.00091 0.00376
O2 -0.00341 -0.00315 -0.00335
O3 -0.00047 -0.00246 -0.00225
O4 0.00001 0.00013 0.00231
O5 -0.00178 -0.00028 0.00425
O6 0.00042 0.00153 -0.00639
O7 -0.00371 0.00105 -0.00483
O8 -0.00012 0.00057 0.00338
O9 -0.00336 0.00351 -0.00530
O10 -0.00217 0.00003 0.00218
O11 -0.00042 0.00041 -0.00407
O12 -0.00039 -0.00033 0.00536
O13 0.00187 -0.00158 0.00627
O14 0.00050 0.00010 0.00005
O15 0.00036 0.00347 0.00046
O16 -0.00033 0.00361 0.00336
O17 -0.00016 0.00169 0.00033
O18 -0.00030 -0.00073 -0.00009
O19 0.00040 -0.00128 -0.00093
O20 0.00059 0.00082 0.00051
O21 0.00054 -0.00132 -0.00264
O22 -0.00033 -0.00062 0.00086
O23 0.00081 0.00192 -0.00272
O24 -0.00128 0.00040 0.00205
O25 -0.00049 -0.00029 0.00167
O26 0.00050 0.00344 0.00029
O27 -0.00283 0.00201 -0.00239
O28 -0.00141 0.00015 0.00197
O29 -0.00152 -0.00250 0.00153
O30 -0.00016 0.00078 0.00008
O31 -0.00007 -0.00282 -0.00282
O32 0.00071 0.00011 0.00158
O33 -0.00008 -0.00023 -0.00067
O34 0.00025 0.00132 0.00177
O35 0.00101 0.00185 -0.00582
O36 -0.00007 0.00081 0.00260

Rb3 moved by 0.01500 -0.00001 0.00000; energy -94700.644925
Rb1 -0.00092 -0.00060 -0.00018
Rb2 0.00112 -0.00206 -0.00003
Rb3 -0.03837 -0.00017 -0.00252
Rb4 0.00148 -0.00240 -0.00025
Tl1 -0.00010 0.00176 -0.00172
Tl2 0.00025 0.00002 -0.00020
Tl3 -0.00103 0.00035 0.00076
Tl4 -0.00014 0.00052 -0.00036
K1 -0.00029 0.00014 0.00019
K2 0.00015 -0.00042 0.00163
K3 0.00440 0.00064 0.00202
K4 0.00006 -0.00005 -0.00051
P1 0.00176 -0.00066 0.00085
P2 0.00420 0.00302 0.00383
P3 0.02718 0.00341 0.00578
P4 0.00163 -0.00043 -0.00298
P5 0.00067 -0.00281 0.00633
P6 0.00450 0.00443 -0.00509
P7 -0.00099 0.00495 -0.00822
P8 -0.00067 0.00094 -0.00077
P9 -0.00115 -0.00051 -0.00419
P10 0.00035 0.00048 0.00145
P11 -0.00042 0.00076 -0.00151
P12 -0.00164 -0.00370 -0.00376
O1 -0.00088 0.00271 0.00101
O2 -0.00526 -0.00223 -0.00260
O3 -0.00312 -0.00097 -0.00382
O4 -0.00023 0.00044 -0.00068
O5 0.00102 0.00139 -0.00049
O6 -0.00096 -0.00044 -0.00002
O7 0.00132 0.00092 0.00032
O8 -0.00163 0.00057 0.00140
O9 -0.00039 -0.00008 0.00052
O10 0.00040 -0.00042 -0.00113
O11 -0.00824 -0.00137 0.00052
O12 -0.00012 -0.00012 0.00090
O13 -0.00120 0.00014 -0.00074
O14 -0.00031 -0.00164 0.00140
O15 0.00227 0.00068 0.00254
O16 0.00060 -0.00009 -0.00195
O17 -0.00008 0.00113 0.00239
O18 0.00177 -0.00027 -0.00004
O19 0.00468 -0.00447 0.00277
O20 0.00027 -0.00026 -0.00100
O21 0.00312 -0.00166 0.00222
O22 -0.00131 -0.00008 0.00126
O23 0.00393 0.00203 0.00073
O24 -0.00041 -0.00020 -0.00033
O25 0.00161 -0.00162 0.00121
O26 -0.00082 -0.00055 -0.00059
O27 -0.00067 0.00036 0.00074
O28 -0.00125 0.00060 0.00212
O29 -0.00103 -0.00038 -0.00008
O30 0.00017 -0.00023 -0.00039
O31 -0.00063 -0.00153 0.00134
O32 0.00097 0.00057 0.00024
O33 0.00277 -0.00065 -0.00053
O34 0.00065 0.00005 0.00025
O35 0.00040 -0.00045 -0.00022
O36 0.00057 0.00050 0.00020

Rb3 moved by -0.01500 0.00001 0.00000; energy -94700.644919
Rb1 0.00039 -0.00003 0.00018
Rb2 -0.00118 0.00187 0.00025
Rb3 0.03897 -0.00101 0.00306
Rb4 -0.00094 0.00270 -0.00021
Tl1 -0.00014 -0.00232 0.00149
Tl2 -0.00028 -0.00040 0.00028
Tl3 0.00065 -0.00035 -0.00041
Tl4 -0.00012 0.00013 0.00019
K1 -0.00003 0.00014 -0.00006
K2 0.00013 0.00054 -0.00146
K3 -0.00464 -0.00039 -0.00210
K4 -0.00034 0.00001 -0.00018
P1 0.00043 -0.00100 0.00207
P2 -0.00013 -0.00387 0.00065
P3 -0.02876 -0.00299 -0.01061
P4 -0.00050 0.00057 -0.00414
P5 0.00039 0.00395 -0.00425
P6 -0.00233 0.00022 0.01289
P7 -0.00244 -0.00920 0.00173
P8 0.00034 -0.00123 -0.00203
P9 0.00541 0.00277 0.00811
P10 0.00352 -0.00159 0.00273
P11 0.00043 -0.00369 -0.00295
P12 -0.00075 -0.00196 -0.00280
O1 -0.00058 0.00242 0.00088
O2 0.00085 0.00351 0.00159
O3 0.00452 -0.00164 0.00077
O4 0.00025 0.00007 -0.00093
O5 -0.00098 -0.00136 0.00135
O6 0.00206 0.00046 -0.00015
O7 -0.00124 -0.00057 -0.00025
O8 -0.00033 0.00070 0.00074
O9 0.00085 0.00032 0.00012
O10 0.00051 0.00086 0.00011
O11 0.00793 0.00250 0.00056
O12 0.00027 -0.00031 0.00118
O13 0.00124 -0.00163 0.00161
O14 0.00096 -0.00024 -0.00160
O15 -0.00239 0.00342 -0.00073
O16 -0.00025 0.00100 0.00142
O17 -0.00030 0.00042 -0.00258
O18 -0.00272 -0.00039 -0.00088
O19 -0.00380 0.00237 -0.00166
O20 0.00007 0.00009 -0.00048
O21 -0.00282 0.00142 -0.00192
O22 0.00073 -0.00015 -0.00197
O23 -0.00339 -0.00142 -0.00054
O24 -0.00119 0.00028 0.00027
O25 -0.00245 -0.00015 0.00053
O26 -0.00148 0.00123 0.00028
O27 -0.00078 0.00178 0.00083
O28 -0.00148 -0.00117 -0.00018
O29 -0.00030 0.00022 -0.00033
O30 -0.00112 -0.00067 0.00003
O31 0.00094 0.00187 -0.00064
O32 0.00017 0.00010 0.00038
O33 -0.00232 0.00082 0.00018
O34 0.00001 0.00066 0.00002
O35 -0.00028 0.00025 -0.00026
O36 0.00081 0.00007 -0.00011

Rb3 moved by 0.00086 0.01498 0.00000; energy -94700.644919
Rb1 -0.00062 -0.00041 0.00227
Rb2 -0.00243 0.00357 0.00009
Rb3 -0.00184 -0.03865 -0.00146
Rb4 -0.00154 0.00376 -0.00023
Tl1 0.00164 0.00169 -0.00286
Tl2 0.00001 0.00123 -0.00050
Tl3 0.00002 0.00365 0.00173
Tl4 -0.00010 0.00032 -0.00029
K1 -0.00016 0.00079 -0.00013
K2 -0.00030 -0.00049 -0.00100
K3 0.00054 -0.00210 0.00099
K4 -0.00012 -0.00066 -0.00021
P1 0.00074 0.00239 0.00117
P2 0.00328 -0.00068 0.00502
P3 0.00206 -0.01099 0.00045
P4 0.00093 0.00220 -0.00475
P5 0.00018 0.00385 -0.00672
P6 0.00427 -0.00296 0.00128
P7 0.00513 0.00765 -0.01066
P8 0.00026 -0.00427 -0.00043
P9 0.00027 -0.00447 0.01160
P10 0.00042 0.00780 -0.00204
P11 0.00557 0.01457 0.00091
P12 -0.00142 -0.00113 -0.00281
O1 -0.00011 0.00156 0.00117
O2 -0.00383 0.00286 -0.00066
O3 -0.00057 0.00220 -0.00277
O4 0.00011 -0.00141 -0.00123
O5 -0.00009 -0.00209 0.00167
O6 0.00045 -0.00040 -0.00105
O7 -0.00073 0.00647 0.00280
O8 -0.00133 0.00005 0.00213
O9 -0.00020 -0.00215 0.00075
O10 0.00046 0.00004 -0.00147
O11 -0.00113 0.00406 -0.00089
O12 -0.00001 -0.00084 0.00154
O13 0.00098 -0.00190 0.00239
O14 -0.00062 0.00063 0.00279
O15 0.00090 -0.00305 0.00549
O16 -0.00027 0.00237 0.00213
O17 0.00056 0.00433 -0.00108
O18 -0.00047 0.00267 -0.00074
O19 -0.00011 0.00413 -0.00039
O20 0.00010 0.00089 -0.00094
O21 -0.00195 0.00312 -0.00128
O22 -0.00106 0.00091 0.00012
O23 0.00240 0.00295 0.00108
O24 -0.00093 0.00107 -0.00045
O25 -0.00197 0.00151 -0.00187
O26 -0.00098 -0.00655 -0.00301
O27 -0.00329 -0.00036 -0.00077
O28 -0.00099 -0.00058 -0.00102
O29 -0.00095 -0.00140 -0.00045
O30 -0.00013 -0.00234 0.00080
O31 -0.00123 -0.00369 0.00171
O32 0.00064 -0.00001 -0.00005
O33 -0.00053 0.00460 -0.00022
O34 0.00023 -0.00107 0.00135
O35 -0.00107 -0.00507 0.00114
O36 0.00092 -0.00018 -0.00008

Rb3 moved by -0.00086 -0.01498 0.00000; energy -94700.644926
Rb1 0.00010 -0.00021 -0.00230
Rb2 0.00243 -0.00376 0.00013
Rb3 0.00178 0.03856 0.00146
Rb4 0.00204 -0.00348 -0.00024
Tl1 -0.00194 -0.00224 0.00265
Tl2 -0.00003 -0.00161 0.00058
Tl3 -0.00039 -0.00364 -0.00135
Tl4 -0.00015 0.00032 0.00013
K1 -0.00015 -0.00052 0.00026
K2 0.00057 0.00060 0.00119
K3 -0.00079 0.00232 -0.00115
K4 -0.00016 0.00063 -0.00047
P1 0.00144 -0.00407 0.00177
P2 0.00077 -0.00001 -0.00054
P3 -0.00327 0.01152 -0.00494
P4 0.00020 -0.00206 -0.00236
P5 0.00091 -0.00269 0.00886
P6 -0.00211 0.00746 0.00672
P7 -0.00836 -0.01191 0.00412
P8 -0.00058 0.00399 -0.00237
P9 0.00394 0.00668 -0.00767
P10 0.00340 -0.00891 0.00614
P11 -0.00572 -0.01776 -0.00546
P12 -0.00098 -0.00455 -0.00373
O1 -0.00136 0.00357 0.00071
O2 -0.00057 -0.00171 -0.00045
O3 0.00167 -0.00478 -0.00016
O4 -0.00009 0.00192 -0.00039
O5 0.00014 0.00211 -0.00082
O6 0.00064 0.00038 0.00088
O7 0.00070 -0.00701 -0.00309
O8 -0.00062 0.00122 0.00001
O9 0.00066 0.00240 -0.00012
O10 0.00046 0.00037 0.00044
O11 0.00082 -0.00305 0.00197
O12 0.00016 0.00041 0.00054
O13 -0.00095 0.00041 -0.00153
O14 0.00124 -0.00244 -0.00296
O15 -0.00104 0.00714 -0.00364
O16 0.00062 -0.00147 -0.00268
O17 -0.00092 -0.00277 0.00091
O18 -0.00050 -0.00331 -0.00022
O19 0.00159 -0.00640 0.00175
O20 0.00022 -0.00107 -0.00053
O21 0.00231 -0.00335 0.00159
O22 0.00048 -0.00112 -0.00089
O23 -0.00175 -0.00224 -0.00089
O24 -0.00067 -0.00100 0.00038
O25 0.00112 -0.00327 0.00361
O26 -0.00130 0.00726 0.00272
O27 0.00193 0.00247 0.00240
O28 -0.00173 0.00002 0.00297
O29 -0.00038 0.00126 0.00003
O30 -0.00080 0.00145 -0.00114
O31 0.00152 0.00404 -0.00101
O32 0.00050 0.00069 0.00067
O33 0.00089 -0.00427 0.00008
O34 0.00042 0.00179 -0.00106
O35 0.00122 0.00491 -0.00164
O36 0.00047 0.00075 0.00017

Rb3 moved by 0.00156 0.00092 0.01489; energy -94700.644916
Rb1 -0.00061 0.00194 0.00360
Rb2 -0.00004 -0.00012 -0.00223
Rb3 -0.00673 -0.00394 -0.03888
Rb4 0.00003 0.00009 -0.00250
Tl1 -0.00165 -0.00275 -0.00122
Tl2 0.00005 -0.00010 0.00103
Tl3 0.00034 0.00149 -0.00034
Tl4 0.00004 0.00019 0.00247
K1 -0.00018 0.00007 0.00134
K2 0.00146 -0.00121 0.00334
K3 0.00249 0.00098 0.00029
K4 -0.00034 0.00001 0.00173
P1 0.00084 -0.00042 0.00191
P2 0.00280 0.00438 0.00428
P3 0.00520 0.00418 -0.00892
P4 0.00072 -0.00122 0.00021
P5 0.00236 -0.00589 0.00992
P6 -0.01148 -0.00282 0.01008
P7 -0.00384 -0.00444 -0.01097
P8 0.00189 -0.00095 0.00717
P9 -0.00251 0.00864 0.01651
P10 0.00200 -0.00151 0.00360
P11 0.00195 0.00475 -0.00480
P12 -0.00117 0.00012 0.00035
O1 -0.00065 0.00212 0.00022
O2 -0.00414 -0.00266 -0.00113
O3 0.00223 -0.00197 0.00130
O4 0.00008 0.00032 -0.00159
O5 0.00086 0.00220 -0.00116
O6 0.00017 -0.00159 -0.00048
O7 0.00019 0.00298 0.00370
O8 -0.00115 0.00089 -0.00015
O9 0.00046 0.00064 0.00068
O10 0.00054 -0.00069 -0.00210
O11 -0.00126 -0.00153 0.00600
O12 0.00050 -0.00021 -0.00120
O13 -0.00205 0.00109 -0.00256
O14 0.00155 0.00281 0.00279
O15 0.00102 0.00324 0.00182
O16 0.00010 0.00025 -0.00350
O17 0.00184 0.00071 -0.00380
O18 0.00139 0.00010 0.00208
O19 0.00423 -0.00218 0.00547
O20 -0.00093 -0.00044 -0.00298
O21 0.00339 -0.00233 0.00504
O22 0.00227 0.00035 -0.00336
O23 0.00063 0.00031 0.00461
O24 -0.00028 -0.00018 -0.00409
O25 -0.00189 -0.00027 -0.00483
O26 -0.00127 -0.00062 -0.00027
O27 -0.00104 -0.00050 0.00137
O28 -0.00081 -0.00354 -0.00255
O29 -0.00037 -0.00045 -0.00098
O30 -0.00070 0.00005 -0.00039
O31 0.00065 0.00043 0.00185
O32 0.00009 -0.00030 -0.00072
O33 -0.00050 0.00115 0.00318
O34 0.00061 0.00055 -0.00101
O35 -0.00058 -0.00202 0.00283
O36 0.00123 -0.00019 -0.00206

Rb3 moved by -0.00156 -0.00092 -0.01489; energy -94700.644916
Rb1 0.00010 -0.00261 -0.00363
Rb2 -0.00001 -0.00004 0.00245
Rb3 0.00680 0.00327 0.03881
Rb4 0.00051 0.00017 0.00203
Tl1 0.00137 0.00219 0.00094
Tl2 -0.00008 -0.00028 -0.00094
Tl3 -0.00071 -0.00149 0.00068
Tl4 -0.00029 0.00046 -0.00264
K1 -0.00013 0.00020 -0.00121
K2 -0.00121 0.00136 -0.00318
K3 -0.00270 -0.00073 -0.00045
K4 0.00005 -0.00005 -0.00241
P1 0.00134 -0.00124 0.00098
P2 0.00126 -0.00517 0.00025
P3 -0.00649 -0.00370 0.00450
P4 0.00042 0.00135 -0.00733
P5 -0.00125 0.00692 -0.00778
P6 0.01387 0.00746 -0.00215
P7 0.00042 0.00008 0.00456
P8 -0.00217 0.00061 -0.00990
P9 0.00655 -0.00618 -0.01238
P10 0.00186 0.00040 0.00060
P11 -0.00199 -0.00773 0.00034
P12 -0.00123 -0.00575 -0.00691
O1 -0.00081 0.00301 0.00167
O2 -0.00025 0.00387 0.00002
O3 -0.00113 -0.00060 -0.00432
O4 -0.00006 0.00020 -0.00001
O5 -0.00080 -0.00215 0.00202
O6 0.00092 0.00160 0.00030
O7 -0.00012 -0.00280 -0.00366
O8 -0.00082 0.00038 0.00230
O9 0.00000 -0.00040 -0.00002
O10 0.00038 0.00113 0.00106
O11 0.00095 0.00259 -0.00493
O12 -0.00035 -0.00022 0.00327
O13 0.00208 -0.00257 0.00342
O14 -0.00094 -0.00471 -0.00303
O15 -0.00116 0.00087 -0.00004
O16 0.00024 0.00069 0.00295
O17 -0.00215 0.00085 0.00360
O18 -0.00223 -0.00064 -0.00350
O19 -0.00287 -0.00003 -0.00414
O20 0.00124 0.00027 0.00149
O21 -0.00289 0.00188 -0.00455
O22 -0.00287 -0.00058 0.00260
O23 -0.00031 0.00004 -0.00442
O24 -0.00132 0.00026 0.00401
O25 0.00104 -0.00150 0.00650
O26 -0.00102 0.00132 -0.00005
O27 -0.00038 0.00263 0.00021
O28 -0.00191 0.00295 0.00449
O29 -0.00096 0.00029 0.00057
O30 -0.00025 -0.00095 0.00002
O31 -0.00033 -0.00009 -0.00117
O32 0.00104 0.00096 0.00134
O33 0.00085 -0.00082 -0.00331
O34 0.00004 0.00016 0.00127
O35 0.00071 0.00183 -0.00331
O36 0.00016 0.00074 0.00214

Rb4 moved by 0.01500 -0.00001 0.00000; energy -94700.644893
Rb1 -0.00007 -0.00022 -0.00010
Rb2 0.00107 -0.00236 0.00002
Rb3 0.00131 -0.00220 -0.00023
Rb4 -0.04276 0.00039 -0.00349
Tl1 -0.00093 0.00001 0.00043
Tl2 -0.00015 -0.00078 0.00217
Tl3 0.00572 0.00027 0.00247
Tl4 0.00019 0.00031 -0.00028
K1 -0.00021 0.00022 -0.00002
K2 -0.00039 -0.00022 -0.00010
K3 0.00018 0.00173 -0.00151
K4 -0.00026 -0.00006 -0.00014
P1 -0.00135 -0.00217 -0.00469
P2 0.00074 0.00055 0.00168
P3 -0.00131 0.00245 -0.00156
P4 0.00034 -0.00076 -0.00356
P5 0.00133 0.00065 0.00077
P6 0.00289 0.00557 0.00564
P7 0.02622 0.00025 0.00646
P8 0.00060 -0.00068 -0.00065
P9 0.00226 -0.00207 0.00729
P10 0.00547 0.00140 -0.00739
P11 0.00049 0.00511 -0.00664
P12 -0.00167 -0.00154 -0.00253
O1 0.00088 0.00179 0.00131
O2 -0.00192 -0.00017 -0.00090
O3 0.00074 -0.00198 -0.00154
O4 -0.00003 0.00100 0.00023
O5 -0.00019 -0.00043 0.00036
O6 0.00112 0.00010 -0.00018
O7 -0.00063 -0.00121 0.00078
O8 -0.00071 0.00089 0.00087
O9 0.00237 -0.00096 -0.00034
O10 0.00079 -0.00001 -0.00040
O11 0.00021 0.00010 0.00062
O12 -0.00013 0.00006 0.00092
O13 -0.00024 -0.00048 0.00029
O14 -0.00236 -0.00352 -0.00244
O15 -0.00512 0.00265 -0.00089
O16 -0.00003 0.00063 -0.00028
O17 0.00055 0.00204 -0.00105
O18 -0.00186 -0.00078 -0.00043
O19 0.00204 -0.00074 0.00083
O20 -0.00026 -0.00010 -0.00076
O21 -0.00031 -0.00002 0.00022
O22 -0.00028 -0.00069 -0.00103
O23 -0.00700 -0.00141 -0.00025
O24 -0.00091 0.00011 -0.00030
O25 -0.00155 -0.00006 -0.00036
O26 -0.00174 -0.00027 0.00119
O27 0.00140 -0.00010 0.00231
O28 -0.00096 -0.00099 -0.00083
O29 -0.00149 0.00032 0.00209
O30 0.00207 -0.00001 -0.00144
O31 0.00564 -0.00277 0.00242
O32 0.00076 0.00015 -0.00002
O33 0.00410 -0.00395 0.00418
O34 -0.00060 0.00045 0.00172
O35 0.00485 0.00460 -0.00050
O36 0.00113 -0.00013 -0.00041

Rb4 moved by -0.01500 0.00001 0.00000; energy -94700.644882
Rb1 -0.00045 -0.00042 0.00008
Rb2 -0.00110 0.00221 0.00021
Rb3 -0.00111 0.00153 0.00028
Rb4 0.04381 -0.00064 0.00345
Tl1 0.00065 -0.00055 -0.00069
Tl2 0.00013 0.00040 -0.00210
Tl3 -0.00606 -0.00024 -0.00203
Tl4 -0.00044 0.00034 0.00011
K1 -0.00010 0.00005 0.00015
K2 0.00066 0.00035 0.00029
K3 -0.00040 -0.00151 0.00137
K4 -0.00002 0.00002 -0.00054
P1 0.00359 0.00052 0.00755
P2 0.00335 -0.00130 0.00284
P3 0.00013 -0.00197 -0.00296
P4 0.00080 0.00089 -0.00357
P5 -0.00026 0.00047 0.00135
P6 -0.00064 -0.00104 0.00230
P7 -0.03000 -0.00457 -0.01326
P8 -0.00092 0.00039 -0.00213
P9 0.00194 0.00432 -0.00334
P10 -0.00172 -0.00247 0.01140
P11 -0.00059 -0.00807 0.00219
P12 -0.00075 -0.00411 -0.00403
O1 -0.00233 0.00333 0.00060
O2 -0.00251 0.00136 -0.00020
O3 0.00033 -0.00059 -0.00140
O4 0.00005 -0.00049 -0.00182
O5 0.00024 0.00045 0.00049
O6 -0.00004 -0.00011 0.00000
O7 0.00072 0.00156 -0.00074
O8 -0.00126 0.00038 0.00128
O9 -0.00191 0.00124 0.00104
O10 0.00012 0.00043 -0.00064
O11 -0.00052 0.00095 0.00046
O12 0.00028 -0.00050 0.00115
O13 0.00026 -0.00100 0.00056
O14 0.00300 0.00172 0.00230
O15 0.00523 0.00143 0.00262
O16 0.00039 0.00028 -0.00027
O17 -0.00091 -0.00049 0.00087
O18 0.00086 0.00014 -0.00047
O19 -0.00052 -0.00150 0.00057
O20 0.00059 -0.00008 -0.00072
O21 0.00056 -0.00011 -0.00009
O22 -0.00033 0.00047 0.00030
O23 0.00729 0.00178 0.00044
O24 -0.00069 -0.00004 0.00023
O25 0.00072 -0.00171 0.00211
O26 -0.00053 0.00097 -0.00148
O27 -0.00279 0.00223 -0.00072
O28 -0.00176 0.00042 0.00277
O29 0.00013 -0.00048 -0.00249
O30 -0.00297 -0.00088 0.00107
O31 -0.00601 0.00326 -0.00202
O32 0.00040 0.00053 0.00063
O33 -0.00355 0.00392 -0.00433
O34 0.00127 0.00026 -0.00143
O35 -0.00452 -0.00445 -0.00001
O36 0.00025 0.00069 0.00050

Rb4 moved by 0.00086 0.01498 0.00000; energy -94700.644886
Rb1 -0.00024 0.00062 -0.00015
Rb2 -0.00175 0.00333 0.00002
Rb3 -0.00234 0.00333 0.00000
Rb4 -0.00195 -0.04354 -0.00002
Tl1 0.00015 0.00336 0.00139
Tl2 -0.00049 -0.00080 -0.00112
Tl3 0.00066 -0.00322 0.00152
Tl4 -0.00001 -0.00054 0.00031
K1 -0.00013 0.00015 -0.00003
K2 -0.00024 -0.00017 0.00226
K3 0.00171 0.00178 -0.00261
K4 -0.00011 0.00057 -0.00043
P1 -0.00087 -0.00633 0.01120
P2 0.00078 0.00756 -0.00132
P3 0.00506 0.01610 0.00136
P4 0.00040 0.00150 -0.00311
P5 0.00006 0.00310 0.00104
P6 0.00225 0.00183 0.00712
P7 0.00147 -0.01331 -0.00014
P8 -0.00051 0.00162 -0.00237
P9 0.00104 0.00420 -0.00606
P10 0.00495 -0.00618 -0.00073
P11 0.00636 0.00830 -0.00963
P12 -0.00087 -0.00685 -0.00251
O1 -0.00236 0.00477 -0.00163
O2 -0.00216 -0.00616 -0.00342
O3 -0.00210 -0.00254 -0.00316
O4 0.00046 0.00019 -0.00279
O5 -0.00020 -0.00071 0.00029
O6 0.00078 -0.00164 0.00071
O7 -0.00120 -0.00351 0.00117
O8 -0.00096 0.00032 0.00080
O9 -0.00073 0.00522 0.00103
O10 0.00052 -0.00119 0.00043
O11 -0.00139 -0.00460 0.00174
O12 0.00029 -0.00065 0.00098
O13 0.00064 -0.00155 0.00059
O14 -0.00106 0.00129 -0.00038
O15 -0.00127 0.00571 -0.00060
O16 0.00036 -0.00090 -0.00062
O17 -0.00023 -0.00122 0.00145
O18 -0.00056 -0.00039 -0.00141
O19 -0.00021 0.00512 0.00404
O20 0.00030 -0.00038 -0.00027
O21 0.00008 -0.00166 0.00044
O22 -0.00033 -0.00013 -0.00165
O23 -0.00166 0.00402 -0.00123
O24 -0.00074 -0.00040 0.00016
O25 0.00082 -0.00194 0.00268
O26 -0.00201 0.00213 0.00271
O27 0.00034 -0.00384 0.00531
O28 -0.00175 0.00168 0.00342
O29 -0.00041 0.00372 -0.00107
O30 0.00025 0.00271 -0.00187
O31 -0.00138 0.00538 -0.00087
O32 0.00060 0.00118 -0.00014
O33 -0.00252 0.00474 -0.00298
O34 -0.00022 0.00136 0.00054
O35 0.00406 0.00615 -0.00007
O36 0.00059 0.00131 -0.00027

Rb4 moved by -0.00086 -0.01498 0.00000; energy -94700.644880
Rb1 -0.00029 -0.00126 0.00013
Rb2 0.00168 -0.00350 0.00020
Rb3 0.00260 -0.00399 0.00004
Rb4 0.00202 0.04412 -0.00049
Tl1 -0.00041 -0.00390 -0.00161
Tl2 0.00046 0.00040 0.00122
Tl3 -0.00104 0.00319 -0.00117
Tl4 -0.00024 0.00120 -0.00048
K1 -0.00019 0.00012 0.00017
K2 0.00051 0.00031 -0.00209
K3 -0.00198 -0.00153 0.00250
K4 -0.00017 -0.00061 -0.00025
P1 0.00305 0.00462 -0.00833
P2 0.00326 -0.00832 0.00576
P3 -0.00638 -0.01584 -0.00599
P4 0.00073 -0.00139 -0.00400
P5 0.00101 -0.00199 0.00110
P6 -0.00002 0.00285 0.00080
P7 -0.00481 0.00911 -0.00633
P8 0.00019 -0.00191 -0.00041
P9 0.00319 -0.00191 0.01005
P10 -0.00118 0.00496 0.00493
P11 -0.00626 -0.01124 0.00512
P12 -0.00153 0.00121 -0.00405
O1 0.00090 0.00036 0.00352
O2 -0.00225 0.00737 0.00236
O3 0.00324 -0.00005 0.00027
O4 -0.00044 0.00034 0.00120
O5 0.00025 0.00076 0.00056
O6 0.00033 0.00165 -0.00087
O7 0.00128 0.00388 -0.00112
O8 -0.00100 0.00096 0.00134
O9 0.00108 -0.00477 -0.00012
O10 0.00039 0.00162 -0.00144
O11 0.00110 0.00570 -0.00065
O12 -0.00014 0.00023 0.00108
O13 -0.00062 0.00009 0.00025
O14 0.00170 -0.00322 0.00014
O15 0.00114 -0.00162 0.00241
O16 0.00000 0.00181 0.00007
O17 -0.00014 0.00276 -0.00165
O18 -0.00045 -0.00029 0.00051
O19 0.00167 -0.00820 -0.00307
O20 0.00003 0.00021 -0.00121
O21 0.00017 0.00154 -0.00033
O22 -0.00026 -0.00011 0.00092
O23 0.00197 -0.00374 0.00144
O24 -0.00086 0.00047 -0.00023
O25 -0.00167 0.00016 -0.00094
O26 -0.00029 -0.00136 -0.00296
O27 -0.00174 0.00594 -0.00367
O28 -0.00097 -0.00226 -0.00149
O29 -0.00092 -0.00387 0.00068
O30 -0.00117 -0.00361 0.00148
O31 0.00163 -0.00506 0.00154
O32 0.00054 -0.00051 0.00076
O33 0.00313 -0.00470 0.00280
O34 0.00090 -0.00064 -0.00028
O35 -0.00350 -0.00580 -0.00044
O36 0.00079 -0.00075 0.00035

Rb4 moved by 0.00156 0.00092 0.01489; energy -94700.644841
Rb1 -0.00025 -0.00044 0.00069
Rb2 -0.00015 0.00003 -0.00210
Rb3 0.00005 -0.00027 -0.00226
Rb4 -0.00778 -0.00205 -0.04872
Tl1 0.00032 0.00130 -0.00068
Tl2 0.00181 -0.00177 0.00415
Tl3 0.00259 0.00110 0.00026
Tl4 -0.00030 0.00037 0.00326
K1 -0.00017 0.00011 0.00180
K2 -0.00026 0.00200 0.00355
K3 -0.00142 -0.00185 -0.00076
K4 -0.00019 -0.00019 0.00094
P1 -0.00399 0.00745 0.01734
P2 0.00232 -0.00092 0.00356
P3 0.00187 0.00687 -0.00429
P4 0.00032 0.00311 0.00071
P5 0.00080 0.00159 0.00114
P6 0.00183 0.00656 0.00687
P7 0.00472 0.00154 -0.00911
P8 0.00042 -0.00132 0.00202
P9 0.00458 -0.00520 0.01064
P10 -0.01175 -0.00590 0.00876
P11 -0.00185 -0.00375 -0.01058
P12 0.00081 -0.00346 0.00541
O1 -0.00260 0.00301 -0.00461
O2 -0.00237 -0.00054 -0.00093
O3 -0.00019 -0.00266 -0.00134
O4 0.00072 -0.00318 -0.00466
O5 0.00001 -0.00089 0.00006
O6 0.00036 0.00026 -0.00015
O7 0.00039 0.00027 0.00176
O8 -0.00123 0.00002 -0.00021
O9 -0.00076 0.00148 0.00385
O10 0.00061 0.00058 -0.00147
O11 -0.00076 -0.00166 0.00337
O12 0.00041 -0.00028 -0.00160
O13 0.00003 -0.00120 -0.00047
O14 -0.00136 -0.00390 -0.00096
O15 0.00253 0.00122 0.00352
O16 0.00006 0.00041 -0.00095
O17 0.00030 0.00301 -0.00175
O18 -0.00081 -0.00153 -0.00122
O19 0.00069 0.00225 0.00500
O20 -0.00019 -0.00004 -0.00181
O21 -0.00004 -0.00014 0.00070
O22 -0.00032 -0.00067 -0.00242
O23 -0.00081 -0.00158 0.00552
O24 -0.00047 0.00008 -0.00196
O25 -0.00250 0.00081 -0.00194
O26 0.00016 0.00419 0.00280
O27 0.00041 0.00209 0.00184
O28 -0.00151 -0.00062 -0.00225
O29 0.00176 -0.00031 -0.00497
O30 -0.00101 -0.00088 0.00791
O31 0.00471 -0.00069 0.00473
O32 -0.00044 0.00020 -0.00170
O33 0.00466 -0.00442 0.00664
O34 0.00324 0.00032 -0.00297
O35 0.00070 0.00031 0.00424
O36 0.00133 -0.00022 -0.00419

Rb4 moved by -0.00156 -0.00092 -0.01489; energy -94700.644846
Rb1 -0.00028 -0.00019 -0.00070
Rb2 0.00012 -0.00022 0.00232
Rb3 0.00016 -0.00036 0.00231
Rb4 0.00804 0.00234 0.04843
Tl1 -0.00058 -0.00185 0.00042
Tl2 -0.00187 0.00142 -0.00408
Tl3 -0.00292 -0.00109 0.00007
Tl4 0.00004 0.00028 -0.00343
K1 -0.00014 0.00017 -0.00166
K2 0.00054 -0.00191 -0.00340
K3 0.00117 0.00209 0.00060
K4 -0.00009 0.00015 -0.00162
P1 0.00600 -0.00890 -0.01424
P2 0.00176 0.00016 0.00097
P3 -0.00311 -0.00645 -0.00022
P4 0.00082 -0.00296 -0.00784
P5 0.00026 -0.00047 0.00096
P6 0.00041 -0.00198 0.00110
P7 -0.00816 -0.00579 0.00273
P8 -0.00073 0.00102 -0.00481
P9 -0.00032 0.00738 -0.00666
P10 0.01576 0.00483 -0.00464
P11 0.00176 0.00070 0.00620
P12 -0.00317 -0.00223 -0.01192
O1 0.00114 0.00211 0.00644
O2 -0.00205 0.00174 -0.00017
O3 0.00128 0.00009 -0.00161
O4 -0.00070 0.00368 0.00306
O5 0.00004 0.00093 0.00080
O6 0.00072 -0.00026 -0.00004
O7 -0.00030 0.00008 -0.00172
O8 -0.00074 0.00125 0.00236
O9 0.00111 -0.00104 -0.00293
O10 0.00031 -0.00016 0.00042
O11 0.00046 0.00272 -0.00229
O12 -0.00026 -0.00016 0.00368
O13 0.00000 -0.00028 0.00133
O14 0.00202 0.00203 0.00073
O15 -0.00269 0.00289 -0.00179
O16 0.00029 0.00051 0.00041
O17 -0.00066 -0.00144 0.00157
O18 -0.00019 0.00088 0.00030
O19 0.00084 -0.00471 -0.00367
O20 0.00052 -0.00013 0.00034
O21 0.00029 0.00001 -0.00056
O22 -0.00027 0.00045 0.00167
O23 0.00111 0.00192 -0.00534
O24 -0.00113 0.00001 0.00189
O25 0.00166 -0.00258 0.00368
O26 -0.00247 -0.00352 -0.00313
O27 -0.00182 0.00005 -0.00029
O28 -0.00122 0.00006 0.00418
O29 -0.00305 0.00017 0.00457
O30 0.00036 0.00016 -0.00908
O31 -0.00461 0.00107 -0.00409
O32 0.00156 0.00047 0.00232
O33 -0.00389 0.00419 -0.00664
O34 -0.00258 0.00039 0.00323
O35 -0.00057 -0.00050 -0.00475
O36 0.00006 0.00078 0.00426

Tl1 moved by 0.01500 -0.00001 0.00000; energy -94700.644938
Rb1 0.00004 -0.00027 -0.00008
Rb2 0.00607 0.00038 0.00248
Rb3 0.00011 0.00147 -0.00162
Rb4 -0.00052 0.00046 0.00028
Tl1 -0.03641 -0.00101 -0.00055
Tl2 -0.00001 0.00002 -0.00030
Tl3 0.00174 -0.00440 0.00002
Tl4 0.00027 0.00061 -0.00035
K1 -0.00052 -0.00044 0.00226
K2 -0.00003 0.00002 0.00035
K3 0.00140 -0.00157 -0.00047
K4 -0.00081 -0.00045 -0.00049
P1 0.00150 0.01034 -0.01009
P2 0.00138 0.00157 0.00289
P3 -0.00097 -0.00362 0.00554
P4 0.00799 0.00168 -0.01324
P5 0.03747 0.01374 0.01294
P6 0.00206 0.00128 0.00498
P7 -0.00055 -0.00201 -0.00411
P8 0.00226 0.00468 0.00074
P9 0.00112 0.00343 0.00270
P10 0.00155 -0.00207 0.00133
P11 -0.00398 -0.00159 -0.01095
P12 -0.00368 -0.00133 -0.00435
O1 0.00267 0.00059 0.00365
O2 -0.00158 -0.00054 -0.00282
O3 -0.00117 -0.00002 -0.00351
O4 -0.00156 -0.00027 0.00186
O5 -0.00069 -0.00758 0.00200
O6 0.00068 -0.00033 -0.00038
O7 0.00039 0.00037 0.00280
O8 0.00026 0.00050 0.00245
O9 0.00221 -0.00199 0.00411
O10 0.00098 -0.00020 -0.00086
O11 0.00159 0.00159 -0.00170
O12 -0.00183 -0.00005 0.00288
O13 -0.01004 -0.00069 -0.00276
O14 -0.00001 -0.00050 0.00019
O15 -0.00045 0.00240 0.00100
O16 -0.00304 -0.00441 -0.00369
O17 0.00139 0.00035 -0.00011
O18 -0.00108 -0.00028 -0.00050
O19 0.00174 0.00060 -0.00074
O20 -0.00169 -0.00087 -0.00087
O21 -0.00825 -0.00336 -0.00034
O22 -0.00039 0.00003 -0.00074
O23 -0.00055 0.00039 0.00083
O24 -0.00071 -0.00095 -0.00103
O25 0.00009 -0.00196 0.00082
O26 -0.00124 0.00154 0.00176
O27 0.00194 -0.00008 0.00175
O28 -0.00086 -0.00140 0.00053
O29 -0.00248 -0.00347 0.00176
O30 -0.00002 -0.00009 -0.00011
O31 -0.00043 -0.00017 0.00041
O32 0.00169 0.00065 -0.00004
O33 0.00102 -0.00011 -0.00015
O34 0.00007 0.00071 0.00038
O35 0.00272 -0.00122 0.00101
O36 0.00119 -0.00010 0.00026

Tl1 moved by -0.01500 0.00001 0.00000; energy -94700.644944
Rb1 -0.00056 -0.00036 0.00008
Rb2 -0.00613 -0.00057 -0.00237
Rb3 0.00007 -0.00211 0.00165
Rb4 0.00106 -0.00018 -0.00075
Tl1 0.03573 0.00086 -0.00021
Tl2 -0.00001 -0.00040 0.00039
Tl3 -0.00213 0.00433 0.00031
Tl4 -0.00052 0.00004 0.00019
K1 0.00018 0.00071 -0.00210
K2 0.00029 0.00010 -0.00017
K3 -0.00161 0.00182 0.00032
K4 0.00054 0.00041 -0.00021
P1 0.00074 -0.01211 0.01303
P2 0.00272 -0.00233 0.00166
P3 -0.00029 0.00398 -0.00998
P4 -0.00663 -0.00165 0.00643
P5 -0.03604 -0.01236 -0.01052
P6 0.00019 0.00330 0.00300
P7 -0.00286 -0.00231 -0.00241
P8 -0.00258 -0.00483 -0.00350
P9 0.00293 -0.00130 0.00126
P10 0.00230 0.00098 0.00285
P11 0.00384 -0.00143 0.00659
P12 0.00125 -0.00436 -0.00221
O1 -0.00416 0.00455 -0.00177
O2 -0.00283 0.00174 0.00171
O3 0.00223 -0.00254 0.00054
O4 0.00155 0.00083 -0.00349
O5 0.00132 0.00739 -0.00089
O6 0.00039 0.00033 0.00020
O7 -0.00025 -0.00002 -0.00276
O8 -0.00236 0.00076 -0.00026
O9 -0.00197 0.00201 -0.00347
O10 -0.00006 0.00062 -0.00020
O11 -0.00199 -0.00039 0.00261
O12 0.00194 -0.00037 -0.00087
O13 0.00983 -0.00076 0.00361
O14 0.00064 -0.00136 -0.00039
O15 0.00032 0.00170 0.00081
O16 0.00342 0.00518 0.00304
O17 -0.00168 0.00133 -0.00005
O18 0.00007 -0.00037 -0.00042
O19 -0.00019 -0.00283 0.00211
O20 0.00200 0.00066 -0.00062
O21 0.00852 0.00314 0.00047
O22 -0.00020 -0.00025 -0.00002
O23 0.00087 -0.00004 -0.00062
O24 -0.00087 0.00100 0.00094
O25 -0.00087 0.00017 0.00094
O26 -0.00104 -0.00084 -0.00209
O27 -0.00335 0.00221 -0.00019
O28 -0.00184 0.00088 0.00143
O29 0.00115 0.00333 -0.00218
O30 -0.00092 -0.00081 -0.00025
O31 0.00074 0.00051 0.00029
O32 -0.00054 0.00004 0.00066
O33 -0.00053 0.00030 -0.00026
O34 0.00059 -0.00001 -0.00012
O35 -0.00255 0.00099 -0.00157
O36 0.00019 0.00067 -0.00017

Tl1 moved by 0.00086 0.01498 0.00000; energy -94700.645005
Rb1 -0.00021 -0.00110 0.00029
Rb2 0.00063 -0.00340 0.00127
Rb3 0.00216 0.00162 -0.00290
Rb4 0.00050 0.00377 0.00111
Tl1 -0.00303 -0.02712 0.00049
Tl2 -0.00002 -0.00030 0.00004
Tl3 -0.00167 0.00501 -0.00047
Tl4 -0.00015 0.00216 -0.00085
K1 -0.00052 -0.00065 -0.00089
K2 0.00020 0.00090 -0.00012
K3 -0.00296 0.00435 -0.00007
K4 -0.00066 -0.00018 0.00257
P1 0.00769 0.01298 -0.01388
P2 0.00240 -0.00601 0.00339
P3 -0.00076 0.00517 -0.01433
P4 0.00388 -0.00773 -0.00580
P5 0.00277 -0.01422 0.00503
P6 0.00067 0.00527 0.00220
P7 -0.00243 0.00128 -0.00253
P8 0.00167 -0.00032 0.00240
P9 0.01230 0.02336 0.00436
P10 0.00196 0.00203 0.00340
P11 -0.00164 -0.01274 0.01282
P12 -0.00284 0.00816 -0.00836
O1 0.00177 -0.00326 0.00692
O2 -0.00281 0.00344 0.00295
O3 0.00269 -0.00330 0.00188
O4 -0.00136 0.00306 0.00419
O5 -0.00024 0.00755 -0.00093
O6 0.00053 0.00130 -0.00037
O7 0.00104 0.00569 -0.00123
O8 -0.00083 0.00528 -0.00007
O9 -0.00048 -0.00002 0.00514
O10 0.00033 0.00157 -0.00106
O11 -0.00083 0.00067 0.00471
O12 -0.00071 0.00114 0.00132
O13 -0.00027 0.00389 -0.00194
O14 0.00065 -0.00309 -0.00093
O15 0.00057 0.00085 0.00090
O16 -0.00134 0.00307 -0.00044
O17 -0.00501 -0.00499 0.00044
O18 -0.00031 -0.00103 0.00024
O19 0.00041 -0.00369 0.00292
O20 -0.00007 -0.00069 -0.00201
O21 -0.00116 0.00450 -0.00230
O22 -0.00013 -0.00096 0.00025
O23 0.00030 -0.00207 -0.00016
O24 -0.00089 -0.00024 -0.00141
O25 -0.00414 -0.00273 -0.00110
O26 -0.00050 0.00007 -0.00375
O27 -0.00313 0.00449 -0.00286
O28 -0.00177 -0.01041 -0.00310
O29 -0.00196 -0.00555 0.00263
O30 -0.00066 -0.00110 -0.00064
O31 -0.00009 -0.00119 -0.00025
O32 0.00075 -0.00200 0.00172
O33 -0.00219 -0.00737 0.00199
O34 0.00064 -0.00024 -0.00028
O35 0.00071 0.00664 -0.00394
O36 0.00061 -0.00159 0.00142

Tl1 moved by -0.00086 -0.01498 0.00000; energy -94700.645012
Rb1 -0.00031 0.00045 -0.00030
Rb2 -0.00067 0.00325 -0.00102
Rb3 -0.00191 -0.00228 0.00291
Rb4 0.00003 -0.00350 -0.00161
Tl1 0.00300 0.02682 -0.00070
Tl2 -0.00001 -0.00005 0.00003
Tl3 0.00133 -0.00498 0.00083
Tl4 -0.00010 -0.00150 0.00070
K1 0.00019 0.00095 0.00099
K2 0.00007 -0.00077 0.00029
K3 0.00266 -0.00409 -0.00008
K4 0.00037 0.00010 -0.00322
P1 -0.00571 -0.01473 0.01695
P2 0.00168 0.00521 0.00111
P3 -0.00051 -0.00477 0.00972
P4 -0.00256 0.00804 -0.00136
P5 -0.00183 0.01500 -0.00294
P6 0.00157 -0.00067 0.00574
P7 -0.00098 -0.00557 -0.00400
P8 -0.00196 -0.00012 -0.00514
P9 -0.00788 -0.02080 -0.00033
P10 0.00189 -0.00311 0.00075
P11 0.00157 0.00980 -0.01725
P12 0.00050 -0.01377 0.00190
O1 -0.00323 0.00837 -0.00508
O2 -0.00161 -0.00219 -0.00400
O3 -0.00158 0.00072 -0.00480
O4 0.00140 -0.00266 -0.00588
O5 0.00050 -0.00748 0.00184
O6 0.00057 -0.00129 0.00019
O7 -0.00096 -0.00536 0.00127
O8 -0.00125 -0.00405 0.00234
O9 0.00069 -0.00012 -0.00452
O10 0.00059 -0.00113 0.00003
O11 0.00047 0.00046 -0.00368
O12 0.00081 -0.00159 0.00080
O13 0.00030 -0.00534 0.00280
O14 -0.00001 0.00121 0.00073
O15 -0.00070 0.00324 0.00092
O16 0.00168 -0.00203 -0.00006
O17 0.00460 0.00680 -0.00050
O18 -0.00069 0.00037 -0.00114
O19 0.00114 0.00145 -0.00152
O20 0.00040 0.00055 0.00052
O21 0.00144 -0.00452 0.00239
O22 -0.00046 0.00074 -0.00099
O23 0.00003 0.00240 0.00038
O24 -0.00072 0.00035 0.00133
O25 0.00320 0.00098 0.00277
O26 -0.00178 0.00061 0.00343
O27 0.00172 -0.00237 0.00444
O28 -0.00097 0.00976 0.00497
O29 0.00065 0.00537 -0.00306
O30 -0.00028 0.00019 0.00029
O31 0.00040 0.00150 0.00097
O32 0.00036 0.00266 -0.00111
O33 0.00261 0.00744 -0.00237
O34 0.00001 0.00094 0.00056
O35 -0.00049 -0.00706 0.00319
O36 0.00078 0.00214 -0.00138

Tl1 moved by 0.00156 0.00092 0.01489; energy -94700.644969
Rb1 -0.00057 -0.00019 0.00287
Rb2 0.00314 0.00098 0.00027
Rb3 -0.00136 -0.00268 -0.00105
Rb4 0.00076 0.00185 -0.00078
Tl1 -0.00411 -0.00129 -0.03203
Tl2 0.00019 -0.00048 0.00354
Tl3 -0.00088 0.00000 -0.00414
Tl4 -0.00006 0.00037 0.00121
K1 0.00145 -0.00150 0.00419
K2 0.00009 -0.00002 0.00171
K3 -0.00005 0.00012 -0.00282
K4 -0.00042 0.00273 0.00360
P1 -0.00143 -0.00378 -0.01139
P2 0.00473 -0.00122 0.01304
P3 0.00065 -0.00726 0.00964
P4 -0.02218 -0.00840 0.00149
P5 0.00812 0.01050 -0.00624
P6 0.00156 0.00051 0.00877
P7 -0.00247 -0.00113 -0.00366
P8 0.00081 0.00580 0.00130
P9 0.00546 0.00892 -0.00065
P10 0.00174 0.00441 0.00741
P11 -0.00351 0.00217 0.02053
P12 -0.00038 -0.00361 -0.00147
O1 0.00064 0.00375 0.00267
O2 -0.00242 0.00016 -0.00456
O3 -0.00229 0.00120 -0.00570
O4 0.00191 0.00666 0.00396
O5 0.00194 -0.00285 0.00640
O6 -0.00093 -0.00053 -0.00288
O7 0.00204 0.00058 -0.00477
O8 0.00677 0.00275 0.00229
O9 -0.00051 -0.00151 0.00763
O10 0.00101 -0.00015 -0.00579
O11 0.00074 0.00290 -0.00104
O12 0.00497 0.00059 -0.00316
O13 0.00216 -0.00230 0.00393
O14 0.00039 -0.00080 -0.00094
O15 0.00044 0.00110 0.00013
O16 -0.00155 -0.00401 -0.00110
O17 -0.00148 -0.00104 0.00312
O18 -0.00086 0.00000 -0.00192
O19 0.00163 0.00168 -0.00146
O20 -0.00032 -0.00206 -0.00140
O21 -0.00093 -0.00330 0.00667
O22 0.00013 0.00000 -0.00311
O23 -0.00001 0.00046 0.00110
O24 -0.00064 -0.00115 -0.00216
O25 -0.00096 -0.00278 0.00136
O26 -0.00005 -0.00417 -0.00652
O27 -0.00358 0.00255 -0.00611
O28 -0.00161 -0.00204 0.00035
O29 0.00025 -0.00023 0.00226
O30 -0.00117 -0.00143 -0.00182
O31 0.00054 -0.00046 -0.00056
O32 -0.00022 0.00074 0.00074
O33 -0.00057 -0.00249 0.00294
O34 0.00126 -0.00036 -0.00279
O35 0.00121 0.00111 -0.00173
O36 0.00081 0.00060 -0.00133

Tl1 moved by -0.00156 -0.00092 -0.01489; energy -94700.644973
Rb1 0.00004 -0.00044 -0.00290
Rb2 -0.00322 -0.00116 -0.00002
Rb3 0.00158 0.00203 0.00113
Rb4 -0.00023 -0.00158 0.00034
Tl1 0.00384 0.00099 0.03173
Tl2 -0.00022 0.00009 -0.00346
Tl3 0.00050 0.00003 0.00451
Tl4 -0.00019 0.00028 -0.00140
K1 -0.00174 0.00175 -0.00404
K2 0.00017 0.00015 -0.00154
K3 -0.00018 0.00009 0.00269
K4 0.00013 -0.00272 -0.00426
P1 0.00365 0.00218 0.01411
P2 -0.00071 0.00050 -0.00859
P3 -0.00194 0.00775 -0.01422
P4 0.02293 0.00848 -0.00868
P5 -0.00704 -0.00946 0.00820
P6 0.00067 0.00411 -0.00082
P7 -0.00093 -0.00320 -0.00281
P8 -0.00113 -0.00607 -0.00413
P9 -0.00130 -0.00673 0.00461
P10 0.00211 -0.00557 -0.00325
P11 0.00359 -0.00533 -0.02525
P12 -0.00203 -0.00206 -0.00514
O1 -0.00208 0.00136 -0.00073
O2 -0.00199 0.00102 0.00348
O3 0.00340 -0.00379 0.00277
O4 -0.00185 -0.00608 -0.00549
O5 -0.00165 0.00284 -0.00545
O6 0.00204 0.00053 0.00271
O7 -0.00198 -0.00024 0.00482
O8 -0.00874 -0.00154 0.00034
O9 0.00094 0.00169 -0.00695
O10 -0.00010 0.00057 0.00476
O11 -0.00116 -0.00171 0.00195
O12 -0.00477 -0.00102 0.00526
O13 -0.00209 0.00079 -0.00294
O14 0.00024 -0.00107 0.00072
O15 -0.00059 0.00302 0.00167
O16 0.00188 0.00494 0.00060
O17 0.00115 0.00272 -0.00327
O18 -0.00014 -0.00066 0.00101
O19 -0.00010 -0.00395 0.00284
O20 0.00064 0.00189 -0.00006
O21 0.00122 0.00318 -0.00652
O22 -0.00072 -0.00023 0.00237
O23 0.00034 -0.00012 -0.00092
O24 -0.00097 0.00122 0.00211
O25 0.00013 0.00101 0.00039
O26 -0.00224 0.00492 0.00623
O27 0.00218 -0.00043 0.00774
O28 -0.00111 0.00150 0.00161
O29 -0.00159 0.00005 -0.00263
O30 0.00023 0.00054 0.00146
O31 -0.00023 0.00080 0.00124
O32 0.00137 -0.00006 -0.00010
O33 0.00103 0.00264 -0.00334
O34 -0.00061 0.00109 0.00307
O35 -0.00100 -0.00148 0.00101
O36 0.00057 -0.00003 0.00144

Tl2 moved by 0.01500 -0.00001 0.00000; energy -94700.645005
Rb1 0.00119 -0.00287 -0.00054
Rb2 -0.00069 -0.00049 -0.00004
Rb3 0.00037 -0.00032 0.00006
Rb4 0.00011 -0.00033 0.00168
Tl1 -0.00014 -0.00027 0.00009
Tl2 -0.02753 -0.00303 0.00342
Tl3 0.00026 0.00006 -0.00027
Tl4 -0.00110 0.00307 0.00249
K1 0.00520 0.00072 -0.00178
K2 0.00168 -0.00244 0.00000
K3 -0.00030 0.00011 0.00004
K4 -0.00080 0.00010 -0.00079
P1 -0.00211 0.00064 0.00235
P2 0.00067 0.00999 0.00851
P3 -0.00229 0.00071 -0.00133
P4 -0.00915 0.00075 0.00695
P5 0.00237 0.00017 0.00214
P6 0.00023 0.00569 0.00433
P7 0.00042 0.00397 -0.00938
P8 0.00146 -0.00120 -0.00140
P9 0.00297 -0.00003 0.00097
P10 0.04076 0.00253 -0.01247
P11 0.00696 -0.00379 -0.00330
P12 0.00332 -0.00479 -0.01217
O1 0.00053 0.00162 0.00338
O2 -0.00147 -0.00105 -0.00196
O3 0.00149 -0.00229 -0.00104
O4 0.00168 -0.00181 -0.00327
O5 -0.00053 -0.00018 0.00028
O6 0.00390 -0.00014 -0.00042
O7 -0.00132 0.00046 0.00041
O8 0.00328 0.00015 0.00085
O9 0.00086 -0.00013 -0.00014
O10 -0.00005 -0.00308 -0.00201
O11 0.00021 0.00060 -0.00001
O12 0.00509 -0.00099 -0.00221
O13 0.00014 -0.00016 -0.00225
O14 0.00121 -0.00214 -0.00100
O15 -0.00568 0.00196 0.00206
O16 -0.00038 0.00093 -0.00032
O17 -0.00016 0.00125 0.00010
O18 -0.00059 -0.00084 -0.00033
O19 0.00116 -0.00087 0.00022
O20 -0.00050 -0.00028 -0.00097
O21 -0.00014 0.00016 -0.00026
O22 0.00073 -0.00058 -0.00058
O23 -0.00040 -0.00085 0.00105
O24 -0.00157 0.00038 0.00029
O25 -0.00118 -0.00035 0.00067
O26 -0.00787 0.00080 0.00333
O27 -0.00361 0.00063 -0.00101
O28 -0.00194 0.00183 0.00319
O29 -0.00006 -0.00019 -0.00077
O30 -0.01126 -0.00296 0.00346
O31 0.00269 -0.00081 -0.00074
O32 -0.00178 0.00051 0.00174
O33 -0.00008 0.00022 0.00006
O34 -0.00612 -0.00005 0.00654
O35 -0.00111 0.00005 0.00008
O36 0.00101 -0.00070 0.00206

Tl2 moved by -0.01500 0.00001 0.00000; energy -94700.645004
Rb1 -0.00168 0.00224 0.00053
Rb2 0.00066 0.00031 0.00023
Rb3 -0.00015 -0.00033 -0.00001
Rb4 0.00039 0.00061 -0.00212
Tl1 -0.00013 -0.00027 -0.00033
Tl2 0.02785 0.00289 -0.00351
Tl3 -0.00062 -0.00006 0.00062
Tl4 0.00090 -0.00247 -0.00271
K1 -0.00551 -0.00040 0.00183
K2 -0.00143 0.00251 0.00017
K3 0.00006 0.00013 -0.00018
K4 0.00051 -0.00016 0.00012
P1 0.00429 -0.00228 0.00058
P2 0.00298 -0.01070 -0.00402
P3 0.00101 -0.00035 -0.00323
P4 0.01033 -0.00062 -0.01394
P5 -0.00127 0.00094 -0.00002
P6 0.00206 -0.00108 0.00365
P7 -0.00353 -0.00821 0.00296
P8 -0.00177 0.00089 -0.00139
P9 0.00122 0.00227 0.00301
P10 -0.03688 -0.00367 0.01702
P11 -0.00711 0.00093 -0.00102
P12 -0.00576 -0.00087 0.00562
O1 -0.00198 0.00350 -0.00149
O2 -0.00288 0.00231 0.00089
O3 -0.00039 -0.00028 -0.00189
O4 -0.00166 0.00230 0.00163
O5 0.00058 0.00021 0.00058
O6 -0.00266 0.00029 0.00029
O7 0.00140 -0.00016 -0.00037
O8 -0.00524 0.00114 0.00125
O9 -0.00039 0.00036 0.00079
O10 0.00109 0.00349 0.00095
O11 -0.00050 0.00047 0.00109
O12 -0.00508 0.00066 0.00411
O13 -0.00012 -0.00131 0.00307
O14 -0.00062 0.00024 0.00080
O15 0.00539 0.00221 -0.00041
O16 0.00073 -0.00001 -0.00022
O17 -0.00019 0.00031 -0.00029
O18 -0.00044 0.00020 -0.00059
O19 0.00040 -0.00136 0.00116
O20 0.00083 0.00012 -0.00051
O21 0.00039 -0.00028 0.00039
O22 -0.00133 0.00036 -0.00017
O23 0.00069 0.00116 -0.00085
O24 -0.00003 -0.00029 -0.00036
O25 0.00033 -0.00141 0.00106
O26 0.00558 -0.00024 -0.00378
O27 0.00231 0.00144 0.00264
O28 -0.00077 -0.00240 -0.00127
O29 -0.00127 0.00003 0.00036
O30 0.01060 0.00192 -0.00370
O31 -0.00248 0.00106 0.00154
O32 0.00294 0.00018 -0.00110
O33 0.00054 -0.00007 -0.00046
O34 0.00624 0.00064 -0.00633
O35 0.00125 -0.00025 -0.00062
O36 0.00039 0.00120 -0.00202

Tl2 moved by 0.00086 0.01498 0.00000; energy -94700.644917
Rb1 -0.00316 0.00396 -0.00015
Rb2 -0.00054 -0.00081 0.00303
Rb3 0.00033 0.00109 0.00001
Rb4 -0.00033 -0.00044 -0.00164
Tl1 0.00008 -0.00041 -0.00041
Tl2 -0.00460 -0.03898 0.00189
Tl3 -0.00005 -0.00120 0.00047
Tl4 0.00229 0.00338 0.00369
K1 0.00018 -0.00303 -0.00074
K2 -0.00180 0.00412 -0.00032
K3 -0.00018 0.00104 -0.00013
K4 0.00010 0.00300 -0.00183
P1 0.00405 -0.00525 0.00139
P2 0.02697 0.01484 0.01338
P3 -0.00349 0.00891 0.00118
P4 0.00171 -0.00576 -0.01884
P5 -0.00192 0.00129 -0.00003
P6 0.00319 0.01781 0.00391
P7 0.00410 -0.00221 -0.01742
P8 0.00056 0.00351 -0.00223
P9 0.00124 0.00457 0.00368
P10 0.00127 -0.01128 -0.00360
P11 0.00592 -0.00700 0.00015
P12 -0.00562 -0.00052 0.00905
O1 -0.00274 0.00455 -0.00292
O2 -0.00467 -0.00768 -0.00526
O3 0.00298 -0.00635 0.00071
O4 -0.00061 0.00591 0.00209
O5 0.00054 0.00072 0.00083
O6 -0.00693 0.00369 0.00027
O7 -0.00051 0.00082 -0.00117
O8 -0.00186 0.00201 0.00486
O9 -0.00017 0.00194 -0.00003
O10 -0.00501 -0.00155 -0.00059
O11 0.00012 -0.00149 -0.00013
O12 -0.00210 0.00348 0.00498
O13 0.00131 -0.00148 0.00379
O14 -0.00165 -0.00381 0.00053
O15 -0.00110 0.00330 0.00227
O16 0.00022 -0.00133 -0.00032
O17 -0.00052 -0.00090 -0.00016
O18 -0.00218 -0.00403 -0.00050
O19 0.00074 -0.00467 0.00098
O20 -0.00026 -0.00245 -0.00071
O21 0.00057 -0.00081 0.00027
O22 -0.00043 -0.00489 -0.00057
O23 -0.00020 -0.00061 0.00337
O24 -0.00091 -0.00196 0.00041
O25 0.00038 -0.00226 0.00148
O26 -0.00051 0.00799 0.00224
O27 -0.00780 0.00371 -0.00440
O28 -0.00062 -0.00384 -0.00234
O29 -0.00066 0.00144 -0.00100
O30 -0.00045 0.00363 0.00051
O31 0.00023 0.00462 0.00114
O32 0.00240 0.00068 -0.00248
O33 0.00041 -0.00068 -0.00047
O34 0.00257 0.00502 0.00091
O35 -0.00091 0.00243 -0.00184
O36 0.00006 0.00423 -0.00120

Tl2 moved by -0.00086 -0.01498 0.00000; energy -94700.644925
Rb1 0.00258 -0.00457 0.00012
Rb2 0.00049 0.00060 -0.00278
Rb3 -0.00011 -0.00173 0.00004
Rb4 0.00086 0.00074 0.00115
Tl1 -0.00035 -0.00014 0.00017
Tl2 0.00452 0.03815 -0.00209
Tl3 -0.00032 0.00120 -0.00012
Tl4 -0.00257 -0.00270 -0.00389
K1 -0.00050 0.00326 0.00089
K2 0.00211 -0.00398 0.00049
K3 -0.00007 -0.00079 -0.00001
K4 -0.00038 -0.00301 0.00111
P1 -0.00186 0.00359 0.00154
P2 -0.02240 -0.01536 -0.00865
P3 0.00223 -0.00845 -0.00563
P4 -0.00058 0.00580 0.01169
P5 0.00299 -0.00019 0.00215
P6 -0.00100 -0.01324 0.00406
P7 -0.00753 -0.00178 0.01112
P8 -0.00087 -0.00380 -0.00059
P9 0.00295 -0.00229 0.00029
P10 0.00254 0.01009 0.00760
P11 -0.00590 0.00386 -0.00464
P12 0.00324 -0.00513 -0.01560
O1 0.00129 0.00058 0.00480
O2 0.00022 0.00883 0.00413
O3 -0.00187 0.00375 -0.00365
O4 0.00063 -0.00538 -0.00371
O5 -0.00048 -0.00067 0.00003
O6 0.00796 -0.00312 -0.00025
O7 0.00059 -0.00045 0.00122
O8 -0.00011 -0.00070 -0.00272
O9 0.00063 -0.00169 0.00068
O10 0.00584 0.00201 -0.00043
O11 -0.00042 0.00255 0.00118
O12 0.00218 -0.00381 -0.00297
O13 -0.00129 0.00002 -0.00294
O14 0.00225 0.00168 -0.00069
O15 0.00101 0.00074 -0.00042
O16 0.00013 0.00225 -0.00022
O17 0.00016 0.00245 -0.00003
O18 0.00120 0.00336 -0.00041
O19 0.00079 0.00240 0.00039
O20 0.00058 0.00227 -0.00075
O21 -0.00032 0.00069 -0.00015
O22 -0.00015 0.00467 -0.00017
O23 0.00053 0.00087 -0.00317
O24 -0.00070 0.00203 -0.00046
O25 -0.00122 0.00049 0.00027
O26 -0.00180 -0.00717 -0.00248
O27 0.00628 -0.00150 0.00591
O28 -0.00210 0.00323 0.00424
O29 -0.00067 -0.00160 0.00058
O30 -0.00041 -0.00452 -0.00080
O31 0.00001 -0.00441 -0.00033
O32 -0.00126 0.00000 0.00310
O33 0.00005 0.00081 0.00008
O34 -0.00210 -0.00434 -0.00061
O35 0.00103 -0.00257 0.00135
O36 0.00148 -0.00388 0.00100

Tl2 moved by 0.00156 0.00092 0.01489; energy -94700.644933
Rb1 -0.00029 -0.00091 -0.00316
Rb2 -0.00031 0.00272 0.00455
Rb3 -0.00009 -0.00077 0.00107
Rb4 0.00235 -0.00125 0.00385
Tl1 -0.00046 -0.00025 0.00340
Tl2 0.00046 -0.00098 -0.03756
Tl3 -0.00058 0.00041 0.00460
Tl4 0.00223 0.00435 0.00001
K1 -0.00117 -0.00074 -0.00056
K2 -0.00005 0.00017 -0.00288
K3 0.00004 -0.00025 0.00174
K4 -0.00063 -0.00092 -0.00163
P1 0.00157 0.00234 0.01205
P2 0.01254 0.00801 -0.00362
P3 -0.00071 -0.00006 -0.00031
P4 0.00177 -0.00531 0.01807
P5 0.00441 -0.00123 0.00602
P6 -0.00001 -0.00428 -0.00294
P7 -0.01618 -0.02612 0.00166
P8 0.00141 -0.00132 -0.00150
P9 0.00124 0.00211 0.00724
P10 0.00796 -0.00115 -0.01118
P11 0.00249 -0.00015 0.00238
P12 -0.00791 0.00204 0.01010
O1 -0.00129 0.00261 -0.00364
O2 -0.00351 -0.00111 -0.00069
O3 0.00046 -0.00045 -0.00095
O4 0.00034 -0.00317 -0.00723
O5 -0.00110 -0.00021 -0.00144
O6 -0.00213 0.00120 0.00469
O7 -0.00052 -0.00107 -0.00076
O8 0.00049 0.00304 -0.00385
O9 0.00011 0.00060 -0.00465
O10 -0.00198 0.00045 0.00455
O11 -0.00041 0.00082 -0.00125
O12 0.00224 0.00010 -0.00080
O13 -0.00316 0.00168 -0.00535
O14 0.00103 0.00597 0.00561
O15 0.00390 0.00325 0.00430
O16 -0.00052 0.00128 -0.00122
O17 -0.00032 0.00037 -0.00142
O18 0.00082 0.00107 0.00152
O19 0.00051 -0.00029 0.00045
O20 -0.00050 -0.00029 -0.00109
O21 -0.00018 0.00086 -0.00275
O22 -0.00102 0.00024 0.00376
O23 0.00246 0.00582 -0.00425
O24 -0.00115 -0.00016 0.00087
O25 -0.00068 -0.00071 -0.00021
O26 -0.00117 0.00023 0.00088
O27 -0.00371 -0.00063 0.00066
O28 -0.00049 -0.00442 -0.00352
O29 -0.00175 -0.00151 -0.00277
O30 -0.00224 -0.00118 0.00531
O31 0.00362 0.00666 0.00505
O32 0.00371 0.00009 -0.00334
O33 0.00049 0.00075 -0.00316
O34 -0.00357 0.00028 0.00898
O35 -0.00013 -0.00038 -0.00332
O36 0.00129 0.00168 -0.00038

Tl2 moved by -0.00156 -0.00092 -0.01489; energy -94700.644933
Rb1 -0.00022 0.00024 0.00315
Rb2 0.00026 -0.00284 -0.00431
Rb3 0.00030 0.00011 -0.00103
Rb4 -0.00178 0.00150 -0.00430
Tl1 0.00020 -0.00028 -0.00367
Tl2 -0.00030 0.00075 0.03741
Tl3 0.00020 -0.00042 -0.00424
Tl4 -0.00251 -0.00373 -0.00014
K1 0.00084 0.00102 0.00075
K2 0.00031 -0.00002 0.00306
K3 -0.00029 0.00048 -0.00188
K4 0.00036 0.00088 0.00097
P1 0.00063 -0.00406 -0.00919
P2 -0.00859 -0.00879 0.00795
P3 -0.00055 0.00043 -0.00428
P4 -0.00072 0.00565 -0.02540
P5 -0.00336 0.00236 -0.00390
P6 0.00225 0.00890 0.01089
P7 0.01253 0.02144 -0.00818
P8 -0.00173 0.00103 -0.00125
P9 0.00297 0.00013 -0.00327
P10 -0.00411 0.00005 0.01513
P11 -0.00255 -0.00287 -0.00694
P12 0.00558 -0.00776 -0.01670
O1 -0.00018 0.00253 0.00553
O2 -0.00088 0.00238 -0.00034
O3 0.00065 -0.00213 -0.00196
O4 -0.00033 0.00369 0.00564
O5 0.00116 0.00025 0.00229
O6 0.00329 -0.00101 -0.00477
O7 0.00061 0.00141 0.00084
O8 -0.00247 -0.00178 0.00596
O9 0.00035 -0.00036 0.00531
O10 0.00293 0.00002 -0.00556
O11 0.00011 0.00024 0.00235
O12 -0.00222 -0.00041 0.00266
O13 0.00321 -0.00318 0.00621
O14 -0.00042 -0.00781 -0.00571
O15 -0.00392 0.00085 -0.00240
O16 0.00088 -0.00038 0.00066
O17 -0.00004 0.00119 0.00123
O18 -0.00182 -0.00173 -0.00243
O19 0.00103 -0.00194 0.00095
O20 0.00083 0.00012 -0.00040
O21 0.00043 -0.00099 0.00288
O22 0.00041 -0.00046 -0.00451
O23 -0.00210 -0.00544 0.00446
O24 -0.00044 0.00024 -0.00096
O25 -0.00018 -0.00105 0.00193
O26 -0.00113 0.00052 -0.00111
O27 0.00233 0.00273 0.00100
O28 -0.00223 0.00385 0.00544
O29 0.00043 0.00137 0.00236
O30 0.00142 0.00023 -0.00559
O31 -0.00344 -0.00639 -0.00367
O32 -0.00259 0.00059 0.00396
O33 -0.00003 -0.00060 0.00276
O34 0.00417 0.00040 -0.00868
O35 0.00026 0.00018 0.00286
O36 0.00022 -0.00135 0.00025

Tl3 moved by 0.01500 -0.00001 0.00000; energy -94700.644947
Rb1 -0.00045 -0.00039 0.00020
Rb2 0.00015 0.00210 -0.00163
Rb3 -0.00072 -0.00007 0.00062
Rb4 0.00615 0.00064 0.00184
Tl1 0.00183 -0.00188 -0.00092
Tl2 0.00042 -0.00008 -0.00040
Tl3 -0.03522 -0.00046 0.00245
Tl4 -0.00067 -0.00039 0.00292
K1 -0.00068 -0.00030 -0.00021
K2 0.00009 0.00015 -0.00017
K3 0.00113 -0.00294 -0.00006
K4 0.00014 0.00013 -0.00061
P1 0.03596 0.01099 0.01285
P2 0.00312 -0.00131 0.00331
P3 0.00064 -0.00021 -0.00239
P4 0.00260 0.00487 -0.00169
P5 -0.00028 0.00295 0.00162
P6 0.00085 0.00064 0.00362
P7 -0.00536 -0.00140 -0.01227
P8 -0.00228 0.00134 -0.00275
P9 0.00274 0.01081 -0.00912
P10 0.00111 0.00160 0.00288
P11 -0.00031 -0.00571 0.00570
P12 0.00576 -0.00118 -0.01444
O1 -0.01074 0.00226 -0.00174
O2 -0.00253 0.00106 -0.00049
O3 -0.00001 -0.00074 -0.00164
O4 -0.00302 -0.00407 -0.00402
O5 0.00127 -0.00096 0.00005
O6 -0.00005 0.00002 -0.00013
O7 0.00099 0.00199 -0.00137
O8 -0.00265 -0.00023 0.00118
O9 -0.00750 -0.00291 -0.00025
O10 0.00029 0.00032 -0.00085
O11 -0.00074 0.00075 0.00046
O12 0.00020 -0.00111 0.00024
O13 0.00045 -0.00185 0.00056
O14 0.00024 0.00010 0.00195
O15 0.00268 0.00081 0.00189
O16 0.00062 -0.00063 -0.00062
O17 -0.00150 -0.00192 0.00197
O18 -0.00012 0.00010 -0.00056
O19 0.00020 -0.00125 0.00053
O20 0.00117 0.00012 -0.00074
O21 0.00063 -0.00047 0.00014
O22 -0.00067 0.00040 -0.00035
O23 0.00246 -0.00097 0.00268
O24 -0.00033 -0.00028 0.00037
O25 0.00291 -0.00280 0.00354
O26 -0.00047 -0.00087 -0.00260
O27 -0.00241 0.00233 -0.00123
O28 -0.00290 -0.00063 0.00353
O29 -0.00318 -0.00714 -0.00099
O30 -0.00032 -0.00078 -0.00049
O31 0.00026 -0.00002 0.00309
O32 0.00271 0.00042 0.00026
O33 0.00258 -0.00151 0.00320
O34 0.00092 -0.00030 -0.00036
O35 0.00270 0.00025 -0.00073
O36 -0.00085 0.00060 0.00221

Tl3 moved by -0.01500 0.00001 0.00000; energy -94700.644953
Rb1 -0.00008 -0.00024 -0.00022
Rb2 -0.00022 -0.00225 0.00184
Rb3 0.00095 -0.00058 -0.00058
Rb4 -0.00563 -0.00039 -0.00240
Tl1 -0.00204 0.00135 0.00067
Tl2 -0.00045 -0.00030 0.00049
Tl3 0.03462 0.00076 -0.00251
Tl4 0.00039 0.00103 -0.00304
K1 0.00037 0.00057 0.00033
K2 0.00018 -0.00002 0.00034
K3 -0.00139 0.00313 -0.00009
K4 -0.00042 -0.00017 -0.00006
P1 -0.03342 -0.01240 -0.00963
P2 0.00095 0.00053 0.00121
P3 -0.00190 0.00060 -0.00215
P4 -0.00147 -0.00459 -0.00541
P5 0.00121 -0.00196 0.00048
P6 0.00138 0.00397 0.00434
P7 0.00188 -0.00292 0.00584
P8 0.00193 -0.00167 -0.00004
P9 0.00151 -0.00865 0.01311
P10 0.00277 -0.00271 0.00132
P11 0.00024 0.00267 -0.01011
P12 -0.00786 -0.00457 0.00819
O1 0.00903 0.00290 0.00361
O2 -0.00189 0.00017 -0.00059
O3 0.00111 -0.00184 -0.00130
O4 0.00306 0.00445 0.00231
O5 -0.00117 0.00111 0.00082
O6 0.00114 -0.00001 -0.00005
O7 -0.00090 -0.00163 0.00142
O8 0.00067 0.00147 0.00096
O9 0.00797 0.00305 0.00090
O10 0.00062 0.00011 -0.00019
O11 0.00044 0.00033 0.00062
O12 -0.00004 0.00065 0.00182
O13 -0.00036 0.00035 0.00032
O14 0.00039 -0.00198 -0.00218
O15 -0.00282 0.00329 -0.00010
O16 -0.00025 0.00160 0.00011
O17 0.00114 0.00348 -0.00215
O18 -0.00088 -0.00076 -0.00035
O19 0.00134 -0.00098 0.00085
O20 -0.00083 -0.00028 -0.00074
O21 -0.00036 0.00038 -0.00002
O22 0.00007 -0.00063 -0.00040
O23 -0.00209 0.00128 -0.00252
O24 -0.00127 0.00037 -0.00043
O25 -0.00379 0.00104 -0.00182
O26 -0.00182 0.00157 0.00228
O27 0.00098 -0.00018 0.00279
O28 0.00013 0.00008 -0.00163
O29 0.00225 0.00679 0.00072
O30 -0.00063 -0.00012 0.00013
O31 0.00008 0.00036 -0.00241
O32 -0.00172 0.00023 0.00045
O33 -0.00235 0.00142 -0.00359
O34 -0.00026 0.00101 0.00062
O35 -0.00269 -0.00027 0.00003
O36 0.00218 -0.00003 -0.00217

Tl3 moved by 0.00086 0.01498 0.00000; energy -94700.645008
Rb1 -0.00020 0.00047 -0.00017
Rb2 0.00218 0.00198 -0.00318
Rb3 0.00041 0.00331 0.00128
Rb4 0.00086 -0.00304 0.00117
Tl1 -0.00442 0.00489 -0.00006
Tl2 0.00007 -0.00140 0.00050
Tl3 -0.00268 -0.02702 0.00287
Tl4 -0.00057 -0.00041 -0.00155
K1 -0.00068 -0.00038 0.00258
K2 0.00012 0.00011 -0.00005
K3 -0.00171 0.00434 -0.00036
K4 -0.00010 0.00124 -0.00060
P1 0.00314 -0.01655 0.00495
P2 0.00143 0.00223 0.00061
P3 -0.00128 0.00437 -0.00269
P4 0.00216 -0.00121 0.00054
P5 0.00971 0.02150 0.00454
P6 0.00121 0.00484 0.00478
P7 -0.00286 -0.01251 0.01076
P8 -0.00164 0.01071 -0.00624
P9 0.00859 0.01553 -0.01387
P10 0.00271 -0.00614 0.00300
P11 -0.00025 0.00274 -0.01335
P12 0.00303 -0.01030 -0.00623
O1 -0.00134 0.00734 -0.00117
O2 -0.00191 -0.00143 -0.00100
O3 0.00140 -0.00269 -0.00106
O4 -0.00147 0.00366 -0.00075
O5 -0.00292 -0.00400 0.00214
O6 0.00081 -0.00040 0.00066
O7 -0.00020 -0.00209 0.00221
O8 -0.00108 0.00077 -0.00015
O9 -0.00111 0.00504 -0.00207
O10 0.00050 -0.00036 -0.00012
O11 -0.00001 -0.00201 0.00156
O12 -0.00002 -0.00010 -0.00063
O13 -0.00343 -0.00206 -0.00201
O14 0.00084 -0.00117 -0.00347
O15 -0.00244 0.00535 -0.00246
O16 -0.00013 -0.00942 -0.00445
O17 -0.00230 -0.00552 0.00238
O18 -0.00066 -0.00098 -0.00074
O19 0.00040 -0.00279 0.00035
O20 0.00041 -0.00239 0.00030
O21 -0.00160 -0.00673 0.00171
O22 -0.00008 -0.00082 -0.00044
O23 0.00040 0.00628 -0.00478
O24 -0.00064 -0.00195 0.00118
O25 0.00162 -0.00699 0.00708
O26 -0.00187 0.00323 0.00326
O27 0.00119 -0.00066 0.00384
O28 -0.00250 0.00206 0.00548
O29 0.00013 0.00776 -0.00039
O30 -0.00064 0.00077 -0.00047
O31 0.00100 0.00531 -0.00109
O32 0.00067 0.00500 -0.00141
O33 -0.00083 -0.00102 0.00481
O34 0.00009 0.00178 -0.00011
O35 -0.00120 0.00032 0.00186
O36 -0.00030 0.00161 0.00073

Tl3 moved by -0.00086 -0.01498 0.00000; energy -94700.645008
Rb1 -0.00032 -0.00111 0.00015
Rb2 -0.00218 -0.00215 0.00335
Rb3 -0.00020 -0.00397 -0.00126
Rb4 -0.00032 0.00334 -0.00162
Tl1 0.00407 -0.00541 -0.00021
Tl2 -0.00010 0.00100 -0.00042
Tl3 0.00256 0.02711 -0.00255
Tl4 0.00030 0.00110 0.00134
K1 0.00036 0.00062 -0.00243
K2 0.00014 0.00003 0.00021
K3 0.00150 -0.00409 0.00022
K4 -0.00019 -0.00126 -0.00007
P1 -0.00106 0.01461 -0.00206
P2 0.00263 -0.00299 0.00388
P3 0.00001 -0.00394 -0.00187
P4 -0.00100 0.00120 -0.00760
P5 -0.00846 -0.02009 -0.00234
P6 0.00104 -0.00020 0.00315
P7 -0.00054 0.00826 -0.01722
P8 0.00137 -0.01096 0.00356
P9 -0.00458 -0.01334 0.01800
P10 0.00115 0.00499 0.00115
P11 0.00017 -0.00576 0.00881
P12 -0.00522 0.00480 -0.00037
O1 -0.00013 -0.00218 0.00306
O2 -0.00250 0.00264 -0.00007
O3 -0.00029 0.00009 -0.00185
O4 0.00147 -0.00302 -0.00081
O5 0.00294 0.00435 -0.00110
O6 0.00029 0.00041 -0.00083
O7 0.00029 0.00244 -0.00213
O8 -0.00089 0.00054 0.00228
O9 0.00160 -0.00468 0.00270
O10 0.00041 0.00079 -0.00091
O11 -0.00029 0.00306 -0.00046
O12 0.00016 -0.00030 0.00269
O13 0.00336 0.00060 0.00280
O14 -0.00021 -0.00072 0.00324
O15 0.00230 -0.00125 0.00426
O16 0.00047 0.01026 0.00384
O17 0.00196 0.00705 -0.00258
O18 -0.00035 0.00031 -0.00016
O19 0.00114 0.00053 0.00104
O20 -0.00012 0.00220 -0.00180
O21 0.00182 0.00654 -0.00158
O22 -0.00052 0.00058 -0.00029
O23 0.00001 -0.00615 0.00479
O24 -0.00095 0.00200 -0.00129
O25 -0.00247 0.00523 -0.00541
O26 -0.00043 -0.00249 -0.00354
O27 -0.00259 0.00279 -0.00225
O28 -0.00021 -0.00273 -0.00364
O29 -0.00129 -0.00790 0.00003
O30 -0.00030 -0.00166 0.00012
O31 -0.00069 -0.00499 0.00177
O32 0.00037 -0.00436 0.00215
O33 0.00104 0.00081 -0.00524
O34 0.00057 -0.00105 0.00039
O35 0.00127 -0.00045 -0.00242
O36 0.00162 -0.00105 -0.00061

Tl3 moved by 0.00156 0.00092 0.01489; energy -94700.644945
Rb1 -0.00029 -0.00054 0.00166
Rb2 -0.00173 -0.00283 -0.00074
Rb3 0.00062 0.00142 -0.00049
Rb4 0.00311 0.00120 -0.00012
Tl1 -0.00034 -0.00077 -0.00446
Tl2 -0.00041 0.00007 0.00447
Tl3 -0.00128 0.00093 -0.03606
Tl4 0.00268 -0.00194 0.00566
K1 -0.00060 0.00288 0.00396
K2 0.00010 -0.00017 0.00268
K3 -0.00046 0.00027 -0.00303
K4 -0.00014 -0.00037 0.00048
P1 0.00623 0.00761 -0.00719
P2 0.00294 -0.00210 0.00688
P3 -0.00068 0.00203 -0.00231
P4 0.00185 0.00585 -0.00018
P5 0.00408 0.00789 -0.00132
P6 0.00104 0.00684 0.01056
P7 -0.00582 0.00078 0.01855
P8 0.00004 -0.00124 -0.00028
P9 -0.00016 -0.00199 -0.01179
P10 0.00422 -0.00141 0.01362
P11 0.00119 -0.00994 0.01006
P12 -0.02821 -0.01058 0.00329
O1 0.00365 0.00057 0.00536
O2 -0.00234 0.00054 -0.00145
O3 0.00071 -0.00213 -0.00287
O4 -0.00134 -0.00387 -0.00158
O5 -0.00068 -0.00106 0.00443
O6 -0.00006 -0.00002 -0.00149
O7 0.00094 0.00341 -0.00204
O8 -0.00178 -0.00113 0.00083
O9 -0.00010 -0.00277 0.00696
O10 0.00093 0.00025 -0.00307
O11 -0.00004 0.00008 0.00159
O12 -0.00017 -0.00105 -0.00142
O13 -0.00085 -0.00233 0.00065
O14 0.00130 -0.00521 -0.00666
O15 -0.00262 0.00358 -0.00600
O16 -0.00004 -0.00087 -0.00062
O17 0.00021 0.00094 0.00270
O18 -0.00096 -0.00117 -0.00255
O19 0.00081 -0.00231 0.00018
O20 0.00005 0.00047 -0.00080
O21 -0.00075 -0.00258 0.00325
O22 0.00022 -0.00012 -0.00422
O23 0.00123 0.00126 -0.00320
O24 -0.00068 0.00083 -0.00111
O25 0.00105 0.00018 0.00277
O26 -0.00112 -0.00017 -0.00445
O27 -0.00373 0.00373 -0.00358
O28 0.00133 0.00636 0.00581
O29 0.00127 -0.00236 0.00466
O30 -0.00188 -0.00066 -0.00309
O31 0.00252 0.00104 -0.00527
O32 0.00668 0.00182 0.00604
O33 -0.00072 -0.00188 0.00778
O34 0.00119 -0.00033 -0.00553
O35 0.00105 0.00308 -0.00110
O36 0.00674 -0.00003 -0.00479

Tl3 moved by -0.00156 -0.00092 -0.01489; energy -94700.644942
Rb1 -0.00023 -0.00010 -0.00168
Rb2 0.00170 0.00266 0.00101
Rb3 -0.00041 -0.00207 0.00056
Rb4 -0.00262 -0.00093 -0.00030
Tl1 0.00009 0.00020 0.00422
Tl2 0.00038 -0.00044 -0.00440
Tl3 0.00113 -0.00075 0.03594
Tl4 -0.00288 0.00256 -0.00581
K1 0.00027 -0.00256 -0.00381
K2 0.00017 0.00029 -0.00251
K3 0.00021 -0.00001 0.00289
K4 -0.00014 0.00033 -0.00117
P1 -0.00407 -0.00937 0.00993
P2 0.00112 0.00135 -0.00237
P3 -0.00057 -0.00164 -0.00219
P4 -0.00071 -0.00570 -0.00699
P5 -0.00305 -0.00682 0.00341
P6 0.00121 -0.00226 -0.00260
P7 0.00256 -0.00525 -0.02524
P8 -0.00038 0.00093 -0.00257
P9 0.00439 0.00430 0.01554
P10 -0.00041 0.00034 -0.00952
P11 -0.00130 0.00703 -0.01458
P12 0.02537 0.00486 -0.00987
O1 -0.00503 0.00452 -0.00332
O2 -0.00208 0.00067 0.00035
O3 0.00038 -0.00043 -0.00007
O4 0.00134 0.00441 0.00003
O5 0.00074 0.00125 -0.00352
O6 0.00116 0.00002 0.00130
O7 -0.00086 -0.00309 0.00210
O8 -0.00019 0.00239 0.00133
O9 0.00062 0.00303 -0.00627
O10 -0.00001 0.00017 0.00203
O11 -0.00026 0.00100 -0.00054
O12 0.00031 0.00061 0.00351
O13 0.00090 0.00085 0.00023
O14 -0.00068 0.00337 0.00645
O15 0.00248 0.00051 0.00784
O16 0.00040 0.00182 0.00010
O17 -0.00058 0.00059 -0.00285
O18 -0.00004 0.00053 0.00164
O19 0.00073 0.00007 0.00119
O20 0.00029 -0.00063 -0.00066
O21 0.00100 0.00246 -0.00313
O22 -0.00082 -0.00009 0.00347
O23 -0.00084 -0.00105 0.00321
O24 -0.00093 -0.00074 0.00106
O25 -0.00188 -0.00196 -0.00098
O26 -0.00115 0.00086 0.00415
O27 0.00234 -0.00161 0.00517
O28 -0.00400 -0.00686 -0.00380
O29 -0.00239 0.00218 -0.00496
O30 0.00096 -0.00024 0.00273
O31 -0.00224 -0.00071 0.00595
O32 -0.00567 -0.00125 -0.00463
O33 0.00113 0.00194 -0.00814
O34 -0.00054 0.00104 0.00581
O35 -0.00106 -0.00313 0.00044
O36 -0.00531 0.00060 0.00489

Tl4 moved by 0.01500 -0.00001 0.00000; energy -94700.645025
Rb1 -0.00094 -0.00026 -0.00046
Rb2 -0.00022 -0.00016 0.00026
Rb3 0.00010 -0.00030 0.00018
Rb4 0.00058 0.00024 -0.00044
Tl1 0.00026 -0.00032 -0.00010
Tl2 -0.00104 0.00232 0.00240
Tl3 -0.00069 -0.00041 0.00304
Tl4 -0.02478 -0.00112 0.00161
K1 0.00144 -0.00215 -0.00006
K2 0.00514 0.00058 -0.00129
K3 -0.00079 -0.00022 -0.00013
K4 0.00112 -0.00247 -0.00095
P1 0.00301 0.00478 -0.00427
P2 0.00358 -0.00159 0.00232
P3 0.00118 -0.00029 -0.00094
P4 -0.00031 0.00315 -0.00325
P5 -0.00082 0.00099 0.00193
P6 -0.00977 0.00323 0.01549
P7 -0.00487 -0.00046 -0.00185
P8 -0.00054 0.00911 0.00417
P9 0.00844 -0.00124 0.00042
P10 0.00624 -0.00225 -0.00610
P11 0.00089 -0.00269 -0.00298
P12 0.03461 -0.00003 -0.01677
O1 -0.00604 0.00257 0.00184
O2 -0.00274 0.00117 -0.00064
O3 0.00080 -0.00074 -0.00432
O4 0.00088 -0.00056 -0.00175
O5 0.00020 0.00027 -0.00002
O6 -0.00003 -0.00015 -0.00034
O7 0.00002 0.00066 0.00017
O8 -0.00104 0.00018 0.00120
O9 -0.00023 -0.00090 0.00117
O10 -0.00024 0.00056 -0.00020
O11 -0.00040 0.00082 0.00010
O12 0.00106 -0.00058 0.00085
O13 0.00083 -0.00164 0.00077
O14 0.00211 -0.00317 -0.00290
O15 0.00116 0.00105 0.00302
O16 0.00076 -0.00099 -0.00152
O17 -0.00143 0.00117 0.00038
O18 0.00420 -0.00101 -0.00064
O19 0.00024 -0.00128 0.00048
O20 0.00314 0.00007 -0.00078
O21 0.00041 -0.00003 -0.00042
O22 0.00505 -0.00122 -0.00392
O23 0.00085 -0.00021 -0.00066
O24 -0.00176 -0.00309 -0.00130
O25 -0.00325 -0.00112 -0.00075
O26 -0.00179 0.00226 0.00186
O27 -0.00149 0.00164 0.00049
O28 -0.00759 -0.00020 0.00429
O29 0.00152 -0.00111 -0.00105
O30 -0.00253 -0.00029 0.00094
O31 0.00080 -0.00006 -0.00031
O32 -0.00810 -0.00194 0.00356
O33 -0.00090 0.00019 0.00028
O34 0.00072 -0.00048 0.00212
O35 -0.00031 0.00024 -0.00011
O36 -0.00669 -0.00051 0.00592

Tl4 moved by -0.01500 0.00001 0.00000; energy -94700.645030
Rb1 0.00042 -0.00036 0.00044
Rb2 0.00018 0.00000 -0.00004
Rb3 0.00012 -0.00035 -0.00014
Rb4 -0.00005 0.00004 -0.00002
Tl1 -0.00053 -0.00022 -0.00016
Tl2 0.00096 -0.00266 -0.00228
Tl3 0.00036 0.00041 -0.00273
Tl4 0.02441 0.00159 -0.00157
K1 -0.00174 0.00248 0.00020
K2 -0.00487 -0.00050 0.00154
K3 0.00053 0.00047 0.00001
K4 -0.00143 0.00242 0.00027
P1 -0.00108 -0.00649 0.00713
P2 0.00048 0.00084 0.00218
P3 -0.00247 0.00070 -0.00360
P4 0.00140 -0.00303 -0.00388
P5 0.00190 0.00017 0.00021
P6 0.01194 0.00139 -0.00768
P7 0.00147 -0.00389 -0.00469
P8 0.00059 -0.00947 -0.00696
P9 -0.00417 0.00335 0.00341
P10 -0.00233 0.00114 0.01024
P11 -0.00095 -0.00031 -0.00150
P12 -0.03706 -0.00560 0.00987
O1 0.00472 0.00250 0.00019
O2 -0.00167 0.00004 -0.00044
O3 0.00032 -0.00185 0.00142
O4 -0.00082 0.00111 0.00013
O5 -0.00015 -0.00025 0.00087
O6 0.00113 0.00014 0.00017
O7 0.00006 -0.00032 -0.00011
O8 -0.00090 0.00109 0.00095
O9 0.00073 0.00116 -0.00052
O10 0.00116 -0.00014 -0.00084
O11 0.00010 0.00024 0.00098
O12 -0.00090 0.00015 0.00122
O13 -0.00081 0.00016 0.00008
O14 -0.00147 0.00133 0.00272
O15 -0.00130 0.00305 -0.00120
O16 -0.00046 0.00187 0.00095
O17 0.00109 0.00043 -0.00056
O18 -0.00520 0.00034 -0.00022
O19 0.00131 -0.00096 0.00090
O20 -0.00295 -0.00037 -0.00074
O21 -0.00017 -0.00010 0.00054
O22 -0.00552 0.00089 0.00335
O23 -0.00053 0.00056 0.00088
O24 0.00006 0.00319 0.00125
O25 0.00230 -0.00058 0.00245
O26 -0.00051 -0.00154 -0.00214
O27 0.00009 0.00048 0.00111
O28 0.00489 -0.00024 -0.00223
O29 -0.00278 0.00103 0.00055
O30 0.00156 -0.00062 -0.00131
O31 -0.00049 0.00041 0.00101
O32 0.00889 0.00277 -0.00307
O33 0.00135 -0.00004 -0.00063
O34 -0.00008 0.00125 -0.00179
O35 0.00044 -0.00043 -0.00038
O36 0.00843 0.00114 -0.00579

Tl4 moved by 0.00086 0.01498 0.00000; energy -94700.644953
Rb1 0.00003 0.00300 -0.00149
Rb2 -0.00008 0.00086 0.00008
Rb3 0.00030 -0.00033 -0.00013
Rb4 0.00027 -0.00072 -0.00014
Tl1 0.00017 0.00153 -0.00023
Tl2 0.00272 0.00283 0.00379
Tl3 -0.00092 -0.00075 -0.00178
Tl4 -0.00289 -0.03473 0.00379
K1 -0.00214 0.00403 -0.00040
K2 0.00025 -0.00306 -0.00074
K3 -0.00062 -0.00034 0.00281
K4 -0.00277 0.00422 -0.00028
P1 0.00665 -0.00267 -0.01260
P2 0.00271 0.00360 0.00148
P3 -0.00329 0.00118 -0.00385
P4 0.00265 0.01529 -0.00419
P5 -0.00225 0.00875 0.00458
P6 0.00200 -0.00394 -0.01374
P7 0.00143 -0.00700 -0.00395
P8 0.02383 0.01350 0.00882
P9 0.00744 -0.00413 0.00462
P10 -0.00321 0.00143 0.01504
P11 -0.00104 0.00193 -0.00048
P12 -0.00286 -0.01341 -0.00795
O1 -0.00148 0.00394 0.00228
O2 -0.00212 -0.00139 -0.00063
O3 0.00208 -0.00216 0.00250
O4 -0.00178 -0.00167 -0.00012
O5 0.00005 -0.00311 0.00066
O6 0.00021 -0.00250 -0.00007
O7 -0.00029 -0.00156 0.00006
O8 -0.00275 -0.00286 0.00128
O9 -0.00028 -0.00057 0.00342
O10 0.00026 -0.00184 -0.00018
O11 0.00038 -0.00035 0.00103
O12 -0.00021 -0.00508 0.00101
O13 0.00257 -0.00552 0.00253
O14 -0.00025 0.00527 0.00338
O15 -0.00201 0.00432 -0.00303
O16 -0.00233 -0.00760 -0.00476
O17 -0.00050 0.00116 -0.00150
O18 -0.00135 0.00121 0.00360
O19 0.00128 -0.00064 0.00120
O20 -0.00755 0.00215 -0.00111
O21 0.00029 -0.00206 -0.00070
O22 -0.00271 0.00404 0.00408
O23 -0.00037 0.00202 0.00009
O24 -0.00619 -0.00187 -0.00020
O25 -0.00717 0.00152 -0.00408
O26 -0.00019 -0.00342 -0.00368
O27 0.00016 -0.00041 0.00144
O28 -0.00029 0.00695 0.00281
O29 -0.00034 0.00441 0.00082
O30 0.00144 0.00005 -0.00280
O31 0.00022 0.00182 -0.00041
O32 0.00093 0.00415 0.00124
O33 -0.00044 0.00266 -0.00182
O34 0.00000 0.00434 -0.00142
O35 0.00032 -0.00100 -0.00066
O36 0.00204 0.00454 0.00072

Tl4 moved by -0.00086 -0.01498 0.00000; energy -94700.644941
Rb1 -0.00056 -0.00365 0.00151
Rb2 0.00004 -0.00104 0.00015
Rb3 -0.00008 -0.00031 0.00017
Rb4 0.00026 0.00100 -0.00032
Tl1 -0.00044 -0.00209 -0.00004
Tl2 -0.00271 -0.00323 -0.00368
Tl3 0.00057 0.00073 0.00218
Tl4 0.00267 0.03575 -0.00377
K1 0.00179 -0.00377 0.00053
K2 0.00003 0.00322 0.00089
K3 0.00038 0.00061 -0.00298
K4 0.00254 -0.00428 -0.00040
P1 -0.00443 0.00069 0.01534
P2 0.00135 -0.00437 0.00305
P3 0.00203 -0.00075 -0.00068
P4 -0.00146 -0.01511 -0.00296
P5 0.00330 -0.00769 -0.00254
P6 0.00024 0.00865 0.02174
P7 -0.00483 0.00267 -0.00256
P8 -0.02462 -0.01399 -0.01181
P9 -0.00332 0.00650 -0.00062
P10 0.00705 -0.00254 -0.01087
P11 0.00098 -0.00496 -0.00398
P12 0.00052 0.00782 0.00153
O1 -0.00003 0.00124 -0.00043
O2 -0.00230 0.00260 -0.00046
O3 -0.00097 -0.00043 -0.00543
O4 0.00183 0.00245 -0.00155
O5 0.00002 0.00318 0.00022
O6 0.00089 0.00251 -0.00011
O7 0.00038 0.00192 -0.00001
O8 0.00076 0.00414 0.00088
O9 0.00074 0.00089 -0.00276
O10 0.00066 0.00227 -0.00088
O11 -0.00068 0.00141 0.00005
O12 0.00033 0.00463 0.00106
O13 -0.00255 0.00405 -0.00166
O14 0.00088 -0.00715 -0.00358
O15 0.00187 -0.00022 0.00484
O16 0.00272 0.00857 0.00427
O17 0.00015 0.00037 0.00132
O18 0.00035 -0.00191 -0.00451
O19 0.00025 -0.00162 0.00018
O20 0.00794 -0.00285 -0.00055
O21 -0.00004 0.00194 0.00085
O22 0.00220 -0.00439 -0.00474
O23 0.00069 -0.00169 0.00012
O24 0.00469 0.00192 0.00012
O25 0.00643 -0.00336 0.00589
O26 -0.00210 0.00416 0.00340
O27 -0.00157 0.00255 0.00014
O28 -0.00241 -0.00762 -0.00094
O29 -0.00093 -0.00444 -0.00133
O30 -0.00239 -0.00094 0.00244
O31 0.00009 -0.00148 0.00110
O32 0.00012 -0.00348 -0.00069
O33 0.00091 -0.00255 0.00143
O34 0.00051 -0.00341 0.00197
O35 -0.00019 0.00084 0.00015
O36 -0.00052 -0.00394 -0.00066

Tl4 moved by 0.00156 0.00092 0.01489; energy -94700.644936
Rb1 -0.00084 -0.00136 -0.00145
Rb2 0.00013 -0.00052 0.00213
Rb3 -0.00015 -0.00052 0.00263
Rb4 0.00011 0.00050 0.00309
Tl1 -0.00035 -0.00092 0.00126
Tl2 0.00265 0.00388 0.00007
Tl3 0.00265 -0.00167 0.00586
Tl4 -0.00128 0.00166 -0.03693
K1 -0.00032 0.00016 -0.00300
K2 -0.00061 -0.00072 -0.00084
K3 -0.00027 0.00270 0.00403
K4 -0.00017 -0.00048 -0.00362
P1 -0.01157 -0.02206 0.00655
P2 0.00369 -0.00192 0.00239
P3 0.00330 -0.00224 0.00350
P4 -0.00029 -0.00688 -0.01073
P5 0.00049 0.00075 0.00268
P6 0.00429 -0.00426 0.02738
P7 -0.00123 0.00108 0.00898
P8 0.01044 0.00771 -0.00686
P9 0.00396 0.00271 0.00530
P10 -0.00468 0.00468 0.01590
P11 -0.00109 -0.00071 0.00433
P12 0.00537 -0.00391 -0.01649
O1 0.00210 0.00380 0.00393
O2 -0.00292 0.00170 -0.00148
O3 -0.00305 0.00139 -0.00767
O4 0.00059 0.00690 0.00447
O5 -0.00033 0.00059 0.00027
O6 -0.00008 -0.00010 -0.00061
O7 -0.00003 -0.00004 -0.00165
O8 0.00030 0.00209 0.00288
O9 0.00223 0.00587 -0.00341
O10 0.00008 0.00008 0.00036
O11 -0.00061 0.00188 -0.00283
O12 -0.00070 0.00018 0.00536
O13 -0.00005 0.00001 0.00108
O14 0.00053 -0.00462 -0.00723
O15 -0.00070 0.00205 -0.00389
O16 -0.00120 -0.00139 -0.00044
O17 -0.00062 -0.00054 -0.00060
O18 0.00021 0.00225 -0.00490
O19 -0.00008 -0.00092 -0.00142
O20 -0.00270 0.00017 0.00381
O21 0.00010 -0.00014 -0.00144
O22 0.00180 -0.00032 -0.00124
O23 0.00022 0.00045 -0.00580
O24 -0.00340 0.00004 0.00497
O25 -0.00305 -0.00255 0.00100
O26 -0.00003 -0.00418 -0.00522
O27 -0.00122 0.00141 -0.00071
O28 -0.00157 -0.00037 0.00226
O29 0.00144 0.00642 0.00217
O30 0.00214 -0.00100 -0.00288
O31 -0.00067 -0.00147 -0.00259
O32 -0.00080 -0.00010 0.00502
O33 0.00016 -0.00041 -0.00230
O34 0.00087 0.00173 0.00002
O35 0.00014 0.00104 -0.00432
O36 -0.00328 0.00037 0.00888

Tl4 moved by -0.00156 -0.00092 -0.01489; energy -94700.644938
Rb1 0.00031 0.00073 0.00142
Rb2 -0.00017 0.00036 -0.00190
Rb3 0.00037 -0.00014 -0.00258
Rb4 0.00043 -0.00023 -0.00356
Tl1 0.00008 0.00038 -0.00150
Tl2 -0.00265 -0.00423 -0.00003
Tl3 -0.00307 0.00170 -0.00552
Tl4 0.00084 -0.00110 0.03680
K1 0.00001 0.00009 0.00312
K2 0.00089 0.00084 0.00096
K3 0.00003 -0.00251 -0.00418
K4 -0.00013 0.00047 0.00294
P1 0.01397 0.02074 -0.00362
P2 0.00038 0.00115 0.00209
P3 -0.00454 0.00262 -0.00804
P4 0.00143 0.00701 0.00362
P5 0.00058 0.00039 -0.00051
P6 -0.00194 0.00862 -0.01921
P7 -0.00219 -0.00535 -0.01542
P8 -0.01065 -0.00798 0.00423
P9 0.00024 -0.00045 -0.00125
P10 0.00847 -0.00573 -0.01168
P11 0.00102 -0.00228 -0.00881
P12 -0.00777 -0.00177 0.01013
O1 -0.00366 0.00133 -0.00213
O2 -0.00150 -0.00048 0.00041
O3 0.00413 -0.00395 0.00473
O4 -0.00054 -0.00640 -0.00619
O5 0.00038 -0.00057 0.00057
O6 0.00117 0.00011 0.00044
O7 0.00011 0.00038 0.00172
O8 -0.00226 -0.00082 -0.00074
O9 -0.00180 -0.00568 0.00406
O10 0.00083 0.00034 -0.00138
O11 0.00031 -0.00081 0.00391
O12 0.00086 -0.00062 -0.00329
O13 0.00007 -0.00149 -0.00024
O14 0.00011 0.00275 0.00700
O15 0.00058 0.00203 0.00570
O16 0.00153 0.00225 -0.00015
O17 0.00026 0.00210 0.00038
O18 -0.00120 -0.00289 0.00403
O19 0.00162 -0.00132 0.00280
O20 0.00295 -0.00052 -0.00538
O21 0.00015 0.00001 0.00154
O22 -0.00227 -0.00005 0.00073
O23 0.00011 -0.00012 0.00599
O24 0.00177 -0.00001 -0.00506
O25 0.00219 0.00080 0.00067
O26 -0.00226 0.00488 0.00492
O27 -0.00018 0.00071 0.00231
O28 -0.00114 -0.00023 -0.00040
O29 -0.00266 -0.00655 -0.00314
O30 -0.00306 0.00010 0.00253
O31 0.00097 0.00178 0.00329
O32 0.00180 0.00083 -0.00450
O33 0.00030 0.00057 0.00187
O34 -0.00033 -0.00079 0.00049
O35 0.00000 -0.00124 0.00383
O36 0.00473 0.00022 -0.00881

K1 moved by 0.01500 -0.00001 0.00000; energy -94700.644999
Rb1 -0.00001 0.00170 0.00179
Rb2 0.00018 -0.00014 -0.00015
Rb3 -0.00002 -0.00032 0.00001
Rb4 0.00021 0.00017 -0.00024
Tl1 -0.00047 -0.00061 0.00153
Tl2 0.00533 -0.00017 -0.00150
Tl3 -0.00072 -0.00048 -0.00017
Tl4 0.00145 -0.00175 -0.00029
K1 -0.02827 -0.00254 0.00129
K2 -0.00033 0.00030 -0.00015
K3 0.00006 0.00016 -0.00018
K4 0.00087 -0.00196 -0.00028
P1 0.00627 -0.00269 0.00022
P2 0.00424 -0.00203 -0.00262
P3 -0.00014 -0.00041 -0.00276
P4 0.02548 0.00219 -0.00973
P5 0.00158 0.00389 -0.00443
P6 0.00197 0.00220 0.00436
P7 -0.00029 -0.00174 -0.00293
P8 -0.00077 0.00280 -0.00115
P9 0.00083 0.00157 0.00248
P10 -0.00300 -0.00125 0.00744
P11 -0.00204 -0.00047 -0.00149
P12 -0.00310 0.00649 0.00241
O1 -0.00304 0.00198 -0.00066
O2 -0.00250 0.00181 0.00062
O3 0.00014 -0.00105 -0.00165
O4 -0.00516 0.00104 0.00190
O5 0.00245 0.00020 0.00028
O6 -0.00051 0.00031 0.00052
O7 0.00043 0.00002 -0.00027
O8 -0.00400 -0.00067 0.00252
O9 -0.00060 0.00029 0.00081
O10 0.00213 -0.00090 -0.00057
O11 -0.00037 0.00070 0.00067
O12 0.00009 0.00111 0.00282
O13 -0.00314 -0.00064 0.00118
O14 -0.00008 -0.00107 -0.00009
O15 -0.00023 0.00241 -0.00059
O16 0.00072 -0.00129 -0.00004
O17 0.00009 0.00089 -0.00034
O18 -0.00086 -0.00044 -0.00066
O19 0.00078 -0.00088 0.00081
O20 0.00009 -0.00038 -0.00061
O21 -0.00017 -0.00065 0.00092
O22 -0.00081 0.00008 -0.00053
O23 -0.00008 0.00008 0.00015
O24 -0.00006 -0.00048 -0.00032
O25 0.00037 -0.00176 0.00130
O26 -0.00016 -0.00054 -0.00196
O27 0.00001 0.00049 0.00220
O28 -0.00070 -0.00149 -0.00012
O29 -0.00157 0.00005 0.00020
O30 0.00164 -0.00074 0.00006
O31 -0.00037 -0.00033 0.00100
O32 0.00357 0.00001 -0.00036
O33 0.00056 0.00010 -0.00044
O34 0.00188 0.00032 -0.00077
O35 0.00051 -0.00035 -0.00063
O36 -0.00035 -0.00312 -0.00076

K1 moved by -0.01500 0.00001 0.00000; energy -94700.645005
Rb1 -0.00053 -0.00232 -0.00180
Rb2 -0.00022 -0.00003 0.00038
Rb3 0.00024 -0.00032 0.00003
Rb4 0.00033 0.00010 -0.00022
Tl1 0.00023 0.00006 -0.00180
Tl2 -0.00538 -0.00024 0.00166
Tl3 0.00034 0.00049 0.00055
Tl4 -0.00172 0.00238 0.00012
K1 0.02769 0.00234 -0.00103
K2 0.00060 -0.00017 0.00032
K3 -0.00030 0.00008 0.00004
K4 -0.00114 0.00194 -0.00040
P1 -0.00406 0.00095 0.00261
P2 -0.00012 0.00127 0.00709
P3 -0.00112 0.00081 -0.00178
P4 -0.02428 -0.00194 0.00251
P5 -0.00065 -0.00279 0.00651
P6 0.00027 0.00240 0.00360
P7 -0.00313 -0.00259 -0.00357
P8 0.00042 -0.00311 -0.00164
P9 0.00338 0.00069 0.00150
P10 0.00682 0.00016 -0.00335
P11 0.00197 -0.00255 -0.00300
P12 0.00087 -0.01220 -0.00896
O1 0.00155 0.00319 0.00254
O2 -0.00192 -0.00058 -0.00168
O3 0.00096 -0.00153 -0.00128
O4 0.00515 -0.00046 -0.00343
O5 -0.00236 -0.00013 0.00054
O6 0.00158 -0.00032 -0.00070
O7 -0.00034 0.00033 0.00033
O8 0.00152 0.00210 -0.00056
O9 0.00105 -0.00005 -0.00013
O10 -0.00123 0.00138 -0.00041
O11 0.00007 0.00036 0.00041
O12 0.00077 -0.00134 -0.00076
O13 0.00321 -0.00086 -0.00027
O14 0.00071 -0.00080 -0.00012
O15 0.00010 0.00168 0.00241
O16 -0.00034 0.00223 -0.00051
O17 -0.00045 0.00066 0.00014
O18 -0.00014 -0.00022 -0.00025
O19 0.00076 -0.00136 0.00057
O20 0.00025 0.00021 -0.00087
O21 0.00044 0.00054 -0.00080
O22 0.00021 -0.00030 -0.00021
O23 0.00041 0.00026 0.00005
O24 -0.00153 0.00056 0.00025
O25 -0.00122 0.00000 0.00043
O26 -0.00212 0.00125 0.00168
O27 -0.00142 0.00164 -0.00060
O28 -0.00204 0.00091 0.00205
O29 0.00024 -0.00018 -0.00060
O30 -0.00259 -0.00017 -0.00040
O31 0.00068 0.00068 -0.00032
O32 -0.00247 0.00065 0.00098
O33 -0.00011 0.00004 0.00004
O34 -0.00114 0.00032 0.00116
O35 -0.00038 0.00017 0.00014
O36 0.00167 0.00369 0.00084

K1 moved by 0.00086 0.01498 0.00000; energy -94700.644975
Rb1 0.00195 0.00187 0.00270
Rb2 -0.00006 -0.00075 0.00015
Rb3 0.00010 0.00033 -0.00008
Rb4 0.00035 0.00015 -0.00028
Tl1 -0.00072 -0.00107 -0.00155
Tl2 0.00085 -0.00335 -0.00081
Tl3 -0.00065 -0.00050 0.00296
Tl4 -0.00233 0.00423 -0.00007
K1 -0.00416 -0.03151 -0.00384
K2 0.00030 0.00233 -0.00084
K3 0.00001 0.00099 -0.00016
K4 -0.00211 0.00335 -0.00061
P1 0.00516 -0.00395 0.00308
P2 -0.00210 0.00173 0.01124
P3 -0.00149 0.00268 -0.00131
P4 0.00068 -0.00697 -0.00665
P5 0.00437 -0.00110 -0.00894
P6 0.00136 0.00449 0.00297
P7 -0.00308 -0.00154 -0.00361
P8 0.00238 0.01021 -0.00201
P9 0.00023 0.00659 0.00376
P10 0.00075 -0.00407 -0.00742
P11 0.00200 -0.00450 -0.00184
P12 0.01068 0.01146 0.00616
O1 -0.00512 0.00361 -0.00241
O2 -0.00150 -0.00193 -0.00286
O3 0.00124 -0.00230 -0.00082
O4 0.00062 0.00511 0.00078
O5 0.00078 0.00369 0.00102
O6 0.00260 0.00071 -0.00184
O7 -0.00003 0.00106 -0.00042
O8 -0.00175 0.00391 0.00176
O9 -0.00018 0.00182 -0.00063
O10 0.00011 0.00485 0.00049
O11 0.00000 -0.00010 0.00047
O12 0.00193 0.00367 0.00094
O13 -0.00070 0.00035 0.00122
O14 0.00048 -0.00191 -0.00028
O15 0.00084 0.00161 0.00282
O16 -0.00205 -0.00271 0.00186
O17 -0.00022 -0.00138 0.00022
O18 -0.00061 -0.00161 -0.00022
O19 0.00059 -0.00233 0.00072
O20 -0.00158 -0.00310 -0.00094
O21 -0.00011 -0.00030 0.00221
O22 -0.00015 -0.00160 0.00036
O23 0.00046 -0.00050 0.00014
O24 -0.00119 -0.00352 0.00000
O25 0.00118 -0.00411 0.00244
O26 -0.00151 0.00418 0.00146
O27 -0.00184 0.00258 -0.00232
O28 -0.00223 -0.00548 -0.00193
O29 -0.00122 0.00033 -0.00095
O30 -0.00082 0.00016 0.00282
O31 0.00045 0.00034 0.00050
O32 0.00027 0.00340 -0.00001
O33 0.00042 -0.00131 -0.00046
O34 0.00061 0.00270 0.00161
O35 -0.00046 0.00134 -0.00058
O36 -0.00377 -0.00240 -0.00013

K1 moved by -0.00086 -0.01498 0.00000; energy -94700.644968
Rb1 -0.00245 -0.00252 -0.00268
Rb2 0.00001 0.00058 0.00008
Rb3 0.00012 -0.00098 0.00013
Rb4 0.00019 0.00013 -0.00019
Tl1 0.00047 0.00051 0.00132
Tl2 -0.00088 0.00300 0.00087
Tl3 0.00028 0.00051 -0.00262
Tl4 0.00211 -0.00360 -0.00010
K1 0.00394 0.03234 0.00405
K2 -0.00004 -0.00222 0.00104
K3 -0.00026 -0.00076 0.00002
K4 0.00180 -0.00338 -0.00007
P1 -0.00301 0.00234 -0.00015
P2 0.00615 -0.00250 -0.00672
P3 0.00024 -0.00229 -0.00321
P4 0.00047 0.00712 -0.00040
P5 -0.00328 0.00208 0.01096
P6 0.00088 0.00012 0.00501
P7 -0.00032 -0.00276 -0.00289
P8 -0.00267 -0.01048 -0.00082
P9 0.00397 -0.00434 0.00019
P10 0.00312 0.00300 0.01158
P11 -0.00206 0.00148 -0.00264
P12 -0.01324 -0.01735 -0.01291
O1 0.00371 0.00149 0.00434
O2 -0.00292 0.00316 0.00179
O3 -0.00014 -0.00028 -0.00212
O4 -0.00059 -0.00464 -0.00242
O5 -0.00072 -0.00362 -0.00019
O6 -0.00151 -0.00070 0.00166
O7 0.00012 -0.00071 0.00047
O8 -0.00025 -0.00264 0.00036
O9 0.00065 -0.00159 0.00128
O10 0.00066 -0.00419 -0.00123
O11 -0.00031 0.00118 0.00060
O12 -0.00168 -0.00410 0.00113
O13 0.00069 -0.00180 -0.00039
O14 0.00015 0.00002 0.00006
O15 -0.00097 0.00248 -0.00100
O16 0.00243 0.00377 -0.00242
O17 -0.00013 0.00294 -0.00040
O18 -0.00040 0.00095 -0.00070
O19 0.00095 0.00009 0.00066
O20 0.00189 0.00293 -0.00053
O21 0.00036 0.00020 -0.00208
O22 -0.00044 0.00138 -0.00111
O23 -0.00013 0.00083 0.00007
O24 -0.00042 0.00358 -0.00005
O25 -0.00203 0.00234 -0.00070
O26 -0.00078 -0.00348 -0.00175
O27 0.00044 -0.00045 0.00390
O28 -0.00050 0.00491 0.00388
O29 -0.00010 -0.00050 0.00054
O30 -0.00013 -0.00107 -0.00318
O31 -0.00015 -0.00001 0.00021
O32 0.00077 -0.00328 0.00039
O33 0.00004 0.00144 0.00008
O34 0.00011 -0.00208 -0.00122
O35 0.00060 -0.00152 0.00009
O36 0.00520 0.00295 0.00021

K1 moved by 0.00156 0.00092 0.01489; energy -94700.644960
Rb1 0.00161 0.00269 0.00037
Rb2 -0.00009 0.00007 0.00218
Rb3 0.00022 -0.00049 0.00129
Rb4 0.00018 0.00005 0.00151
Tl1 0.00194 -0.00140 0.00390
Tl2 -0.00122 -0.00109 -0.00061
Tl3 -0.00053 0.00241 0.00406
Tl4 -0.00024 -0.00009 -0.00312
K1 -0.00211 -0.00615 -0.03328
K2 -0.00016 -0.00074 -0.00081
K3 -0.00021 -0.00012 0.00053
K4 -0.00025 0.00000 -0.00240
P1 0.00358 0.00061 0.00401
P2 -0.00237 0.00433 0.01144
P3 -0.00157 0.00100 0.00166
P4 0.00366 -0.00102 -0.01099
P5 -0.00710 -0.01054 0.00528
P6 0.00191 0.00154 0.00341
P7 0.00061 -0.00406 0.00051
P8 -0.00113 -0.00436 -0.00569
P9 0.00203 0.00115 0.00280
P10 0.00628 -0.00740 0.01603
P11 -0.00009 0.00072 0.00680
P12 0.00502 0.00579 -0.00747
O1 -0.00303 0.00081 0.00064
O2 -0.00161 -0.00248 -0.00372
O3 0.00045 -0.00127 -0.00215
O4 0.00017 0.00017 -0.00014
O5 -0.00048 0.00106 0.00401
O6 0.00251 -0.00039 -0.00193
O7 -0.00044 -0.00092 -0.00217
O8 -0.00065 0.00058 0.00473
O9 -0.00002 -0.00025 -0.00102
O10 0.00018 0.00270 0.00305
O11 -0.00008 0.00126 -0.00194
O12 -0.00119 0.00011 0.00693
O13 0.00184 -0.00028 0.00264
O14 0.00000 -0.00012 -0.00074
O15 -0.00264 0.00395 -0.00266
O16 0.00116 0.00538 0.00262
O17 -0.00032 0.00116 -0.00015
O18 -0.00085 -0.00031 -0.00043
O19 0.00078 -0.00127 -0.00033
O20 0.00114 0.00111 0.00044
O21 0.00134 0.00294 -0.00223
O22 -0.00034 -0.00038 0.00052
O23 0.00013 0.00072 -0.00234
O24 -0.00131 0.00031 0.00245
O25 -0.00041 -0.00031 0.00125
O26 -0.00105 -0.00117 -0.00567
O27 -0.00112 0.00110 -0.00265
O28 -0.00219 -0.00139 0.00113
O29 -0.00156 -0.00123 -0.00010
O30 0.00013 0.00195 -0.00397
O31 -0.00026 0.00049 -0.00121
O32 0.00059 0.00108 0.00354
O33 -0.00001 -0.00019 -0.00103
O34 0.00002 0.00174 0.00168
O35 0.00018 0.00035 -0.00460
O36 -0.00102 0.00010 0.00417

K1 moved by -0.00156 -0.00092 -0.01489; energy -94700.644958
Rb1 -0.00212 -0.00331 -0.00040
Rb2 0.00005 -0.00024 -0.00196
Rb3 0.00000 -0.00016 -0.00124
Rb4 0.00035 0.00023 -0.00197
Tl1 -0.00224 0.00088 -0.00417
Tl2 0.00119 0.00071 0.00066
Tl3 0.00017 -0.00244 -0.00372
Tl4 -0.00003 0.00076 0.00295
K1 0.00170 0.00621 0.03358
K2 0.00043 0.00086 0.00097
K3 -0.00003 0.00036 -0.00067
K4 -0.00002 -0.00006 0.00172
P1 -0.00143 -0.00226 -0.00107
P2 0.00640 -0.00503 -0.00694
P3 0.00030 -0.00059 -0.00620
P4 -0.00253 0.00116 0.00397
P5 0.00824 0.01176 -0.00319
P6 0.00034 0.00306 0.00453
P7 -0.00400 -0.00026 -0.00702
P8 0.00081 0.00405 0.00292
P9 0.00218 0.00111 0.00120
P10 -0.00230 0.00608 -0.01175
P11 -0.00001 -0.00369 -0.01122
P12 -0.00737 -0.01147 0.00103
O1 0.00159 0.00434 0.00123
O2 -0.00281 0.00370 0.00265
O3 0.00066 -0.00132 -0.00077
O4 -0.00015 0.00032 -0.00151
O5 0.00074 -0.00086 -0.00377
O6 -0.00141 0.00039 0.00176
O7 0.00053 0.00126 0.00223
O8 -0.00141 0.00073 -0.00263
O9 0.00049 0.00050 0.00166
O10 0.00056 -0.00195 -0.00377
O11 -0.00022 -0.00020 0.00303
O12 0.00135 -0.00055 -0.00488
O13 -0.00186 -0.00120 -0.00183
O14 0.00063 -0.00175 0.00054
O15 0.00248 0.00016 0.00448
O16 -0.00080 -0.00448 -0.00322
O17 -0.00003 0.00040 -0.00005
O18 -0.00015 -0.00034 -0.00047
O19 0.00076 -0.00098 0.00171
O20 -0.00082 -0.00129 -0.00192
O21 -0.00109 -0.00306 0.00235
O22 -0.00026 0.00015 -0.00125
O23 0.00019 -0.00038 0.00255
O24 -0.00029 -0.00023 -0.00252
O25 -0.00045 -0.00145 0.00047
O26 -0.00125 0.00189 0.00531
O27 -0.00027 0.00101 0.00425
O28 -0.00054 0.00080 0.00078
O29 0.00023 0.00108 -0.00032
O30 -0.00106 -0.00280 0.00359
O31 0.00056 -0.00016 0.00192
O32 0.00052 -0.00056 -0.00298
O33 0.00047 0.00034 0.00062
O34 0.00072 -0.00114 -0.00119
O35 -0.00004 -0.00053 0.00409
O36 0.00238 0.00044 -0.00410

K2 moved by 0.01500 -0.00001 0.00000; energy -94700.644985
Rb1 0.00081 -0.00244 0.00001
Rb2 0.00016 -0.00005 0.00003
Rb3 0.00011 -0.00076 0.00140
Rb4 -0.00025 -0.00021 -0.00057
Tl1 -0.00029 -0.00019 -0.00015
Tl2 0.00155 -0.00223 -0.00018
Tl3 -0.00023 -0.00001 0.00015
Tl4 0.00488 0.00017 -0.00139
K1 -0.00062 0.00033 -0.00020
K2 -0.03041 -0.00169 0.00090
K3 0.00008 0.00008 -0.00033
K4 0.00010 0.00177 0.00130
P1 0.00237 -0.00056 0.00172
P2 0.00152 0.00262 0.00248
P3 0.00101 0.00397 -0.00774
P4 0.00130 -0.00006 -0.00334
P5 0.00089 0.00000 0.00047
P6 0.02777 0.00437 -0.00153
P7 0.00372 -0.00421 -0.00477
P8 0.00192 -0.00176 -0.00597
P9 0.00027 0.00223 0.00265
P10 0.00103 0.00827 0.00708
P11 -0.00131 -0.00103 -0.00175
P12 -0.00575 -0.00327 0.00157
O1 -0.00096 0.00289 -0.00047
O2 -0.00177 -0.00134 -0.00036
O3 -0.00291 -0.00115 -0.00095
O4 -0.00033 0.00019 -0.00073
O5 0.00010 0.00025 0.00058
O6 0.00037 -0.00026 0.00002
O7 0.00035 0.00028 -0.00024
O8 -0.00129 0.00060 0.00092
O9 0.00003 0.00007 0.00033
O10 0.00117 -0.00036 -0.00079
O11 -0.00057 -0.00014 0.00141
O12 -0.00042 -0.00002 0.00099
O13 -0.00030 -0.00054 0.00035
O14 -0.00534 -0.00034 0.00265
O15 -0.00266 0.00156 -0.00053
O16 -0.00010 0.00154 0.00078
O17 0.00014 0.00059 -0.00030
O18 -0.00204 -0.00210 0.00196
O19 0.00320 -0.00107 -0.00019
O20 -0.00077 0.00016 -0.00018
O21 -0.00002 0.00004 0.00025
O22 -0.00115 0.00141 0.00159
O23 -0.00075 0.00034 0.00063
O24 0.00088 -0.00101 -0.00031
O25 0.00024 -0.00144 0.00218
O26 -0.00055 -0.00076 -0.00115
O27 0.00008 0.00017 0.00124
O28 -0.00047 -0.00115 -0.00076
O29 -0.00109 -0.00046 0.00035
O30 0.00218 -0.00053 -0.00055
O31 -0.00085 0.00039 0.00076
O32 0.00243 0.00000 0.00050
O33 0.00062 -0.00009 -0.00051
O34 -0.00106 -0.00279 -0.00060
O35 0.00034 -0.00013 -0.00051
O36 0.00268 -0.00017 -0.00016

K2 moved by -0.01500 0.00001 0.00000; energy -94700.644980
Rb1 -0.00135 0.00178 -0.00003
Rb2 -0.00020 -0.00012 0.00020
Rb3 0.00009 0.00012 -0.00135
Rb4 0.00080 0.00048 0.00008
Tl1 0.00003 -0.00035 -0.00010
Tl2 -0.00156 0.00187 0.00026
Tl3 -0.00014 0.00001 0.00021
Tl4 -0.00512 0.00051 0.00115
K1 0.00030 -0.00006 0.00033
K2 0.03085 0.00236 -0.00089
K3 -0.00032 0.00015 0.00019
K4 -0.00036 -0.00181 -0.00199
P1 -0.00017 -0.00110 0.00119
P2 0.00258 -0.00336 0.00203
P3 -0.00214 -0.00355 0.00325
P4 -0.00016 0.00020 -0.00378
P5 0.00017 0.00112 0.00165
P6 -0.02558 0.00011 0.00959
P7 -0.00715 -0.00004 -0.00164
P8 -0.00230 0.00147 0.00321
P9 0.00393 0.00003 0.00133
P10 0.00264 -0.00932 -0.00291
P11 0.00123 -0.00199 -0.00273
P12 0.00337 -0.00240 -0.00803
O1 -0.00051 0.00224 0.00234
O2 -0.00268 0.00253 -0.00072
O3 0.00397 -0.00141 -0.00204
O4 0.00035 0.00032 -0.00088
O5 -0.00004 -0.00021 0.00028
O6 0.00070 0.00026 -0.00020
O7 -0.00025 0.00007 0.00030
O8 -0.00068 0.00067 0.00123
O9 0.00043 0.00017 0.00033
O10 -0.00025 0.00078 -0.00025
O11 0.00025 0.00119 -0.00033
O12 0.00057 -0.00041 0.00108
O13 0.00033 -0.00094 0.00051
O14 0.00599 -0.00160 -0.00294
O15 0.00257 0.00250 0.00234
O16 0.00047 -0.00064 -0.00134
O17 -0.00049 0.00096 0.00011
O18 0.00166 0.00126 -0.00265
O19 -0.00169 -0.00121 0.00162
O20 0.00112 -0.00032 -0.00130
O21 0.00027 -0.00017 -0.00012
O22 -0.00016 -0.00186 -0.00234
O23 0.00108 -0.00001 -0.00046
O24 -0.00246 0.00105 0.00019
O25 -0.00108 -0.00033 -0.00047
O26 -0.00172 0.00148 0.00086
O27 -0.00149 0.00195 0.00036
O28 -0.00226 0.00057 0.00268
O29 -0.00025 0.00029 -0.00075
O30 -0.00308 -0.00035 0.00018
O31 0.00115 -0.00008 -0.00007
O32 -0.00128 0.00068 0.00011
O33 -0.00016 0.00023 0.00011
O34 0.00176 0.00347 0.00087
O35 -0.00020 -0.00006 0.00002
O36 -0.00136 0.00081 0.00013

K2 moved by 0.00086 0.01498 0.00000; energy -94700.644957
Rb1 -0.00236 0.00330 -0.00021
Rb2 0.00010 0.00084 0.00005
Rb3 -0.00037 -0.00086 -0.00111
Rb4 -0.00005 -0.00011 0.00176
Tl1 -0.00018 0.00057 -0.00026
Tl2 -0.00242 0.00390 0.00013
Tl3 -0.00010 0.00003 -0.00006
Tl4 0.00070 -0.00287 -0.00079
K1 0.00005 0.00242 -0.00093
K2 -0.00369 -0.03404 -0.00259
K3 -0.00012 -0.00042 -0.00002
K4 0.00180 0.00200 0.00219
P1 -0.00030 -0.00029 0.00076
P2 0.00467 0.01004 0.00173
P3 0.00359 -0.00098 -0.01221
P4 0.00073 0.00205 -0.00464
P5 -0.00028 0.00289 0.00214
P6 0.00145 -0.00499 0.00035
P7 0.00223 -0.00554 -0.00190
P8 -0.00430 0.00222 0.00741
P9 0.00414 -0.00175 0.00248
P10 0.01487 0.01276 0.01087
P11 -0.00194 0.00401 -0.00031
P12 -0.00173 -0.00637 -0.01314
O1 0.00016 0.00216 0.00305
O2 -0.00462 -0.00303 0.00157
O3 -0.00019 -0.00023 -0.00063
O4 0.00021 -0.00059 -0.00087
O5 -0.00010 -0.00113 0.00042
O6 -0.00112 -0.00312 -0.00030
O7 0.00003 -0.00214 0.00035
O8 -0.00110 -0.00044 0.00137
O9 0.00039 -0.00051 0.00052
O10 0.00001 -0.00344 -0.00049
O11 -0.00043 0.00021 0.00276
O12 0.00025 -0.00166 0.00175
O13 0.00072 -0.00167 0.00102
O14 0.00108 0.00416 0.00169
O15 -0.00464 0.00324 -0.00231
O16 0.00086 -0.00210 -0.00256
O17 -0.00028 0.00151 -0.00057
O18 -0.00150 0.00309 -0.00001
O19 0.00130 0.00252 0.00087
O20 0.00227 0.00044 -0.00244
O21 0.00022 -0.00063 -0.00010
O22 0.00141 0.00398 -0.00023
O23 -0.00046 0.00178 -0.00080
O24 -0.00074 0.00427 0.00088
O25 -0.00149 0.00050 -0.00223
O26 -0.00204 -0.00500 -0.00311
O27 0.00089 -0.00223 0.00233
O28 -0.00168 0.00350 0.00257
O29 -0.00042 0.00009 0.00000
O30 -0.00118 0.00499 0.00136
O31 -0.00027 0.00057 -0.00041
O32 -0.00021 0.00095 0.00324
O33 -0.00007 0.00125 -0.00055
O34 -0.00436 -0.00204 0.00018
O35 0.00029 -0.00152 -0.00067
O36 0.00031 0.00346 0.00068

K2 moved by -0.00086 -0.01498 0.00000; energy -94700.644959
Rb1 0.00186 -0.00394 0.00020
Rb2 -0.00014 -0.00100 0.00017
Rb3 0.00059 0.00023 0.00115
Rb4 0.00059 0.00037 -0.00222
Tl1 -0.00009 -0.00111 0.00001
Tl2 0.00235 -0.00425 -0.00005
Tl3 -0.00027 -0.00004 0.00042
Tl4 -0.00095 0.00349 0.00064
K1 -0.00036 -0.00213 0.00104
K2 0.00389 0.03344 0.00274
K3 -0.00012 0.00066 -0.00012
K4 -0.00210 -0.00203 -0.00290
P1 0.00249 -0.00140 0.00215
P2 -0.00063 -0.01082 0.00282
P3 -0.00488 0.00154 0.00777
P4 0.00041 -0.00192 -0.00250
P5 0.00134 -0.00176 -0.00003
P6 0.00077 0.00959 0.00753
P7 -0.00560 0.00116 -0.00463
P8 0.00399 -0.00252 -0.01022
P9 0.00006 0.00402 0.00150
P10 -0.01087 -0.01367 -0.00653
P11 0.00188 -0.00701 -0.00413
P12 -0.00068 0.00067 0.00659
O1 -0.00162 0.00298 -0.00118
O2 0.00018 0.00411 -0.00264
O3 0.00132 -0.00238 -0.00228
O4 -0.00019 0.00112 -0.00073
O5 0.00015 0.00116 0.00044
O6 0.00222 0.00312 0.00011
O7 0.00005 0.00248 -0.00031
O8 -0.00086 0.00171 0.00078
O9 0.00007 0.00076 0.00013
O10 0.00092 0.00389 -0.00056
O11 0.00013 0.00082 -0.00168
O12 -0.00011 0.00122 0.00034
O13 -0.00069 0.00019 -0.00016
O14 -0.00046 -0.00597 -0.00187
O15 0.00445 0.00089 0.00408
O16 -0.00051 0.00299 0.00200
O17 -0.00008 0.00004 0.00038
O18 0.00053 -0.00374 -0.00087
O19 0.00022 -0.00480 0.00052
O20 -0.00195 -0.00062 0.00096
O21 0.00003 0.00049 0.00023
O22 -0.00211 -0.00422 -0.00051
O23 0.00078 -0.00142 0.00101
O24 -0.00073 -0.00442 -0.00126
O25 0.00065 -0.00227 0.00396
O26 -0.00024 0.00570 0.00279
O27 -0.00230 0.00436 -0.00076
O28 -0.00104 -0.00407 -0.00065
O29 -0.00090 -0.00024 -0.00042
O30 0.00036 -0.00518 -0.00141
O31 0.00058 -0.00022 0.00110
O32 0.00134 -0.00026 -0.00261
O33 0.00053 -0.00111 0.00015
O34 0.00495 0.00274 0.00010
O35 -0.00016 0.00134 0.00017
O36 0.00100 -0.00277 -0.00075

K2 moved by 0.00156 0.00092 0.01489; energy -94700.644928
Rb1 -0.00045 -0.00025 -0.00211
Rb2 -0.00011 -0.00037 0.00083
Rb3 0.00163 -0.00159 0.00327
Rb4 0.00000 0.00228 0.00323
Tl1 0.00011 -0.00043 0.00147
Tl2 -0.00008 -0.00055 -0.00291
Tl3 -0.00044 -0.00011 0.00278
Tl4 -0.00098 -0.00062 -0.00094
K1 -0.00043 -0.00062 -0.00082
K2 -0.00221 -0.00480 -0.03775
K3 -0.00029 0.00026 0.00190
K4 0.00160 0.00279 0.00002
P1 0.00336 -0.00234 0.00449
P2 0.00102 -0.00493 -0.00201
P3 -0.00943 -0.01252 0.00261
P4 0.00101 -0.00077 -0.00438
P5 -0.00024 0.00174 0.00443
P6 0.00446 0.00083 -0.00424
P7 0.00060 -0.00063 -0.00017
P8 -0.00489 0.00485 0.00761
P9 0.00231 0.00340 0.01027
P10 0.00836 0.00765 -0.00180
P11 -0.00011 -0.00165 -0.00057
P12 0.00139 -0.00994 0.01027
O1 -0.00302 0.00435 -0.00242
O2 -0.00111 0.00623 0.00255
O3 0.00286 -0.00056 0.00095
O4 -0.00030 0.00114 -0.00117
O5 -0.00027 -0.00036 -0.00046
O6 0.00158 0.00128 0.00099
O7 -0.00012 0.00074 -0.00026
O8 -0.00107 0.00078 0.00095
O9 0.00009 0.00078 -0.00145
O10 -0.00006 0.00048 0.00193
O11 0.00118 0.00402 -0.00236
O12 0.00010 -0.00040 0.00198
O13 0.00009 -0.00085 0.00000
O14 0.00067 -0.00097 0.00056
O15 -0.00256 0.00024 0.00061
O16 0.00080 -0.00277 -0.00337
O17 -0.00079 -0.00040 -0.00208
O18 0.00014 -0.00050 0.00399
O19 0.00083 0.00032 0.00706
O20 0.00230 -0.00059 -0.00240
O21 0.00033 0.00023 -0.00192
O22 -0.00180 0.00048 0.00587
O23 0.00016 -0.00037 -0.00174
O24 -0.00072 0.00231 0.00352
O25 -0.00067 -0.00089 -0.00242
O26 -0.00192 -0.00100 -0.00037
O27 -0.00082 0.00180 0.00089
O28 -0.00118 -0.00156 -0.00430
O29 -0.00128 0.00021 -0.00149
O30 -0.00063 0.00097 0.00392
O31 -0.00059 -0.00117 0.00025
O32 0.00196 0.00260 -0.00373
O33 0.00023 0.00049 -0.00402
O34 -0.00158 0.00022 0.00398
O35 -0.00008 -0.00006 -0.00170
O36 0.00108 0.00108 0.00222

K2 moved by -0.00156 -0.00092 -0.01489; energy -94700.644926
Rb1 -0.00008 -0.00037 0.00210
Rb2 0.00007 0.00020 -0.00061
Rb3 -0.00138 0.00092 -0.00321
Rb4 0.00053 -0.00197 -0.00367
Tl1 -0.00038 -0.00012 -0.00172
Tl2 0.00007 0.00015 0.00300
Tl3 0.00007 0.00011 -0.00243
Tl4 0.00073 0.00127 0.00081
K1 0.00011 0.00090 0.00097
K2 0.00263 0.00512 0.03771
K3 0.00004 -0.00002 -0.00205
K4 -0.00190 -0.00285 -0.00069
P1 -0.00119 0.00068 -0.00157
P2 0.00305 0.00418 0.00650
P3 0.00808 0.01282 -0.00711
P4 0.00012 0.00091 -0.00272
P5 0.00131 -0.00063 -0.00231
P6 -0.00221 0.00377 0.01210
P7 -0.00398 -0.00370 -0.00638
P8 0.00461 -0.00521 -0.01040
P9 0.00191 -0.00120 -0.00635
P10 -0.00457 -0.00874 0.00586
P11 0.00004 -0.00137 -0.00394
P12 -0.00390 0.00451 -0.01694
O1 0.00158 0.00076 0.00429
O2 -0.00332 -0.00499 -0.00358
O3 -0.00171 -0.00202 -0.00384
O4 0.00032 -0.00063 -0.00045
O5 0.00032 0.00040 0.00131
O6 -0.00048 -0.00128 -0.00117
O7 0.00021 -0.00039 0.00033
O8 -0.00089 0.00049 0.00119
O9 0.00038 -0.00054 0.00210
O10 0.00097 -0.00006 -0.00297
O11 -0.00148 -0.00296 0.00345
O12 0.00006 -0.00003 0.00008
O13 -0.00007 -0.00062 0.00085
O14 -0.00004 -0.00087 -0.00073
O15 0.00240 0.00383 0.00123
O16 -0.00044 0.00367 0.00281
O17 0.00044 0.00198 0.00190
O18 -0.00104 -0.00019 -0.00486
O19 0.00046 -0.00276 -0.00495
O20 -0.00199 0.00042 0.00091
O21 -0.00008 -0.00035 0.00204
O22 0.00119 -0.00070 -0.00660
O23 0.00016 0.00070 0.00196
O24 -0.00070 -0.00258 -0.00394
O25 -0.00019 -0.00086 0.00414
O26 -0.00036 0.00173 0.00010
O27 -0.00058 0.00033 0.00071
O28 -0.00153 0.00097 0.00629
O29 -0.00004 -0.00037 0.00107
O30 -0.00027 -0.00170 -0.00422
O31 0.00089 0.00150 0.00046
O32 -0.00084 -0.00196 0.00438
O33 0.00023 -0.00035 0.00364
O34 0.00226 0.00052 -0.00369
O35 0.00022 -0.00013 0.00122
O36 0.00020 -0.00036 -0.00239

K3 moved by 0.01500 -0.00001 0.00000; energy -94700.644988
Rb1 -0.00027 -0.00022 -0.00021
Rb2 -0.00058 0.00025 0.00046
Rb3 0.00463 0.00007 0.00211
Rb4 0.00055 0.00197 -0.00168
Tl1 0.00137 -0.00319 -0.00004
Tl2 -0.00019 -0.00023 0.00023
Tl3 0.00109 -0.00167 -0.00019
Tl4 -0.00078 -0.00014 -0.00015
K1 0.00002 0.00026 -0.00005
K2 0.00033 0.00005 -0.00010
K3 -0.02977 -0.00166 -0.00017
K4 -0.00008 -0.00047 0.00117
P1 0.00096 0.00135 0.00240
P2 0.00172 -0.00136 0.00173
P3 -0.00339 -0.00083 -0.00829
P4 -0.00097 0.00123 -0.00428
P5 0.00128 0.00776 -0.00466
P6 0.00054 0.00336 0.00429
P7 -0.00154 -0.00460 0.00083
P8 0.00314 0.00181 -0.01071
P9 0.02785 0.00501 0.00947
P10 0.00270 -0.00108 0.00255
P11 0.00071 -0.00128 -0.00277
P12 0.00063 0.00000 -0.00185
O1 -0.00075 0.00201 0.00081
O2 -0.00226 0.00154 0.00078
O3 0.00244 -0.00202 -0.00087
O4 0.00031 -0.00075 -0.00137
O5 -0.00132 -0.00184 0.00139
O6 0.00085 0.00023 -0.00002
O7 -0.00039 -0.00015 0.00002
O8 -0.00026 0.00075 0.00089
O9 0.00066 -0.00019 0.00030
O10 0.00031 0.00044 -0.00032
O11 0.00219 0.00042 0.00104
O12 0.00043 -0.00053 0.00120
O13 0.00217 -0.00219 0.00218
O14 0.00071 -0.00149 -0.00160
O15 -0.00113 0.00279 -0.00014
O16 -0.00044 -0.00013 0.00130
O17 0.00127 -0.00151 0.00097
O18 -0.00031 -0.00046 -0.00064
O19 0.00066 -0.00069 0.00320
O20 0.00262 0.00018 0.00014
O21 0.00204 -0.00053 0.00112
O22 0.00006 -0.00036 -0.00053
O23 0.00199 0.00050 0.00015
O24 -0.00178 0.00017 0.00164
O25 -0.00676 -0.00053 -0.00002
O26 -0.00137 0.00055 0.00001
O27 -0.00095 0.00129 0.00083
O28 -0.00415 -0.00277 -0.00080
O29 0.00091 -0.00032 -0.00052
O30 -0.00088 -0.00048 -0.00003
O31 0.00080 0.00144 -0.00056
O32 -0.00063 -0.00011 0.00045
O33 -0.00739 -0.00187 -0.00067
O34 0.00019 0.00045 0.00002
O35 -0.00052 0.00005 0.00012
O36 0.00076 -0.00026 -0.00056

K3 moved by -0.01500 0.00001 0.00000; energy -94700.644994
Rb1 -0.00025 -0.00042 0.00019
Rb2 0.00054 -0.00042 -0.00024
Rb3 -0.00442 -0.00074 -0.00212
Rb4 -0.00003 -0.00168 0.00121
Tl1 -0.00164 0.00262 -0.00021
Tl2 0.00016 -0.00014 -0.00014
Tl3 -0.00143 0.00169 0.00054
Tl4 0.00054 0.00078 -0.00004
K1 -0.00034 0.00001 0.00018
K2 -0.00006 0.00008 0.00027
K3 0.02919 0.00233 -0.00040
K4 -0.00021 0.00043 -0.00184
P1 0.00116 -0.00307 0.00051
P2 0.00234 0.00061 0.00278
P3 0.00207 0.00121 0.00381
P4 0.00209 -0.00110 -0.00285
P5 -0.00018 -0.00669 0.00676
P6 0.00172 0.00125 0.00367
P7 -0.00186 0.00027 -0.00730
P8 -0.00337 -0.00216 0.00808
P9 -0.02344 -0.00278 -0.00527
P10 0.00115 -0.00004 0.00162
P11 -0.00079 -0.00173 -0.00171
P12 -0.00303 -0.00558 -0.00469
O1 -0.00067 0.00311 0.00108
O2 -0.00215 -0.00033 -0.00188
O3 -0.00134 -0.00056 -0.00208
O4 -0.00028 0.00129 -0.00023
O5 0.00137 0.00187 -0.00053
O6 0.00025 -0.00022 -0.00016
O7 0.00048 0.00051 0.00004
O8 -0.00170 0.00053 0.00126
O9 -0.00018 0.00045 0.00034
O10 0.00060 -0.00002 -0.00072
O11 -0.00247 0.00061 -0.00002
O12 -0.00028 0.00010 0.00088
O13 -0.00216 0.00071 -0.00133
O14 -0.00008 -0.00039 0.00138
O15 0.00098 0.00132 0.00193
O16 0.00077 0.00106 -0.00186
O17 -0.00100 0.00297 -0.00093
O18 -0.00070 -0.00020 -0.00026
O19 0.00091 -0.00154 -0.00182
O20 -0.00235 -0.00036 -0.00161
O21 -0.00197 0.00019 -0.00098
O22 -0.00066 0.00013 -0.00022
O23 -0.00171 -0.00008 -0.00005
O24 0.00016 -0.00008 -0.00174
O25 0.00569 -0.00120 0.00181
O26 -0.00092 0.00017 -0.00030
O27 -0.00045 0.00084 0.00076
O28 0.00142 0.00214 0.00267
O29 -0.00222 0.00020 0.00011
O30 -0.00006 -0.00041 -0.00032
O31 -0.00049 -0.00109 0.00125
O32 0.00176 0.00077 0.00017
O33 0.00781 0.00195 0.00026
O34 0.00046 0.00027 0.00026
O35 0.00065 -0.00023 -0.00060
O36 0.00063 0.00081 0.00063

K3 moved by 0.00086 0.01498 0.00000; energy -94700.645034
Rb1 -0.00028 -0.00031 -0.00014
Rb2 0.00020 0.00257 0.00119
Rb3 0.00088 -0.00253 0.00109
Rb4 0.00191 0.00180 -0.00257
Tl1 -0.00172 0.00388 -0.00019
Tl2 -0.00003 0.00072 -0.00037
Tl3 -0.00316 0.00430 0.00034
Tl4 -0.00051 -0.00017 0.00261
K1 -0.00011 0.00102 -0.00024
K2 0.00011 -0.00048 0.00026
K3 -0.00368 -0.02376 0.00052
K4 -0.00053 -0.00064 -0.00130
P1 0.00535 0.01291 0.00375
P2 0.00225 0.00123 0.00285
P3 -0.00182 -0.00587 0.00654
P4 -0.00063 0.00774 -0.00757
P5 0.00659 0.00962 -0.00737
P6 0.00147 -0.00145 0.00513
P7 -0.00233 0.00105 -0.01035
P8 0.00266 -0.00571 -0.00389
P9 0.00485 -0.00845 0.00482
P10 0.00163 0.00137 0.00120
P11 -0.00031 0.00122 -0.00198
P12 -0.00053 -0.00306 -0.00088
O1 -0.00282 0.00121 -0.00038
O2 -0.00188 0.00031 -0.00268
O3 -0.00094 0.00096 -0.00408
O4 0.00019 -0.00631 -0.00354
O5 -0.00098 -0.00411 0.00181
O6 0.00038 -0.00055 -0.00041
O7 -0.00026 -0.00101 -0.00034
O8 -0.00084 -0.00107 0.00209
O9 -0.00110 -0.00484 0.00147
O10 0.00054 -0.00024 -0.00058
O11 0.00045 0.00414 -0.00106
O12 0.00009 -0.00162 0.00239
O13 0.00123 -0.00554 0.00487
O14 -0.00015 0.00076 0.00225
O15 0.00130 0.00082 0.00282
O16 -0.00059 0.00229 0.00266
O17 -0.00040 0.00547 -0.00087
O18 -0.00055 0.00059 -0.00084
O19 0.00122 0.00239 -0.00002
O20 0.00036 0.00335 -0.00071
O21 -0.00032 0.00086 0.00175
O22 -0.00052 0.00096 -0.00098
O23 0.00029 0.00152 0.00105
O24 -0.00154 0.00114 0.00044
O25 -0.00144 0.00263 -0.00052
O26 -0.00092 -0.00120 -0.00074
O27 -0.00025 0.00017 0.00097
O28 -0.00253 0.00158 0.00087
O29 -0.00074 -0.00018 -0.00043
O30 -0.00034 -0.00086 0.00033
O31 -0.00002 -0.00157 0.00191
O32 0.00061 0.00024 -0.00046
O33 -0.00135 0.00302 -0.00176
O34 0.00036 -0.00030 0.00025
O35 0.00036 -0.00220 -0.00013
O36 0.00086 0.00015 -0.00083

K3 moved by -0.00086 -0.01498 0.00000; energy -94700.645031
Rb1 -0.00024 -0.00032 0.00013
Rb2 -0.00025 -0.00275 -0.00098
Rb3 -0.00066 0.00190 -0.00104
Rb4 -0.00136 -0.00153 0.00208
Tl1 0.00148 -0.00443 -0.00006
Tl2 0.00001 -0.00110 0.00045
Tl3 0.00275 -0.00429 0.00001
Tl4 0.00025 0.00079 -0.00276
K1 -0.00021 -0.00074 0.00038
K2 0.00016 0.00060 -0.00008
K3 0.00370 0.02377 -0.00055
K4 0.00024 0.00062 0.00061
P1 -0.00311 -0.01446 -0.00078
P2 0.00182 -0.00197 0.00165
P3 0.00055 0.00631 -0.01102
P4 0.00179 -0.00761 0.00052
P5 -0.00567 -0.00854 0.00951
P6 0.00077 0.00604 0.00283
P7 -0.00109 -0.00539 0.00383
P8 -0.00290 0.00552 0.00105
P9 -0.00068 0.01056 -0.00086
P10 0.00222 -0.00249 0.00296
P11 0.00024 -0.00422 -0.00252
P12 -0.00186 -0.00266 -0.00565
O1 0.00133 0.00392 0.00224
O2 -0.00253 0.00089 0.00158
O3 0.00205 -0.00354 0.00114
O4 -0.00017 0.00683 0.00191
O5 0.00104 0.00412 -0.00095
O6 0.00071 0.00055 0.00024
O7 0.00035 0.00135 0.00041
O8 -0.00114 0.00234 0.00004
O9 0.00156 0.00506 -0.00082
O10 0.00038 0.00066 -0.00045
O11 -0.00068 -0.00322 0.00194
O12 0.00006 0.00119 -0.00034
O13 -0.00120 0.00410 -0.00407
O14 0.00078 -0.00261 -0.00246
O15 -0.00144 0.00329 -0.00102
O16 0.00095 -0.00144 -0.00325
O17 0.00009 -0.00389 0.00068
O18 -0.00046 -0.00125 -0.00007
O19 0.00033 -0.00465 0.00139
O20 -0.00007 -0.00353 -0.00072
O21 0.00031 -0.00133 -0.00161
O22 -0.00007 -0.00118 0.00023
O23 -0.00003 -0.00109 -0.00097
O24 -0.00008 -0.00107 -0.00049
O25 0.00058 -0.00439 0.00226
O26 -0.00137 0.00191 0.00045
O27 -0.00115 0.00195 0.00063
O28 -0.00021 -0.00209 0.00107
O29 -0.00050 0.00054 0.00020
O30 -0.00060 -0.00004 -0.00069
O31 0.00034 0.00191 -0.00120
O32 0.00053 0.00045 0.00107
O33 0.00181 -0.00283 0.00135
O34 0.00030 0.00101 0.00003
O35 -0.00022 0.00201 -0.00035
O36 0.00052 0.00042 0.00091

K3 moved by 0.00156 0.00092 0.01489; energy -94700.644985
Rb1 -0.00025 -0.00042 0.00169
Rb2 0.00026 0.00126 -0.00029
Rb3 0.00264 0.00053 0.00041
Rb4 -0.00103 -0.00203 -0.00089
Tl1 -0.00048 -0.00027 -0.00283
Tl2 0.00007 -0.00020 0.00184
Tl3 -0.00022 -0.00021 -0.00279
Tl4 -0.00029 0.00315 0.00401
K1 -0.00025 0.00012 0.00065
K2 -0.00011 0.00009 0.00207
K3 -0.00314 -0.00094 -0.03001
K4 0.00125 -0.00124 0.00277
P1 0.00264 0.00367 -0.00023
P2 0.00223 0.00284 0.00558
P3 -0.00381 0.00550 0.01208
P4 0.00108 -0.00073 -0.00193
P5 -0.00152 -0.00209 -0.00639
P6 0.00272 0.00129 0.01230
P7 -0.00013 -0.00828 0.00473
P8 -0.01337 -0.00496 0.00408
P9 0.00603 0.00600 -0.00421
P10 0.00198 -0.00179 0.00567
P11 -0.00018 -0.00012 -0.00278
P12 -0.00043 0.00132 -0.00146
O1 -0.00117 0.00131 0.00128
O2 -0.00167 -0.00267 -0.00442
O3 -0.00113 -0.00031 -0.00673
O4 -0.00017 -0.00074 -0.00106
O5 0.00072 0.00033 0.00199
O6 0.00011 -0.00091 -0.00118
O7 0.00001 -0.00077 -0.00015
O8 -0.00143 0.00102 0.00109
O9 -0.00027 -0.00157 0.00244
O10 0.00095 -0.00020 -0.00239
O11 0.00065 -0.00002 0.00188
O12 0.00002 0.00026 -0.00005
O13 0.00100 0.00048 0.00121
O14 0.00029 -0.00098 -0.00319
O15 -0.00222 0.00395 -0.00203
O16 0.00142 0.00432 0.00273
O17 0.00181 0.00044 0.00446
O18 -0.00138 -0.00030 -0.00273
O19 0.00237 -0.00127 -0.00330
O20 0.00223 -0.00052 0.00156
O21 0.00023 -0.00020 0.00493
O22 0.00011 -0.00008 -0.00442
O23 0.00019 0.00187 0.00141
O24 0.00213 0.00018 -0.00261
O25 0.00233 -0.00193 0.00346
O26 -0.00110 0.00019 -0.00078
O27 -0.00044 0.00032 0.00037
O28 -0.00261 -0.00342 0.00043
O29 -0.00015 -0.00015 0.00216
O30 -0.00066 -0.00012 -0.00126
O31 0.00085 0.00279 -0.00153
O32 0.00002 -0.00096 0.00059
O33 -0.00047 -0.00192 0.00457
O34 0.00102 -0.00005 -0.00222
O35 0.00012 -0.00021 0.00081
O36 0.00063 -0.00064 -0.00141

K3 moved by -0.00156 -0.00092 -0.01489; energy -94700.644988
Rb1 -0.00027 -0.00022 -0.00171
Rb2 -0.00030 -0.00144 0.00052
Rb3 -0.00245 -0.00118 -0.00035
Rb4 0.00157 0.00231 0.00045
Tl1 0.00020 -0.00025 0.00259
Tl2 -0.00010 -0.00018 -0.00176
Tl3 -0.00014 0.00019 0.00315
Tl4 0.00003 -0.00246 -0.00417
K1 -0.00007 0.00016 -0.00052
K2 0.00038 0.00003 -0.00191
K3 0.00300 0.00131 0.02977
K4 -0.00150 0.00118 -0.00343
P1 -0.00048 -0.00536 0.00313
P2 0.00184 -0.00362 -0.00108
P3 0.00267 -0.00528 -0.01674
P4 0.00005 0.00086 -0.00522
P5 0.00260 0.00324 0.00841
P6 -0.00050 0.00336 -0.00440
P7 -0.00331 0.00403 -0.01125
P8 0.01292 0.00463 -0.00685
P9 -0.00181 -0.00381 0.00808
P10 0.00187 0.00069 -0.00150
P11 0.00012 -0.00289 -0.00167
P12 -0.00197 -0.00695 -0.00512
O1 -0.00028 0.00381 0.00062
O2 -0.00275 0.00391 0.00333
O3 0.00223 -0.00226 0.00385
O4 0.00020 0.00128 -0.00054
O5 -0.00067 -0.00030 -0.00112
O6 0.00098 0.00092 0.00100
O7 0.00008 0.00112 0.00020
O8 -0.00053 0.00026 0.00107
O9 0.00074 0.00182 -0.00179
O10 -0.00004 0.00064 0.00135
O11 -0.00085 0.00093 -0.00107
O12 0.00013 -0.00069 0.00214
O13 -0.00096 -0.00196 -0.00032
O14 0.00035 -0.00091 0.00297
O15 0.00208 0.00015 0.00383
O16 -0.00105 -0.00338 -0.00325
O17 -0.00201 0.00109 -0.00460
O18 0.00038 -0.00036 0.00183
O19 -0.00086 -0.00097 0.00471
O20 -0.00207 0.00023 -0.00250
O21 0.00000 0.00005 -0.00479
O22 -0.00070 -0.00015 0.00369
O23 -0.00001 -0.00133 -0.00148
O24 -0.00373 -0.00009 0.00256
O25 -0.00316 0.00015 -0.00165
O26 -0.00118 0.00052 0.00048
O27 -0.00097 0.00181 0.00121
O28 -0.00014 0.00285 0.00153
O29 -0.00117 0.00011 -0.00253
O30 -0.00028 -0.00078 0.00090
O31 -0.00054 -0.00247 0.00222
O32 0.00112 0.00163 0.00004
O33 0.00095 0.00207 -0.00496
O34 -0.00036 0.00075 0.00249
O35 0.00002 0.00003 -0.00132
O36 0.00075 0.00120 0.00150

K4 moved by 0.01500 -0.00001 0.00000; energy -94700.644997
Rb1 0.00408 -0.00012 -0.00119
Rb2 -0.00004 -0.00010 0.00009
Rb3 0.00031 -0.00031 -0.00020
Rb4 0.00015 0.00017 -0.00028
Tl1 -0.00081 -0.00074 -0.00030
Tl2 -0.00066 0.00009 -0.00041
Tl3 0.00010 0.00003 0.00014
Tl4 0.00116 -0.00239 -0.00007
K1 0.00084 -0.00189 -0.00003
K2 0.00036 0.00201 0.00171
K3 -0.00005 -0.00027 0.00133
K4 -0.02850 -0.00239 0.00150
P1 -0.00012 -0.00045 0.00222
P2 -0.00399 -0.00083 0.00784
P3 -0.00265 0.00140 -0.00161
P4 0.00019 0.00777 0.00077
P5 0.00606 -0.00210 -0.00098
P6 0.00316 0.00072 -0.00070
P7 -0.00133 -0.00257 -0.00395
P8 0.02636 0.00217 -0.00763
P9 0.00305 0.00462 -0.00366
P10 0.00268 -0.00106 0.00186
P11 0.00105 -0.00173 -0.00191
P12 -0.00119 0.00041 -0.00297
O1 -0.00006 0.00172 0.00126
O2 -0.00104 -0.00030 -0.00241
O3 0.00129 -0.00187 -0.00015
O4 0.00061 -0.00068 -0.00187
O5 -0.00087 0.00049 0.00091
O6 0.00333 -0.00060 0.00044
O7 -0.00027 0.00010 0.00013
O8 0.00181 0.00057 0.00080
O9 0.00052 0.00024 -0.00003
O10 0.00334 0.00039 -0.00221
O11 0.00025 0.00034 0.00024
O12 -0.00105 -0.00320 0.00020
O13 -0.00266 -0.00098 -0.00099
O14 0.00000 0.00004 0.00099
O15 -0.00037 0.00225 0.00097
O16 -0.00568 0.00120 0.00298
O17 0.00229 0.00101 -0.00071
O18 -0.00158 -0.00008 0.00020
O19 0.00112 -0.00137 0.00050
O20 -0.00276 -0.00069 0.00132
O21 -0.00082 0.00015 0.00069
O22 0.00133 -0.00073 -0.00069
O23 0.00003 0.00020 0.00037
O24 -0.00215 0.00086 0.00256
O25 -0.00364 -0.00088 0.00176
O26 -0.00145 0.00071 0.00001
O27 -0.00060 0.00145 -0.00068
O28 -0.00105 -0.00232 0.00116
O29 -0.00038 0.00006 -0.00060
O30 -0.00064 -0.00049 -0.00019
O31 0.00012 0.00035 0.00057
O32 -0.00007 -0.00013 0.00024
O33 -0.00012 -0.00054 0.00062
O34 -0.00016 0.00068 0.00061
O35 -0.00010 0.00001 -0.00029
O36 0.00130 -0.00039 -0.00025

K4 moved by -0.01500 0.00001 0.00000; energy -94700.645002
Rb1 -0.00460 -0.00054 0.00122
Rb2 0.00000 -0.00008 0.00012
Rb3 -0.00009 -0.00033 0.00024
Rb4 0.00039 0.00010 -0.00019
Tl1 0.00053 0.00021 0.00006
Tl2 0.00064 -0.00046 0.00049
Tl3 -0.00047 -0.00003 0.00021
Tl4 -0.00139 0.00307 -0.00009
K1 -0.00117 0.00215 0.00016
K2 -0.00011 -0.00187 -0.00153
K3 -0.00018 0.00051 -0.00148
K4 0.02805 0.00188 -0.00202
P1 0.00231 -0.00121 0.00069
P2 0.00803 0.00009 -0.00342
P3 0.00138 -0.00101 -0.00294
P4 0.00111 -0.00770 -0.00790
P5 -0.00497 0.00314 0.00300
P6 -0.00086 0.00389 0.00863
P7 -0.00206 -0.00175 -0.00256
P8 -0.02661 -0.00234 0.00473
P9 0.00101 -0.00238 0.00759
P10 0.00117 -0.00006 0.00231
P11 -0.00114 -0.00128 -0.00257
P12 -0.00123 -0.00607 -0.00359
O1 -0.00140 0.00341 0.00063
O2 -0.00337 0.00152 0.00134
O3 -0.00019 -0.00071 -0.00277
O4 -0.00062 0.00119 0.00026
O5 0.00094 -0.00042 -0.00004
O6 -0.00225 0.00059 -0.00060
O7 0.00037 0.00025 -0.00008
O8 -0.00382 0.00069 0.00134
O9 -0.00007 0.00000 0.00069
O10 -0.00236 -0.00003 0.00128
O11 -0.00055 0.00073 0.00084
O12 0.00116 0.00281 0.00188
O13 0.00264 -0.00046 0.00184
O14 0.00062 -0.00189 -0.00118
O15 0.00023 0.00185 0.00084
O16 0.00601 -0.00022 -0.00344
O17 -0.00262 0.00058 0.00048
O18 0.00054 -0.00058 -0.00111
O19 0.00042 -0.00088 0.00089
O20 0.00252 0.00066 -0.00300
O21 0.00106 -0.00027 -0.00054
O22 -0.00194 0.00055 -0.00001
O23 0.00029 0.00013 -0.00016
O24 0.00119 -0.00060 -0.00263
O25 0.00283 -0.00092 0.00003
O26 -0.00083 0.00000 -0.00031
O27 -0.00080 0.00067 0.00229
O28 -0.00164 0.00177 0.00077
O29 -0.00095 -0.00021 0.00019
O30 -0.00030 -0.00041 -0.00017
O31 0.00018 -0.00002 0.00013
O32 0.00122 0.00081 0.00039
O33 0.00060 0.00070 -0.00102
O34 0.00081 0.00003 -0.00034
O35 0.00024 -0.00019 -0.00020
O36 0.00009 0.00095 0.00034

K4 moved by 0.00086 0.01498 0.00000; energy -94700.644987
Rb1 0.00032 -0.00246 -0.00077
Rb2 0.00009 -0.00001 0.00002
Rb3 0.00009 -0.00097 0.00008
Rb4 0.00022 0.00073 -0.00044
Tl1 -0.00060 -0.00041 0.00265
Tl2 0.00008 0.00282 -0.00107
Tl3 -0.00002 0.00124 -0.00027
Tl4 -0.00251 0.00456 -0.00058
K1 -0.00203 0.00349 0.00008
K2 0.00195 0.00209 0.00272
K3 -0.00057 -0.00051 -0.00111
K4 -0.00387 -0.02975 -0.00208
P1 -0.00076 0.00453 0.00299
P2 0.00157 -0.00399 -0.00793
P3 0.00135 -0.00278 -0.00166
P4 0.01269 0.01239 0.00371
P5 0.00411 -0.00222 0.00267
P6 -0.00226 0.00456 0.01271
P7 -0.00215 0.00023 -0.00216
P8 0.00080 -0.00793 -0.00517
P9 0.00608 -0.00011 -0.00842
P10 0.00174 0.00174 0.00187
P11 -0.00154 -0.00078 -0.00282
P12 0.00020 0.00722 -0.00370
O1 0.00115 -0.00063 0.00245
O2 -0.00252 0.00446 0.00111
O3 -0.00060 0.00017 -0.00455
O4 -0.00112 -0.00540 -0.00352
O5 -0.00041 -0.00006 -0.00037
O6 -0.00005 0.00028 0.00288
O7 0.00034 0.00036 0.00018
O8 -0.00237 0.00406 0.00079
O9 0.00035 -0.00138 0.00024
O10 0.00014 0.00268 0.00197
O11 -0.00056 0.00182 0.00004
O12 -0.00349 -0.00292 0.00101
O13 -0.00431 0.00014 -0.00259
O14 0.00073 -0.00368 -0.00233
O15 0.00053 0.00114 0.00120
O16 0.00122 0.00555 0.00106
O17 0.00039 0.00446 0.00020
O18 0.00118 -0.00020 -0.00236
O19 0.00071 -0.00025 0.00018
O20 -0.00099 0.00292 -0.00035
O21 -0.00041 0.00139 -0.00082
O22 -0.00021 0.00392 0.00133
O23 0.00024 -0.00038 -0.00007
O24 0.00049 0.00402 0.00062
O25 -0.00135 0.00032 0.00175
O26 -0.00092 -0.00093 -0.00043
O27 0.00024 0.00054 0.00303
O28 -0.00332 -0.00356 0.00306
O29 -0.00064 -0.00233 0.00033
O30 -0.00030 -0.00151 -0.00014
O31 -0.00020 -0.00107 0.00070
O32 -0.00023 -0.00204 0.00071
O33 -0.00019 -0.00038 0.00206
O34 0.00035 -0.00116 -0.00027
O35 0.00049 -0.00092 -0.00012
O36 0.00067 -0.00313 -0.00030

K4 moved by -0.00086 -0.01498 0.00000; energy -94700.644984
Rb1 -0.00084 0.00185 0.00074
Rb2 -0.00014 -0.00015 0.00020
Rb3 0.00012 0.00032 -0.00004
Rb4 0.00031 -0.00046 -0.00003
Tl1 0.00034 -0.00012 -0.00292
Tl2 -0.00011 -0.00321 0.00118
Tl3 -0.00035 -0.00125 0.00062
Tl4 0.00222 -0.00391 0.00040
K1 0.00174 -0.00324 0.00005
K2 -0.00166 -0.00197 -0.00252
K3 0.00033 0.00074 0.00099
K4 0.00366 0.03032 0.00138
P1 0.00294 -0.00621 -0.00010
P2 0.00251 0.00327 0.01243
P3 -0.00261 0.00317 -0.00288
P4 -0.01168 -0.01243 -0.01097
P5 -0.00308 0.00340 -0.00053
P6 0.00450 0.00004 -0.00474
P7 -0.00125 -0.00456 -0.00434
P8 -0.00111 0.00764 0.00246
P9 -0.00186 0.00221 0.01230
P10 0.00211 -0.00285 0.00231
P11 0.00146 -0.00221 -0.00165
P12 -0.00256 -0.01285 -0.00290
O1 -0.00260 0.00575 -0.00054
O2 -0.00190 -0.00325 -0.00218
O3 0.00170 -0.00275 0.00161
O4 0.00113 0.00593 0.00192
O5 0.00047 0.00008 0.00123
O6 0.00115 -0.00030 -0.00306
O7 -0.00025 -0.00002 -0.00012
O8 0.00027 -0.00344 0.00113
O9 0.00011 0.00162 0.00042
O10 0.00083 -0.00235 -0.00289
O11 0.00026 -0.00076 0.00104
O12 0.00369 0.00250 0.00106
O13 0.00439 -0.00165 0.00348
O14 -0.00011 0.00184 0.00213
O15 -0.00067 0.00296 0.00061
O16 -0.00085 -0.00470 -0.00164
O17 -0.00072 -0.00287 -0.00042
O18 -0.00218 -0.00044 0.00145
O19 0.00083 -0.00199 0.00120
O20 0.00128 -0.00309 -0.00115
O21 0.00066 -0.00154 0.00095
O22 -0.00052 -0.00392 -0.00176
O23 0.00009 0.00072 0.00027
O24 -0.00199 -0.00392 -0.00070
O25 0.00047 -0.00205 -0.00004
O26 -0.00136 0.00163 0.00012
O27 -0.00164 0.00158 -0.00142
O28 0.00062 0.00312 -0.00114
O29 -0.00068 0.00218 -0.00073
O30 -0.00065 0.00061 -0.00023
O31 0.00051 0.00141 -0.00001
O32 0.00136 0.00272 -0.00008
O33 0.00065 0.00055 -0.00246
O34 0.00031 0.00188 0.00053
O35 -0.00036 0.00074 -0.00037
O36 0.00071 0.00367 0.00039

K4 moved by 0.00156 0.00092 0.01489; energy -94700.644950
Rb1 -0.00105 -0.00113 -0.00042
Rb2 -0.00015 -0.00024 0.00187
Rb3 -0.00003 -0.00022 0.00208
Rb4 0.00045 0.00007 0.00102
Tl1 -0.00036 0.00253 0.00378
Tl2 -0.00053 -0.00141 -0.00124
Tl3 -0.00042 -0.00017 0.00102
Tl4 -0.00075 0.00039 -0.00334
K1 -0.00012 -0.00012 -0.00200
K2 0.00191 0.00283 0.00044
K3 0.00134 -0.00099 0.00300
K4 -0.00152 -0.00404 -0.03442
P1 0.00122 -0.00038 0.00199
P2 0.00542 -0.00754 0.01697
P3 -0.00074 0.00249 0.00628
P4 0.00583 0.00688 -0.00784
P5 0.00213 0.00178 0.00347
P6 -0.00342 0.00722 0.01242
P7 -0.00244 -0.00115 0.00042
P8 0.00265 -0.00198 -0.00924
P9 -0.00633 -0.01133 0.00661
P10 0.00263 -0.00114 0.00191
P11 0.00236 -0.00351 0.00213
P12 -0.00199 -0.00720 -0.00778
O1 -0.00072 0.00307 0.00137
O2 -0.00193 -0.00094 -0.00599
O3 0.00029 -0.00133 -0.00464
O4 -0.00066 -0.00100 -0.00070
O5 -0.00046 -0.00089 0.00016
O6 0.00137 0.00307 -0.00403
O7 -0.00041 0.00049 -0.00157
O8 -0.00120 0.00142 0.00433
O9 -0.00006 -0.00039 -0.00032
O10 0.00052 0.00158 0.00019
O11 -0.00018 0.00118 -0.00358
O12 -0.00144 -0.00047 0.00457
O13 -0.00180 -0.00250 0.00053
O14 0.00096 -0.00398 -0.00324
O15 -0.00005 0.00197 0.00027
O16 0.00072 0.00058 0.00048
O17 0.00036 0.00170 0.00482
O18 0.00155 -0.00108 -0.00201
O19 0.00024 -0.00218 -0.00137
O20 0.00060 0.00048 0.00363
O21 0.00005 -0.00025 -0.00144
O22 -0.00006 0.00177 0.00391
O23 0.00041 0.00036 -0.00197
O24 -0.00260 0.00068 0.00606
O25 0.00171 -0.00008 0.00308
O26 -0.00149 0.00103 -0.00090
O27 -0.00333 0.00314 -0.00314
O28 -0.00037 0.00510 0.00406
O29 -0.00118 0.00012 0.00018
O30 -0.00067 -0.00044 -0.00035
O31 0.00005 -0.00021 -0.00055
O32 0.00165 0.00126 0.00128
O33 0.00168 0.00342 -0.00274
O34 0.00022 0.00052 0.00087
O35 0.00004 0.00042 -0.00309
O36 0.00010 0.00074 0.00274

K4 moved by -0.00156 -0.00092 -0.01489; energy -94700.644960
Rb1 0.00053 0.00049 0.00037
Rb2 0.00010 0.00006 -0.00164
Rb3 0.00025 -0.00042 -0.00204
Rb4 0.00008 0.00020 -0.00148
Tl1 0.00010 -0.00312 -0.00405
Tl2 0.00050 0.00103 0.00131
Tl3 0.00005 0.00017 -0.00066
Tl4 0.00050 0.00023 0.00317
K1 -0.00021 0.00041 0.00213
K2 -0.00163 -0.00268 -0.00028
K3 -0.00161 0.00125 -0.00316
K4 0.00112 0.00369 0.03394
P1 0.00096 -0.00128 0.00096
P2 -0.00125 0.00655 -0.01235
P3 -0.00055 -0.00204 -0.01076
P4 -0.00464 -0.00675 0.00082
P5 -0.00109 -0.00065 -0.00131
P6 0.00563 -0.00254 -0.00447
P7 -0.00097 -0.00316 -0.00693
P8 -0.00298 0.00168 0.00656
P9 0.01062 0.01368 -0.00268
P10 0.00123 0.00002 0.00223
P11 -0.00242 0.00049 -0.00661
P12 -0.00040 0.00153 0.00123
O1 -0.00075 0.00206 0.00051
O2 -0.00249 0.00216 0.00486
O3 0.00082 -0.00126 0.00171
O4 0.00067 0.00150 -0.00094
O5 0.00051 0.00092 0.00068
O6 -0.00026 -0.00302 0.00384
O7 0.00050 -0.00014 0.00163
O8 -0.00081 -0.00027 -0.00222
O9 0.00053 0.00064 0.00096
O10 0.00047 -0.00127 -0.00100
O11 -0.00011 -0.00012 0.00465
O12 0.00158 0.00001 -0.00251
O13 0.00183 0.00104 0.00030
O14 -0.00033 0.00211 0.00305
O15 -0.00008 0.00213 0.00155
O16 -0.00036 0.00031 -0.00107
O17 -0.00051 0.00006 -0.00571
O18 -0.00255 0.00042 0.00111
O19 0.00130 -0.00008 0.00274
O20 -0.00038 -0.00061 -0.00515
O21 0.00021 0.00013 0.00154
O22 -0.00070 -0.00167 -0.00432
O23 -0.00009 -0.00003 0.00218
O24 0.00102 -0.00059 -0.00614
O25 -0.00261 -0.00168 -0.00140
O26 -0.00080 -0.00031 0.00062
O27 0.00191 -0.00100 0.00475
O28 -0.00235 -0.00569 -0.00218
O29 -0.00015 -0.00028 -0.00061
O30 -0.00027 -0.00046 0.00000
O31 0.00026 0.00054 0.00125
O32 -0.00052 -0.00058 -0.00066
O33 -0.00122 -0.00328 0.00234
O34 0.00043 0.00020 -0.00058
O35 0.00009 -0.00059 0.00260
O36 0.00128 -0.00017 -0.00265

P1 moved by 0.01500 -0.00001 0.00000; energy -94700.639849
Rb1 0.00012 -0.00081 -0.00071
Rb2 0.00024 -0.00080 0.00191
Rb3 0.00078 -0.00072 -0.00028
Rb4 -0.00224 -0.00168 -0.00490
Tl1 0.00020 0.00642 -0.00314
Tl2 -0.00322 0.00297 0.00064
Tl3 0.03439 0.00011 0.00170
Tl4 0.00196 0.00577 -0.01353
K1 0.00502 0.00395 0.00183
K2 0.00141 -0.00142 0.00234
K3 -0.00021 0.00436 0.00126
K4 -0.00136 -0.00181 0.00003
P1 -0.72138 -0.18424 -0.01142
P2 0.00198 -0.00054 0.00227
P3 -0.00139 -0.00017 -0.00185
P4 -0.02156 -0.05516 -0.01570
P5 0.01013 -0.00605 0.00327
P6 -0.00001 0.00273 0.00358
P7 -0.00156 -0.00349 -0.00072
P8 0.00664 -0.00671 0.00002
P9 0.00973 -0.01940 -0.01304
P10 0.00455 -0.00036 0.00220
P11 -0.00006 -0.00111 -0.00234
P12 0.07480 -0.09128 0.10513
O1 0.25993 -0.00307 0.04134
O2 -0.00211 0.00074 -0.00069
O3 0.00092 -0.00142 -0.00137
O4 0.09859 -0.01915 -0.05813
O5 -0.00539 0.00143 -0.00003
O6 0.00059 -0.00045 -0.00005
O7 -0.00008 0.00008 0.00018
O8 0.01876 0.00699 0.00033
O9 0.08274 0.01217 -0.01291
O10 0.00045 0.00011 -0.00058
O11 0.00053 0.00022 0.00045
O12 -0.00275 0.01051 0.01037
O13 -0.00454 0.01116 -0.00425
O14 0.00069 -0.00102 -0.00071
O15 -0.00099 0.00252 0.00029
O16 -0.00188 0.00425 0.00123
O17 0.00195 0.00652 0.00243
O18 -0.00041 -0.00058 0.00013
O19 0.00126 -0.00073 0.00035
O20 -0.00260 -0.00002 -0.00049
O21 -0.00166 0.00136 -0.00167
O22 0.00169 -0.00033 -0.00003
O23 -0.00090 0.00074 -0.00179
O24 -0.00348 0.00231 -0.00025
O25 -0.00715 0.00393 -0.00059
O26 -0.00153 0.00029 0.00016
O27 -0.00079 0.00110 0.00062
O28 -0.00417 0.03760 0.00368
O29 0.20931 0.24824 0.00527
O30 -0.00168 -0.00112 -0.00085
O31 0.00040 0.00074 -0.00043
O32 -0.03389 0.00800 -0.00981
O33 -0.00320 0.00519 0.00569
O34 -0.00117 0.00120 0.00108
O35 -0.00052 0.00050 -0.00098
O36 0.00412 0.00943 -0.03653

P1 moved by -0.01500 0.00001 0.00000; energy -94700.639967
Rb1 -0.00064 0.00017 0.00068
Rb2 -0.00026 0.00064 -0.00169
Rb3 -0.00056 0.00006 0.00032
Rb4 0.00271 0.00195 0.00444
Tl1 -0.00055 -0.00695 0.00288
Tl2 0.00317 -0.00332 -0.00058
Tl3 -0.03496 -0.00013 -0.00138
Tl4 -0.00213 -0.00510 0.01328
K1 -0.00532 -0.00365 -0.00167
K2 -0.00113 0.00153 -0.00216
K3 -0.00002 -0.00412 -0.00139
K4 0.00107 0.00177 -0.00071
P1 0.69342 0.20275 -0.00501
P2 0.00207 -0.00022 0.00221
P3 0.00013 0.00057 -0.00268
P4 0.02242 0.05479 0.00851
P5 -0.00887 0.00725 -0.00112
P6 0.00224 0.00186 0.00434
P7 -0.00182 -0.00080 -0.00585
P8 -0.00688 0.00637 -0.00276
P9 -0.00551 0.02148 0.01699
P10 -0.00070 -0.00076 0.00191
P11 -0.00001 -0.00186 -0.00221
P12 -0.07579 0.08518 -0.11091
O1 -0.23135 0.00330 -0.02883
O2 -0.00231 0.00047 -0.00039
O3 0.00019 -0.00116 -0.00155
O4 -0.09837 0.02142 0.05934
O5 0.00542 -0.00151 0.00088
O6 0.00051 0.00045 -0.00012
O7 0.00015 0.00025 -0.00010
O8 -0.02053 -0.00573 0.00178
O9 -0.08257 -0.01547 0.01872
O10 0.00047 0.00032 -0.00045
O11 -0.00082 0.00084 0.00063
O12 0.00282 -0.01070 -0.00810
O13 0.00447 -0.01250 0.00504
O14 -0.00006 -0.00084 0.00053
O15 0.00086 0.00157 0.00154
O16 0.00220 -0.00335 -0.00179
O17 -0.00227 -0.00490 -0.00262
O18 -0.00059 -0.00008 -0.00103
O19 0.00028 -0.00152 0.00103
O20 0.00288 -0.00017 -0.00099
O21 0.00187 -0.00150 0.00179
O22 -0.00228 0.00011 -0.00071
O23 0.00119 -0.00038 0.00205
O24 0.00185 -0.00222 0.00016
O25 0.00625 -0.00565 0.00228
O26 -0.00076 0.00043 -0.00043
O27 -0.00059 0.00101 0.00100
O28 0.00138 -0.03797 -0.00175
O29 -0.21183 -0.26144 -0.00567
O30 0.00074 0.00022 0.00049
O31 -0.00012 -0.00042 0.00114
O32 0.03543 -0.00744 0.01061
O33 0.00371 -0.00493 -0.00610
O34 0.00181 -0.00047 -0.00077
O35 0.00069 -0.00073 0.00055
O36 -0.00279 -0.00879 0.03641

P1 moved by 0.00086 0.01498 0.00000; energy -94700.636581
Rb1 -0.00068 0.00206 0.00081
Rb2 -0.00347 0.00283 -0.00633
Rb3 0.00032 0.00288 0.00019
Rb4 -0.00120 -0.00535 0.00817
Tl1 0.01118 0.01337 -0.00533
Tl2 0.00126 -0.00453 0.00341
Tl3 0.01358 -0.01623 0.00864
Tl4 0.00560 -0.00131 -0.02286
K1 -0.00167 -0.00271 0.00199
K2 0.00048 0.00053 -0.00137
K3 0.00205 0.01390 0.00346
K4 0.00017 0.00524 -0.00022
P1 -0.21455 -1.13275 0.23472
P2 0.00241 0.00278 0.00290
P3 -0.00172 0.00622 -0.00416
P4 -0.00531 0.08862 0.05121
P5 -0.01926 0.01791 -0.00066
P6 0.00046 0.00449 -0.00122
P7 -0.00324 -0.01035 0.00348
P8 0.00147 0.01663 -0.00286
P9 -0.00524 0.02063 0.00154
P10 0.00310 -0.00517 0.00146
P11 0.00062 -0.00432 -0.00503
P12 -0.02634 -0.00064 -0.02461
O1 -0.00631 0.07556 -0.01065
O2 -0.00199 -0.00221 -0.00120
O3 0.00236 -0.00351 0.00113
O4 -0.03145 0.12205 0.07203
O5 0.00605 -0.00045 0.00210
O6 -0.00001 -0.00068 0.00025
O7 0.00083 0.00068 0.00124
O8 -0.01223 -0.01288 -0.00660
O9 0.01882 0.30924 -0.31265
O10 0.00025 -0.00074 -0.00161
O11 0.00061 -0.00388 0.00256
O12 0.00549 -0.00996 -0.01151
O13 0.01203 -0.01628 0.00372
O14 0.00092 0.00042 -0.00063
O15 -0.00133 0.00447 -0.00123
O16 0.00253 -0.01059 -0.00488
O17 -0.00054 -0.00924 -0.00017
O18 -0.00041 -0.00193 0.00155
O19 0.00050 -0.00341 0.00079
O20 -0.00127 -0.00630 0.00053
O21 0.00179 -0.00664 0.00277
O22 0.00081 -0.00282 0.00271
O23 -0.00110 0.00180 -0.00601
O24 -0.00108 -0.00410 0.00039
O25 0.00255 -0.00759 0.00458
O26 -0.00152 0.00395 0.00216
O27 -0.00173 0.00133 0.00090
O28 0.00618 -0.00078 0.00158
O29 0.23769 0.55421 0.00186
O30 -0.00140 0.00098 -0.00035
O31 0.00234 0.00500 -0.00081
O32 0.00061 0.00093 0.00089
O33 0.00527 -0.00626 -0.00089
O34 -0.00076 0.00509 0.00230
O35 -0.00419 0.00473 -0.00057
O36 -0.00028 0.00507 0.00644

P1 moved by -0.00086 -0.01498 0.00000; energy -94700.636390
Rb1 0.00016 -0.00270 -0.00082
Rb2 0.00340 -0.00301 0.00648
Rb3 -0.00010 -0.00351 -0.00017
Rb4 0.00177 0.00566 -0.00869
Tl1 -0.01128 -0.01382 0.00499
Tl2 -0.00129 0.00412 -0.00335
Tl3 -0.01371 0.01625 -0.00817
Tl4 -0.00588 0.00207 0.02263
K1 0.00137 0.00294 -0.00185
K2 -0.00021 -0.00039 0.00154
K3 -0.00236 -0.01370 -0.00363
K4 -0.00045 -0.00526 -0.00043
P1 0.25492 1.17182 -0.21686
P2 0.00165 -0.00356 0.00161
P3 0.00046 -0.00577 -0.00043
P4 0.00597 -0.08829 -0.05709
P5 0.02011 -0.01673 0.00278
P6 0.00177 0.00016 0.00913
P7 -0.00016 0.00607 -0.00996
P8 -0.00178 -0.01686 0.00011
P9 0.00960 -0.01840 0.00243
P10 0.00075 0.00402 0.00270
P11 -0.00069 0.00127 0.00054
P12 0.02409 -0.00435 0.01815
O1 0.00230 -0.07026 0.01166
O2 -0.00242 0.00343 0.00013
O3 -0.00123 0.00091 -0.00403
O4 0.02832 -0.11877 -0.06790
O5 -0.00597 0.00055 -0.00126
O6 0.00111 0.00070 -0.00042
O7 -0.00074 -0.00031 -0.00117
O8 0.01039 0.01419 0.00859
O9 -0.01836 -0.30203 0.29314
O10 0.00067 0.00117 0.00056
O11 -0.00091 0.00492 -0.00142
O12 -0.00534 0.00980 0.01369
O13 -0.01192 0.01482 -0.00297
O14 -0.00029 -0.00231 0.00041
O15 0.00119 -0.00037 0.00304
O16 -0.00216 0.01146 0.00430
O17 0.00015 0.01075 -0.00002
O18 -0.00060 0.00125 -0.00244
O19 0.00104 0.00114 0.00061
O20 0.00160 0.00610 -0.00203
O21 -0.00151 0.00650 -0.00264
O22 -0.00139 0.00257 -0.00345
O23 0.00144 -0.00150 0.00621
O24 -0.00052 0.00416 -0.00048
O25 -0.00345 0.00581 -0.00287
O26 -0.00077 -0.00321 -0.00244
O27 0.00032 0.00082 0.00068
O28 -0.00901 0.00005 0.00028
O29 -0.27157 -0.60602 -0.00306
O30 0.00046 -0.00187 -0.00001
O31 -0.00204 -0.00467 0.00149
O32 0.00067 -0.00037 -0.00016
O33 -0.00491 0.00637 0.00051
O34 0.00141 -0.00437 -0.00202
O35 0.00431 -0.00485 0.00007
O36 0.00165 -0.00460 -0.00620

P1 moved by 0.00156 0.00092 0.01489; energy -94700.638213
Rb1 -0.00085 0.00078 0.00324
Rb2 0.00469 -0.00736 0.00796
Rb3 -0.00042 -0.00045 0.00056
Rb4 -0.00607 0.00961 0.01550
Tl1 -0.01096 -0.01353 -0.01138
Tl2 0.00061 -0.00025 0.01085
Tl3 0.01528 0.00191 -0.00898
Tl4 -0.00528 -0.01285 0.00369
K1 -0.00091 0.00203 0.00291
K2 0.00055 -0.00077 0.00327
K3 0.00094 0.00357 -0.00163
K4 0.00052 0.00162 0.00004
P1 -0.08697 0.11117 -0.93658
P2 0.00380 -0.00089 0.01223
P3 0.00102 0.00095 0.00344
P4 0.00703 0.11459 0.02552
P5 -0.01425 0.00139 -0.01496
P6 0.00129 0.00387 0.01157
P7 0.00121 0.00224 0.00432
P8 -0.00244 0.00178 -0.00536
P9 0.00205 -0.00443 -0.01674
P10 0.00090 0.00112 0.01335
P11 -0.00009 -0.00386 0.00964
P12 0.04970 -0.04131 0.02995
O1 0.08297 -0.00722 0.09328
O2 -0.00248 -0.00114 -0.00399
O3 -0.00120 -0.00054 -0.00498
O4 -0.06808 0.07442 0.19863
O5 0.00601 -0.00046 0.00920
O6 -0.00049 -0.00109 -0.00440
O7 -0.00042 0.00183 -0.00352
O8 -0.01763 -0.02270 0.00018
O9 -0.00108 -0.25909 0.48145
O10 0.00127 -0.00067 -0.00559
O11 -0.00030 0.00188 -0.00152
O12 0.00424 -0.01555 -0.01512
O13 0.01215 -0.02341 0.02233
O14 0.00073 -0.00395 -0.00470
O15 -0.00193 0.00254 -0.00380
O16 0.00204 -0.00003 0.00270
O17 0.00080 0.00497 0.00529
O18 -0.00098 -0.00080 -0.00285
O19 0.00029 -0.00317 -0.00185
O20 0.00137 0.00011 0.00154
O21 0.00267 -0.00159 0.00732
O22 0.00059 -0.00004 -0.00489
O23 -0.00146 -0.00031 -0.00237
O24 -0.00109 0.00053 0.00063
O25 0.00075 -0.00152 0.00540
O26 -0.00047 -0.00235 -0.00581
O27 -0.00269 0.00327 -0.00505
O28 -0.00207 0.01697 0.00852
O29 0.03764 0.05971 0.09503
O30 -0.00091 -0.00036 -0.00549
O31 -0.00213 -0.00161 -0.00706
O32 -0.00924 0.00235 0.00215
O33 0.00064 -0.00333 0.00781
O34 0.00212 0.00076 -0.00542
O35 0.00372 0.00373 -0.00599
O36 -0.00662 0.00693 -0.00948

P1 moved by -0.00156 -0.00092 -0.01489; energy -94700.638085
Rb1 0.00033 -0.00142 -0.00326
Rb2 -0.00474 0.00726 -0.00775
Rb3 0.00063 -0.00023 -0.00049
Rb4 0.00675 -0.00946 -0.01620
Tl1 0.01055 0.01280 0.01115
Tl2 -0.00066 -0.00010 -0.01076
Tl3 -0.01569 -0.00182 0.00949
Tl4 0.00494 0.01340 -0.00385
K1 0.00061 -0.00174 -0.00280
K2 -0.00027 0.00088 -0.00310
K3 -0.00118 -0.00338 0.00150
K4 -0.00080 -0.00165 -0.00073
P1 0.08935 -0.15872 0.95902
P2 0.00028 0.00014 -0.00772
P3 -0.00229 -0.00061 -0.00791
P4 -0.00637 -0.11357 -0.03227
P5 0.01523 -0.00033 0.01700
P6 0.00094 0.00070 -0.00362
P7 -0.00465 -0.00662 -0.01085
P8 0.00209 -0.00210 0.00253
P9 0.00208 0.00668 0.02078
P10 0.00298 -0.00219 -0.00920
P11 0.00003 0.00091 -0.01406
P12 -0.05150 0.03536 -0.03712
O1 -0.08122 0.01211 -0.09164
O2 -0.00193 0.00236 0.00289
O3 0.00230 -0.00202 0.00203
O4 0.06013 -0.06301 -0.18688
O5 -0.00592 0.00049 -0.00831
O6 0.00158 0.00108 0.00421
O7 0.00050 -0.00150 0.00356
O8 0.01566 0.02386 0.00200
O9 0.00366 0.28985 -0.51476
O10 -0.00036 0.00109 0.00455
O11 -0.00001 -0.00078 0.00255
O12 -0.00409 0.01530 0.01744
O13 -0.01205 0.02186 -0.02143
O14 -0.00009 0.00212 0.00450
O15 0.00180 0.00155 0.00563
O16 -0.00167 0.00097 -0.00321
O17 -0.00115 -0.00336 -0.00547
O18 -0.00002 0.00016 0.00194
O19 0.00126 0.00097 0.00322
O20 -0.00102 -0.00026 -0.00300
O21 -0.00238 0.00148 -0.00718
O22 -0.00118 -0.00017 0.00414
O23 0.00182 0.00066 0.00257
O24 -0.00051 -0.00044 -0.00068
O25 -0.00158 -0.00025 -0.00367
O26 -0.00181 0.00302 0.00548
O27 0.00128 -0.00115 0.00663
O28 -0.00062 -0.01766 -0.00651
O29 -0.03661 -0.05539 -0.09455
O30 -0.00005 -0.00056 0.00515
O31 0.00248 0.00197 0.00779
O32 0.01060 -0.00173 -0.00131
O33 -0.00017 0.00349 -0.00828
O34 -0.00147 -0.00005 0.00570
O35 -0.00359 -0.00396 0.00546
O36 0.00782 -0.00627 0.00967

P2 moved by 0.01500 -0.00001 0.00000; energy -94700.636124
Rb1 0.02812 -0.00136 0.00065
Rb2 0.00291 0.00264 -0.01309
Rb3 0.00227 0.00083 0.00051
Rb4 -0.00104 -0.00102 0.00025
Tl1 -0.00081 0.00012 0.00266
Tl2 -0.00111 0.02467 0.00930
Tl3 0.00090 -0.00066 0.00102
Tl4 0.00143 0.00093 0.00139
K1 0.00201 -0.00414 -0.00435
K2 -0.00041 0.00275 -0.00104
K3 -0.00043 0.00035 0.00015
K4 -0.00614 -0.00014 0.00365
P1 0.00105 -0.00045 0.00321
P2 -1.20193 0.00420 0.23024
P3 -0.02982 0.00416 0.01318
P4 -0.00433 -0.00040 0.00412
P5 0.00313 0.00015 -0.00012
P6 0.00587 -0.00384 0.00079
P7 0.00511 -0.00053 -0.00594
P8 0.00373 0.00022 -0.00342
P9 0.00162 0.00251 0.00329
P10 0.00689 -0.01703 -0.00282
P11 0.06183 -0.03580 0.04299
P12 -0.00337 -0.00201 0.00063
O1 -0.00062 0.00270 -0.00030
O2 0.09230 0.05339 0.00130
O3 0.01542 0.00001 0.00089
O4 0.00075 -0.00024 -0.00259
O5 -0.00120 -0.00003 0.00095
O6 0.67967 0.04888 -0.01746
O7 -0.01602 -0.00037 -0.00701
O8 0.00273 0.00178 0.00015
O9 0.00150 0.00000 0.00000
O10 0.28271 -0.06599 -0.29193
O11 0.00753 0.00060 -0.00584
O12 -0.00152 -0.00090 -0.00450
O13 -0.00018 0.00002 -0.00134
O14 -0.00184 -0.00132 0.00251
O15 -0.00374 0.00498 -0.00016
O16 -0.00111 0.00054 0.00080
O17 -0.00030 -0.00011 -0.00047
O18 -0.00331 0.00016 0.00040
O19 0.00075 -0.00727 -0.00355
O20 -0.00162 -0.00035 -0.00113
O21 -0.00085 0.00053 0.00084
O22 0.00033 0.00424 -0.00006
O23 -0.00100 -0.00106 0.00173
O24 -0.00319 -0.00142 0.00202
O25 -0.00059 -0.00124 0.00141
O26 -0.00858 0.01225 0.00267
O27 0.09139 -0.03131 0.04176
O28 -0.00086 -0.00233 -0.00097
O29 -0.00091 -0.00025 -0.00102
O30 0.00099 0.00452 0.00207
O31 -0.00214 -0.00289 0.00248
O32 0.00166 0.00090 -0.00072
O33 0.00017 -0.00023 -0.00087
O34 -0.00495 0.00290 0.00317
O35 -0.00490 0.00528 -0.00764
O36 0.00406 -0.00252 -0.00484

P2 moved by -0.01500 0.00001 0.00000; energy -94700.635696
Rb1 -0.02845 0.00075 -0.00077
Rb2 -0.00294 -0.00285 0.01340
Rb3 -0.00206 -0.00144 -0.00044
Rb4 0.00158 0.00131 -0.00073
Tl1 0.00053 -0.00068 -0.00291
Tl2 0.00118 -0.02489 -0.00916
Tl3 -0.00128 0.00066 -0.00066
Tl4 -0.00167 -0.00025 -0.00155
K1 -0.00235 0.00437 0.00442
K2 0.00066 -0.00261 0.00122
K3 0.00019 -0.00011 -0.00029
K4 0.00588 0.00011 -0.00435
P1 0.00114 -0.00121 -0.00029
P2 1.27954 0.00979 -0.21180
P3 0.02893 -0.00389 -0.01774
P4 0.00552 0.00051 -0.01124
P5 -0.00206 0.00094 0.00224
P6 -0.00359 0.00858 0.00712
P7 -0.00849 -0.00374 -0.00055
P8 -0.00404 -0.00051 0.00058
P9 0.00256 -0.00025 0.00068
P10 -0.00311 0.01577 0.00693
P11 -0.06230 0.03210 -0.04673
P12 0.00097 -0.00363 -0.00717
O1 -0.00083 0.00243 0.00217
O2 -0.09798 -0.05246 -0.00266
O3 -0.01440 -0.00267 -0.00384
O4 -0.00074 0.00076 0.00098
O5 0.00127 0.00008 -0.00010
O6 -0.75476 -0.05795 0.01791
O7 0.01621 0.00093 0.00686
O8 -0.00472 -0.00051 0.00197
O9 -0.00104 0.00025 0.00064
O10 -0.27806 0.06263 0.27450
O11 -0.00790 0.00048 0.00702
O12 0.00162 0.00050 0.00659
O13 0.00019 -0.00148 0.00218
O14 0.00245 -0.00062 -0.00272
O15 0.00360 -0.00086 0.00196
O16 0.00147 0.00038 -0.00134
O17 -0.00005 0.00167 0.00027
O18 0.00228 -0.00087 -0.00130
O19 0.00081 0.00521 0.00503
O20 0.00193 0.00017 -0.00033
O21 0.00110 -0.00065 -0.00073
O22 -0.00096 -0.00450 -0.00068
O23 0.00131 0.00138 -0.00153
O24 0.00159 0.00148 -0.00204
O25 -0.00025 -0.00054 0.00033
O26 0.00640 -0.01145 -0.00303
O27 -0.09310 0.03223 -0.03872
O28 -0.00186 0.00174 0.00289
O29 -0.00042 0.00010 0.00061
O30 -0.00188 -0.00542 -0.00242
O31 0.00242 0.00320 -0.00176
O32 -0.00051 -0.00022 0.00134
O33 0.00030 0.00037 0.00048
O34 0.00559 -0.00217 -0.00288
O35 0.00528 -0.00551 0.00729
O36 -0.00266 0.00307 0.00490

P2 moved by 0.00086 0.01498 0.00000; energy -94700.640333
Rb1 0.00371 -0.00846 -0.00190
Rb2 0.00230 -0.00565 -0.00539
Rb3 0.00367 -0.00080 0.00453
Rb4 0.00113 0.00796 -0.00131
Tl1 0.00178 -0.00598 -0.00069
Tl2 0.01021 0.01569 0.00700
Tl3 -0.00105 0.00264 -0.00158
Tl4 -0.00125 0.00441 -0.00168
K1 -0.00168 0.00212 0.00455
K2 0.00311 0.01049 -0.00551
K3 -0.00112 0.00179 0.00320
K4 -0.00095 -0.00366 -0.00693
P1 0.00093 0.00238 0.00085
P2 -0.07888 -0.65238 -0.09250
P3 -0.05605 0.09851 0.10908
P4 0.00125 -0.00009 0.00217
P5 0.00143 -0.00328 0.00315
P6 -0.01354 0.02714 -0.00747
P7 -0.00783 0.01603 -0.00103
P8 0.00034 -0.00365 -0.00325
P9 0.00219 0.00294 0.00386
P10 -0.00490 0.02177 0.00258
P11 -0.08674 0.00785 -0.03475
P12 -0.00091 0.00094 -0.00277
O1 0.00004 0.00139 0.00155
O2 0.07254 0.24961 0.04362
O3 0.03131 -0.01945 0.00149
O4 -0.00020 -0.00143 -0.00157
O5 -0.00023 0.00151 -0.00030
O6 0.10914 0.09724 0.00264
O7 0.01806 0.02089 0.00209
O8 -0.00154 0.00101 -0.00144
O9 0.00039 -0.00084 0.00182
O10 -0.04990 0.10625 0.08321
O11 0.01027 0.00448 -0.03741
O12 -0.00012 0.00097 -0.00223
O13 -0.00167 0.00087 -0.00204
O14 0.00245 -0.01603 -0.00449
O15 0.00562 -0.00600 0.00509
O16 0.00017 0.00308 -0.00002
O17 -0.00086 0.00086 -0.00101
O18 0.00354 -0.00352 0.00228
O19 -0.00066 -0.03035 -0.01381
O20 0.00002 0.00042 -0.00045
O21 0.00078 0.00290 -0.00162
O22 0.00733 -0.00860 0.00654
O23 0.00173 -0.00667 0.00029
O24 -0.00198 0.00218 0.00244
O25 -0.00054 -0.00089 0.00106
O26 0.01143 -0.01375 -0.00484
O27 -0.00699 0.11871 -0.06948
O28 -0.00131 -0.00274 -0.00028
O29 -0.00061 -0.00210 0.00039
O30 0.00136 -0.01059 -0.00067
O31 -0.00127 -0.00766 0.00213
O32 0.00069 -0.00101 0.00063
O33 -0.00024 -0.00179 -0.00145
O34 0.00064 -0.00504 -0.00243
O35 0.01216 -0.00961 0.01515
O36 0.00136 -0.00305 -0.00102

P2 moved by -0.00086 -0.01498 0.00000; energy -94700.640503
Rb1 -0.00425 0.00779 0.00189
Rb2 -0.00231 0.00552 0.00558
Rb3 -0.00346 0.00014 -0.00448
Rb4 -0.00058 -0.00768 0.00087
Tl1 -0.00204 0.00541 0.00041
Tl2 -0.01034 -0.01615 -0.00700
Tl3 0.00067 -0.00261 0.00192
Tl4 0.00099 -0.00377 0.00148
K1 0.00137 -0.00181 -0.00444
K2 -0.00282 -0.01033 0.00567
K3 0.00088 -0.00155 -0.00333
K4 0.00066 0.00356 0.00624
P1 0.00124 -0.00402 0.00204
P2 0.06894 0.61991 0.07459
P3 0.05519 -0.09671 -0.11276
P4 -0.00007 0.00025 -0.00930
P5 -0.00037 0.00440 -0.00103
P6 0.01564 -0.02245 0.01540
P7 0.00441 -0.02034 -0.00541
P8 -0.00067 0.00332 0.00048
P9 0.00202 -0.00072 0.00011
P10 0.00892 -0.02279 0.00167
P11 0.08638 -0.01076 0.03060
P12 -0.00147 -0.00660 -0.00385
O1 -0.00148 0.00372 0.00036
O2 -0.06909 -0.22018 -0.03391
O3 -0.03014 0.01679 -0.00444
O4 0.00022 0.00192 -0.00004
O5 0.00029 -0.00148 0.00116
O6 -0.10423 -0.09457 -0.00260
O7 -0.01794 -0.02042 -0.00204
O8 -0.00045 0.00024 0.00358
O9 0.00007 0.00107 -0.00116
O10 0.04916 -0.10310 -0.08110
O11 -0.01056 -0.00350 0.03838
O12 0.00027 -0.00145 0.00433
O13 0.00170 -0.00235 0.00291
O14 -0.00180 0.01414 0.00425
O15 -0.00578 0.01008 -0.00331
O16 0.00020 -0.00216 -0.00053
O17 0.00051 0.00071 0.00081
O18 -0.00450 0.00288 -0.00318
O19 0.00216 0.02848 0.01539
O20 0.00031 -0.00058 -0.00103
O21 -0.00053 -0.00302 0.00174
O22 -0.00782 0.00831 -0.00725
O23 -0.00140 0.00701 -0.00011
O24 0.00038 -0.00206 -0.00250
O25 -0.00031 -0.00086 0.00066
O26 -0.01367 0.01430 0.00444
O27 0.00909 -0.12000 0.07811
O28 -0.00141 0.00220 0.00223
O29 -0.00071 0.00193 -0.00079
O30 -0.00239 0.00973 0.00030
O31 0.00159 0.00800 -0.00147
O32 0.00044 0.00168 0.00001
O33 0.00070 0.00193 0.00105
O34 0.00004 0.00573 0.00269
O35 -0.01179 0.00921 -0.01542
O36 0.00000 0.00363 0.00116

P2 moved by 0.00156 0.00092 0.01489; energy -94700.638189
Rb1 -0.00267 -0.00415 -0.00727
Rb2 -0.00895 -0.00273 0.00614
Rb3 0.00212 0.00244 0.00201
Rb4 -0.00039 -0.00299 0.00131
Tl1 0.00053 0.00050 0.01081
Tl2 0.00677 0.01390 -0.00565
Tl3 0.00091 -0.00159 0.00477
Tl4 0.00003 -0.00015 0.00017
K1 -0.00482 0.00902 0.00903
K2 0.00048 0.00040 -0.00460
K3 -0.00074 0.00088 0.00350
K4 0.00477 -0.01062 0.01428
P1 0.00111 0.00002 0.01153
P2 0.07132 -0.12638 -0.94273
P3 -0.01755 0.05886 0.02872
P4 0.00621 0.00460 0.00851
P5 0.00181 0.00246 0.01359
P6 -0.00167 0.00622 -0.01320
P7 0.00010 -0.00218 -0.00665
P8 -0.00199 -0.00157 0.00943
P9 0.00392 -0.00085 0.00977
P10 0.00044 -0.01178 -0.01567
P11 0.10801 -0.04038 0.02798
P12 -0.00086 -0.00301 0.00112
O1 -0.00209 0.00322 -0.00248
O2 0.02277 0.08511 0.09507
O3 0.01456 -0.00869 0.00622
O4 -0.00038 -0.00481 -0.00662
O5 -0.00190 -0.00086 -0.00441
O6 0.06656 0.01276 0.09648
O7 -0.02677 -0.00545 -0.00178
O8 -0.00434 -0.00199 -0.00819
O9 0.00098 0.00190 -0.00508
O10 -0.24059 0.09245 0.48939
O11 0.00292 -0.00947 -0.00889
O12 0.00108 -0.00244 -0.00347
O13 -0.00315 0.00053 -0.00565
O14 -0.00014 -0.00170 0.00429
O15 -0.00003 0.00342 0.00370
O16 0.00160 -0.00144 -0.00666
O17 -0.00053 0.00050 -0.00463
O18 0.00029 0.00043 0.00422
O19 -0.00093 -0.00963 -0.00123
O20 0.00006 0.00105 -0.00382
O21 0.00031 0.00086 -0.00637
O22 -0.00130 0.00286 0.00781
O23 0.00025 -0.00135 0.00073
O24 0.00308 0.00413 -0.00508
O25 -0.00293 0.00107 -0.00441
O26 -0.01904 0.02016 0.02202
O27 0.03643 -0.08657 0.19346
O28 -0.00135 -0.00058 -0.00199
O29 -0.00151 -0.00016 -0.00311
O30 0.00063 0.00176 0.00742
O31 -0.00037 0.00071 0.00467
O32 0.00100 -0.00032 -0.00249
O33 0.00006 0.00160 -0.00429
O34 -0.00363 0.00075 0.00788
O35 -0.01212 0.01044 -0.01757
O36 0.00164 -0.00119 -0.00201

P2 moved by -0.00156 -0.00092 -0.01489; energy -94700.638031
Rb1 0.00206 0.00352 0.00730
Rb2 0.00876 0.00249 -0.00580
Rb3 -0.00191 -0.00307 -0.00200
Rb4 0.00093 0.00326 -0.00179
Tl1 -0.00078 -0.00107 -0.01105
Tl2 -0.00671 -0.01423 0.00582
Tl3 -0.00129 0.00159 -0.00442
Tl4 -0.00028 0.00080 -0.00032
K1 0.00455 -0.00877 -0.00890
K2 -0.00021 -0.00030 0.00481
K3 0.00049 -0.00063 -0.00364
K4 -0.00509 0.01074 -0.01515
P1 0.00108 -0.00173 -0.00861
P2 -0.10945 0.14283 0.96767
P3 0.01627 -0.05781 -0.03393
P4 -0.00518 -0.00450 -0.01562
P5 -0.00076 -0.00135 -0.01145
P6 0.00392 -0.00170 0.02122
P7 -0.00351 -0.00217 0.00011
P8 0.00167 0.00128 -0.01219
P9 0.00031 0.00315 -0.00581
P10 0.00334 0.01065 0.01979
P11 -0.10749 0.03659 -0.03211
P12 -0.00152 -0.00263 -0.00764
O1 0.00063 0.00192 0.00436
O2 -0.02616 -0.08074 -0.09631
O3 -0.01358 0.00619 -0.00907
O4 0.00042 0.00535 0.00501
O5 0.00196 0.00091 0.00525
O6 -0.06002 -0.01224 -0.09586
O7 0.02676 0.00585 0.00186
O8 0.00244 0.00331 0.01037
O9 -0.00052 -0.00163 0.00572
O10 0.27012 -0.10159 -0.52513
O11 -0.00322 0.01030 0.01011
O12 -0.00089 0.00202 0.00553
O13 0.00320 -0.00201 0.00650
O14 0.00077 -0.00014 -0.00449
O15 -0.00009 0.00068 -0.00187
O16 -0.00125 0.00234 0.00611
O17 0.00016 0.00103 0.00445
O18 -0.00129 -0.00107 -0.00514
O19 0.00248 0.00758 0.00284
O20 0.00028 -0.00124 0.00233
O21 -0.00005 -0.00099 0.00649
O22 0.00071 -0.00308 -0.00862
O23 0.00007 0.00169 -0.00051
O24 -0.00470 -0.00406 0.00499
O25 0.00208 -0.00284 0.00613
O26 0.01673 -0.01937 -0.02228
O27 -0.03111 0.07734 -0.17872
O28 -0.00138 -0.00001 0.00391
O29 0.00019 0.00002 0.00269
O30 -0.00157 -0.00267 -0.00776
O31 0.00069 -0.00036 -0.00397
O32 0.00013 0.00099 0.00311
O33 0.00039 -0.00147 0.00391
O34 0.00430 -0.00004 -0.00761
O35 0.01242 -0.01068 0.01733
O36 -0.00026 0.00176 0.00207

P3 moved by 0.01500 -0.00001 0.00000; energy -94700.639671
Rb1 0.00582 0.00314 0.00094
Rb2 0.00061 0.00578 -0.00205
Rb3 0.02821 0.00078 0.00298
Rb4 -0.00046 0.00590 0.00199
Tl1 -0.00049 -0.00037 0.00122
Tl2 -0.00165 -0.00296 0.00030
Tl3 0.00108 -0.00072 0.00004
Tl4 0.00169 -0.00244 0.00384
K1 0.00033 -0.00075 -0.00087
K2 0.00169 0.00422 -0.00915
K3 -0.00282 -0.00090 -0.00299
K4 -0.00215 0.00207 -0.00035
P1 0.00033 -0.00188 0.00326
P2 -0.02719 -0.05423 -0.00837
P3 -0.73439 -0.26196 0.02745
P4 -0.00008 -0.00055 -0.00362
P5 0.00052 0.00090 0.00080
P6 0.05627 -0.08819 0.11567
P7 0.00620 -0.02201 -0.01507
P8 0.00264 0.00023 -0.00070
P9 0.00298 0.00054 0.00688
P10 0.00934 -0.00713 0.00227
P11 0.00818 -0.01070 0.00023
P12 -0.00082 -0.00215 -0.00217
O1 -0.00107 0.00270 0.00035
O2 0.09673 -0.01466 -0.05166
O3 0.23024 -0.00192 0.02602
O4 0.00042 0.00096 -0.00135
O5 0.00005 -0.00002 0.00062
O6 0.02175 0.00531 -0.00161
O7 -0.00589 0.00425 -0.00071
O8 -0.00049 0.00084 0.00127
O9 0.00093 0.00023 -0.00082
O10 -0.00140 0.01248 0.00918
O11 0.09107 0.03200 -0.04208
O12 0.00004 -0.00019 0.00095
O13 0.00028 -0.00074 0.00036
O14 -0.00012 0.03587 0.00214
O15 -0.00703 0.00653 -0.00044
O16 -0.00036 0.00020 -0.00007
O17 -0.00011 0.00087 -0.00150
O18 -0.03114 0.00905 -0.01533
O19 0.26241 0.29476 -0.00945
O20 -0.00137 -0.00073 -0.00151
O21 -0.00032 -0.00027 0.00038
O22 0.00840 0.00944 -0.03561
O23 -0.00152 0.00829 0.00541
O24 -0.00225 -0.00026 0.00045
O25 -0.00190 -0.00034 -0.00021
O26 -0.00334 0.00484 0.00190
O27 -0.00398 0.01367 -0.00414
O28 -0.00106 -0.00106 -0.00070
O29 0.00009 0.00059 -0.00172
O30 -0.00323 -0.00090 0.00104
O31 0.00213 0.00631 0.00196
O32 -0.00054 0.00042 -0.00006
O33 -0.00138 -0.00017 -0.00357
O34 -0.00192 0.00283 0.00088
O35 -0.00158 0.00157 -0.00280
O36 0.00165 0.00064 -0.00009

P3 moved by -0.01500 0.00001 0.00000; energy -94700.639567
Rb1 -0.00637 -0.00379 -0.00099
Rb2 -0.00062 -0.00603 0.00229
Rb3 -0.02773 -0.00136 -0.00279
Rb4 0.00098 -0.00562 -0.00246
Tl1 0.00018 -0.00015 -0.00149
Tl2 0.00164 0.00259 -0.00022
Tl3 -0.00146 0.00073 0.00033
Tl4 -0.00195 0.00310 -0.00402
K1 -0.00065 0.00104 0.00101
K2 -0.00147 -0.00408 0.00932
K3 0.00264 0.00115 0.00284
K4 0.00188 -0.00212 -0.00032
P1 0.00185 0.00022 -0.00036
P2 0.03161 0.05393 0.01294
P3 0.75760 0.23818 -0.01246
P4 0.00123 0.00069 -0.00349
P5 0.00055 0.00018 0.00137
P6 -0.05518 0.09328 -0.10851
P7 -0.00961 0.01782 0.00861
P8 -0.00296 -0.00052 -0.00207
P9 0.00120 0.00170 -0.00289
P10 -0.00556 0.00604 0.00185
P11 -0.00848 0.00756 -0.00475
P12 -0.00158 -0.00350 -0.00439
O1 -0.00038 0.00243 0.00154
O2 -0.10123 0.01430 0.04814
O3 -0.25735 0.00453 -0.03965
O4 -0.00040 -0.00044 -0.00026
O5 0.00003 0.00007 0.00023
O6 -0.02086 -0.00527 0.00148
O7 0.00602 -0.00374 0.00077
O8 -0.00149 0.00043 0.00087
O9 -0.00047 0.00002 0.00147
O10 0.00236 -0.01231 -0.01043
O11 -0.09019 -0.02783 0.03821
O12 0.00010 -0.00024 0.00113
O13 -0.00027 -0.00073 0.00047
O14 0.00079 -0.03791 -0.00235
O15 0.00693 -0.00247 0.00228
O16 0.00072 0.00071 -0.00049
O17 -0.00022 0.00070 0.00131
O18 0.02977 -0.00960 0.01423
O19 -0.25715 -0.28009 0.01011
O20 0.00169 0.00056 0.00004
O21 0.00056 0.00018 -0.00031
O22 -0.00900 -0.00973 0.03507
O23 0.00180 -0.00806 -0.00522
O24 0.00066 0.00033 -0.00053
O25 0.00105 -0.00142 0.00193
O26 0.00109 -0.00411 -0.00218
O27 0.00267 -0.01168 0.00581
O28 -0.00166 0.00049 0.00262
O29 -0.00142 -0.00075 0.00131
O30 0.00233 0.00002 -0.00140
O31 -0.00185 -0.00602 -0.00126
O32 0.00168 0.00025 0.00068
O33 0.00187 0.00030 0.00315
O34 0.00259 -0.00213 -0.00060
O35 0.00176 -0.00172 0.00230
O36 -0.00027 -0.00008 0.00017

P3 moved by 0.00086 0.01498 0.00000; energy -94700.636438
Rb1 -0.00253 -0.00319 0.00156
Rb2 0.00623 0.00925 -0.00365
Rb3 0.00487 -0.01171 0.00450
Rb4 0.00246 0.01632 0.00540
Tl1 -0.00394 0.00493 -0.00750
Tl2 0.00042 0.00830 -0.00079
Tl3 -0.00052 0.00413 0.00181
Tl4 -0.00051 0.00115 -0.00231
K1 -0.00074 0.00261 0.00072
K2 0.00400 -0.00119 -0.01351
K3 -0.00131 -0.00598 0.00568
K4 0.00095 -0.00294 0.00201
P1 0.00068 0.00511 0.00203
P2 0.00469 0.09381 0.05327
P3 -0.31409 -1.16105 0.23874
P4 0.00235 0.00412 -0.00312
P5 0.00113 -0.00047 -0.00189
P6 -0.02820 0.00723 -0.02501
P7 -0.00988 0.01846 -0.00342
P8 -0.00030 -0.00470 -0.00042
P9 0.00112 -0.00733 0.00997
P10 0.00475 0.01744 -0.00214
P11 -0.01910 0.01907 -0.00681
P12 -0.00117 -0.00120 -0.00525
O1 0.00027 0.00086 0.00190
O2 -0.03080 0.12118 0.06576
O3 0.00163 0.07352 -0.01133
O4 -0.00003 -0.00326 -0.00212
O5 0.00161 -0.00120 0.00118
O6 -0.01330 -0.01558 -0.00896
O7 0.00630 -0.00385 0.00208
O8 -0.00254 -0.00077 0.00187
O9 0.00013 -0.00428 0.00046
O10 0.00526 -0.01239 -0.01234
O11 0.03636 0.28335 -0.28116
O12 -0.00015 -0.00164 0.00089
O13 -0.00036 -0.00114 0.00119
O14 0.00840 -0.00326 0.00148
O15 0.00338 -0.00543 0.00535
O16 0.00020 0.00305 0.00109
O17 0.00174 0.00536 -0.00073
O18 0.00030 0.00011 0.00265
O19 0.32083 0.60582 -0.02948
O20 0.00025 0.00154 -0.00069
O21 -0.00229 0.00168 0.00138
O22 -0.00084 0.00545 0.00906
O23 0.00622 -0.00750 -0.00181
O24 -0.00061 0.00303 -0.00019
O25 -0.00196 0.00176 -0.00173
O26 0.00129 -0.01178 -0.00468
O27 0.01093 -0.01588 0.00602
O28 -0.00105 0.00050 -0.00023
O29 -0.00101 -0.00249 -0.00055
O30 -0.00245 -0.00815 0.00241
O31 -0.00036 -0.00905 0.00158
O32 0.00085 -0.00033 0.00057
O33 -0.00134 0.00147 -0.00740
O34 -0.00112 -0.00339 0.00198
O35 0.00156 -0.00784 0.00351
O36 0.00132 -0.00162 0.00115

P3 moved by -0.00086 -0.01498 0.00000; energy -94700.636638
Rb1 0.00197 0.00260 -0.00158
Rb2 -0.00639 -0.00953 0.00395
Rb3 -0.00470 0.01105 -0.00450
Rb4 -0.00188 -0.01602 -0.00584
Tl1 0.00368 -0.00543 0.00729
Tl2 -0.00045 -0.00869 0.00085
Tl3 0.00014 -0.00415 -0.00143
Tl4 0.00026 -0.00052 0.00215
K1 0.00043 -0.00233 -0.00059
K2 -0.00368 0.00128 0.01363
K3 0.00105 0.00620 -0.00579
K4 -0.00122 0.00292 -0.00267
P1 0.00150 -0.00681 0.00092
P2 -0.00009 -0.09477 -0.05003
P3 0.27272 1.12258 -0.25135
P4 -0.00121 -0.00397 -0.00401
P5 -0.00007 0.00164 0.00401
P6 0.03029 -0.00334 0.03294
P7 0.00636 -0.02272 -0.00310
P8 -0.00002 0.00443 -0.00236
P9 0.00306 0.00953 -0.00602
P10 -0.00088 -0.01861 0.00626
P11 0.01924 -0.02215 0.00236
P12 -0.00122 -0.00448 -0.00129
O1 -0.00174 0.00428 -0.00003
O2 0.02988 -0.12386 -0.07336
O3 0.00154 -0.07631 0.00913
O4 0.00006 0.00378 0.00050
O5 -0.00157 0.00122 -0.00033
O6 0.01425 0.01556 0.00898
O7 -0.00626 0.00416 -0.00201
O8 0.00058 0.00204 0.00028
O9 0.00033 0.00454 0.00015
O10 -0.00437 0.01252 0.01117
O11 -0.03762 -0.28673 0.29964
O12 0.00030 0.00120 0.00119
O13 0.00039 -0.00035 -0.00033
O14 -0.00768 0.00155 -0.00163
O15 -0.00348 0.00954 -0.00353
O16 0.00015 -0.00216 -0.00165
O17 -0.00208 -0.00380 0.00056
O18 -0.00146 -0.00063 -0.00369
O19 -0.28394 -0.55967 0.02857
O20 0.00007 -0.00172 -0.00079
O21 0.00254 -0.00185 -0.00125
O22 0.00031 -0.00557 -0.00996
O23 -0.00580 0.00783 0.00201
O24 -0.00099 -0.00295 0.00011
O25 0.00111 -0.00353 0.00346
O26 -0.00360 0.01253 0.00441
O27 -0.01244 0.01798 -0.00431
O28 -0.00168 -0.00105 0.00218
O29 -0.00031 0.00236 0.00012
O30 0.00149 0.00726 -0.00275
O31 0.00069 0.00941 -0.00087
O32 0.00028 0.00101 0.00004
O33 0.00180 -0.00129 0.00700
O34 0.00177 0.00412 -0.00169
O35 -0.00146 0.00766 -0.00403
O36 0.00006 0.00220 -0.00106

P3 moved by 0.00156 0.00092 0.01489; energy -94700.637955
Rb1 -0.00136 0.00209 0.00336
Rb2 -0.00420 -0.00673 -0.00710
Rb3 0.01140 0.00128 -0.00715
Rb4 0.00103 0.00535 -0.00200
Tl1 0.00727 -0.01236 0.01138
Tl2 0.00079 0.00338 0.00171
Tl3 -0.00020 -0.00021 0.00023
Tl4 0.00134 -0.00154 0.00590
K1 -0.00063 0.00117 0.00393
K2 -0.00488 -0.00916 0.00430
K3 -0.00653 0.00875 0.01456
K4 0.00038 0.00057 0.00820
P1 0.00141 -0.00242 0.00740
P2 0.01485 0.10894 0.02718
P3 -0.07102 0.17071 -0.97939
P4 -0.00068 -0.00206 0.00740
P5 0.00118 -0.00023 0.01383
P6 0.04935 -0.04025 0.04049
P7 0.00067 -0.00613 -0.02276
P8 -0.00051 0.00265 0.01200
P9 0.00733 0.00901 0.01101
P10 0.00194 0.00192 -0.00096
P11 -0.01314 0.00079 -0.01983
P12 -0.00054 -0.00112 0.00527
O1 -0.00238 0.00374 -0.00269
O2 -0.05772 0.06091 0.17166
O3 0.08271 -0.01194 0.09370
O4 0.00038 -0.00017 -0.00430
O5 -0.00318 0.00166 -0.00348
O6 -0.01578 -0.02299 -0.00162
O7 0.00327 0.00052 0.00940
O8 0.00009 0.00097 -0.00532
O9 0.00127 0.00329 -0.00170
O10 0.00404 -0.01607 -0.01557
O11 -0.03070 -0.27636 0.54016
O12 0.00185 -0.00086 -0.00508
O13 -0.00222 0.00151 -0.00584
O14 -0.00070 0.01650 0.00820
O15 0.00011 0.00148 0.00509
O16 0.00058 -0.00328 -0.00703
O17 -0.00415 -0.00300 -0.00641
O18 -0.00890 0.00277 -0.00210
O19 0.03152 0.03194 0.09791
O20 0.00001 -0.00101 -0.00628
O21 0.00371 0.00310 -0.00636
O22 -0.00905 0.00926 -0.01204
O23 0.00182 -0.00325 0.00947
O24 0.00173 -0.00030 -0.00748
O25 -0.00312 -0.00063 -0.00487
O26 0.00012 -0.00089 0.00270
O27 0.01027 -0.02229 0.02325
O28 -0.00121 -0.00462 -0.00438
O29 -0.00003 -0.00055 -0.00369
O30 -0.00044 -0.00185 0.00176
O31 0.00048 0.00184 0.00540
O32 -0.00049 0.00013 -0.00248
O33 -0.00180 -0.00220 -0.00294
O34 -0.00066 0.00031 0.00050
O35 0.00114 -0.00195 0.00840
O36 0.00219 -0.00011 -0.00486

P3 moved by -0.00156 -0.00092 -0.01489; energy -94700.638135
Rb1 0.00082 -0.00273 -0.00336
Rb2 0.00418 0.00660 0.00730
Rb3 -0.01108 -0.00197 0.00711
Rb4 -0.00049 -0.00503 0.00153
Tl1 -0.00760 0.01183 -0.01176
Tl2 -0.00082 -0.00376 -0.00162
Tl3 -0.00017 0.00023 0.00011
Tl4 -0.00161 0.00222 -0.00608
K1 0.00031 -0.00089 -0.00380
K2 0.00526 0.00940 -0.00423
K3 0.00617 -0.00844 -0.01452
K4 -0.00066 -0.00064 -0.00891
P1 0.00079 0.00081 -0.00452
P2 -0.01034 -0.11053 -0.02296
P3 0.07422 -0.12479 0.94919
P4 0.00183 0.00221 -0.01453
P5 -0.00012 0.00129 -0.01175
P6 -0.04783 0.04521 -0.03188
P7 -0.00402 0.00178 0.01620
P8 0.00018 -0.00300 -0.01480
P9 -0.00309 -0.00672 -0.00702
P10 0.00192 -0.00303 0.00515
P11 0.01310 -0.00372 0.01541
P12 -0.00185 -0.00449 -0.01184
O1 0.00093 0.00137 0.00459
O2 0.06037 -0.07011 -0.18438
O3 -0.08529 0.00977 -0.09655
O4 -0.00036 0.00067 0.00270
O5 0.00327 -0.00162 0.00435
O6 0.01687 0.02310 0.00140
O7 -0.00318 -0.00019 -0.00936
O8 -0.00207 0.00030 0.00749
O9 -0.00081 -0.00307 0.00238
O10 -0.00316 0.01635 0.01430
O11 0.02582 0.24734 -0.50110
O12 -0.00171 0.00043 0.00716
O13 0.00225 -0.00298 0.00671
O14 0.00132 -0.01825 -0.00851
O15 -0.00025 0.00262 -0.00327
O16 -0.00022 0.00424 0.00651
O17 0.00375 0.00456 0.00619
O18 0.00775 -0.00336 0.00094
O19 -0.03307 -0.03941 -0.09680
O20 0.00033 0.00086 0.00479
O21 -0.00345 -0.00319 0.00651
O22 0.00873 -0.00961 0.01119
O23 -0.00149 0.00358 -0.00920
O24 -0.00335 0.00039 0.00743
O25 0.00226 -0.00113 0.00659
O26 -0.00241 0.00158 -0.00301
O27 -0.01174 0.02447 -0.02170
O28 -0.00151 0.00402 0.00630
O29 -0.00130 0.00036 0.00329
O30 -0.00051 0.00095 -0.00212
O31 -0.00018 -0.00152 -0.00470
O32 0.00163 0.00053 0.00311
O33 0.00223 0.00232 0.00254
O34 0.00132 0.00039 -0.00024
O35 -0.00101 0.00175 -0.00889
O36 -0.00081 0.00066 0.00495

P4 moved by 0.01500 -0.00001 0.00000; energy -94700.635662
Rb1 0.00163 -0.00405 -0.00494
Rb2 -0.00065 0.00033 0.00198
Rb3 0.00118 -0.00002 0.00004
Rb4 0.00003 -0.00001 -0.00046
Tl1 0.00715 0.00255 -0.02376
Tl2 -0.00977 0.00157 0.00214
Tl3 0.00186 0.00145 0.00114
Tl4 -0.00097 0.00243 -0.00099
K1 0.02464 -0.00120 0.00070
K2 0.00086 0.00018 0.00046
K3 -0.00166 -0.00102 0.00068
K4 -0.00061 0.01224 0.00423
P1 -0.02106 -0.00518 0.01073
P2 -0.00292 0.00056 0.00847
P3 -0.00128 0.00202 -0.00357
P4 -1.28569 -0.03514 0.21157
P5 0.06531 -0.03112 0.04607
P6 -0.00109 0.00303 0.00413
P7 -0.00256 -0.00265 -0.00323
P8 0.00460 -0.01546 -0.00364
P9 0.00941 0.00314 0.00140
P10 0.00335 -0.00188 -0.00059
P11 0.00236 -0.00209 -0.00678
P12 0.00494 -0.01137 -0.00564
O1 0.01116 0.00566 0.00187
O2 -0.00158 -0.00060 -0.00152
O3 0.00186 -0.00204 -0.00064
O4 0.08664 0.04369 0.00010
O5 -0.01778 -0.00192 -0.00727
O6 0.00355 0.00027 -0.00040
O7 -0.00139 0.00009 0.00206
O8 0.73645 0.10141 0.01476
O9 0.00695 0.00061 -0.00465
O10 -0.00161 -0.00101 -0.00686
O11 0.00199 -0.00161 0.00234
O12 0.31249 -0.05674 -0.28790
O13 0.09395 -0.03300 0.04399
O14 0.00067 -0.00150 -0.00038
O15 0.00037 0.00196 0.00203
O16 -0.00777 0.01102 0.00157
O17 -0.00285 -0.00299 0.00132
O18 0.00055 0.00017 -0.00014
O19 0.00054 -0.00192 0.00092
O20 0.00114 0.00478 0.00008
O21 -0.00612 0.00478 -0.00717
O22 0.00124 -0.00115 -0.00122
O23 0.00036 0.00020 -0.00028
O24 -0.00433 0.00223 0.00176
O25 -0.00437 0.00226 -0.00111
O26 -0.00203 0.00169 0.00224
O27 -0.00040 0.00159 -0.00005
O28 -0.00285 0.00086 0.00188
O29 -0.00110 -0.00354 -0.00388
O30 0.00018 -0.00046 0.00039
O31 0.00027 0.00064 -0.00021
O32 -0.00248 0.00091 0.00113
O33 -0.00145 -0.00118 0.00066
O34 -0.00023 -0.00052 0.00252
O35 -0.00165 0.00219 0.00281
O36 0.00060 0.00488 -0.00087

P4 moved by -0.01500 0.00001 0.00000; energy -94700.635982
Rb1 -0.00214 0.00346 0.00499
Rb2 0.00062 -0.00050 -0.00175
Rb3 -0.00096 -0.00063 0.00000
Rb4 0.00050 0.00029 -0.00001
Tl1 -0.00748 -0.00308 0.02356
Tl2 0.00971 -0.00185 -0.00221
Tl3 -0.00221 -0.00148 -0.00082
Tl4 0.00074 -0.00177 0.00081
K1 -0.02512 0.00143 -0.00048
K2 -0.00059 -0.00006 -0.00028
K3 0.00141 0.00124 -0.00082
K4 0.00031 -0.01221 -0.00490
P1 0.02287 0.00369 -0.00781
P2 0.00693 -0.00132 -0.00391
P3 0.00002 -0.00162 -0.00095
P4 1.21930 0.01457 -0.23894
P5 -0.06394 0.03294 -0.04478
P6 0.00333 0.00158 0.00384
P7 -0.00082 -0.00166 -0.00328
P8 -0.00484 0.01532 0.00087
P9 -0.00523 -0.00091 0.00254
P10 0.00048 0.00076 0.00481
P11 -0.00244 -0.00089 0.00233
P12 -0.00737 0.00563 -0.00090
O1 -0.01253 -0.00049 0.00006
O2 -0.00283 0.00181 0.00042
O3 -0.00076 -0.00054 -0.00229
O4 -0.08546 -0.04202 -0.00110
O5 0.01779 0.00174 0.00837
O6 -0.00242 -0.00026 0.00023
O7 0.00148 0.00025 -0.00202
O8 -0.66482 -0.08665 -0.01077
O9 -0.00643 -0.00040 0.00518
O10 0.00257 0.00142 0.00577
O11 -0.00229 0.00268 -0.00126
O12 -0.31933 0.06031 0.31007
O13 -0.09367 0.03288 -0.04474
O14 -0.00005 -0.00038 0.00017
O15 -0.00051 0.00215 -0.00023
O16 0.00801 -0.01018 -0.00203
O17 0.00251 0.00456 -0.00150
O18 -0.00156 -0.00083 -0.00077
O19 0.00100 -0.00033 0.00046
O20 -0.00087 -0.00495 -0.00156
O21 0.00613 -0.00485 0.00718
O22 -0.00184 0.00093 0.00048
O23 -0.00004 0.00014 0.00049
O24 0.00272 -0.00217 -0.00184
O25 0.00352 -0.00405 0.00286
O26 -0.00025 -0.00099 -0.00255
O27 -0.00100 0.00053 0.00163
O28 0.00014 -0.00140 0.00007
O29 -0.00024 0.00319 0.00337
O30 -0.00110 -0.00043 -0.00076
O31 0.00002 -0.00031 0.00092
O32 0.00364 -0.00020 -0.00050
O33 0.00192 0.00133 -0.00105
O34 0.00088 0.00125 -0.00229
O35 0.00180 -0.00240 -0.00330
O36 0.00081 -0.00429 0.00094

P4 moved by 0.00086 0.01498 0.00000; energy -94700.640583
Rb1 -0.00183 0.00207 0.00493
Rb2 0.00105 -0.00435 -0.00106
Rb3 -0.00033 0.00184 -0.00135
Rb4 -0.00057 0.00162 0.00279
Tl1 0.00191 -0.00812 -0.00961
Tl2 0.00010 -0.00585 -0.00510
Tl3 0.00466 -0.00138 0.00564
Tl4 0.00292 0.01547 -0.00837
K1 0.00332 -0.00709 -0.00077
K2 0.00005 0.00206 -0.00084
K3 0.00095 0.00766 -0.00144
K4 0.00765 0.01273 0.00529
P1 -0.05515 0.08974 0.11640
P2 0.00130 -0.00049 0.00724
P3 -0.00128 0.00437 -0.00466
P4 -0.09146 -0.60780 -0.05488
P5 -0.08504 0.01179 -0.02575
P6 0.00131 0.00567 0.00119
P7 -0.00120 -0.00091 -0.00089
P8 -0.00641 0.02328 0.00143
P9 -0.00404 0.01880 0.00363
P10 0.00218 -0.00414 0.00097
P11 0.00016 -0.00601 -0.00167
P12 -0.01462 0.01773 -0.01517
O1 0.03062 -0.01386 0.00188
O2 -0.00186 -0.00076 -0.00106
O3 0.00173 -0.00307 0.00058
O4 0.05369 0.21017 0.02915
O5 0.01875 0.01895 0.00193
O6 0.00069 0.00160 -0.00175
O7 0.00048 0.00226 0.00013
O8 0.13288 0.10830 0.01019
O9 0.01081 0.00782 -0.03744
O10 0.00064 0.00072 -0.00384
O11 -0.00011 -0.00144 0.00303
O12 -0.03797 0.09433 0.06006
O13 -0.01161 0.11617 -0.07857
O14 0.00050 -0.00238 -0.00104
O15 -0.00057 0.00240 0.00045
O16 0.01154 -0.01417 -0.00631
O17 -0.00154 -0.00620 0.00140
O18 -0.00070 -0.00215 0.00067
O19 0.00054 -0.00350 0.00117
O20 0.00266 -0.01421 -0.00306
O21 0.01221 -0.00977 0.01241
O22 0.00082 -0.00364 0.00152
O23 -0.00010 -0.00145 -0.00131
O24 0.00108 -0.00579 -0.00334
O25 0.00521 -0.00874 0.00484
O26 -0.00137 0.00329 0.00078
O27 -0.00165 0.00270 -0.00126
O28 0.00071 -0.01295 -0.00272
O29 -0.00351 -0.02856 -0.01485
O30 -0.00054 0.00047 -0.00015
O31 -0.00046 -0.00016 -0.00078
O32 0.00422 -0.00170 0.00187
O33 0.00130 -0.00652 0.00066
O34 0.00010 0.00310 0.00140
O35 -0.00015 0.00444 -0.00079
O36 0.00536 -0.00437 0.00623

P4 moved by -0.00086 -0.01498 0.00000; energy -94700.640418
Rb1 0.00130 -0.00274 -0.00492
Rb2 -0.00110 0.00419 0.00130
Rb3 0.00055 -0.00250 0.00140
Rb4 0.00111 -0.00134 -0.00327
Tl1 -0.00224 0.00752 0.00944
Tl2 -0.00015 0.00559 0.00508
Tl3 -0.00501 0.00140 -0.00529
Tl4 -0.00317 -0.01481 0.00820
K1 -0.00363 0.00739 0.00090
K2 0.00022 -0.00193 0.00103
K3 -0.00120 -0.00743 0.00126
K4 -0.00776 -0.01260 -0.00585
P1 0.05705 -0.09294 -0.11436
P2 0.00277 -0.00031 -0.00274
P3 0.00003 -0.00399 0.00015
P4 0.10153 0.63994 0.07032
P5 0.08632 -0.01079 0.02749
P6 0.00092 -0.00104 0.00684
P7 -0.00220 -0.00338 -0.00562
P8 0.00582 -0.02365 -0.00428
P9 0.00824 -0.01656 0.00029
P10 0.00166 0.00305 0.00318
P11 -0.00022 0.00302 -0.00281
P12 0.01234 -0.02347 0.00868
O1 -0.03218 0.01911 0.00002
O2 -0.00256 0.00199 -0.00003
O3 -0.00064 0.00050 -0.00354
O4 -0.05951 -0.23781 -0.04131
O5 -0.01872 -0.01902 -0.00106
O6 0.00040 -0.00159 0.00158
O7 -0.00040 -0.00192 -0.00009
O8 -0.13679 -0.10999 -0.00831
O9 -0.01038 -0.00748 0.03828
O10 0.00028 -0.00026 0.00281
O11 -0.00019 0.00253 -0.00197
O12 0.04065 -0.09708 -0.06185
O13 0.00833 -0.11471 0.07276
O14 0.00013 0.00048 0.00082
O15 0.00044 0.00169 0.00137
O16 -0.01121 0.01524 0.00587
O17 0.00117 0.00777 -0.00156
O18 -0.00030 0.00150 -0.00160
O19 0.00100 0.00127 0.00021
O20 -0.00216 0.01395 0.00160
O21 -0.01218 0.00986 -0.01246
O22 -0.00141 0.00341 -0.00231
O23 0.00042 0.00178 0.00152
O24 -0.00264 0.00589 0.00327
O25 -0.00601 0.00698 -0.00307
O26 -0.00092 -0.00258 -0.00108
O27 0.00025 -0.00057 0.00285
O28 -0.00344 0.01240 0.00467
O29 0.00224 0.02806 0.01420
O30 -0.00039 -0.00138 -0.00020
O31 0.00076 0.00047 0.00150
O32 -0.00312 0.00236 -0.00124
O33 -0.00085 0.00665 -0.00103
O34 0.00055 -0.00243 -0.00113
O35 0.00028 -0.00464 0.00030
O36 -0.00404 0.00496 -0.00619

P4 moved by 0.00156 0.00092 0.01489; energy -94700.638233
Rb1 -0.00506 0.00880 0.00803
Rb2 0.00040 0.00097 0.00904
Rb3 0.00077 -0.00138 0.00373
Rb4 0.00020 0.00065 0.00419
Tl1 -0.00899 -0.00209 0.00313
Tl2 0.00938 -0.01621 0.02161
Tl3 0.00217 0.00399 0.00360
Tl4 0.00029 0.00087 -0.00788
K1 -0.00349 -0.00320 -0.00662
K2 0.00042 -0.00088 -0.00073
K3 -0.00093 -0.00351 0.00190
K4 0.00459 0.00907 -0.00478
P1 -0.01653 0.05851 0.03660
P2 0.00917 0.00499 0.01413
P3 -0.00081 0.00110 0.00841
P4 0.11346 -0.12304 -0.94021
P5 0.11104 -0.03454 0.02320
P6 0.00213 0.00022 0.00522
P7 -0.00203 -0.00804 0.00551
P8 -0.00360 -0.01058 -0.01657
P9 0.00284 -0.00116 -0.00049
P10 0.00225 -0.00087 0.01202
P11 0.00125 -0.00092 0.01175
P12 -0.00432 -0.00061 -0.02058
O1 0.01344 -0.00438 0.00758
O2 -0.00273 -0.00475 -0.00636
O3 -0.00079 -0.00049 -0.00446
O4 0.01794 0.07388 0.08997
O5 -0.02767 -0.00786 0.00056
O6 -0.00358 -0.00287 -0.00685
O7 -0.00082 -0.00050 -0.00528
O8 0.07682 0.02105 0.09968
O9 0.00438 -0.00997 -0.00962
O10 0.00036 -0.00219 -0.00479
O11 0.00082 0.00209 -0.00550
O12 -0.28966 0.08801 0.49257
O13 0.03511 -0.07884 0.18625
O14 0.00116 0.00143 -0.00309
O15 -0.00266 0.00436 -0.00434
O16 -0.01640 0.01816 0.02229
O17 -0.00003 0.00236 0.00180
O18 -0.00079 -0.00124 -0.00110
O19 0.00036 -0.00123 -0.00213
O20 0.00212 0.00196 0.00692
O21 -0.01377 0.01059 -0.01539
O22 0.00025 -0.00155 0.00013
O23 0.00049 0.00279 -0.00571
O24 -0.00256 0.00102 0.00704
O25 -0.00007 0.00065 0.00366
O26 -0.00013 -0.00186 -0.00630
O27 -0.00440 0.00222 -0.00552
O28 -0.00136 0.00082 0.00488
O29 -0.00350 -0.00939 -0.00164
O30 -0.00374 0.00104 -0.00384
O31 0.00219 0.00261 -0.00783
O32 0.00153 0.00095 0.00501
O33 -0.00021 -0.00068 -0.00033
O34 0.00321 0.00512 -0.00347
O35 0.00026 0.00136 -0.00793
O36 -0.00018 0.00322 0.00895

P4 moved by -0.00156 -0.00092 -0.01489; energy -94700.638392
Rb1 0.00450 -0.00941 -0.00805
Rb2 -0.00046 -0.00112 -0.00883
Rb3 -0.00055 0.00073 -0.00367
Rb4 0.00034 -0.00038 -0.00464
Tl1 0.00882 0.00160 -0.00336
Tl2 -0.00939 0.01570 -0.02144
Tl3 -0.00253 -0.00401 -0.00320
Tl4 -0.00054 -0.00015 0.00765
K1 0.00324 0.00346 0.00671
K2 -0.00015 0.00100 0.00089
K3 0.00068 0.00375 -0.00202
K4 -0.00487 -0.00905 0.00405
P1 0.01874 -0.06084 -0.03299
P2 -0.00501 -0.00572 -0.00961
P3 -0.00046 -0.00068 -0.01293
P4 -0.07053 0.10781 0.91857
P5 -0.11054 0.03641 -0.02144
P6 0.00009 0.00435 0.00268
P7 -0.00142 0.00363 -0.01200
P8 0.00334 0.01029 0.01381
P9 0.00135 0.00342 0.00449
P10 0.00163 -0.00024 -0.00789
P11 -0.00130 -0.00207 -0.01620
P12 0.00189 -0.00496 0.01395
O1 -0.01476 0.00942 -0.00578
O2 -0.00170 0.00594 0.00527
O3 0.00189 -0.00209 0.00154
O4 -0.01871 -0.07641 -0.09154
O5 0.02782 0.00785 0.00026
O6 0.00462 0.00284 0.00664
O7 0.00091 0.00084 0.00533
O8 -0.08333 -0.02036 -0.09888
O9 -0.00394 0.01045 0.01013
O10 0.00051 0.00261 0.00376
O11 -0.00113 -0.00103 0.00657
O12 0.26102 -0.08106 -0.46049
O13 -0.04237 0.08892 -0.19910
O14 -0.00051 -0.00326 0.00289
O15 0.00253 -0.00025 0.00615
O16 0.01679 -0.01732 -0.02286
O17 -0.00032 -0.00081 -0.00200
O18 -0.00021 0.00059 0.00021
O19 0.00118 -0.00102 0.00351
O20 -0.00180 -0.00213 -0.00841
O21 0.01383 -0.01065 0.01527
O22 -0.00085 0.00132 -0.00084
O23 -0.00016 -0.00243 0.00589
O24 0.00094 -0.00095 -0.00710
O25 -0.00079 -0.00242 -0.00194
O26 -0.00215 0.00257 0.00600
O27 0.00297 -0.00009 0.00710
O28 -0.00136 -0.00142 -0.00296
O29 0.00216 0.00904 0.00099
O30 0.00275 -0.00192 0.00348
O31 -0.00184 -0.00221 0.00847
O32 -0.00039 -0.00029 -0.00439
O33 0.00067 0.00082 -0.00009
O34 -0.00253 -0.00441 0.00378
O35 -0.00013 -0.00155 0.00743
O36 0.00156 -0.00266 -0.00879

P5 moved by 0.01500 -0.00001 0.00000; energy -94700.639664
Rb1 -0.00239 0.00184 -0.00004
Rb2 -0.00216 -0.00162 -0.00418
Rb3 0.00026 -0.00069 0.00185
Rb4 0.00106 -0.00039 -0.00001
Tl1 0.03650 -0.00010 0.00361
Tl2 0.00181 -0.00276 0.00393
Tl3 -0.00091 0.00919 0.00330
Tl4 -0.00149 -0.00239 0.00018
K1 0.00098 0.00390 -0.00800
K2 0.00050 -0.00078 -0.00069
K3 0.00059 0.00625 -0.00261
K4 0.00539 0.00328 0.00052
P1 0.01060 -0.02118 -0.01315
P2 0.00463 0.00037 0.00322
P3 -0.00065 0.00083 -0.00168
P4 0.06583 -0.08974 0.10719
P5 -0.74490 -0.20636 0.00420
P6 0.00077 0.00192 0.00443
P7 -0.00254 -0.00427 -0.00035
P8 -0.02815 -0.05057 -0.00985
P9 0.01010 -0.00599 0.00277
P10 0.00197 -0.00034 0.00397
P11 0.00019 -0.00223 0.00184
P12 0.00575 -0.00930 -0.00322
O1 -0.00761 0.00704 -0.00007
O2 -0.00262 -0.00001 -0.00080
O3 0.00041 -0.00123 -0.00195
O4 -0.00368 0.03849 0.00181
O5 0.23843 0.26352 -0.00644
O6 -0.00088 -0.00073 -0.00081
O7 0.00024 0.00038 -0.00095
O8 -0.03323 0.00865 -0.01124
O9 -0.00375 0.00509 0.00619
O10 -0.00085 -0.00019 -0.00026
O11 -0.00076 0.00118 -0.00036
O12 0.00696 0.00989 -0.03471
O13 0.25972 -0.01666 0.03514
O14 0.00071 -0.00033 -0.00105
O15 -0.00047 0.00255 -0.00025
O16 0.09601 -0.01447 -0.05228
O17 -0.00538 0.00295 -0.00052
O18 -0.00020 -0.00028 -0.00045
O19 0.00067 -0.00123 0.00052
O20 0.02081 0.00466 -0.00274
O21 0.08658 0.02340 -0.02753
O22 -0.00041 -0.00013 -0.00066
O23 0.00124 0.00012 -0.00230
O24 -0.00256 0.01137 0.00837
O25 -0.00308 0.01003 -0.00343
O26 -0.00082 -0.00017 -0.00155
O27 -0.00183 0.00144 -0.00027
O28 -0.00330 0.00385 0.00301
O29 0.00145 0.00605 0.00251
O30 -0.00136 -0.00020 -0.00073
O31 0.00114 0.00130 -0.00134
O32 -0.00199 0.00011 0.00170
O33 -0.00222 0.00048 -0.00144
O34 0.00138 0.00097 -0.00049
O35 -0.00090 0.00062 -0.00255
O36 -0.00156 0.00261 0.00074

P5 moved by -0.01500 0.00001 0.00000; energy -94700.639781
Rb1 0.00185 -0.00246 0.00001
Rb2 0.00206 0.00144 0.00441
Rb3 -0.00003 0.00006 -0.00180
Rb4 -0.00052 0.00066 -0.00046
Tl1 -0.03699 -0.00050 -0.00392
Tl2 -0.00183 0.00237 -0.00383
Tl3 0.00057 -0.00907 -0.00289
Tl4 0.00123 0.00303 -0.00035
K1 -0.00125 -0.00363 0.00814
K2 -0.00023 0.00089 0.00085
K3 -0.00087 -0.00593 0.00245
K4 -0.00565 -0.00329 -0.00116
P1 -0.00838 0.01935 0.01604
P2 -0.00056 -0.00114 0.00126
P3 -0.00062 -0.00038 -0.00292
P4 -0.06337 0.08933 -0.11355
P5 0.71938 0.23311 -0.02032
P6 0.00146 0.00269 0.00352
P7 -0.00087 -0.00006 -0.00610
P8 0.02749 0.04976 0.00694
P9 -0.00567 0.00836 0.00122
P10 0.00188 -0.00079 0.00020
P11 -0.00023 -0.00076 -0.00637
P12 -0.00806 0.00360 -0.00330
O1 0.00610 -0.00187 0.00192
O2 -0.00180 0.00123 -0.00026
O3 0.00071 -0.00136 -0.00097
O4 0.00363 -0.03779 -0.00342
O5 -0.24194 -0.27994 0.00760
O6 0.00197 0.00073 0.00063
O7 -0.00018 -0.00005 0.00101
O8 0.03164 -0.00747 0.01360
O9 0.00425 -0.00473 -0.00554
O10 0.00176 0.00061 -0.00077
O11 0.00049 -0.00015 0.00150
O12 -0.00682 -0.01024 0.03655
O13 -0.23036 0.00875 -0.02438
O14 -0.00007 -0.00154 0.00083
O15 0.00032 0.00156 0.00205
O16 -0.09529 0.01663 0.05394
O17 0.00497 -0.00152 0.00033
O18 -0.00079 -0.00038 -0.00045
O19 0.00086 -0.00103 0.00087
O20 -0.02028 -0.00487 0.00122
O21 -0.08715 -0.02707 0.03272
O22 -0.00019 -0.00010 -0.00008
O23 -0.00089 0.00021 0.00246
O24 0.00091 -0.01105 -0.00825
O25 0.00214 -0.01166 0.00511
O26 -0.00148 0.00088 0.00126
O27 0.00043 0.00068 0.00187
O28 0.00054 -0.00443 -0.00109
O29 -0.00275 -0.00615 -0.00293
O30 0.00041 -0.00069 0.00037
O31 -0.00083 -0.00096 0.00202
O32 0.00309 0.00055 -0.00106
O33 0.00262 -0.00038 0.00105
O34 -0.00072 -0.00025 0.00076
O35 0.00099 -0.00076 0.00210
O36 0.00293 -0.00204 -0.00066

P5 moved by 0.00086 0.01498 0.00000; energy -94700.636675
Rb1 0.00104 -0.00313 0.00312
Rb2 -0.00078 -0.00550 0.00728
Rb3 -0.00327 0.00311 -0.00621
Rb4 0.00041 0.00265 0.00064
Tl1 0.01511 -0.01560 0.00975
Tl2 -0.00029 0.00044 -0.00155
Tl3 0.00221 0.02120 0.00621
Tl4 0.00021 0.00838 -0.00042
K1 0.00320 -0.00141 -0.01181
K2 -0.00040 0.00237 0.00116
K3 0.00720 0.00918 -0.00422
K4 -0.00243 -0.00251 0.00137
P1 -0.00494 0.01570 0.00106
P2 0.00179 -0.00417 0.00451
P3 -0.00027 -0.00086 -0.00296
P4 -0.02759 0.00840 -0.03036
P5 -0.24260 -1.12080 0.25031
P6 0.00236 0.00587 0.00558
P7 -0.00225 0.00177 -0.00079
P8 0.00050 0.09545 0.05231
P9 -0.01996 0.02290 -0.00488
P10 0.00209 0.00073 0.00128
P11 -0.00142 -0.00890 0.00629
P12 0.00197 0.01386 -0.00700
O1 0.00225 -0.00376 0.00479
O2 -0.00206 0.00260 -0.00004
O3 -0.00060 -0.00132 -0.00189
O4 0.00638 -0.00166 0.00042
O5 0.26030 0.53211 -0.02005
O6 0.00053 0.00139 -0.00062
O7 0.00210 0.00452 -0.00093
O8 0.00094 0.00030 0.00383
O9 0.00409 -0.00608 -0.00021
O10 0.00104 0.00287 -0.00147
O11 -0.00385 0.00452 -0.00068
O12 -0.00044 0.00462 0.01025
O13 -0.01499 0.07338 -0.01224
O14 0.00037 -0.00402 -0.00208
O15 0.00049 0.00082 0.00114
O16 -0.02878 0.11774 0.07071
O17 0.00675 -0.00211 0.00307
O18 -0.00159 -0.00157 -0.00072
O19 0.00173 -0.00139 0.00080
O20 -0.01336 -0.01584 -0.01014
O21 0.03302 0.31661 -0.31438
O22 -0.00018 -0.00151 -0.00131
O23 0.00108 -0.00404 -0.00163
O24 0.00435 -0.01190 -0.01137
O25 0.01264 -0.01876 0.00619
O26 -0.00076 0.00093 -0.00169
O27 -0.00202 0.00346 -0.00222
O28 0.00104 -0.01165 -0.00270
O29 -0.00071 -0.00745 0.00130
O30 -0.00037 -0.00121 -0.00004
O31 -0.00010 -0.00142 -0.00016
O32 -0.00148 -0.00650 0.00317
O33 0.00052 -0.00987 0.00481
O34 0.00096 -0.00131 0.00053
O35 -0.00042 0.00155 -0.00661
O36 -0.00073 -0.00318 0.00152

P5 moved by -0.00086 -0.01498 0.00000; energy -94700.636469
Rb1 -0.00157 0.00248 -0.00314
Rb2 0.00077 0.00535 -0.00710
Rb3 0.00345 -0.00377 0.00618
Rb4 0.00013 -0.00236 -0.00112
Tl1 -0.01513 0.01509 -0.00991
Tl2 0.00026 -0.00079 0.00163
Tl3 -0.00263 -0.02116 -0.00588
Tl4 -0.00046 -0.00771 0.00028
K1 -0.00358 0.00171 0.01202
K2 0.00067 -0.00225 -0.00097
K3 -0.00731 -0.00885 0.00401
K4 0.00218 0.00243 -0.00204
P1 0.00723 -0.01739 0.00180
P2 0.00228 0.00338 0.00001
P3 -0.00099 0.00122 -0.00155
P4 0.02895 -0.00762 0.02329
P5 0.28208 1.15740 -0.23518
P6 -0.00012 -0.00128 0.00240
P7 -0.00115 -0.00604 -0.00576
P8 -0.00130 -0.09551 -0.05378
P9 0.02389 -0.02057 0.00883
P10 0.00175 -0.00181 0.00289
P11 0.00136 0.00593 -0.01070
P12 -0.00440 -0.01944 0.00047
O1 -0.00373 0.00886 -0.00290
O2 -0.00235 -0.00137 -0.00105
O3 0.00169 -0.00124 -0.00106
O4 -0.00646 0.00205 -0.00207
O5 -0.29435 -0.57915 0.02163
O6 0.00056 -0.00138 0.00043
O7 -0.00203 -0.00418 0.00095
O8 -0.00277 0.00086 -0.00153
O9 -0.00370 0.00628 0.00090
O10 -0.00012 -0.00244 0.00043
O11 0.00353 -0.00340 0.00173
O12 0.00050 -0.00515 -0.00803
O13 0.01292 -0.07450 0.01242
O14 0.00026 0.00215 0.00188
O15 -0.00061 0.00326 0.00068
O16 0.02606 -0.11372 -0.06523
O17 -0.00704 0.00373 -0.00326
O18 0.00059 0.00093 -0.00019
O19 -0.00019 -0.00083 0.00057
O20 0.01381 0.01568 0.00845
O21 -0.03202 -0.30964 0.29417
O22 -0.00042 0.00129 0.00055
O23 -0.00075 0.00436 0.00188
O24 -0.00593 0.01226 0.01139
O25 -0.01336 0.01701 -0.00458
O26 -0.00152 -0.00026 0.00136
O27 0.00061 -0.00134 0.00379
O28 -0.00372 0.01103 0.00460
O29 -0.00064 0.00726 -0.00171
O30 -0.00057 0.00030 -0.00032
O31 0.00040 0.00173 0.00088
O32 0.00264 0.00717 -0.00255
O33 -0.00002 0.01001 -0.00519
O34 -0.00030 0.00200 -0.00027
O35 0.00056 -0.00178 0.00609
O36 0.00212 0.00373 -0.00146

P5 moved by 0.00156 0.00092 0.01489; energy -94700.638191
Rb1 0.00063 0.00002 0.00875
Rb2 -0.00678 0.00976 0.01539
Rb3 0.00517 -0.00817 0.00863
Rb4 0.00007 0.00022 -0.00003
Tl1 0.01612 0.00215 -0.00771
Tl2 0.00123 -0.00157 0.00525
Tl3 0.00046 0.00560 -0.00175
Tl4 0.00061 0.00404 0.00121
K1 -0.00533 -0.00922 0.00396
K2 -0.00045 0.00123 0.00343
K3 -0.00528 -0.00680 -0.00687
K4 -0.00169 0.00187 0.00233
P1 0.00383 -0.00366 -0.01610
P2 0.00112 0.00163 0.01500
P3 -0.00090 -0.00270 0.01077
P4 0.05072 -0.03765 0.02490
P5 -0.07731 0.12661 -0.94122
P6 0.00206 0.00097 0.01468
P7 -0.00087 -0.00291 0.00247
P8 0.01258 0.11530 0.01987
P9 -0.00969 0.00250 -0.01419
P10 0.00239 0.00135 0.00978
P11 0.00436 0.00608 0.00570
P12 -0.00048 0.00057 -0.00671
O1 -0.00068 0.00165 0.00497
O2 -0.00167 -0.00244 -0.00684
O3 -0.00138 0.00125 -0.00777
O4 -0.00180 0.01564 0.00693
O5 0.03683 0.04785 0.09511
O6 0.00066 -0.00050 -0.00564
O7 -0.00382 -0.00361 -0.00618
O8 -0.00957 0.00242 0.00328
O9 0.00003 -0.00419 0.00837
O10 0.00316 0.00007 -0.00764
O11 0.00395 0.00377 -0.00632
O12 -0.01035 0.00889 -0.00814
O13 0.08067 -0.01520 0.09308
O14 0.00037 -0.00198 -0.00377
O15 -0.00170 0.00285 -0.00237
O16 -0.06415 0.07154 0.20062
O17 0.00281 0.00125 0.00854
O18 -0.00119 -0.00052 -0.00500
O19 0.00024 0.00093 -0.00282
O20 -0.01696 -0.02343 -0.00172
O21 -0.01762 -0.26467 0.48594
O22 0.00075 -0.00081 -0.00578
O23 0.00045 0.00278 -0.00235
O24 0.00315 -0.01746 -0.01457
O25 0.00963 -0.02290 0.02525
O26 -0.00084 -0.00379 -0.00509
O27 -0.00292 0.00131 -0.00470
O28 -0.00029 -0.00175 0.00353
O29 -0.00020 0.00075 0.00446
O30 -0.00145 -0.00082 -0.00254
O31 0.00045 -0.00099 -0.00307
O32 0.00004 -0.00146 0.00318
O33 0.00091 -0.00195 0.00697
O34 0.00168 0.00001 -0.00427
O35 -0.00133 -0.00173 -0.00199
O36 -0.00041 0.00005 0.00083

P5 moved by -0.00156 -0.00092 -0.01489; energy -94700.638075
Rb1 -0.00116 -0.00063 -0.00873
Rb2 0.00687 -0.01002 -0.01535
Rb3 -0.00495 0.00757 -0.00857
Rb4 0.00046 0.00004 -0.00042
Tl1 -0.01641 -0.00260 0.00761
Tl2 -0.00125 0.00117 -0.00517
Tl3 -0.00082 -0.00561 0.00215
Tl4 -0.00087 -0.00339 -0.00139
K1 0.00490 0.00938 -0.00374
K2 0.00072 -0.00111 -0.00326
K3 0.00502 0.00700 0.00675
K4 0.00142 -0.00190 -0.00303
P1 -0.00169 0.00205 0.01908
P2 0.00297 -0.00235 -0.01049
P3 -0.00036 0.00314 -0.01526
P4 -0.04895 0.03747 -0.03277
P5 0.07662 -0.17150 0.96294
P6 0.00018 0.00364 -0.00672
P7 -0.00254 -0.00145 -0.00893
P8 -0.01334 -0.11476 -0.02236
P9 0.01385 -0.00034 0.01811
P10 0.00145 -0.00250 -0.00561
P11 -0.00447 -0.00915 -0.01016
P12 -0.00193 -0.00623 0.00012
O1 -0.00076 0.00347 -0.00308
O2 -0.00275 0.00362 0.00573
O3 0.00247 -0.00384 0.00483
O4 0.00185 -0.01526 -0.00845
O5 -0.03403 -0.04325 -0.09359
O6 0.00042 0.00049 0.00547
O7 0.00396 0.00398 0.00626
O8 0.00777 -0.00120 -0.00088
O9 0.00044 0.00442 -0.00778
O10 -0.00223 0.00035 0.00659
O11 -0.00426 -0.00273 0.00737
O12 0.01022 -0.00920 0.01035
O13 -0.07779 0.01338 -0.09263
O14 0.00026 0.00012 0.00356
O15 0.00155 0.00127 0.00417
O16 0.05703 -0.05958 -0.18763
O17 -0.00317 0.00032 -0.00871
O18 0.00019 -0.00014 0.00409
O19 0.00129 -0.00319 0.00419
O20 0.01729 0.02315 0.00029
O21 0.02136 0.29489 -0.51965
O22 -0.00134 0.00058 0.00504
O23 -0.00012 -0.00242 0.00252
O24 -0.00474 0.01773 0.01474
O25 -0.01042 0.02107 -0.02347
O26 -0.00145 0.00453 0.00479
O27 0.00152 0.00081 0.00629
O28 -0.00243 0.00120 -0.00158
O29 -0.00114 -0.00091 -0.00488
O30 0.00051 -0.00007 0.00218
O31 -0.00014 0.00136 0.00376
O32 0.00111 0.00215 -0.00255
O33 -0.00044 0.00211 -0.00737
O34 -0.00102 0.00071 0.00454
O35 0.00148 0.00157 0.00147
O36 0.00179 0.00053 -0.00072

P6 moved by 0.01500 -0.00001 0.00000; energy -94700.635848
Rb1 -0.00088 0.01299 0.00447
Rb2 -0.00130 -0.00111 0.00058
Rb3 0.00353 0.00267 -0.01324
Rb4 0.00203 0.00119 0.00025
Tl1 0.00080 -0.00078 0.00026
Tl2 -0.00094 0.00195 -0.00113
Tl3 -0.00044 0.00009 0.00012
Tl4 -0.01097 0.00177 0.00420
K1 0.00070 0.00033 0.00075
K2 0.02690 -0.00109 0.00067
K3 -0.00072 0.00051 0.00160
K4 0.00186 -0.00354 -0.00493
P1 -0.00005 -0.00143 0.00179
P2 0.00672 -0.01536 -0.00016
P3 0.05491 -0.03264 0.04324
P4 -0.00164 0.00038 -0.00232
P5 0.00019 0.00181 0.00197
P6 -1.23837 0.00978 0.21359
P7 -0.02679 -0.00400 0.00782
P8 -0.00439 0.00095 0.00662
P9 0.00467 0.00078 0.00075
P10 0.00738 -0.01001 -0.00088
P11 0.00661 -0.00019 -0.00352
P12 -0.00009 -0.00332 -0.00466
O1 -0.00011 0.00240 0.00173
O2 -0.00876 0.01076 0.00113
O3 0.09501 -0.03309 0.04158
O4 0.00043 -0.00026 -0.00143
O5 -0.00037 -0.00053 0.00009
O6 0.00179 0.00480 0.00084
O7 -0.00244 -0.00294 0.00190
O8 0.00006 0.00112 0.00103
O9 0.00037 0.00031 -0.00007
O10 -0.00330 0.00244 0.00129
O11 -0.00408 0.00509 -0.00530
O12 0.00195 -0.00146 -0.00064
O13 0.00060 -0.00101 0.00020
O14 0.09160 0.04985 0.00307
O15 0.01322 0.00505 0.00230
O16 0.00078 -0.00097 -0.00201
O17 -0.00124 0.00050 0.00054
O18 0.68845 0.06440 0.01102
O19 -0.01460 -0.00129 -0.00648
O20 0.00301 0.00006 -0.00146
O21 0.00120 -0.00076 0.00022
O22 0.31561 -0.07236 -0.29670
O23 0.00715 0.00020 -0.00504
O24 -0.00305 -0.00141 -0.00672
O25 -0.00070 -0.00019 -0.00094
O26 -0.00264 0.00176 0.00145
O27 -0.00434 0.00407 -0.00095
O28 -0.00202 0.00025 0.00205
O29 -0.00035 0.00045 -0.00134
O30 -0.00338 0.00055 0.00063
O31 0.00000 -0.00404 -0.00317
O32 0.00126 0.00022 0.00062
O33 -0.00073 0.00069 0.00072
O34 0.00088 0.00521 -0.00057
O35 -0.00124 -0.00100 0.00095
O36 0.00030 -0.00057 0.00168

P6 moved by -0.01500 0.00001 0.00000; energy -94700.635460
Rb1 0.00039 -0.01366 -0.00450
Rb2 0.00126 0.00094 -0.00036
Rb3 -0.00330 -0.00335 0.01337
Rb4 -0.00150 -0.00088 -0.00069
Tl1 -0.00107 0.00023 -0.00050
Tl2 0.00088 -0.00234 0.00121
Tl3 0.00009 -0.00010 0.00025
Tl4 0.01074 -0.00125 -0.00416
K1 -0.00101 -0.00006 -0.00063
K2 -0.02644 0.00127 -0.00060
K3 0.00047 -0.00027 -0.00173
K4 -0.00216 0.00346 0.00419
P1 0.00220 -0.00025 0.00114
P2 -0.00274 0.01444 0.00464
P3 -0.05659 0.03235 -0.04701
P4 0.00278 -0.00026 -0.00480
P5 0.00088 -0.00070 0.00015
P6 1.31141 0.01166 -0.18445
P7 0.02374 -0.00049 -0.01439
P8 0.00415 -0.00124 -0.00943
P9 -0.00046 0.00147 0.00325
P10 -0.00349 0.00896 0.00498
P11 -0.00667 -0.00283 -0.00093
P12 -0.00228 -0.00232 -0.00194
O1 -0.00135 0.00273 0.00017
O2 0.00448 -0.00946 -0.00228
O3 -0.09446 0.02954 -0.04344
O4 -0.00040 0.00080 -0.00019
O5 0.00043 0.00057 0.00076
O6 -0.00064 -0.00479 -0.00102
O7 0.00252 0.00330 -0.00185
O8 -0.00202 0.00016 0.00112
O9 0.00010 -0.00006 0.00071
O10 0.00423 -0.00198 -0.00231
O11 0.00402 -0.00405 0.00651
O12 -0.00180 0.00103 0.00272
O13 -0.00058 -0.00046 0.00065
O14 -0.09221 -0.05239 -0.00372
O15 -0.01344 -0.00100 -0.00050
O16 -0.00043 0.00188 0.00146
O17 0.00089 0.00106 -0.00074
O18 -0.76587 -0.07490 -0.01508
O19 0.01624 -0.00074 0.00761
O20 -0.00273 -0.00025 -0.00004
O21 -0.00096 0.00064 -0.00010
O22 -0.30919 0.06745 0.27650
O23 -0.00689 0.00015 0.00536
O24 0.00141 0.00150 0.00669
O25 -0.00017 -0.00157 0.00266
O26 0.00034 -0.00107 -0.00175
O27 0.00293 -0.00192 0.00253
O28 -0.00071 -0.00082 -0.00012
O29 -0.00096 -0.00059 0.00089
O30 0.00242 -0.00148 -0.00097
O31 0.00032 0.00456 0.00397
O32 -0.00016 0.00046 0.00001
O33 0.00118 -0.00056 -0.00114
O34 -0.00026 -0.00449 0.00088
O35 0.00137 0.00082 -0.00146
O36 0.00109 0.00112 -0.00155

P6 moved by 0.00086 0.01498 0.00000; energy -94700.640396
Rb1 0.00872 0.01433 0.00642
Rb2 0.00076 0.00741 -0.00117
Rb3 0.00242 -0.00546 -0.00581
Rb4 0.00367 -0.00051 0.00379
Tl1 -0.00109 0.00274 -0.00200
Tl2 0.00332 0.01526 -0.00795
Tl3 -0.00186 0.00262 0.00478
Tl4 0.00019 -0.00601 -0.00597
K1 -0.00021 0.00233 -0.00080
K2 0.00377 -0.00743 -0.00112
K3 0.00090 -0.00367 -0.00090
K4 -0.00161 0.00215 0.00431
P1 0.00146 0.00126 0.00289
P2 -0.00375 0.02395 0.00522
P3 -0.08814 0.00887 -0.03364
P4 0.00118 0.00338 -0.00588
P5 0.00013 0.00424 -0.00042
P6 -0.07901 -0.64656 -0.08378
P7 -0.05361 0.08777 0.11404
P8 -0.00028 -0.00036 0.00405
P9 0.00244 -0.00341 0.00370
P10 -0.01195 0.02115 -0.00905
P11 -0.00587 0.01556 0.00022
P12 -0.00183 -0.00628 -0.00450
O1 -0.00075 0.00264 0.00073
O2 0.00960 -0.01451 -0.00619
O3 -0.00314 0.11720 -0.07612
O4 0.00020 -0.00134 -0.00177
O5 0.00024 -0.00276 0.00075
O6 0.00259 -0.01437 -0.00224
O7 -0.00122 -0.00726 0.00134
O8 -0.00150 -0.00106 0.00230
O9 -0.00036 -0.00183 -0.00045
O10 0.00181 -0.00580 -0.00387
O11 0.01265 -0.00945 0.01522
O12 0.00113 -0.00368 0.00264
O13 0.00097 -0.00225 0.00203
O14 0.06757 0.24342 0.04301
O15 0.03052 -0.01484 0.00143
O16 0.00041 -0.00100 -0.00107
O17 0.00035 0.00256 -0.00043
O18 0.11203 0.10199 0.00739
O19 0.01835 0.01897 0.00219
O20 0.00008 0.00152 -0.00273
O21 -0.00012 -0.00157 0.00202
O22 -0.05077 0.10485 0.07525
O23 0.00883 0.00662 -0.03823
O24 -0.00061 0.00063 -0.00333
O25 -0.00154 0.00077 -0.00145
O26 0.00131 -0.01291 -0.00432
O27 0.00464 -0.00691 0.00476
O28 -0.00135 0.00249 0.00145
O29 -0.00147 -0.00080 -0.00113
O30 0.00296 -0.00253 0.00196
O31 -0.00173 -0.02846 -0.01334
O32 0.00085 0.00147 -0.00053
O33 0.00080 0.00318 -0.00153
O34 0.00508 -0.00511 0.00647
O35 0.00121 -0.00601 0.00004
O36 0.00067 0.00282 0.00135

P6 moved by -0.00086 -0.01498 0.00000; energy -94700.640485
Rb1 -0.00945 -0.01517 -0.00657
Rb2 -0.00079 -0.00758 0.00142
Rb3 -0.00217 0.00485 0.00583
Rb4 -0.00314 0.00077 -0.00424
Tl1 0.00081 -0.00326 0.00174
Tl2 -0.00335 -0.01565 0.00804
Tl3 0.00149 -0.00262 -0.00440
Tl4 -0.00040 0.00652 0.00591
K1 -0.00011 -0.00207 0.00091
K2 -0.00351 0.00753 0.00129
K3 -0.00114 0.00389 0.00075
K4 0.00133 -0.00215 -0.00502
P1 0.00072 -0.00295 0.00002
P2 0.00808 -0.02465 -0.00066
P3 0.08663 -0.00835 0.02944
P4 -0.00003 -0.00328 -0.00131
P5 0.00093 -0.00311 0.00252
P6 0.06897 0.61978 0.06924
P7 0.05055 -0.09063 -0.11965
P8 -0.00004 0.00009 -0.00683
P9 0.00175 0.00566 0.00029
P10 0.01568 -0.02218 0.01316
P11 0.00580 -0.01856 -0.00463
P12 -0.00057 0.00061 -0.00205
O1 -0.00072 0.00250 0.00115
O2 -0.01398 0.01558 0.00501
O3 0.00750 -0.12304 0.08028
O4 -0.00018 0.00190 0.00017
O5 -0.00018 0.00279 0.00011
O6 -0.00166 0.01446 0.00204
O7 0.00132 0.00761 -0.00132
O8 -0.00047 0.00234 -0.00013
O9 0.00082 0.00208 0.00109
O10 -0.00092 0.00621 0.00283
O11 -0.01272 0.01031 -0.01393
O12 -0.00099 0.00326 -0.00052
O13 -0.00094 0.00077 -0.00115
O14 -0.06003 -0.21720 -0.03240
O15 -0.03057 0.01884 0.00036
O16 -0.00006 0.00190 0.00052
O17 -0.00070 -0.00101 0.00024
O18 -0.10939 -0.10000 -0.00798
O19 -0.01678 -0.02110 -0.00082
O20 0.00024 -0.00171 0.00125
O21 0.00037 0.00143 -0.00189
O22 0.04831 -0.10254 -0.07302
O23 -0.00848 -0.00637 0.03826
O24 -0.00099 -0.00059 0.00326
O25 0.00069 -0.00254 0.00318
O26 -0.00358 0.01360 0.00400
O27 -0.00609 0.00903 -0.00321
O28 -0.00137 -0.00306 0.00047
O29 0.00015 0.00065 0.00069
O30 -0.00386 0.00165 -0.00231
O31 0.00199 0.02915 0.01428
O32 0.00027 -0.00078 0.00114
O33 -0.00033 -0.00303 0.00112
O34 -0.00437 0.00579 -0.00615
O35 -0.00107 0.00583 -0.00057
O36 0.00072 -0.00222 -0.00126

P6 moved by 0.00156 0.00092 0.01489; energy -94700.638426
Rb1 0.00467 0.00990 -0.00467
Rb2 -0.00067 -0.00380 0.00216
Rb3 -0.00840 -0.00257 0.00556
Rb4 0.00231 0.00326 0.00257
Tl1 0.00088 -0.00196 0.00459
Tl2 0.00043 0.00084 -0.00748
Tl3 -0.00068 0.00101 0.00701
Tl4 0.01028 -0.01813 0.02315
K1 0.00030 -0.00074 -0.00044
K2 -0.00252 -0.00376 -0.00729
K3 0.00020 0.00105 0.00830
K4 -0.00463 0.00869 0.00787
P1 0.00064 -0.00585 0.00952
P2 -0.00103 -0.01157 -0.01403
P3 0.11117 -0.03812 0.02719
P4 0.00053 -0.00249 -0.00212
P5 0.00093 0.00245 0.01161
P6 0.04618 -0.11525 -0.91195
P7 -0.01847 0.05915 0.03218
P8 0.00773 0.00591 0.01069
P9 0.00353 0.00216 0.01529
P10 -0.00117 0.00235 -0.01472
P11 0.00089 -0.00421 -0.00353
P12 -0.00155 -0.00421 0.00576
O1 -0.00320 0.00484 -0.00402
O2 -0.01965 0.02021 0.02206
O3 0.03689 -0.09330 0.19844
O4 0.00103 0.00296 -0.00370
O5 -0.00129 -0.00078 -0.00247
O6 0.00219 0.00255 0.00782
O7 0.00030 0.00217 0.00177
O8 -0.00040 0.00022 -0.00046
O9 0.00044 0.00297 -0.00446
O10 -0.00165 0.00087 0.00675
O11 -0.01333 0.01176 -0.01624
O12 0.00105 -0.00152 0.00110
O13 -0.00139 -0.00001 -0.00258
O14 0.02292 0.07979 0.09342
O15 0.01397 -0.00518 0.00773
O16 -0.00055 -0.00552 -0.00643
O17 -0.00102 -0.00025 -0.00505
O18 0.09438 0.01809 0.09997
O19 -0.02665 -0.00704 0.00060
O20 -0.00455 -0.00325 -0.00763
O21 0.00090 0.00143 -0.00594
O22 -0.24926 0.09348 0.44287
O23 0.00405 -0.01240 -0.01126
O24 -0.00077 -0.00247 -0.00445
O25 -0.00408 0.00022 -0.00538
O26 -0.00122 0.00101 0.00346
O27 -0.00064 0.00298 0.00299
O28 -0.00035 -0.00196 -0.00480
O29 0.00066 0.00223 -0.00797
O30 0.00049 0.00015 0.00443
O31 -0.00220 -0.00954 -0.00060
O32 -0.00231 0.00237 -0.00479
O33 0.00039 0.00105 -0.00707
O34 -0.00024 0.00291 0.00906
O35 -0.00011 -0.00008 -0.00115
O36 0.00370 0.00492 -0.00319

P6 moved by -0.00156 -0.00092 -0.01489; energy -94700.638255
Rb1 -0.00519 -0.01058 0.00472
Rb2 0.00063 0.00362 -0.00195
Rb3 0.00848 0.00186 -0.00543
Rb4 -0.00177 -0.00297 -0.00306
Tl1 -0.00116 0.00142 -0.00486
Tl2 -0.00047 -0.00129 0.00762
Tl3 0.00030 -0.00099 -0.00667
Tl4 -0.01055 0.01894 -0.02340
K1 -0.00062 0.00103 0.00059
K2 0.00271 0.00390 0.00751
K3 -0.00043 -0.00082 -0.00843
K4 0.00440 -0.00875 -0.00854
P1 0.00159 0.00427 -0.00662
P2 0.00504 0.01082 0.01848
P3 -0.11184 0.03773 -0.03139
P4 0.00062 0.00267 -0.00495
P5 0.00015 -0.00136 -0.00950
P6 -0.08402 0.13668 0.93221
P7 0.01501 -0.06276 -0.03939
P8 -0.00815 -0.00625 -0.01347
P9 0.00065 0.00008 -0.01131
P10 0.00504 -0.00356 0.01893
P11 -0.00096 0.00119 -0.00099
P12 -0.00088 -0.00144 -0.01227
O1 0.00174 0.00028 0.00589
O2 0.01522 -0.01892 -0.02311
O3 -0.02906 0.07882 -0.18730
O4 -0.00102 -0.00249 0.00209
O5 0.00135 0.00081 0.00333
O6 -0.00110 -0.00256 -0.00798
O7 -0.00021 -0.00182 -0.00169
O8 -0.00157 0.00105 0.00259
O9 0.00001 -0.00276 0.00513
O10 0.00259 -0.00044 -0.00779
O11 0.01320 -0.01074 0.01759
O12 -0.00090 0.00109 0.00094
O13 0.00141 -0.00146 0.00342
O14 -0.02131 -0.07835 -0.09362
O15 -0.01423 0.00936 -0.00582
O16 0.00092 0.00645 0.00588
O17 0.00067 0.00182 0.00485
O18 -0.09095 -0.01834 -0.09926
O19 0.02810 0.00484 0.00083
O20 0.00494 0.00312 0.00618
O21 -0.00065 -0.00154 0.00606
O22 0.27627 -0.10229 -0.47220
O23 -0.00371 0.01247 0.01161
O24 -0.00078 0.00256 0.00437
O25 0.00326 -0.00199 0.00710
O26 -0.00107 -0.00027 -0.00375
O27 -0.00075 -0.00085 -0.00138
O28 -0.00237 0.00138 0.00673
O29 -0.00202 -0.00244 0.00761
O30 -0.00143 -0.00103 -0.00479
O31 0.00253 0.01006 0.00155
O32 0.00350 -0.00170 0.00542
O33 0.00007 -0.00091 0.00667
O34 0.00090 -0.00219 -0.00886
O35 0.00024 -0.00011 0.00069
O36 -0.00233 -0.00435 0.00323

P7 moved by 0.01500 -0.00001 0.00000; energy -94700.639832
Rb1 -0.00154 -0.00201 0.00041
Rb2 -0.00078 0.00451 0.00170
Rb3 0.00085 0.00634 -0.00260
Rb4 0.02854 0.00172 0.00330
Tl1 0.00102 -0.00106 -0.00096
Tl2 0.00192 0.00552 -0.01493
Tl3 -0.00376 -0.00097 -0.00366
Tl4 -0.00328 0.00364 0.00053
K1 0.00125 -0.00132 0.00232
K2 0.00556 0.00367 0.00158
K3 0.00003 -0.00051 0.00156
K4 0.00022 -0.00049 -0.00109
P1 0.00122 -0.00238 0.00451
P2 0.00880 -0.00691 0.00374
P3 0.00716 -0.00847 -0.00022
P4 -0.00029 0.00061 -0.00380
P5 -0.00030 0.00005 0.00201
P6 -0.02401 -0.04823 -0.00709
P7 -0.71099 -0.21922 -0.01259
P8 -0.00030 -0.00017 -0.00134
P9 0.00217 0.00180 0.00142
P10 0.07199 -0.09157 0.11245
P11 0.00996 -0.02151 -0.01615
P12 0.00103 -0.00289 -0.00304
O1 -0.00153 0.00318 0.00021
O2 -0.00414 0.00485 0.00123
O3 -0.00252 0.00997 -0.00555
O4 0.00040 0.00007 -0.00161
O5 0.00036 0.00056 -0.00001
O6 -0.00204 0.00003 0.00023
O7 0.00164 0.00621 0.00238
O8 -0.00102 0.00029 0.00174
O9 -0.00088 0.00006 -0.00223
O10 -0.00213 0.00230 -0.00066
O11 -0.00169 0.00213 -0.00139
O12 0.00213 -0.00037 0.00134
O13 0.00014 -0.00084 0.00036
O14 0.09450 -0.01615 -0.05287
O15 0.23463 0.00052 0.02276
O16 0.00033 0.00052 -0.00056
O17 -0.00041 0.00065 0.00011
O18 0.01989 0.00464 -0.00204
O19 -0.00551 0.00251 0.00025
O20 0.00027 -0.00051 -0.00073
O21 0.00084 -0.00017 -0.00048
O22 -0.00219 0.00993 0.00850
O23 0.08662 0.00900 -0.00585
O24 -0.00085 -0.00007 -0.00011
O25 -0.00023 -0.00105 0.00093
O26 -0.00472 0.03793 0.00271
O27 -0.00785 0.00581 -0.00082
O28 -0.00171 -0.00020 0.00154
O29 0.00026 0.00032 -0.00119
O30 -0.03355 0.00786 -0.01375
O31 0.23247 0.27247 0.00658
O32 -0.00057 -0.00021 -0.00024
O33 -0.00007 0.00012 0.00054
O34 0.00641 0.00994 -0.03623
O35 -0.00275 0.00634 0.00604
O36 -0.00099 0.00121 0.00082

P7 moved by -0.01500 0.00001 0.00000; energy -94700.639735
Rb1 0.00103 0.00137 -0.00043
Rb2 0.00073 -0.00466 -0.00148
Rb3 -0.00060 -0.00708 0.00267
Rb4 -0.02767 -0.00136 -0.00358
Tl1 -0.00129 0.00052 0.00073
Tl2 -0.00203 -0.00591 0.01508
Tl3 0.00348 0.00093 0.00391
Tl4 0.00305 -0.00300 -0.00068
K1 -0.00158 0.00160 -0.00221
K2 -0.00532 -0.00356 -0.00145
K3 -0.00029 0.00075 -0.00169
K4 -0.00051 0.00045 0.00041
P1 0.00096 0.00071 -0.00155
P2 -0.00480 0.00616 0.00071
P3 -0.00866 0.00872 -0.00435
P4 0.00144 -0.00048 -0.00331
P5 0.00137 0.00106 0.00010
P6 0.02657 0.05330 0.01514
P7 0.73715 0.19240 0.02385
P8 -0.00001 -0.00013 -0.00144
P9 0.00204 0.00043 0.00261
P10 -0.06946 0.09096 -0.10906
P11 -0.01006 0.01864 0.01174
P12 -0.00341 -0.00275 -0.00348
O1 0.00006 0.00195 0.00166
O2 -0.00024 -0.00360 -0.00229
O3 0.00372 -0.01268 0.00268
O4 -0.00037 0.00045 -0.00002
O5 -0.00031 -0.00051 0.00087
O6 0.00317 -0.00001 -0.00040
O7 -0.00158 -0.00590 -0.00232
O8 -0.00095 0.00099 0.00040
O9 0.00136 0.00018 0.00285
O10 0.00307 -0.00187 -0.00036
O11 0.00144 -0.00103 0.00246
O12 -0.00199 -0.00006 0.00073
O13 -0.00012 -0.00064 0.00049
O14 -0.09416 0.01299 0.05038
O15 -0.26477 0.00908 -0.03075
O16 0.00002 0.00040 0.00001
O17 0.00006 0.00092 -0.00031
O18 -0.02110 -0.00527 0.00118
O19 0.00709 -0.00458 0.00114
O20 0.00005 0.00033 -0.00075
O21 -0.00060 0.00005 0.00061
O22 0.00165 -0.01039 -0.00943
O23 -0.08627 -0.00504 0.00108
O24 -0.00075 0.00014 0.00005
O25 -0.00064 -0.00071 0.00078
O26 0.00249 -0.03739 -0.00302
O27 0.00649 -0.00372 0.00244
O28 -0.00101 -0.00039 0.00037
O29 -0.00158 -0.00047 0.00076
O30 0.03221 -0.00867 0.01323
O31 -0.23023 -0.25798 -0.00598
O32 0.00170 0.00088 0.00089
O33 0.00050 0.00004 -0.00100
O34 -0.00573 -0.00931 0.03669
O35 0.00286 -0.00661 -0.00656
O36 0.00238 -0.00066 -0.00075

P7 moved by 0.00086 0.01498 0.00000; energy -94700.636251
Rb1 -0.00002 0.00513 0.00002
Rb2 0.00162 0.01467 0.00515
Rb3 0.00715 0.00938 -0.00368
Rb4 0.00425 -0.01113 0.00407
Tl1 0.00009 0.00309 0.00065
Tl2 0.00619 -0.00048 -0.02530
Tl3 0.00040 -0.01053 0.00348
Tl4 0.00141 -0.00440 0.00332
K1 0.00035 0.00063 -0.00180
K2 -0.00165 -0.00294 0.00213
K3 -0.00253 0.00345 -0.00608
K4 -0.00053 0.00237 0.00052
P1 -0.00025 -0.00908 0.00673
P2 0.00403 0.01729 0.00102
P3 -0.01993 0.02138 -0.00538
P4 0.00003 0.00134 -0.00945
P5 -0.00162 0.00453 0.00038
P6 -0.00181 0.08863 0.05868
P7 -0.26940 -1.18630 0.22606
P8 0.00016 0.00310 -0.00078
P9 0.00340 0.00013 -0.00138
P10 -0.02508 0.00345 -0.02038
P11 -0.00719 0.01515 0.00099
P12 -0.00073 -0.00695 -0.00540
O1 -0.00215 0.00454 -0.00016
O2 0.00014 -0.01172 -0.00569
O3 0.01190 -0.01686 0.00177
O4 0.00065 0.00230 -0.00085
O5 0.00034 0.00011 0.00103
O6 -0.00113 -0.00660 0.00112
O7 0.00003 -0.00778 -0.00016
O8 -0.00094 -0.00057 0.00322
O9 -0.00096 0.00143 -0.00558
O10 -0.00014 -0.00422 -0.00027
O11 0.00176 -0.00716 0.00432
O12 0.00136 -0.00288 0.00460
O13 0.00198 -0.00248 0.00275
O14 -0.02364 0.11398 0.06445
O15 -0.00245 0.07789 -0.01083
O16 0.00044 -0.00187 -0.00080
O17 0.00023 0.00011 0.00065
O18 -0.01180 -0.01278 -0.00978
O19 0.00728 -0.00522 0.00198
O20 -0.00024 -0.00081 -0.00059
O21 0.00060 -0.00368 0.00083
O22 0.00489 -0.00983 -0.01287
O23 0.01160 0.31071 -0.28634
O24 -0.00095 -0.00099 -0.00099
O25 -0.00102 -0.00111 0.00153
O26 0.00673 -0.00071 -0.00030
O27 0.00162 -0.00555 0.00384
O28 -0.00165 0.00289 0.00335
O29 0.00073 0.00450 -0.00063
O30 -0.00008 0.00021 0.00127
O31 0.29566 0.61214 -0.00256
O32 -0.00005 0.00136 0.00011
O33 -0.00156 0.00281 0.00177
O34 -0.00033 0.00534 0.00745
O35 0.00329 -0.00461 -0.00390
O36 -0.00047 0.00518 0.00268

P7 moved by -0.00086 -0.01498 0.00000; energy -94700.636530
Rb1 -0.00050 -0.00578 -0.00007
Rb2 -0.00162 -0.01481 -0.00490
Rb3 -0.00707 -0.01014 0.00380
Rb4 -0.00376 0.01140 -0.00458
Tl1 -0.00035 -0.00366 -0.00087
Tl2 -0.00619 -0.00001 0.02545
Tl3 -0.00070 0.01044 -0.00327
Tl4 -0.00165 0.00508 -0.00347
K1 -0.00067 -0.00037 0.00193
K2 0.00189 0.00311 -0.00197
K3 0.00231 -0.00320 0.00602
K4 0.00024 -0.00241 -0.00120
P1 0.00242 0.00737 -0.00381
P2 0.00003 -0.01814 0.00342
P3 0.01891 -0.02109 0.00085
P4 0.00112 -0.00125 0.00237
P5 0.00268 -0.00346 0.00179
P6 0.00449 -0.08418 -0.05202
P7 0.22660 1.14207 -0.24694
P8 -0.00046 -0.00339 -0.00201
P9 0.00080 0.00217 0.00538
P10 0.02880 -0.00518 0.02443
P11 0.00701 -0.01815 -0.00544
P12 -0.00165 0.00134 -0.00115
O1 0.00068 0.00059 0.00205
O2 -0.00458 0.01300 0.00466
O3 -0.01091 0.01425 -0.00457
O4 -0.00063 -0.00176 -0.00076
O5 -0.00028 -0.00003 -0.00018
O6 0.00222 0.00664 -0.00127
O7 0.00009 0.00817 0.00021
O8 -0.00102 0.00186 -0.00110
O9 0.00143 -0.00116 0.00621
O10 0.00105 0.00467 -0.00073
O11 -0.00210 0.00825 -0.00326
O12 -0.00123 0.00248 -0.00253
O13 -0.00196 0.00102 -0.00192
O14 0.02709 -0.11843 -0.07015
O15 0.00464 -0.07401 0.01342
O16 -0.00009 0.00279 0.00024
O17 -0.00059 0.00143 -0.00085
O18 0.01067 0.01209 0.00907
O19 -0.00580 0.00295 -0.00058
O20 0.00056 0.00062 -0.00090
O21 -0.00034 0.00358 -0.00075
O22 -0.00550 0.00932 0.01204
O23 -0.01085 -0.31802 0.30704
O24 -0.00065 0.00106 0.00093
O25 0.00017 -0.00067 0.00020
O26 -0.00893 0.00156 0.00006
O27 -0.00299 0.00770 -0.00224
O28 -0.00108 -0.00349 -0.00144
O29 -0.00205 -0.00465 0.00024
O30 -0.00103 -0.00101 -0.00173
O31 -0.26162 -0.56042 0.00311
O32 0.00118 -0.00070 0.00053
O33 0.00202 -0.00271 -0.00218
O34 0.00100 -0.00454 -0.00732
O35 -0.00311 0.00445 0.00337
O36 0.00185 -0.00462 -0.00260

P7 moved by 0.00156 0.00092 0.01489; energy -94700.638178
Rb1 0.00036 0.00157 0.00095
Rb2 0.00066 0.00430 -0.00197
Rb3 -0.00431 -0.00609 -0.00730
Rb4 0.01318 0.00210 -0.00677
Tl1 -0.00085 0.00064 -0.00056
Tl2 -0.00552 -0.01342 0.00340
Tl3 -0.00955 0.01370 0.02199
Tl4 0.00107 -0.00042 0.01228
K1 0.00033 -0.00035 0.00394
K2 -0.00099 0.00169 0.00356
K3 0.00377 -0.00705 0.00773
K4 -0.00082 0.00121 0.00332
P1 0.00359 0.00508 0.00901
P2 0.00018 0.00238 -0.00090
P3 -0.01276 0.00119 -0.02050
P4 0.00048 0.00257 0.00467
P5 0.00318 0.00309 0.00635
P6 0.00971 0.11761 0.03355
P7 -0.10816 0.16530 -0.94259
P8 0.00209 -0.00036 0.00956
P9 0.00185 -0.00290 0.01396
P10 0.04917 -0.03789 0.03327
P11 0.00208 -0.00532 -0.01967
P12 -0.00527 -0.00253 0.00894
O1 -0.00164 0.00307 -0.00442
O2 -0.00063 -0.00035 0.00225
O3 0.01155 -0.02402 0.02193
O4 0.00056 -0.00357 -0.00596
O5 -0.00075 -0.00494 -0.00233
O6 0.00147 -0.00018 0.00212
O7 0.00059 0.00191 0.00464
O8 -0.00130 -0.00010 -0.00146
O9 -0.00145 -0.00161 -0.00205
O10 0.00019 0.00039 -0.00034
O11 0.00074 -0.00104 0.00874
O12 0.00130 -0.00050 -0.00396
O13 -0.00191 -0.00035 -0.00303
O14 -0.05433 0.05771 0.18270
O15 0.07680 -0.00891 0.09136
O16 -0.00024 -0.00226 -0.00433
O17 -0.00027 0.00294 -0.00325
O18 -0.01656 -0.02283 -0.00411
O19 0.00359 -0.00099 0.01045
O20 -0.00129 -0.00127 -0.00515
O21 -0.00001 0.00115 -0.00144
O22 0.00430 -0.01622 -0.01803
O23 0.01031 -0.29790 0.49823
O24 0.00003 -0.00086 -0.00572
O25 -0.00247 0.00166 -0.00536
O26 -0.00240 0.01606 0.00702
O27 -0.00002 0.00023 0.00506
O28 -0.00045 -0.00183 -0.00435
O29 -0.00310 -0.00225 -0.00793
O30 -0.00787 0.00170 -0.00078
O31 0.03773 0.04769 0.09613
O32 0.00230 0.00193 -0.00860
O33 0.00363 0.00393 -0.00623
O34 -0.00580 0.00738 -0.00991
O35 0.00052 -0.00261 0.00852
O36 0.00345 0.00073 -0.00658

P7 moved by -0.00156 -0.00092 -0.01489; energy -94700.638358
Rb1 -0.00088 -0.00221 -0.00096
Rb2 -0.00071 -0.00444 0.00217
Rb3 0.00455 0.00549 0.00731
Rb4 -0.01254 -0.00186 0.00620
Tl1 0.00058 -0.00117 0.00028
Tl2 0.00559 0.01314 -0.00330
Tl3 0.00908 -0.01367 -0.02156
Tl4 -0.00130 0.00104 -0.01245
K1 -0.00066 0.00064 -0.00380
K2 0.00124 -0.00156 -0.00336
K3 -0.00402 0.00724 -0.00788
K4 0.00054 -0.00124 -0.00399
P1 -0.00138 -0.00667 -0.00608
P2 0.00391 -0.00314 0.00543
P3 0.01154 -0.00071 0.01603
P4 0.00068 -0.00240 -0.01177
P5 -0.00210 -0.00192 -0.00427
P6 -0.00698 -0.11384 -0.02602
P7 0.10299 -0.12357 0.91863
P8 -0.00241 0.00006 -0.01234
P9 0.00236 0.00511 -0.01002
P10 -0.04586 0.03702 -0.02839
P11 -0.00209 0.00225 0.01511
P12 0.00280 -0.00317 -0.01548
O1 0.00018 0.00206 0.00629
O2 -0.00379 0.00155 -0.00335
O3 -0.01052 0.02152 -0.02490
O4 -0.00054 0.00405 0.00434
O5 0.00080 0.00493 0.00318
O6 -0.00039 0.00017 -0.00231
O7 -0.00050 -0.00156 -0.00457
O8 -0.00067 0.00137 0.00360
O9 0.00189 0.00183 0.00270
O10 0.00072 0.00004 -0.00071
O11 -0.00104 0.00208 -0.00766
O12 -0.00116 0.00006 0.00603
O13 0.00194 -0.00114 0.00389
O14 0.06262 -0.07051 -0.19706
O15 -0.07959 0.01324 -0.08923
O16 0.00059 0.00317 0.00379
O17 -0.00008 -0.00137 0.00306
O18 0.01556 0.02229 0.00319
O19 -0.00205 -0.00126 -0.00909
O20 0.00162 0.00111 0.00367
O21 0.00026 -0.00131 0.00160
O22 -0.00490 0.01579 0.01704
O23 -0.01073 0.26803 -0.46533
O24 -0.00163 0.00094 0.00565
O25 0.00162 -0.00342 0.00710
O26 0.00007 -0.01519 -0.00739
O27 -0.00141 0.00191 -0.00347
O28 -0.00227 0.00129 0.00630
O29 0.00173 0.00206 0.00749
O30 0.00673 -0.00254 0.00019
O31 -0.03992 -0.05210 -0.09631
O32 -0.00110 -0.00123 0.00917
O33 -0.00316 -0.00375 0.00585
O34 0.00665 -0.00676 0.01004
O35 -0.00040 0.00243 -0.00894
O36 -0.00205 -0.00017 0.00665

P8 moved by 0.01500 -0.00001 0.00000; energy -94700.635670
Rb1 -0.00664 -0.00125 0.00531
Rb2 -0.00025 0.00002 0.00036
Rb3 -0.00039 0.00013 0.00209
Rb4 0.00103 -0.00026 0.00029
Tl1 0.00229 0.00138 0.00048
Tl2 0.00160 0.00042 0.00142
Tl3 -0.00229 -0.00140 0.00071
Tl4 -0.00073 0.02453 0.00908
K1 -0.00074 0.00269 -0.00101
K2 0.00225 -0.00419 -0.00463
K3 0.00313 0.00275 -0.01387
K4 0.02625 -0.00059 -0.00020
P1 0.00785 0.00038 -0.00161
P2 0.00591 -0.00009 0.00001
P3 0.00217 -0.00008 -0.00290
P4 0.00528 -0.00641 -0.00713
P5 -0.02743 0.00309 0.01684
P6 -0.00318 0.00244 0.01241
P7 -0.00185 -0.00184 -0.00099
P8 -1.28438 0.00834 0.21155
P9 0.06277 -0.03172 0.04695
P10 -0.00073 0.00008 0.00607
P11 -0.00093 -0.00074 -0.00062
P12 0.00243 -0.02055 -0.00771
O1 -0.00418 0.00567 -0.00024
O2 -0.00346 0.00075 0.00052
O3 0.00006 -0.00050 -0.00352
O4 -0.00220 0.00000 0.00204
O5 -0.00072 -0.00550 -0.00395
O6 -0.00110 -0.00022 -0.00045
O7 0.00013 -0.00028 -0.00060
O8 -0.00404 0.00136 0.00216
O9 -0.00114 -0.00140 0.00198
O10 -0.00166 -0.00141 0.00192
O11 -0.00113 0.00109 0.00114
O12 0.00070 0.00393 0.00154
O13 0.01428 0.00030 0.00226
O14 0.00101 -0.00178 -0.00223
O15 0.00016 0.00224 -0.00045
O16 0.09339 0.05031 -0.00120
O17 -0.01661 -0.00003 -0.00671
O18 0.00292 0.00042 -0.00128
O19 -0.00036 -0.00133 0.00105
O20 0.74565 0.05364 -0.00773
O21 0.00814 0.00010 -0.00585
O22 -0.00234 -0.00121 -0.00647
O23 0.00113 0.00004 -0.00066
O24 0.29821 -0.07248 -0.28272
O25 0.09326 -0.03013 0.04083
O26 -0.00044 -0.00151 -0.00213
O27 -0.00077 0.00072 0.00137
O28 -0.00823 0.01171 0.00333
O29 -0.00284 -0.00320 0.00219
O30 0.00063 0.00022 -0.00096
O31 0.00013 -0.00005 -0.00054
O32 0.00276 0.00543 0.00211
O33 -0.00428 0.00539 -0.00654
O34 0.00354 -0.00240 -0.00483
O35 0.00016 -0.00013 -0.00122
O36 -0.00414 0.00310 0.00294

P8 moved by -0.01500 0.00001 0.00000; energy -94700.636028
Rb1 0.00610 0.00060 -0.00531
Rb2 0.00020 -0.00020 -0.00014
Rb3 0.00062 -0.00077 -0.00205
Rb4 -0.00050 0.00053 -0.00076
Tl1 -0.00254 -0.00197 -0.00075
Tl2 -0.00164 -0.00082 -0.00134
Tl3 0.00192 0.00138 -0.00033
Tl4 0.00038 -0.02403 -0.00930
K1 0.00045 -0.00243 0.00114
K2 -0.00196 0.00436 0.00486
K3 -0.00338 -0.00246 0.01361
K4 -0.02672 0.00052 -0.00038
P1 -0.00569 -0.00208 0.00452
P2 -0.00186 -0.00067 0.00454
P3 -0.00344 0.00051 -0.00165
P4 -0.00417 0.00642 0.00005
P5 0.02815 -0.00180 -0.01468
P6 0.00536 0.00219 -0.00446
P7 -0.00156 -0.00248 -0.00551
P8 1.21327 -0.02399 -0.23166
P9 -0.05818 0.03466 -0.04375
P10 0.00458 -0.00122 -0.00192
P11 0.00088 -0.00228 -0.00386
P12 -0.00473 0.01505 0.00120
O1 0.00272 -0.00056 0.00212
O2 -0.00095 0.00045 -0.00161
O3 0.00106 -0.00209 0.00060
O4 0.00224 0.00059 -0.00365
O5 0.00075 0.00535 0.00470
O6 0.00221 0.00023 0.00026
O7 -0.00005 0.00063 0.00066
O8 0.00210 -0.00004 -0.00002
O9 0.00161 0.00166 -0.00133
O10 0.00258 0.00186 -0.00300
O11 0.00083 -0.00003 -0.00004
O12 -0.00053 -0.00432 0.00052
O13 -0.01417 -0.00171 -0.00139
O14 -0.00037 -0.00009 0.00202
O15 -0.00029 0.00186 0.00227
O16 -0.09185 -0.04894 0.00100
O17 0.01616 0.00137 0.00674
O18 -0.00389 -0.00108 0.00040
O19 0.00190 -0.00093 0.00033
O20 -0.67011 -0.04522 0.00684
O21 -0.00781 -0.00023 0.00587
O22 0.00179 0.00095 0.00571
O23 -0.00080 0.00029 0.00087
O24 -0.30539 0.07741 0.30102
O25 -0.09369 0.02936 -0.04038
O26 -0.00186 0.00223 0.00184
O27 -0.00064 0.00141 0.00021
O28 0.00538 -0.01237 -0.00134
O29 0.00153 0.00306 -0.00263
O30 -0.00158 -0.00112 0.00061
O31 0.00018 0.00039 0.00124
O32 -0.00168 -0.00475 -0.00149
O33 0.00449 -0.00520 0.00602
O34 -0.00289 0.00313 0.00512
O35 -0.00003 -0.00005 0.00074
O36 0.00554 -0.00256 -0.00287

P8 moved by 0.00086 0.01498 0.00000; energy -94700.640520
Rb1 -0.00164 -0.00378 -0.00816
Rb2 -0.00073 0.00192 0.00308
Rb3 0.00116 -0.00448 -0.00049
Rb4 -0.00022 0.00190 -0.00143
Tl1 0.00477 -0.00054 0.00540
Tl2 -0.00096 0.00356 -0.00117
Tl3 0.00119 0.01067 -0.00171
Tl4 0.00917 0.01496 0.00659
K1 0.00275 0.01045 -0.00516
K2 -0.00136 0.00226 0.00490
K3 0.00202 -0.00548 -0.00551
K4 0.00362 -0.00795 -0.00193
P1 -0.00504 0.01635 0.00283
P2 0.00262 -0.00385 0.00086
P3 -0.00009 -0.00440 0.00078
P4 -0.01444 0.02400 -0.01414
P5 -0.05126 0.09832 0.11640
P6 0.00195 0.00201 0.01048
P7 -0.00172 0.00109 -0.00352
P8 -0.04890 -0.61812 -0.07670
P9 -0.08210 0.01277 -0.02890
P10 0.00187 0.00341 0.00263
P11 0.00024 0.00095 -0.00007
P12 -0.00759 0.02039 -0.00239
O1 0.00516 -0.00520 0.00511
O2 -0.00226 0.00329 -0.00042
O3 -0.00107 0.00065 -0.00456
O4 0.00214 -0.01452 -0.00486
O5 -0.00440 -0.03163 -0.01617
O6 0.00037 0.00043 -0.00002
O7 -0.00077 -0.00053 -0.00112
O8 0.00300 -0.00218 0.00289
O9 0.00094 -0.00676 0.00122
O10 -0.00067 0.00234 0.00179
O11 0.00026 0.00401 -0.00192
O12 0.00768 -0.00832 0.00745
O13 0.02994 -0.01925 0.00193
O14 0.00014 -0.00270 -0.00129
O15 0.00054 0.00072 0.00151
O16 0.06340 0.21891 0.02391
O17 0.01799 0.01907 0.00176
O18 -0.00132 0.00036 -0.00314
O19 0.00126 0.00092 -0.00006
O20 0.09954 0.09489 0.00311
O21 0.00922 0.00544 -0.03672
O22 -0.00021 0.00096 -0.00408
O23 0.00021 -0.00111 0.00102
O24 -0.05893 0.10821 0.09025
O25 -0.00881 0.11418 -0.07674
O26 -0.00098 -0.00240 -0.00169
O27 -0.00081 0.00097 0.00081
O28 0.00992 -0.01438 -0.00362
O29 -0.00133 -0.00748 0.00163
O30 -0.00026 -0.00195 -0.00028
O31 -0.00031 -0.00197 0.00090
O32 0.00192 -0.00997 0.00084
O33 0.01046 -0.01079 0.01281
O34 0.00108 -0.00292 -0.00107
O35 0.00049 -0.00245 -0.00115
O36 0.00117 -0.00525 -0.00268

P8 moved by -0.00086 -0.01498 0.00000; energy -94700.640356
Rb1 0.00113 0.00322 0.00818
Rb2 0.00069 -0.00209 -0.00287
Rb3 -0.00095 0.00385 0.00055
Rb4 0.00076 -0.00164 0.00097
Tl1 -0.00501 0.00002 -0.00566
Tl2 0.00094 -0.00393 0.00127
Tl3 -0.00158 -0.01067 0.00204
Tl4 -0.00932 -0.01424 -0.00667
K1 -0.00309 -0.01020 0.00530
K2 0.00162 -0.00217 -0.00471
K3 -0.00230 0.00568 0.00541
K4 -0.00390 0.00795 0.00124
P1 0.00724 -0.01804 0.00002
P2 0.00145 0.00312 0.00363
P3 -0.00116 0.00481 -0.00532
P4 0.01573 -0.02395 0.00704
P5 0.05199 -0.09864 -0.11518
P6 0.00026 0.00257 -0.00252
P7 -0.00167 -0.00544 -0.00296
P8 0.06204 0.65094 0.09419
P9 0.08660 -0.01070 0.03254
P10 0.00197 -0.00452 0.00159
P11 -0.00031 -0.00393 -0.00440
P12 0.00500 -0.02613 -0.00424
O1 -0.00659 0.01034 -0.00320
O2 -0.00217 -0.00209 -0.00066
O3 0.00218 -0.00323 0.00162
O4 -0.00214 0.01507 0.00328
O5 0.00448 0.03128 0.01680
O6 0.00073 -0.00044 -0.00015
O7 0.00085 0.00087 0.00119
O8 -0.00501 0.00344 -0.00074
O9 -0.00048 0.00701 -0.00054
O10 0.00159 -0.00195 -0.00283
O11 -0.00056 -0.00295 0.00300
O12 -0.00764 0.00795 -0.00541
O13 -0.02999 0.01787 -0.00105
O14 0.00049 0.00085 0.00108
O15 -0.00069 0.00340 0.00027
O16 -0.07055 -0.24668 -0.03423
O17 -0.01841 -0.01763 -0.00195
O18 0.00033 -0.00099 0.00224
O19 0.00028 -0.00317 0.00144
O20 -0.10305 -0.09762 -0.00484
O21 -0.00899 -0.00549 0.03700
O22 -0.00039 -0.00114 0.00332
O23 0.00011 0.00147 -0.00083
O24 0.05873 -0.11109 -0.09289
O25 0.00490 -0.11328 0.07198
O26 -0.00131 0.00309 0.00138
O27 -0.00059 0.00115 0.00079
O28 -0.01269 0.01397 0.00566
O29 0.00000 0.00732 -0.00200
O30 -0.00067 0.00106 -0.00010
O31 0.00062 0.00232 -0.00022
O32 -0.00070 0.01059 -0.00019
O33 -0.01022 0.01116 -0.01341
O34 -0.00041 0.00362 0.00130
O35 -0.00035 0.00226 0.00066
O36 0.00021 0.00583 0.00278

P8 moved by 0.00156 0.00092 0.01489; energy -94700.638135
Rb1 0.00547 -0.01259 0.01600
Rb2 -0.00050 0.00055 0.00405
Rb3 0.00074 0.00040 0.00860
Rb4 0.00105 -0.00081 0.00315
Tl1 0.00252 0.00350 0.00256
Tl2 0.00008 -0.00072 0.00002
Tl3 -0.00166 -0.00428 0.00171
Tl4 0.00588 0.01358 -0.00554
K1 0.00020 0.00044 -0.00467
K2 -0.00432 0.00880 0.00883
K3 -0.00892 -0.00185 0.00472
K4 -0.00335 -0.00401 -0.00749
P1 0.00278 -0.00120 -0.00274
P2 0.00047 -0.00231 0.01305
P3 0.00038 0.00082 0.01113
P4 -0.00213 0.00390 -0.01974
P5 -0.01371 0.05973 0.02882
P6 0.00876 0.00727 0.01616
P7 -0.00167 -0.00131 0.00787
P8 0.11186 -0.14414 -0.95409
P9 0.11466 -0.03890 0.02593
P10 0.00307 -0.00066 0.00633
P11 0.00112 -0.00438 0.00717
P12 -0.00337 -0.01307 -0.02111
O1 -0.00042 0.00376 0.00406
O2 -0.00083 -0.00100 -0.00670
O3 -0.00305 0.00018 -0.00784
O4 -0.00052 -0.00044 0.00358
O5 -0.00265 -0.00749 -0.00060
O6 -0.00009 0.00145 -0.00340
O7 0.00010 0.00075 -0.00519
O8 -0.00031 0.00122 0.00568
O9 -0.00016 -0.00153 0.00122
O10 0.00418 0.00446 -0.00538
O11 0.00012 0.00199 -0.00661
O12 -0.00064 0.00205 0.00924
O13 0.01321 -0.00803 0.00793
O14 -0.00035 -0.00641 -0.00644
O15 -0.00145 0.00267 -0.00265
O16 0.02023 0.07479 0.09167
O17 -0.02819 -0.00532 -0.00012
O18 -0.00545 -0.00350 -0.00800
O19 0.00006 -0.00165 -0.00441
O20 0.06855 0.01269 0.09704
O21 0.00320 -0.01226 -0.00832
O22 0.00037 -0.00253 -0.00448
O23 0.00093 0.00199 -0.00607
O24 -0.27812 0.11216 0.50335
O25 0.02934 -0.07654 0.19314
O26 -0.00090 0.00022 -0.00359
O27 -0.00340 0.00329 -0.00483
O28 -0.01808 0.01911 0.02529
O29 -0.00129 0.00041 0.00403
O30 -0.00077 -0.00142 -0.00202
O31 -0.00014 -0.00012 -0.00279
O32 0.00167 0.00247 0.00786
O33 -0.01303 0.01232 -0.01598
O34 0.00097 -0.00094 -0.00159
O35 0.00001 0.00167 -0.00584
O36 -0.00249 0.00074 0.00804

P8 moved by -0.00156 -0.00092 -0.01489; energy -94700.638236
Rb1 -0.00595 0.01176 -0.01580
Rb2 0.00047 -0.00073 -0.00382
Rb3 -0.00054 -0.00104 -0.00858
Rb4 -0.00051 0.00109 -0.00361
Tl1 -0.00278 -0.00406 -0.00277
Tl2 -0.00011 0.00033 0.00004
Tl3 0.00129 0.00428 -0.00133
Tl4 -0.00620 -0.01297 0.00528
K1 -0.00052 -0.00013 0.00477
K2 0.00454 -0.00865 -0.00866
K3 0.00882 0.00215 -0.00496
K4 0.00314 0.00396 0.00678
P1 -0.00059 -0.00044 0.00569
P2 0.00360 0.00154 -0.00857
P3 -0.00162 -0.00040 -0.01567
P4 0.00324 -0.00368 0.01256
P5 0.01482 -0.05926 -0.02595
P6 -0.00641 -0.00262 -0.00822
P7 -0.00174 -0.00298 -0.01437
P8 -0.07063 0.12489 0.93617
P9 -0.11106 0.04193 -0.02234
P10 0.00077 -0.00047 -0.00221
P11 -0.00122 0.00132 -0.01163
P12 0.00104 0.00742 0.01460
O1 -0.00105 0.00137 -0.00219
O2 -0.00358 0.00223 0.00562
O3 0.00413 -0.00276 0.00491
O4 0.00054 0.00093 -0.00519
O5 0.00267 0.00735 0.00122
O6 0.00116 -0.00143 0.00322
O7 0.00001 -0.00038 0.00523
O8 -0.00166 0.00003 -0.00353
O9 0.00062 0.00177 -0.00059
O10 -0.00325 -0.00403 0.00436
O11 -0.00043 -0.00092 0.00769
O12 0.00079 -0.00248 -0.00711
O13 -0.01307 0.00647 -0.00717
O14 0.00097 0.00452 0.00623
O15 0.00132 0.00142 0.00447
O16 -0.02068 -0.07627 -0.09185
O17 0.02793 0.00682 -0.00011
O18 0.00438 0.00279 0.00705
O19 0.00148 -0.00061 0.00579
O20 -0.07318 -0.01330 -0.09954
O21 -0.00294 0.01241 0.00830
O22 -0.00101 0.00229 0.00375
O23 -0.00060 -0.00168 0.00628
O24 0.24824 -0.10205 -0.47239
O25 -0.03729 0.08656 -0.20623
O26 -0.00139 0.00052 0.00330
O27 0.00200 -0.00116 0.00643
O28 0.01540 -0.01977 -0.02340
O29 -0.00004 -0.00058 -0.00445
O30 -0.00017 0.00053 0.00167
O31 0.00044 0.00044 0.00349
O32 -0.00053 -0.00177 -0.00725
O33 0.01330 -0.01212 0.01534
O34 -0.00032 0.00165 0.00189
O35 0.00013 -0.00184 0.00533
O36 0.00386 -0.00017 -0.00795

P9 moved by 0.01500 -0.00001 0.00000; energy -94700.639528
Rb1 0.00081 -0.00192 0.00246
Rb2 0.00093 -0.00067 0.00004
Rb3 -0.00320 -0.00198 -0.00410
Rb4 0.00044 -0.00094 0.00228
Tl1 -0.00102 0.00993 0.00277
Tl2 0.00087 -0.00111 -0.00088
Tl3 0.00039 0.00657 -0.00258
Tl4 0.00619 0.00536 0.00084
K1 -0.00144 -0.00167 0.00024
K2 -0.00170 0.00222 0.00034
K3 0.02542 0.00138 0.00104
K4 0.00090 0.00390 -0.00921
P1 0.00883 -0.00863 0.00113
P2 0.00156 -0.00027 0.00412
P3 0.00027 -0.00081 0.00294
P4 0.00792 -0.00652 -0.00316
P5 0.00841 -0.02194 -0.01027
P6 0.00369 0.00250 0.00514
P7 -0.00164 -0.00084 -0.00362
P8 0.06090 -0.08840 0.11179
P9 -0.76404 -0.23514 0.01334
P10 0.00135 -0.00026 0.00246
P11 -0.00074 -0.00293 0.00049
P12 -0.02628 -0.05114 -0.01221
O1 -0.00391 0.01316 -0.00271
O2 -0.00171 0.00013 -0.00227
O3 -0.00104 -0.00057 -0.00278
O4 -0.00222 0.00451 0.00207
O5 0.00319 0.00704 0.00268
O6 0.00037 0.00035 -0.00045
O7 0.00075 0.00093 -0.00090
O8 -0.00402 0.00068 0.00226
O9 -0.00233 0.00053 -0.00077
O10 0.00177 0.00071 -0.00136
O11 -0.00173 0.00057 -0.00304
O12 -0.00262 0.00233 0.00123
O13 -0.00690 0.00427 -0.00118
O14 -0.00017 -0.00139 -0.00008
O15 0.00022 0.00172 0.00091
O16 -0.00123 0.03762 0.00107
O17 0.27329 0.28084 -0.00360
O18 -0.00207 -0.00099 -0.00134
O19 0.00100 -0.00098 -0.00087
O20 -0.03150 0.00736 -0.01539
O21 -0.00160 0.00911 0.00503
O22 -0.00154 -0.00009 -0.00029
O23 -0.00040 -0.00075 0.00084
O24 0.00676 0.00792 -0.03472
O25 0.25728 -0.01655 0.03203
O26 -0.00085 0.00035 -0.00113
O27 -0.00092 0.00139 -0.00020
O28 0.09272 -0.01526 -0.04992
O29 -0.00677 0.00345 0.00050
O30 -0.00010 -0.00052 -0.00024
O31 -0.00019 -0.00052 0.00064
O32 0.01859 0.00528 -0.00165
O33 0.08968 0.03003 -0.03665
O34 0.00063 0.00004 -0.00033
O35 0.00141 -0.00079 -0.00241
O36 -0.00268 0.01140 0.00966

P9 moved by -0.01500 0.00001 0.00000; energy -94700.639582
Rb1 -0.00133 0.00127 -0.00246
Rb2 -0.00097 0.00049 0.00018
Rb3 0.00335 0.00132 0.00414
Rb4 0.00011 0.00123 -0.00276
Tl1 0.00078 -0.01035 -0.00298
Tl2 -0.00088 0.00072 0.00094
Tl3 -0.00083 -0.00653 0.00292
Tl4 -0.00642 -0.00470 -0.00097
K1 0.00111 0.00194 -0.00010
K2 0.00195 -0.00208 -0.00018
K3 -0.02586 -0.00123 -0.00132
K4 -0.00114 -0.00395 0.00855
P1 -0.00642 0.00713 0.00179
P2 0.00250 -0.00050 0.00039
P3 -0.00151 0.00123 -0.00748
P4 -0.00671 0.00664 -0.00394
P5 -0.00734 0.02291 0.01234
P6 -0.00145 0.00210 0.00281
P7 -0.00177 -0.00344 -0.00293
P8 -0.06000 0.08755 -0.11380
P9 0.74496 0.26569 -0.02681
P10 0.00248 -0.00084 0.00170
P11 0.00067 -0.00008 -0.00493
P12 0.02357 0.04500 0.00554
O1 0.00236 -0.00790 0.00454
O2 -0.00271 0.00109 0.00119
O3 0.00214 -0.00201 -0.00016
O4 0.00220 -0.00402 -0.00370
O5 -0.00310 -0.00696 -0.00181
O6 0.00072 -0.00034 0.00027
O7 -0.00066 -0.00059 0.00095
O8 0.00202 0.00059 -0.00010
O9 0.00273 -0.00035 0.00144
O10 -0.00085 -0.00027 0.00032
O11 0.00141 0.00051 0.00414
O12 0.00275 -0.00275 0.00084
O13 0.00689 -0.00571 0.00202
O14 0.00080 -0.00048 -0.00012
O15 -0.00034 0.00237 0.00091
O16 0.00153 -0.03651 -0.00162
O17 -0.27925 -0.29823 0.00371
O18 0.00106 0.00033 0.00042
O19 0.00052 -0.00127 0.00225
O20 0.03220 -0.00764 0.01410
O21 0.00188 -0.00913 -0.00488
O22 0.00093 -0.00013 -0.00045
O23 0.00074 0.00106 -0.00059
O24 -0.00837 -0.00778 0.03445
O25 -0.22978 0.00841 -0.02049
O26 -0.00144 0.00035 0.00081
O27 -0.00048 0.00074 0.00178
O28 -0.09492 0.01563 0.05360
O29 0.00542 -0.00380 -0.00091
O30 -0.00084 -0.00038 -0.00012
O31 0.00048 0.00084 0.00007
O32 -0.01727 -0.00462 0.00224
O33 -0.09041 -0.03323 0.04115
O34 0.00003 0.00066 0.00059
O35 -0.00126 0.00058 0.00190
O36 0.00401 -0.01059 -0.00937

P9 moved by 0.00086 0.01498 0.00000; energy -94700.636648
Rb1 -0.00057 0.00023 -0.00175
Rb2 0.00038 0.00312 0.00109
Rb3 -0.00172 -0.00589 0.00773
Rb4 -0.00292 0.00331 -0.00631
Tl1 0.00217 0.02229 0.00631
Tl2 -0.00111 0.00325 0.00089
Tl3 0.00964 0.01430 -0.00506
Tl4 -0.00204 -0.00461 0.00212
K1 0.00021 0.00548 -0.00028
K2 0.00113 -0.00277 0.00248
K3 0.00523 -0.00952 0.00513
K4 0.00338 -0.00114 -0.01367
P1 -0.01897 0.01943 -0.00328
P2 0.00339 0.00139 0.00009
P3 -0.00116 -0.00824 0.00653
P4 0.00301 0.01729 -0.00712
P5 -0.00611 0.02140 0.00123
P6 0.00092 -0.00221 0.00541
P7 -0.00101 -0.00317 -0.00731
P8 -0.02974 0.00879 -0.03294
P9 -0.27234 -1.12368 0.24082
P10 0.00251 0.00352 0.00253
P11 -0.00075 0.00338 -0.00066
P12 -0.00026 0.09326 0.05078
O1 0.01145 -0.01446 0.00580
O2 -0.00213 0.00122 -0.00188
O3 -0.00115 0.00143 -0.00440
O4 0.00254 -0.01117 -0.00541
O5 -0.00012 -0.01000 0.00051
O6 -0.00009 -0.00151 0.00025
O7 -0.00021 -0.00182 -0.00065
O8 -0.00307 -0.00632 0.00340
O9 -0.00048 -0.00974 0.00419
O10 0.00031 -0.00144 0.00141
O11 -0.00109 0.00220 -0.00704
O12 -0.00032 -0.00415 0.00302
O13 0.00342 -0.00788 0.00475
O14 0.00012 0.00168 0.00172
O15 -0.00025 0.00147 0.00197
O16 0.00801 -0.00264 0.00025
O17 0.29039 0.53237 -0.01741
O18 -0.00033 0.00134 -0.00084
O19 0.00232 0.00349 -0.00011
O20 0.00219 0.00068 0.00393
O21 0.00420 -0.00740 -0.00119
O22 -0.00032 0.00304 -0.00102
O23 -0.00190 0.00222 0.00208
O24 -0.00210 0.00597 0.00999
O25 -0.01012 0.07486 -0.01087
O26 -0.00078 -0.00295 -0.00196
O27 0.00013 -0.00061 0.00185
O28 -0.03107 0.12434 0.07990
O29 0.00597 -0.00378 0.00068
O30 -0.00110 -0.00158 0.00005
O31 0.00060 -0.00020 0.00161
O32 -0.01255 -0.01392 -0.00580
O33 0.03592 0.30418 -0.30881
O34 -0.00010 -0.00089 -0.00052
O35 0.00192 -0.00549 -0.00153
O36 0.00657 -0.01174 -0.01266

P9 moved by -0.00086 -0.01498 0.00000; energy -94700.636432
Rb1 0.00004 -0.00085 0.00173
Rb2 -0.00041 -0.00327 -0.00089
Rb3 0.00195 0.00526 -0.00773
Rb4 0.00343 -0.00304 0.00578
Tl1 -0.00247 -0.02276 -0.00656
Tl2 0.00109 -0.00363 -0.00081
Tl3 -0.00987 -0.01421 0.00533
Tl4 0.00183 0.00518 -0.00228
K1 -0.00053 -0.00520 0.00043
K2 -0.00086 0.00288 -0.00231
K3 -0.00547 0.00978 -0.00525
K4 -0.00372 0.00114 0.01305
P1 0.02095 -0.02103 0.00621
P2 0.00068 -0.00212 0.00440
P3 -0.00009 0.00867 -0.01104
P4 -0.00188 -0.01710 0.00004
P5 0.00729 -0.02033 0.00089
P6 0.00132 0.00679 0.00254
P7 -0.00239 -0.00119 0.00079
P8 0.02960 -0.00842 0.03019
P9 0.31610 1.15937 -0.22574
P10 0.00134 -0.00465 0.00163
P11 0.00069 -0.00635 -0.00387
P12 -0.00258 -0.09867 -0.05603
O1 -0.01283 0.01962 -0.00402
O2 -0.00229 -0.00003 0.00079
O3 0.00225 -0.00401 0.00147
O4 -0.00249 0.01165 0.00376
O5 0.00016 0.01000 0.00035
O6 0.00118 0.00151 -0.00043
O7 0.00029 0.00214 0.00072
O8 0.00112 0.00759 -0.00126
O9 0.00096 0.00998 -0.00354
O10 0.00061 0.00186 -0.00245
O11 0.00079 -0.00117 0.00812
O12 0.00047 0.00371 -0.00096
O13 -0.00343 0.00639 -0.00392
O14 0.00051 -0.00353 -0.00192
O15 0.00011 0.00265 -0.00016
O16 -0.00775 0.00341 -0.00085
O17 -0.32632 -0.57573 0.01813
O18 -0.00068 -0.00199 -0.00008
O19 -0.00079 -0.00574 0.00147
O20 -0.00169 -0.00097 -0.00527
O21 -0.00402 0.00727 0.00132
O22 -0.00028 -0.00326 0.00027
O23 0.00223 -0.00184 -0.00187
O24 0.00044 -0.00598 -0.00990
O25 0.00748 -0.07629 0.01202
O26 -0.00151 0.00367 0.00167
O27 -0.00152 0.00272 -0.00024
O28 0.02516 -0.12125 -0.07125
O29 -0.00726 0.00367 -0.00112
O30 0.00016 0.00069 -0.00040
O31 -0.00029 0.00056 -0.00089
O32 0.01379 0.01461 0.00625
O33 -0.03439 -0.29765 0.28894
O34 0.00075 0.00161 0.00080
O35 -0.00178 0.00528 0.00109
O36 -0.00517 0.01260 0.01288

P9 moved by 0.00156 0.00092 0.01489; energy -94700.638225
Rb1 0.00028 -0.00138 0.00348
Rb2 -0.00040 -0.00028 0.00070
Rb3 -0.00637 0.00904 0.01446
Rb4 0.00536 -0.00805 0.00825
Tl1 0.00064 0.00440 -0.00227
Tl2 -0.00100 0.00167 0.00525
Tl3 -0.01065 -0.01378 -0.01198
Tl4 -0.00108 0.00323 0.00338
K1 0.00023 0.00203 0.00069
K2 0.00067 0.00057 0.00848
K3 0.01005 0.00208 -0.00665
K4 -0.00546 -0.00974 0.00384
P1 -0.01430 0.00001 -0.01612
P2 0.00336 0.00150 0.00986
P3 0.00425 0.00722 0.00682
P4 0.00088 0.00214 -0.00629
P5 0.00165 -0.00727 -0.01585
P6 0.00014 0.00384 0.01750
P7 -0.00224 -0.00539 0.00875
P8 0.04943 -0.04178 0.02911
P9 -0.07281 0.11402 -0.93743
P10 0.00221 -0.00151 0.01299
P11 0.00119 -0.00136 0.00378
P12 0.01263 0.11533 0.02209
O1 0.01194 -0.02126 0.02390
O2 -0.00220 -0.00345 -0.00558
O3 -0.00196 -0.00059 -0.00741
O4 0.00145 -0.00067 0.00219
O5 0.00119 0.00522 0.00571
O6 -0.00054 -0.00120 -0.00255
O7 -0.00031 -0.00168 -0.00242
O8 -0.00117 -0.00060 0.00319
O9 0.00263 -0.00186 0.00781
O10 0.00150 0.00025 -0.00449
O11 -0.00181 -0.00163 -0.00222
O12 -0.00100 0.00028 0.00152
O13 0.00017 -0.00068 0.00417
O14 0.00084 -0.00375 -0.00629
O15 -0.00160 0.00449 -0.00499
O16 -0.00075 0.01836 0.00801
O17 0.04278 0.05032 0.09499
O18 -0.00035 -0.00037 -0.00621
O19 -0.00280 -0.00466 -0.00563
O20 -0.00802 0.00214 -0.00109
O21 0.00136 -0.00123 0.00804
O22 0.00227 -0.00003 -0.00789
O23 0.00279 0.00419 -0.00575
O24 -0.01052 0.00905 -0.00900
O25 0.07867 -0.01486 0.09304
O26 -0.00094 -0.00132 -0.00389
O27 -0.00252 0.00173 -0.00264
O28 -0.06369 0.07503 0.20096
O29 0.00423 -0.00029 0.00978
O30 -0.00086 -0.00049 -0.00489
O31 -0.00003 0.00246 -0.00424
O32 -0.01777 -0.02289 0.00323
O33 -0.01807 -0.24999 0.48221
O34 0.00184 -0.00091 -0.00585
O35 0.00015 0.00166 -0.00243
O36 0.00446 -0.01734 -0.01612

P9 moved by -0.00156 -0.00092 -0.01489; energy -94700.638074
Rb1 -0.00080 0.00072 -0.00349
Rb2 0.00036 0.00008 -0.00045
Rb3 0.00672 -0.00980 -0.01461
Rb4 -0.00483 0.00840 -0.00873
Tl1 -0.00089 -0.00498 0.00205
Tl2 0.00098 -0.00205 -0.00518
Tl3 0.01012 0.01358 0.01234
Tl4 0.00085 -0.00257 -0.00359
K1 -0.00054 -0.00175 -0.00058
K2 -0.00040 -0.00041 -0.00828
K3 -0.01040 -0.00181 0.00659
K4 0.00507 0.00957 -0.00442
P1 0.01641 -0.00171 0.01896
P2 0.00069 -0.00232 -0.00535
P3 -0.00557 -0.00688 -0.01138
P4 0.00024 -0.00203 -0.00087
P5 -0.00065 0.00840 0.01801
P6 0.00213 0.00082 -0.00955
P7 -0.00116 0.00113 -0.01520
P8 -0.04909 0.04111 -0.03261
P9 0.07399 -0.15792 0.96133
P10 0.00165 0.00040 -0.00882
P11 -0.00126 -0.00171 -0.00819
P12 -0.01542 -0.12007 -0.02830
O1 -0.01334 0.02633 -0.02197
O2 -0.00221 0.00471 0.00451
O3 0.00308 -0.00199 0.00450
O4 -0.00142 0.00120 -0.00377
O5 -0.00114 -0.00514 -0.00484
O6 0.00164 0.00122 0.00237
O7 0.00040 0.00207 0.00246
O8 -0.00078 0.00188 -0.00104
O9 -0.00213 0.00212 -0.00715
O10 -0.00058 0.00019 0.00345
O11 0.00154 0.00273 0.00330
O12 0.00115 -0.00071 0.00057
O13 -0.00013 -0.00079 -0.00331
O14 -0.00021 0.00184 0.00605
O15 0.00146 -0.00040 0.00679
O16 0.00112 -0.01755 -0.00844
O17 -0.04012 -0.04397 -0.09457
O18 -0.00068 -0.00030 0.00531
O19 0.00439 0.00245 0.00706
O20 0.00850 -0.00236 -0.00014
O21 -0.00111 0.00112 -0.00797
O22 -0.00285 -0.00021 0.00714
O23 -0.00247 -0.00389 0.00591
O24 0.00865 -0.00885 0.00906
O25 -0.07666 0.01275 -0.09162
O26 -0.00135 0.00204 0.00358
O27 0.00110 0.00042 0.00420
O28 0.05376 -0.06402 -0.18544
O29 -0.00553 0.00011 -0.01016
O30 -0.00008 -0.00042 0.00453
O31 0.00033 -0.00215 0.00492
O32 0.01890 0.02346 -0.00255
O33 0.02288 0.28004 -0.51688
O34 -0.00119 0.00162 0.00613
O35 -0.00002 -0.00181 0.00189
O36 -0.00306 0.01807 0.01646

P10 moved by 0.01500 -0.00001 0.00000; energy -94700.636121
Rb1 -0.00055 0.00093 -0.00046
Rb2 0.00162 0.00078 0.00028
Rb3 -0.00148 -0.00172 0.00034
Rb4 0.00387 0.00299 -0.01460
Tl1 -0.00050 -0.00022 -0.00028
Tl2 0.03899 -0.00304 0.00222
Tl3 -0.00102 0.00083 0.00254
Tl4 0.00414 -0.00505 -0.00683
K1 -0.00506 -0.00076 0.00495
K2 -0.00065 0.01296 0.00588
K3 0.00065 -0.00022 -0.00007
K4 0.00062 -0.00025 0.00030
P1 0.00372 0.00019 0.00007
P2 0.00706 -0.00757 0.00070
P3 0.00682 0.00259 -0.00318
P4 0.00201 0.00025 -0.00343
P5 0.00057 0.00073 0.00151
P6 0.00652 -0.01192 0.00113
P7 0.06893 -0.03357 0.03953
P8 -0.00281 -0.00004 0.00003
P9 0.00154 0.00174 0.00229
P10 -1.20243 -0.03760 0.22810
P11 -0.02282 -0.00616 0.00620
P12 -0.00641 -0.00174 0.00396
O1 -0.00079 0.00294 -0.00081
O2 -0.00354 0.00178 0.00044
O3 -0.00345 0.00153 -0.00334
O4 -0.00085 -0.00002 -0.00019
O5 0.00010 -0.00045 0.00023
O6 -0.00129 0.00066 0.00058
O7 -0.00005 -0.00298 -0.00313
O8 -0.00184 0.00072 0.00085
O9 -0.00082 0.00042 0.00152
O10 0.00011 0.00427 -0.00081
O11 -0.00170 -0.00075 0.00185
O12 -0.00225 -0.00018 0.00035
O13 -0.00015 -0.00068 0.00035
O14 -0.00849 0.00902 0.00352
O15 0.09418 -0.03263 0.04624
O16 0.00068 0.00011 -0.00086
O17 -0.00023 0.00058 -0.00023
O18 0.00014 0.00451 0.00078
O19 -0.00222 -0.00559 0.00292
O20 0.00157 0.00118 -0.00072
O21 0.00006 0.00000 -0.00023
O22 -0.00392 0.00176 0.00106
O23 -0.00618 0.00463 -0.00655
O24 0.00084 -0.00077 -0.00177
O25 0.00037 -0.00104 0.00069
O26 0.08734 0.05021 0.00336
O27 0.01131 0.00363 0.00192
O28 -0.00084 -0.00141 -0.00044
O29 -0.00219 -0.00111 0.00148
O30 0.67509 0.09685 -0.01801
O31 -0.01764 -0.00280 -0.00384
O32 0.00386 0.00087 -0.00059
O33 0.00170 -0.00048 0.00021
O34 0.27212 -0.04910 -0.28770
O35 0.00712 0.00092 -0.00394
O36 -0.00144 -0.00072 -0.00636

P10 moved by -0.01500 0.00001 0.00000; energy -94700.635703
Rb1 0.00000 -0.00157 0.00045
Rb2 -0.00167 -0.00093 -0.00004
Rb3 0.00170 0.00109 -0.00031
Rb4 -0.00333 -0.00274 0.01421
Tl1 0.00025 -0.00033 0.00002
Tl2 -0.03863 0.00267 -0.00215
Tl3 0.00064 -0.00084 -0.00219
Tl4 -0.00443 0.00572 0.00666
K1 0.00476 0.00105 -0.00484
K2 0.00095 -0.01290 -0.00572
K3 -0.00090 0.00046 -0.00007
K4 -0.00090 0.00022 -0.00098
P1 -0.00154 -0.00187 0.00285
P2 -0.00295 0.00687 0.00378
P3 -0.00808 -0.00218 -0.00134
P4 -0.00087 -0.00011 -0.00373
P5 0.00048 0.00039 0.00060
P6 -0.00435 0.01640 0.00679
P7 -0.07258 0.02851 -0.04522
P8 0.00250 -0.00025 -0.00282
P9 0.00267 0.00051 0.00168
P10 1.27845 0.05710 -0.21121
P11 0.02312 0.00298 -0.01075
P12 0.00406 -0.00392 -0.01054
O1 -0.00068 0.00220 0.00270
O2 -0.00089 -0.00059 -0.00153
O3 0.00455 -0.00409 0.00040
O4 0.00088 0.00055 -0.00142
O5 -0.00004 0.00049 0.00062
O6 0.00236 -0.00070 -0.00076
O7 0.00016 0.00351 0.00329
O8 -0.00012 0.00054 0.00131
O9 0.00128 -0.00017 -0.00088
O10 0.00077 -0.00385 -0.00022
O11 0.00139 0.00181 -0.00078
O12 0.00241 -0.00025 0.00174
O13 0.00018 -0.00080 0.00051
O14 0.00923 -0.01082 -0.00379
O15 -0.09427 0.03497 -0.04228
O16 -0.00032 0.00080 0.00031
O17 -0.00012 0.00098 0.00004
O18 -0.00109 -0.00517 -0.00169
O19 0.00376 0.00335 -0.00154
O20 -0.00125 -0.00136 -0.00076
O21 0.00019 -0.00013 0.00035
O22 0.00333 -0.00197 -0.00179
O23 0.00675 -0.00435 0.00688
O24 -0.00244 0.00084 0.00170
O25 -0.00122 -0.00072 0.00104
O26 -0.09092 -0.05040 -0.00409
O27 -0.01280 -0.00154 -0.00035
O28 -0.00188 0.00085 0.00238
O29 0.00087 0.00096 -0.00190
O30 -0.75136 -0.11204 0.01886
O31 0.01801 0.00333 0.00437
O32 -0.00275 -0.00021 0.00120
O33 -0.00125 0.00062 -0.00061
O34 -0.26780 0.04681 0.27154
O35 -0.00707 -0.00109 0.00356
O36 0.00280 0.00130 0.00648

P10 moved by 0.00086 0.01498 0.00000; energy -94700.640342
Rb1 0.00291 0.00965 -0.00548
Rb2 0.00338 -0.00065 0.00416
Rb3 0.00106 0.00789 -0.00152
Rb4 0.00241 -0.00536 -0.00631
Tl1 -0.00168 0.00239 0.00489
Tl2 0.00527 -0.01124 -0.00007
Tl3 0.00192 -0.00565 -0.00046
Tl4 -0.00158 0.00213 0.00481
K1 -0.00116 -0.00344 -0.00615
K2 0.00878 0.01341 0.00688
K3 -0.00060 0.00207 -0.00139
K4 -0.00060 0.00229 -0.00098
P1 0.00144 -0.00538 0.00331
P2 -0.01412 0.02247 -0.00885
P3 -0.00678 0.01874 -0.00025
P4 -0.00067 -0.00345 -0.00350
P5 0.00076 0.00181 0.00292
P6 -0.00791 0.02374 0.00644
P7 -0.08888 0.00564 -0.02936
P8 0.00035 0.00379 -0.00174
P9 0.00236 0.00524 0.00076
P10 -0.12123 -0.64858 -0.07167
P11 -0.05813 0.09177 0.11288
P12 -0.00072 -0.00303 0.00175
O1 -0.00209 0.00412 -0.00112
O2 0.00054 -0.01325 -0.00496
O3 0.00621 -0.00909 0.00269
O4 0.00018 0.00308 -0.00054
O5 -0.00077 0.00059 -0.00022
O6 0.00552 -0.00090 0.00288
O7 -0.00090 -0.02864 -0.01562
O8 -0.00001 0.00198 0.00029
O9 0.00102 0.00343 -0.00120
O10 0.00762 -0.00644 0.00484
O11 0.00104 -0.00581 0.00143
O12 -0.00091 0.00277 0.00110
O13 0.00020 -0.00044 -0.00022
O14 0.01311 -0.01367 -0.00659
O15 -0.00743 0.11474 -0.06527
O16 0.00001 -0.00168 -0.00120
O17 -0.00078 -0.00214 0.00003
O18 0.00369 -0.01168 -0.00214
O19 -0.00088 -0.00914 0.00212
O20 -0.00021 -0.00179 -0.00069
O21 -0.00011 -0.00150 -0.00102
O22 0.00207 -0.00487 -0.00376
O23 0.01257 -0.00848 0.01350
O24 -0.00048 -0.00288 -0.00016
O25 0.00017 -0.00234 0.00182
O26 0.06467 0.24956 0.04130
O27 0.03074 -0.01680 0.00265
O28 -0.00140 -0.00176 0.00017
O29 -0.00056 0.00203 -0.00093
O30 0.14287 0.11339 0.00163
O31 0.01817 0.02084 0.00134
O32 0.00010 0.00068 -0.00153
O33 0.00033 -0.00121 0.00186
O34 -0.03200 0.09486 0.05939
O35 0.01110 0.00505 -0.04031
O36 0.00003 0.00114 -0.00260

P10 moved by -0.00086 -0.01498 0.00000; energy -94700.640520
Rb1 -0.00341 -0.01026 0.00545
Rb2 -0.00343 0.00046 -0.00393
Rb3 -0.00083 -0.00854 0.00160
Rb4 -0.00185 0.00568 0.00583
Tl1 0.00141 -0.00293 -0.00512
Tl2 -0.00533 0.01081 0.00019
Tl3 -0.00229 0.00563 0.00078
Tl4 0.00132 -0.00142 -0.00499
K1 0.00082 0.00365 0.00626
K2 -0.00870 -0.01349 -0.00686
K3 0.00035 -0.00181 0.00124
K4 0.00031 -0.00233 0.00029
P1 0.00075 0.00371 -0.00039
P2 0.01804 -0.02315 0.01331
P3 0.00550 -0.01834 -0.00423
P4 0.00180 0.00357 -0.00359
P5 0.00031 -0.00072 -0.00080
P6 0.01040 -0.01904 0.00157
P7 0.08523 -0.00987 0.02320
P8 -0.00065 -0.00409 -0.00110
P9 0.00184 -0.00297 0.00320
P10 0.11528 0.61513 0.05332
P11 0.05837 -0.09331 -0.11647
P12 -0.00166 -0.00259 -0.00828
O1 0.00063 0.00101 0.00300
O2 -0.00493 0.01444 0.00386
O3 -0.00514 0.00650 -0.00566
O4 -0.00015 -0.00256 -0.00107
O5 0.00082 -0.00053 0.00106
O6 -0.00438 0.00094 -0.00305
O7 0.00094 0.02934 0.01589
O8 -0.00196 -0.00070 0.00185
O9 -0.00056 -0.00318 0.00184
O10 -0.00660 0.00682 -0.00585
O11 -0.00133 0.00688 -0.00038
O12 0.00105 -0.00316 0.00096
O13 -0.00018 -0.00103 0.00106
O14 -0.01244 0.01165 0.00627
O15 0.01080 -0.11372 0.07353
O16 0.00034 0.00262 0.00067
O17 0.00042 0.00369 -0.00022
O18 -0.00487 0.01110 0.00123
O19 0.00245 0.00691 -0.00078
O20 0.00053 0.00162 -0.00078
O21 0.00036 0.00138 0.00115
O22 -0.00270 0.00462 0.00303
O23 -0.01201 0.00862 -0.01311
O24 -0.00113 0.00296 0.00013
O25 -0.00101 0.00056 -0.00007
O26 -0.06040 -0.22015 -0.03092
O27 -0.03205 0.01882 -0.00109
O28 -0.00133 0.00117 0.00175
O29 -0.00077 -0.00218 0.00053
O30 -0.14202 -0.11117 -0.00186
O31 -0.01785 -0.02040 -0.00066
O32 0.00103 -0.00002 0.00214
O33 0.00013 0.00134 -0.00225
O34 0.03035 -0.09206 -0.05501
O35 -0.01093 -0.00531 0.03965
O36 0.00134 -0.00061 0.00267

P10 moved by 0.00156 0.00092 0.01489; energy -94700.638348
Rb1 0.00019 -0.00066 -0.00478
Rb2 0.00192 0.00236 0.00207
Rb3 -0.00063 -0.00400 0.00177
Rb4 -0.00864 -0.00223 0.00582
Tl1 -0.00102 0.00127 0.00549
Tl2 -0.01054 -0.00589 -0.01106
Tl3 0.00065 0.00060 0.01183
Tl4 -0.00787 0.01325 0.01341
K1 0.00461 -0.00984 0.01401
K2 0.00554 0.01051 -0.00375
K3 0.00039 -0.00070 0.00344
K4 -0.00032 -0.00010 -0.00043
P1 0.00151 -0.00164 0.01274
P2 -0.00329 0.00096 -0.01583
P3 -0.00005 -0.00263 -0.00507
P4 -0.00204 -0.00108 0.00677
P5 0.00243 -0.00023 0.00877
P6 -0.00183 -0.00869 -0.01202
P7 0.11032 -0.03375 0.02063
P8 0.00359 0.00040 0.00258
P9 0.00244 0.00185 0.01278
P10 0.06691 -0.11126 -0.92132
P11 -0.01912 0.05693 0.03211
P12 0.00240 0.00120 0.00942
O1 -0.00342 0.00397 -0.00482
O2 -0.00167 0.00209 0.00364
O3 0.00105 0.00023 0.00166
O4 0.00119 -0.00108 -0.00618
O5 -0.00081 -0.00061 -0.00386
O6 0.00216 0.00317 0.00523
O7 -0.00147 -0.00808 -0.00233
O8 -0.00022 0.00196 -0.00317
O9 0.00054 0.00185 -0.00577
O10 0.00011 0.00401 0.00759
O11 -0.00029 0.00055 0.00057
O12 0.00447 0.00337 -0.00395
O13 -0.00214 0.00095 -0.00476
O14 -0.01694 0.01653 0.02275
O15 0.03979 -0.08026 0.18520
O16 -0.00037 -0.00069 -0.00355
O17 -0.00059 -0.00002 -0.00292
O18 0.00146 0.00090 0.00757
O19 0.00114 0.00067 0.00292
O20 -0.00191 -0.00335 -0.00267
O21 -0.00017 0.00122 -0.00406
O22 -0.00209 0.00093 0.00745
O23 -0.01325 0.00880 -0.01526
O24 -0.00092 -0.00139 -0.00103
O25 -0.00230 -0.00013 -0.00278
O26 0.02112 0.08041 0.09074
O27 0.01386 -0.00630 0.00799
O28 -0.00123 -0.00493 -0.00485
O29 -0.00149 0.00099 -0.00699
O30 0.06860 0.01741 0.09434
O31 -0.02824 -0.00877 0.00234
O32 -0.00115 -0.00124 -0.00867
O33 0.00096 0.00177 -0.00614
O34 -0.22773 0.07051 0.48155
O35 0.00395 -0.01059 -0.01207
O36 0.00051 -0.00148 -0.00509

P10 moved by -0.00156 -0.00092 -0.01489; energy -94700.638187
Rb1 -0.00071 0.00000 0.00480
Rb2 -0.00196 -0.00251 -0.00188
Rb3 0.00085 0.00334 -0.00174
Rb4 0.00902 0.00244 -0.00617
Tl1 0.00075 -0.00179 -0.00574
Tl2 0.01028 0.00549 0.01118
Tl3 -0.00099 -0.00062 -0.01144
Tl4 0.00764 -0.01257 -0.01347
K1 -0.00499 0.01029 -0.01407
K2 -0.00530 -0.01048 0.00397
K3 -0.00064 0.00094 -0.00358
K4 0.00003 0.00007 -0.00024
P1 0.00065 -0.00003 -0.00980
P2 0.00735 -0.00184 0.02037
P3 -0.00121 0.00300 0.00051
P4 0.00318 0.00122 -0.01385
P5 -0.00134 0.00139 -0.00666
P6 0.00403 0.01328 0.01995
P7 -0.11310 0.02869 -0.02680
P8 -0.00387 -0.00068 -0.00534
P9 0.00177 0.00037 -0.00880
P10 -0.10579 0.12429 0.94803
P11 0.01899 -0.05925 -0.03727
P12 -0.00489 -0.00689 -0.01599
O1 0.00198 0.00115 0.00671
O2 -0.00274 -0.00083 -0.00471
O3 0.00006 -0.00280 -0.00458
O4 -0.00116 0.00159 0.00456
O5 0.00085 0.00062 0.00472
O6 -0.00107 -0.00312 -0.00540
O7 0.00157 0.00860 0.00262
O8 -0.00173 -0.00069 0.00529
O9 -0.00007 -0.00160 0.00641
O10 0.00083 -0.00357 -0.00867
O11 -0.00001 0.00052 0.00052
O12 -0.00435 -0.00381 0.00600
O13 0.00216 -0.00243 0.00560
O14 0.01753 -0.01833 -0.02292
O15 -0.03275 0.07368 -0.17114
O16 0.00071 0.00158 0.00299
O17 0.00024 0.00158 0.00272
O18 -0.00248 -0.00156 -0.00847
O19 0.00041 -0.00289 -0.00153
O20 0.00221 0.00316 0.00118
O21 0.00042 -0.00136 0.00419
O22 0.00150 -0.00115 -0.00820
O23 0.01376 -0.00852 0.01569
O24 -0.00069 0.00147 0.00094
O25 0.00144 -0.00163 0.00449
O26 -0.02254 -0.07677 -0.09133
O27 -0.01536 0.00850 -0.00630
O28 -0.00148 0.00438 0.00678
O29 0.00017 -0.00113 0.00655
O30 -0.06384 -0.01747 -0.09405
O31 0.02845 0.00915 -0.00161
O32 0.00233 0.00196 0.00932
O33 -0.00050 -0.00160 0.00573
O34 0.25728 -0.07699 -0.51690
O35 -0.00381 0.01014 0.01169
O36 0.00093 0.00204 0.00517

P11 moved by 0.01500 -0.00001 0.00000; energy -94700.639728
Rb1 0.00055 0.00382 -0.00862
Rb2 0.02692 0.00090 0.00217
Rb3 -0.00032 0.00535 0.00170
Rb4 0.00082 0.00638 -0.00248
Tl1 -0.00400 -0.00166 -0.00326
Tl2 0.00702 0.00533 0.00148
Tl3 -0.00048 -0.00019 0.00147
Tl4 0.00078 -0.00073 -0.00117
K1 -0.00216 0.00228 0.00011
K2 -0.00113 -0.00178 0.00026
K3 0.00063 -0.00020 -0.00028
K4 0.00095 -0.00158 0.00205
P1 0.00106 -0.00019 0.00138
P2 0.06347 -0.09042 0.10949
P3 0.00769 -0.01942 -0.01511
P4 0.00298 0.00013 -0.00253
P5 0.00074 -0.00085 0.00558
P6 0.00773 -0.00392 0.00458
P7 0.00821 -0.00992 -0.00174
P8 -0.00106 0.00018 -0.00014
P9 0.00140 0.00044 0.00333
P10 -0.02093 -0.05741 -0.01119
P11 -0.72721 -0.25593 0.01506
P12 -0.00166 -0.00287 -0.00304
O1 -0.00047 0.00244 0.00086
O2 -0.00344 0.03774 0.00231
O3 -0.00593 0.00306 -0.00276
O4 -0.00044 -0.00002 -0.00070
O5 0.00094 0.00026 -0.00062
O6 -0.03124 0.00750 -0.01387
O7 0.25549 0.29249 0.00427
O8 -0.00246 0.00004 -0.00006
O9 0.00020 0.00027 0.00074
O10 0.00619 0.00899 -0.03479
O11 -0.00182 0.00669 0.00579
O12 -0.00122 -0.00003 0.00121
O13 -0.00102 -0.00001 -0.00074
O14 -0.00198 0.00291 0.00225
O15 -0.00504 0.01429 -0.00363
O16 0.00076 0.00009 -0.00181
O17 0.00033 0.00133 -0.00066
O18 -0.00321 -0.00015 0.00036
O19 0.00275 0.00492 0.00290
O20 0.00025 0.00015 -0.00086
O21 -0.00109 0.00007 -0.00324
O22 -0.00277 0.00237 -0.00034
O23 -0.00187 0.00149 -0.00177
O24 0.00063 0.00043 -0.00066
O25 -0.00040 -0.00079 0.00025
O26 0.09841 -0.01668 -0.05585
O27 0.22875 -0.00146 0.03171
O28 -0.00120 -0.00017 0.00055
O29 -0.00064 -0.00047 0.00017
O30 0.01854 0.00652 -0.00125
O31 -0.00637 0.00308 0.00064
O32 0.00090 0.00037 0.00036
O33 0.00093 0.00000 -0.00104
O34 -0.00461 0.01218 0.01099
O35 0.08912 0.03237 -0.03943
O36 0.00103 -0.00001 -0.00034

P11 moved by -0.01500 0.00001 0.00000; energy -94700.639605
Rb1 -0.00113 -0.00445 0.00859
Rb2 -0.02672 -0.00100 -0.00179
Rb3 0.00052 -0.00599 -0.00166
Rb4 -0.00026 -0.00619 0.00204
Tl1 0.00383 0.00109 0.00290
Tl2 -0.00706 -0.00571 -0.00144
Tl3 0.00007 0.00020 -0.00113
Tl4 -0.00105 0.00140 0.00101
K1 0.00186 -0.00202 0.00003
K2 0.00141 0.00191 -0.00009
K3 -0.00087 0.00044 0.00015
K4 -0.00124 0.00155 -0.00274
P1 0.00112 -0.00151 0.00158
P2 -0.06061 0.09013 -0.10575
P3 -0.00897 0.01995 0.01064
P4 -0.00183 0.00002 -0.00458
P5 0.00032 0.00195 -0.00343
P6 -0.00554 0.00855 0.00334
P7 -0.01182 0.00546 -0.00479
P8 0.00075 -0.00047 -0.00265
P9 0.00280 0.00180 0.00063
P10 0.02506 0.05674 0.01542
P11 0.75207 0.22901 -0.00046
P12 -0.00072 -0.00278 -0.00351
O1 -0.00100 0.00270 0.00102
O2 -0.00093 -0.03672 -0.00340
O3 0.00706 -0.00567 -0.00015
O4 0.00046 0.00054 -0.00093
O5 -0.00087 -0.00021 0.00147
O6 0.03196 -0.00736 0.01353
O7 -0.25219 -0.27585 -0.00410
O8 0.00048 0.00123 0.00224
O9 0.00024 -0.00001 -0.00015
O10 -0.00525 -0.00863 0.03394
O11 0.00148 -0.00569 -0.00474
O12 0.00137 -0.00041 0.00087
O13 0.00104 -0.00147 0.00159
O14 0.00264 -0.00476 -0.00244
O15 0.00500 -0.01032 0.00550
O16 -0.00041 0.00083 0.00126
O17 -0.00068 0.00024 0.00047
O18 0.00223 -0.00051 -0.00127
O19 -0.00123 -0.00721 -0.00153
O20 0.00007 -0.00033 -0.00062
O21 0.00136 -0.00021 0.00334
O22 0.00219 -0.00260 -0.00039
O23 0.00224 -0.00113 0.00196
O24 -0.00224 -0.00035 0.00059
O25 -0.00045 -0.00097 0.00149
O26 -0.10075 0.01570 0.05289
O27 -0.25826 0.00907 -0.04108
O28 -0.00153 -0.00039 0.00139
O29 -0.00068 0.00033 -0.00059
O30 -0.01966 -0.00741 0.00094
O31 0.00671 -0.00259 0.00007
O32 0.00022 0.00030 0.00027
O33 -0.00047 0.00015 0.00065
O34 0.00535 -0.01171 -0.01094
O35 -0.08783 -0.02924 0.03415
O36 0.00035 0.00058 0.00044

P11 moved by 0.00086 0.01498 0.00000; energy -94700.636235
Rb1 0.00361 -0.00157 -0.01342
Rb2 0.00507 -0.01077 0.00455
Rb3 0.00234 0.01605 0.00519
Rb4 0.00682 0.00982 -0.00383
Tl1 -0.00041 -0.01166 0.00409
Tl2 -0.00199 -0.00513 0.00206
Tl3 -0.00438 0.00451 -0.00809
Tl4 -0.00126 0.00378 0.00055
K1 0.00076 -0.00278 0.00237
K2 0.00054 0.00544 -0.00045
K3 0.00015 0.00280 0.00113
K4 -0.00030 0.00061 -0.00224
P1 0.00146 -0.00359 -0.00080
P2 -0.02838 0.00537 -0.02748
P3 -0.00933 0.02023 -0.00106
P4 0.00011 -0.00439 -0.00259
P5 -0.00020 -0.00691 0.00949
P6 0.00283 0.01891 0.00009
P7 -0.02106 0.01517 -0.00596
P8 0.00056 0.00225 -0.00442
P9 0.00064 0.00601 0.00210
P10 -0.00365 0.08888 0.05390
P11 -0.30540 -1.18696 0.21480
P12 0.00045 0.00011 -0.00251
O1 -0.00117 0.00282 0.00131
O2 0.00702 -0.00162 0.00042
O3 0.00381 -0.00837 0.00284
O4 -0.00019 0.00313 0.00092
O5 0.00091 0.00434 -0.00057
O6 0.00234 0.00162 0.00337
O7 0.31743 0.61384 -0.00531
O8 -0.00045 0.00194 0.00040
O9 -0.00138 0.00350 0.00147
O10 -0.00020 0.00557 0.00849
O11 0.00377 -0.00543 -0.00217
O12 -0.00001 0.00304 0.00073
O13 -0.00198 0.00160 -0.00213
O14 0.00287 -0.01166 -0.00480
O15 0.01228 -0.01358 0.00501
O16 0.00045 0.00081 -0.00155
O17 -0.00013 0.00016 -0.00007
O18 -0.00205 -0.00717 0.00160
O19 0.00066 -0.00998 0.00091
O20 -0.00039 -0.00173 -0.00007
O21 -0.00082 0.00142 -0.00746
O22 -0.00046 -0.00403 0.00168
O23 0.00179 -0.00660 0.00274
O24 -0.00077 -0.00179 0.00215
O25 0.00087 -0.00278 0.00238
O26 -0.03042 0.12110 0.06963
O27 -0.00071 0.07576 -0.00824
O28 -0.00118 -0.00279 0.00005
O29 0.00113 0.00026 0.00071
O30 -0.01126 -0.01435 -0.00857
O31 0.00621 -0.00243 0.00115
O32 -0.00079 -0.00064 0.00165
O33 0.00048 -0.00387 -0.00012
O34 0.00743 -0.01077 -0.01236
O35 0.03613 0.30319 -0.28307
O36 -0.00018 -0.00067 -0.00052

P11 moved by -0.00086 -0.01498 0.00000; energy -94700.636482
Rb1 -0.00409 0.00089 0.01336
Rb2 -0.00514 0.01059 -0.00436
Rb3 -0.00207 -0.01667 -0.00511
Rb4 -0.00641 -0.00967 0.00345
Tl1 0.00022 0.01103 -0.00451
Tl2 0.00193 0.00482 -0.00198
Tl3 0.00401 -0.00445 0.00850
Tl4 0.00100 -0.00313 -0.00072
K1 -0.00108 0.00308 -0.00223
K2 -0.00027 -0.00532 0.00059
K3 -0.00039 -0.00258 -0.00125
K4 0.00002 -0.00066 0.00155
P1 0.00072 0.00197 0.00373
P2 0.03229 -0.00681 0.03190
P3 0.00794 -0.01979 -0.00343
P4 0.00105 0.00456 -0.00455
P5 0.00125 0.00799 -0.00740
P6 -0.00058 -0.01435 0.00783
P7 0.01787 -0.01955 -0.00052
P8 -0.00087 -0.00258 0.00163
P9 0.00356 -0.00381 0.00191
P10 0.00801 -0.09020 -0.05096
P11 0.26558 1.14565 -0.23303
P12 -0.00285 -0.00575 -0.00406
O1 -0.00028 0.00230 0.00059
O2 -0.01133 0.00297 -0.00145
O3 -0.00268 0.00580 -0.00576
O4 0.00021 -0.00264 -0.00254
O5 -0.00084 -0.00431 0.00145
O6 -0.00142 -0.00150 -0.00367
O7 -0.28213 -0.56386 0.00602
O8 -0.00153 -0.00068 0.00177
O9 0.00184 -0.00330 -0.00082
O10 0.00117 -0.00504 -0.00967
O11 -0.00401 0.00652 0.00321
O12 0.00015 -0.00348 0.00136
O13 0.00200 -0.00309 0.00300
O14 -0.00226 0.00983 0.00462
O15 -0.01252 0.01766 -0.00309
O16 -0.00010 0.00013 0.00102
O17 -0.00021 0.00144 -0.00013
O18 0.00103 0.00652 -0.00249
O19 0.00091 0.00777 0.00047
O20 0.00071 0.00157 -0.00141
O21 0.00107 -0.00152 0.00759
O22 -0.00014 0.00382 -0.00240
O23 -0.00149 0.00694 -0.00256
O24 -0.00083 0.00188 -0.00220
O25 -0.00173 0.00104 -0.00066
O26 0.03148 -0.12367 -0.07602
O27 0.00144 -0.07388 0.01063
O28 -0.00154 0.00223 0.00188
O29 -0.00246 -0.00043 -0.00113
O30 0.01019 0.01343 0.00841
O31 -0.00595 0.00272 -0.00044
O32 0.00193 0.00131 -0.00103
O33 -0.00002 0.00404 -0.00032
O34 -0.00678 0.01120 0.01250
O35 -0.03710 -0.31020 0.30235
O36 0.00157 0.00123 0.00062

P11 moved by 0.00156 0.00092 0.01489; energy -94700.638127
Rb1 -0.00571 -0.01011 0.00573
Rb2 0.01058 0.00112 -0.00738
Rb3 0.00092 0.00440 -0.00234
Rb4 -0.00365 -0.00569 -0.00819
Tl1 -0.00930 0.01437 0.02274
Tl2 -0.00057 0.00251 0.00496
Tl3 0.00735 -0.01121 0.01195
Tl4 -0.00084 0.00222 0.00639
K1 0.00045 0.00052 0.00911
K2 0.00052 0.00207 0.00160
K3 -0.00055 0.00056 -0.00054
K4 0.00028 -0.00073 0.00416
P1 0.00104 -0.00373 0.01332
P2 0.05060 -0.04396 0.03912
P3 0.00217 -0.00528 -0.02110
P4 -0.00377 0.00059 0.01100
P5 0.00459 0.00819 0.00903
P6 0.00061 0.00518 0.00253
P7 -0.01571 0.00215 -0.01943
P8 0.00141 0.00212 0.00765
P9 0.00464 0.00283 0.00772
P10 0.00796 0.11231 0.03061
P11 -0.08209 0.14759 -0.95259
P12 -0.00258 -0.00359 0.00874
O1 -0.00276 0.00479 -0.00516
O2 -0.00307 0.01924 0.00734
O3 0.00058 -0.00168 0.00237
O4 0.00094 -0.00210 -0.00703
O5 -0.00385 -0.00299 -0.00476
O6 -0.00897 0.00250 -0.00186
O7 0.04495 0.05747 0.09600
O8 0.00148 0.00178 -0.00774
O9 0.00387 0.00406 -0.00550
O10 -0.00770 0.00867 -0.01136
O11 0.00047 -0.00177 0.00992
O12 0.00343 0.00006 -0.00762
O13 -0.00089 -0.00001 -0.00586
O14 0.00163 -0.00293 0.00218
O15 0.01252 -0.02159 0.02194
O16 0.00011 -0.00395 -0.00563
O17 -0.00125 -0.00360 -0.00287
O18 -0.00014 -0.00147 0.00067
O19 0.00129 0.00088 0.00573
O20 -0.00096 -0.00153 -0.00359
O21 -0.00166 -0.00204 -0.00198
O22 -0.00099 0.00044 -0.00097
O23 0.00176 -0.00228 0.00896
O24 0.00028 -0.00002 -0.00493
O25 -0.00262 -0.00017 -0.00301
O26 -0.05912 0.06032 0.17775
O27 0.08211 -0.00891 0.09551
O28 -0.00127 -0.00268 -0.00329
O29 -0.00268 0.00245 -0.00501
O30 -0.01541 -0.02305 -0.00179
O31 0.00379 -0.00056 0.00870
O32 0.00169 0.00057 -0.00650
O33 0.00075 0.00191 -0.00147
O34 0.00634 -0.01643 -0.01759
O35 -0.02588 -0.28844 0.50099
O36 0.00289 -0.00134 -0.00728

P11 moved by -0.00156 -0.00092 -0.01489; energy -94700.638277
Rb1 0.00530 0.00959 -0.00584
Rb2 -0.01052 -0.00133 0.00752
Rb3 -0.00070 -0.00501 0.00237
Rb4 0.00420 0.00601 0.00770
Tl1 0.00892 -0.01486 -0.02286
Tl2 0.00052 -0.00288 -0.00484
Tl3 -0.00777 0.01121 -0.01170
Tl4 0.00058 -0.00155 -0.00655
K1 -0.00076 -0.00027 -0.00900
K2 -0.00025 -0.00195 -0.00142
K3 0.00031 -0.00030 0.00039
K4 -0.00057 0.00071 -0.00484
P1 0.00113 0.00200 -0.01044
P2 -0.04719 0.04352 -0.03396
P3 -0.00339 0.00563 0.01652
P4 0.00485 -0.00052 -0.01812
P5 -0.00351 -0.00704 -0.00690
P6 0.00165 -0.00057 0.00545
P7 0.01234 -0.00641 0.01297
P8 -0.00171 -0.00237 -0.01044
P9 -0.00042 -0.00052 -0.00378
P10 -0.00364 -0.11423 -0.02676
P11 0.08511 -0.10577 0.92873
P12 0.00020 -0.00206 -0.01530
O1 0.00131 0.00036 0.00705
O2 -0.00137 -0.01789 -0.00851
O3 0.00051 -0.00090 -0.00531
O4 -0.00092 0.00266 0.00545
O5 0.00387 0.00304 0.00560
O6 0.00989 -0.00244 0.00143
O7 -0.04753 -0.06176 -0.09703
O8 -0.00339 -0.00047 0.00985
O9 -0.00340 -0.00377 0.00617
O10 0.00886 -0.00835 0.01020
O11 -0.00078 0.00284 -0.00879
O12 -0.00329 -0.00048 0.00969
O13 0.00092 -0.00146 0.00671
O14 -0.00100 0.00105 -0.00241
O15 -0.01272 0.02573 -0.02015
O16 0.00024 0.00484 0.00508
O17 0.00088 0.00511 0.00268
O18 -0.00088 0.00081 -0.00158
O19 0.00025 -0.00312 -0.00434
O20 0.00128 0.00134 0.00212
O21 0.00189 0.00189 0.00210
O22 0.00039 -0.00067 0.00022
O23 -0.00144 0.00261 -0.00875
O24 -0.00189 0.00008 0.00487
O25 0.00177 -0.00162 0.00476
O26 0.06442 -0.07027 -0.19050
O27 -0.08734 0.01149 -0.09400
O28 -0.00146 0.00209 0.00522
O29 0.00138 -0.00259 0.00461
O30 0.01445 0.02225 0.00141
O31 -0.00348 0.00088 -0.00802
O32 -0.00057 0.00011 0.00715
O33 -0.00029 -0.00180 0.00109
O34 -0.00569 0.01698 0.01760
O35 0.02198 0.25849 -0.46790
O36 -0.00152 0.00191 0.00738

P12 moved by 0.01500 -0.00001 0.00000; energy -94700.636133
Rb1 0.00041 -0.00043 0.00035
Rb2 0.00113 0.00031 0.00002
Rb3 -0.00034 -0.00051 0.00011
Rb4 -0.00019 0.00050 0.00181
Tl1 -0.00260 -0.00182 0.00106
Tl2 0.00454 -0.00489 -0.00693
Tl3 0.00660 0.00376 -0.02773
Tl4 0.03556 -0.00342 0.00300
K1 -0.00216 0.01226 0.00577
K2 -0.00444 -0.00021 0.00326
K3 0.00171 0.00067 0.00047
K4 -0.00011 0.00136 -0.00123
P1 0.07650 -0.03007 0.04594
P2 -0.00013 0.00002 0.00279
P3 -0.00025 0.00021 -0.00163
P4 0.00675 -0.01374 -0.00647
P5 0.00743 0.00333 0.00087
P6 0.00222 0.00161 0.00360
P7 0.00052 -0.00180 -0.00755
P8 0.00341 -0.00670 -0.00358
P9 -0.02295 0.00376 0.01852
P10 -0.00333 0.00021 0.00628
P11 -0.00050 0.00017 -0.00368
P12 -1.22180 -0.04321 0.22712
O1 0.09332 -0.03313 0.04708
O2 -0.00184 0.00021 -0.00095
O3 0.00022 -0.00100 -0.00156
O4 -0.00973 0.01014 0.00280
O5 -0.00194 -0.00474 0.00212
O6 0.00172 0.00109 0.00017
O7 -0.00009 -0.00053 0.00012
O8 -0.00101 0.00550 0.00201
O9 -0.00778 0.00587 -0.00788
O10 0.00181 -0.00053 -0.00162
O11 -0.00044 0.00060 -0.00002
O12 -0.00345 0.00144 0.00282
O13 -0.00392 0.00206 -0.00147
O14 -0.00058 -0.00044 0.00156
O15 0.00050 0.00215 0.00070
O16 -0.00094 0.00101 0.00038
O17 -0.00087 -0.00382 -0.00421
O18 -0.00102 -0.00005 -0.00045
O19 0.00060 -0.00132 0.00062
O20 -0.00127 0.00059 -0.00012
O21 -0.00112 -0.00131 0.00088
O22 -0.00268 0.00048 -0.00093
O23 -0.00156 0.00196 0.00308
O24 -0.00006 0.00371 0.00010
O25 0.01352 0.00009 0.00152
O26 -0.00056 -0.00038 -0.00076
O27 0.00049 0.00043 0.00153
O28 0.08982 0.05532 0.00260
O29 -0.01987 -0.00403 -0.00527
O30 0.00272 0.00024 0.00024
O31 -0.00168 -0.00060 0.00326
O32 0.71669 0.09317 -0.03819
O33 0.00816 0.00072 -0.00685
O34 -0.00149 -0.00043 -0.00439
O35 0.00282 -0.00262 0.00155
O36 0.24354 -0.05320 -0.26260

P12 moved by -0.01500 0.00001 0.00000; energy -94700.636530
Rb1 -0.00094 -0.00021 -0.00036
Rb2 -0.00117 -0.00049 0.00021
Rb3 0.00055 -0.00013 -0.00006
Rb4 0.00073 -0.00022 -0.00226
Tl1 0.00234 0.00125 -0.00131
Tl2 -0.00453 0.00451 0.00703
Tl3 -0.00702 -0.00374 0.02812
Tl4 -0.03610 0.00406 -0.00318
K1 0.00181 -0.01190 -0.00563
K2 0.00468 0.00032 -0.00306
K3 -0.00195 -0.00045 -0.00062
K4 -0.00015 -0.00139 0.00054
P1 -0.07414 0.02909 -0.04389
P2 0.00420 -0.00079 0.00172
P3 -0.00100 0.00020 -0.00288
P4 -0.00556 0.01399 -0.00064
P5 -0.00638 -0.00224 0.00121
P6 0.00003 0.00300 0.00441
P7 -0.00393 -0.00247 0.00109
P8 -0.00377 0.00634 0.00080
P9 0.02685 -0.00132 -0.01452
P10 0.00714 -0.00132 -0.00206
P11 0.00044 -0.00318 -0.00077
P12 1.14715 0.01922 -0.23921
O1 -0.09494 0.04026 -0.04766
O2 -0.00257 0.00100 -0.00013
O3 0.00087 -0.00157 -0.00140
O4 0.00965 -0.00967 -0.00433
O5 0.00201 0.00479 -0.00125
O6 -0.00063 -0.00109 -0.00035
O7 0.00018 0.00088 -0.00007
O8 -0.00100 -0.00423 0.00014
O9 0.00800 -0.00557 0.00841
O10 -0.00089 0.00096 0.00057
O11 0.00013 0.00047 0.00109
O12 0.00358 -0.00189 -0.00075
O13 0.00395 -0.00356 0.00234
O14 0.00121 -0.00145 -0.00179
O15 -0.00064 0.00195 0.00109
O16 0.00131 -0.00006 -0.00090
O17 0.00047 0.00520 0.00393
O18 0.00002 -0.00060 -0.00049
O19 0.00094 -0.00093 0.00076
O20 0.00162 -0.00072 -0.00134
O21 0.00137 0.00120 -0.00074
O22 0.00207 -0.00070 0.00016
O23 0.00190 -0.00164 -0.00288
O24 -0.00151 -0.00362 -0.00016
O25 -0.01428 -0.00183 0.00024
O26 -0.00172 0.00108 0.00044
O27 -0.00190 0.00170 0.00005
O28 -0.09119 -0.05545 -0.00039
O29 0.01851 0.00370 0.00503
O30 -0.00364 -0.00112 -0.00059
O31 0.00199 0.00092 -0.00258
O32 -0.64239 -0.08021 0.03365
O33 -0.00765 -0.00063 0.00634
O34 0.00216 0.00112 0.00461
O35 -0.00270 0.00244 -0.00205
O36 -0.24358 0.05676 0.27634

P12 moved by 0.00086 0.01498 0.00000; energy -94700.640340
Rb1 -0.00082 0.00205 -0.00099
Rb2 -0.00044 0.00175 -0.00085
Rb3 -0.00078 0.00142 0.00295
Rb4 0.00152 -0.00394 -0.00061
Tl1 0.00124 0.01052 -0.00168
Tl2 -0.00171 0.00193 0.00463
Tl3 0.00186 -0.00746 -0.00884
Tl4 0.00471 -0.01063 -0.00063
K1 0.00917 0.01482 0.00733
K2 -0.00055 -0.00342 -0.00672
K3 0.00278 -0.00020 0.00384
K4 0.00309 0.00990 -0.00572
P1 -0.08255 0.00434 -0.02588
P2 0.00271 0.00336 0.00180
P3 0.00006 0.00181 -0.00071
P4 -0.00766 0.02031 -0.00197
P5 -0.00549 0.01772 0.00407
P6 0.00068 -0.00114 0.00281
P7 -0.00165 -0.00628 -0.00291
P8 -0.01763 0.02370 -0.01144
P9 -0.04746 0.09923 0.11981
P10 0.00271 -0.00081 0.00628
P11 -0.00010 0.00151 -0.00326
P12 -0.09391 -0.63681 -0.07149
O1 -0.01766 0.12110 -0.07469
O2 -0.00239 -0.00161 -0.00145
O3 0.00044 -0.00117 -0.00148
O4 0.01300 -0.01186 -0.00627
O5 -0.00114 -0.00647 0.00199
O6 0.00021 -0.00166 0.00001
O7 -0.00032 -0.00185 0.00044
O8 0.00247 -0.00967 0.00083
O9 0.01140 -0.00971 0.01265
O10 0.00055 -0.00262 -0.00058
O11 -0.00019 -0.00126 -0.00018
O12 0.00202 -0.00463 -0.00168
O13 0.00583 -0.00804 0.00427
O14 0.00040 0.00191 0.00074
O15 -0.00089 0.00352 -0.00072
O16 0.00275 -0.01337 -0.00487
O17 -0.00328 -0.03024 -0.01650
O18 -0.00008 0.00073 -0.00017
O19 -0.00012 -0.00145 -0.00017
O20 0.00573 -0.00121 0.00202
O21 0.00124 -0.00636 0.00003
O22 -0.00181 0.00270 0.00078
O23 0.00045 0.00353 -0.00022
O24 0.00749 -0.00799 0.00559
O25 0.03041 -0.01960 0.00181
O26 -0.00116 -0.00074 -0.00072
O27 -0.00010 -0.00030 0.00180
O28 0.06412 0.23214 0.03035
O29 0.01608 0.02017 0.00103
O30 -0.00114 0.00008 -0.00198
O31 0.00055 0.00215 0.00001
O32 0.12380 0.10484 -0.00070
O33 0.01106 0.00653 -0.03878
O34 -0.00039 0.00142 -0.00170
O35 0.00037 -0.00182 0.00082
O36 -0.03947 0.09913 0.07788

P12 moved by -0.00086 -0.01498 0.00000; energy -94700.640254
Rb1 0.00030 -0.00268 0.00100
Rb2 0.00040 -0.00194 0.00107
Rb3 0.00100 -0.00207 -0.00292
Rb4 -0.00099 0.00423 0.00016
Tl1 -0.00152 -0.01106 0.00140
Tl2 0.00169 -0.00237 -0.00454
Tl3 -0.00229 0.00740 0.00929
Tl4 -0.00493 0.01134 0.00042
K1 -0.00928 -0.01430 -0.00701
K2 0.00084 0.00360 0.00692
K3 -0.00301 0.00045 -0.00400
K4 -0.00339 -0.00997 0.00505
P1 0.08498 -0.00606 0.02847
P2 0.00134 -0.00413 0.00275
P3 -0.00133 -0.00139 -0.00383
P4 0.00859 -0.02027 -0.00520
P5 0.00658 -0.01663 -0.00200
P6 0.00156 0.00577 0.00511
P7 -0.00176 0.00197 -0.00359
P8 0.01749 -0.02411 0.00868
P9 0.05127 -0.09848 -0.11674
P10 0.00113 -0.00033 -0.00213
P11 0.00004 -0.00455 -0.00119
P12 0.10414 0.66504 0.08626
O1 0.01260 -0.11308 0.07020
O2 -0.00202 0.00281 0.00035
O3 0.00067 -0.00142 -0.00144
O4 -0.01302 0.01251 0.00476
O5 0.00118 0.00651 -0.00109
O6 0.00089 0.00166 -0.00020
O7 0.00040 0.00221 -0.00038
O8 -0.00430 0.01088 0.00133
O9 -0.01116 0.01014 -0.01218
O10 0.00037 0.00305 -0.00050
O11 -0.00010 0.00232 0.00127
O12 -0.00185 0.00422 0.00374
O13 -0.00578 0.00658 -0.00339
O14 0.00023 -0.00379 -0.00095
O15 0.00075 0.00058 0.00254
O16 -0.00242 0.01432 0.00436
O17 0.00293 0.03142 0.01609
O18 -0.00092 -0.00140 -0.00073
O19 0.00166 -0.00081 0.00156
O20 -0.00546 0.00100 -0.00351
O21 -0.00100 0.00624 0.00012
O22 0.00123 -0.00297 -0.00151
O23 -0.00012 -0.00321 0.00043
O24 -0.00921 0.00813 -0.00569
O25 -0.03135 0.01795 -0.00006
O26 -0.00113 0.00147 0.00042
O27 -0.00132 0.00244 -0.00023
O28 -0.07486 -0.26263 -0.03874
O29 -0.01741 -0.02044 -0.00143
O30 0.00020 -0.00096 0.00163
O31 -0.00024 -0.00182 0.00067
O32 -0.12501 -0.10696 0.00127
O33 -0.01062 -0.00631 0.03854
O34 0.00105 -0.00068 0.00198
O35 -0.00024 0.00167 -0.00134
O36 0.04256 -0.10113 -0.08131

P12 moved by 0.00156 0.00092 0.01489; energy -94700.637899
Rb1 -0.00042 -0.00042 -0.00039
Rb2 0.00062 -0.00083 0.00396
Rb3 -0.00047 0.00024 0.00386
Rb4 0.00103 0.00065 0.00847
Tl1 -0.00136 -0.00481 0.00217
Tl2 -0.00849 0.01221 0.01311
Tl3 -0.01054 -0.00231 0.00468
Tl4 -0.00933 -0.00466 -0.01150
K1 0.00586 0.01146 -0.00435
K2 0.00441 -0.01035 0.01381
K3 0.00165 0.00244 0.00178
K4 0.00036 0.00033 -0.00528
P1 0.11042 -0.03051 0.02811
P2 0.00571 0.00019 0.00622
P3 0.00054 -0.00176 0.00646
P4 -0.00164 -0.01180 -0.02003
P5 0.00090 -0.00181 -0.00195
P6 -0.00015 0.00088 0.01307
P7 -0.00124 -0.00449 0.00864
P8 -0.00529 0.00189 -0.01971
P9 -0.01218 0.06068 0.03405
P10 0.00870 0.00410 0.01444
P11 0.00014 -0.00038 0.00950
P12 0.12723 -0.14600 -0.98717
O1 0.03993 -0.07304 0.17745
O2 -0.00264 -0.00032 -0.00376
O3 -0.00182 0.00056 -0.00652
O4 -0.01809 0.01875 0.02113
O5 0.00037 0.00179 0.00251
O6 -0.00132 -0.00334 -0.00223
O7 -0.00037 -0.00040 -0.00311
O8 0.00062 0.00222 0.00861
O9 -0.01275 0.01044 -0.01507
O10 0.00031 -0.00131 -0.00140
O11 -0.00053 0.00244 -0.00455
O12 -0.00193 0.00087 0.00929
O13 0.00043 0.00087 0.00351
O14 0.00143 -0.00187 -0.00543
O15 -0.00319 0.00372 -0.00482
O16 0.00062 0.00173 0.00400
O17 -0.00222 -0.00693 -0.00178
O18 -0.00091 0.00085 -0.00343
O19 0.00068 -0.00069 -0.00404
O20 0.00187 0.00275 0.00452
O21 0.00046 -0.00043 0.00009
O22 0.00367 0.00309 -0.00403
O23 0.00036 0.00226 -0.00699
O24 -0.00106 0.00342 0.00878
O25 0.01349 -0.00880 0.00827
O26 -0.00120 -0.00481 -0.00621
O27 -0.00265 0.00165 -0.00298
O28 0.02015 0.07795 0.09224
O29 -0.02864 -0.00895 0.00026
O30 -0.00442 -0.00300 -0.00764
O31 0.00032 0.00151 -0.00650
O32 0.03023 0.01181 0.09620
O33 0.00437 -0.00973 -0.00953
O34 -0.00055 -0.00086 -0.00382
O35 0.00107 0.00139 -0.00661
O36 -0.25251 0.09948 0.55168

P12 moved by -0.00156 -0.00092 -0.01489; energy -94700.638126
Rb1 -0.00009 -0.00022 0.00036
Rb2 -0.00066 0.00066 -0.00375
Rb3 0.00069 -0.00090 -0.00382
Rb4 -0.00052 -0.00036 -0.00897
Tl1 0.00109 0.00426 -0.00240
Tl2 0.00845 -0.01262 -0.01313
Tl3 0.01031 0.00238 -0.00439
Tl4 0.00931 0.00534 0.01130
K1 -0.00616 -0.01108 0.00443
K2 -0.00410 0.01031 -0.01344
K3 -0.00190 -0.00221 -0.00190
K4 -0.00064 -0.00034 0.00458
P1 -0.10889 0.02960 -0.02556
P2 -0.00168 -0.00098 -0.00175
P3 -0.00183 0.00211 -0.01099
P4 0.00283 0.01196 0.01295
P5 0.00017 0.00296 0.00409
P6 0.00239 0.00373 -0.00516
P7 -0.00213 0.00020 -0.01517
P8 0.00498 -0.00208 0.01689
P9 0.01644 -0.05914 -0.02939
P10 -0.00474 -0.00518 -0.01026
P11 -0.00022 -0.00260 -0.01398
P12 -0.08582 0.12282 0.95296
O1 -0.04908 0.08908 -0.18807
O2 -0.00176 0.00156 0.00269
O3 0.00293 -0.00314 0.00361
O4 0.01816 -0.01832 -0.02279
O5 -0.00032 -0.00178 -0.00166
O6 0.00243 0.00337 0.00206
O7 0.00045 0.00074 0.00317
O8 -0.00258 -0.00094 -0.00648
O9 0.01303 -0.01016 0.01549
O10 0.00061 0.00174 0.00037
O11 0.00024 -0.00136 0.00562
O12 0.00207 -0.00132 -0.00721
O13 -0.00040 -0.00236 -0.00266
O14 -0.00080 0.00001 0.00524
O15 0.00303 0.00038 0.00663
O16 -0.00027 -0.00085 -0.00456
O17 0.00184 0.00832 0.00136
O18 -0.00011 -0.00150 0.00254
O19 0.00088 -0.00152 0.00541
O20 -0.00155 -0.00296 -0.00600
O21 -0.00021 0.00030 0.00002
O22 -0.00424 -0.00332 0.00332
O23 -0.00004 -0.00193 0.00723
O24 -0.00057 -0.00335 -0.00880
O25 -0.01424 0.00697 -0.00664
O26 -0.00110 0.00550 0.00591
O27 0.00126 0.00047 0.00458
O28 -0.02371 -0.08090 -0.08973
O29 0.02741 0.00876 -0.00070
O30 0.00344 0.00206 0.00724
O31 -0.00003 -0.00119 0.00723
O32 -0.03517 -0.01188 -0.09533
O33 -0.00393 0.01013 0.00901
O34 0.00116 0.00157 0.00410
O35 -0.00094 -0.00159 0.00613
O36 0.22486 -0.08921 -0.51178

O1 moved by 0.01500 -0.00001 0.00000; energy -94700.641642
Rb1 -0.00055 0.00031 -0.00001
Rb2 -0.00119 0.00094 -0.00176
Rb3 -0.00003 0.00030 0.00008
Rb4 0.00186 -0.00157 -0.00217
Tl1 0.00326 0.00202 0.00073
Tl2 0.00121 -0.00224 -0.00050
Tl3 -0.00993 -0.00005 0.00558
Tl4 -0.00555 -0.00007 0.00334
K1 -0.00243 -0.00414 -0.00176
K2 -0.00008 0.00096 -0.00224
K3 -0.00017 -0.00193 -0.00039
K4 0.00053 0.00180 -0.00050
P1 0.23268 -0.01702 0.05468
P2 0.00214 0.00037 0.00084
P3 -0.00098 0.00122 -0.00394
P4 0.01227 0.03054 0.00738
P5 -0.00627 0.00390 0.00160
P6 0.00173 0.00226 0.00145
P7 -0.00249 -0.00352 -0.00396
P8 -0.00357 0.00588 -0.00109
P9 -0.00093 0.01332 0.01406
P10 0.00189 -0.00191 -0.00053
P11 0.00023 -0.00196 -0.00426
P12 0.09358 -0.02470 0.03449
O1 -0.47046 0.11211 -0.16950
O2 -0.00220 0.00032 0.00003
O3 0.00110 -0.00185 -0.00024
O4 0.03733 -0.03716 -0.01976
O5 0.00238 0.00061 -0.00019
O6 0.00042 0.00013 0.00055
O7 0.00035 0.00006 0.00066
O8 -0.00777 -0.00218 -0.00052
O9 0.02199 -0.01521 0.02395
O10 0.00014 0.00027 0.00017
O11 -0.00033 -0.00021 0.00140
O12 0.00060 -0.00551 -0.00489
O13 0.00296 -0.00645 0.00177
O14 0.00023 -0.00017 0.00071
O15 0.00027 0.00213 0.00169
O16 0.00141 -0.00271 -0.00196
O17 -0.00145 -0.00376 -0.00251
O18 -0.00053 -0.00047 0.00009
O19 0.00063 -0.00125 0.00141
O20 0.00132 -0.00123 -0.00139
O21 0.00133 -0.00094 -0.00002
O22 -0.00103 -0.00082 0.00139
O23 0.00124 -0.00047 -0.00013
O24 0.00058 -0.00234 -0.00005
O25 0.00213 -0.00427 0.00073
O26 -0.00125 0.00155 0.00109
O27 -0.00061 0.00078 0.00176
O28 -0.00868 -0.02249 0.00023
O29 0.05208 0.01869 0.01301
O30 -0.00049 0.00003 0.00102
O31 0.00099 0.00094 0.00111
O32 0.06336 -0.02944 0.04488
O33 0.00050 -0.00240 -0.00493
O34 0.00078 0.00090 0.00158
O35 -0.00087 -0.00028 0.00100
O36 -0.01561 -0.00163 0.00476

O1 moved by -0.01500 0.00001 0.00000; energy -94700.641515
Rb1 0.00003 -0.00096 -0.00001
Rb2 0.00117 -0.00113 0.00202
Rb3 0.00026 -0.00096 -0.00003
Rb4 -0.00136 0.00188 0.00173
Tl1 -0.00358 -0.00261 -0.00100
Tl2 -0.00130 0.00194 0.00063
Tl3 0.00984 0.00004 -0.00525
Tl4 0.00521 0.00077 -0.00364
K1 0.00216 0.00445 0.00187
K2 0.00038 -0.00086 0.00246
K3 -0.00009 0.00221 0.00025
K4 -0.00082 -0.00189 -0.00016
P1 -0.25857 0.01995 -0.06194
P2 0.00193 -0.00115 0.00369
P3 -0.00029 -0.00083 -0.00055
P4 -0.01145 -0.03102 -0.01475
P5 0.00744 -0.00289 0.00049
P6 0.00049 0.00236 0.00656
P7 -0.00090 -0.00078 -0.00247
P8 0.00333 -0.00629 -0.00170
P9 0.00534 -0.01137 -0.01057
P10 0.00200 0.00081 0.00473
P11 -0.00030 -0.00104 -0.00016
P12 -0.09468 0.01646 -0.03785
O1 0.49879 -0.10998 0.17923
O2 -0.00222 0.00090 -0.00112
O3 0.00000 -0.00072 -0.00271
O4 -0.03887 0.03906 0.01906
O5 -0.00235 -0.00055 0.00105
O6 0.00067 -0.00014 -0.00074
O7 -0.00027 0.00029 -0.00062
O8 0.00597 0.00345 0.00268
O9 -0.02229 0.01621 -0.02450
O10 0.00078 0.00016 -0.00122
O11 0.00004 0.00130 -0.00034
O12 -0.00045 0.00519 0.00710
O13 -0.00297 0.00510 -0.00094
O14 0.00041 -0.00173 -0.00096
O15 -0.00043 0.00197 0.00010
O16 -0.00108 0.00370 0.00145
O17 0.00112 0.00545 0.00241
O18 -0.00048 -0.00019 -0.00101
O19 0.00091 -0.00099 -0.00005
O20 -0.00102 0.00107 -0.00008
O21 -0.00110 0.00084 0.00014
O22 0.00048 0.00061 -0.00215
O23 -0.00093 0.00080 0.00028
O24 -0.00223 0.00246 -0.00002
O25 -0.00309 0.00257 0.00101
O26 -0.00104 -0.00086 -0.00141
O27 -0.00080 0.00136 -0.00019
O28 0.00561 0.02280 0.00175
O29 -0.05538 -0.01999 -0.01397
O30 -0.00048 -0.00094 -0.00141
O31 -0.00069 -0.00062 -0.00045
O32 -0.06048 0.02936 -0.04295
O33 -0.00009 0.00255 0.00466
O34 -0.00013 -0.00019 -0.00131
O35 0.00101 0.00010 -0.00152
O36 0.01687 0.00251 -0.00556

O1 moved by 0.00086 0.01498 0.00000; energy -94700.643565
Rb1 -0.00006 -0.00116 0.00002
Rb2 0.00077 -0.00094 0.00163
Rb3 0.00024 -0.00130 -0.00037
Rb4 -0.00040 0.00228 0.00004
Tl1 -0.00191 -0.00583 0.00170
Tl2 -0.00088 0.00173 0.00002
Tl3 -0.00111 0.00478 -0.00174
Tl4 -0.00041 0.00164 0.00129
K1 -0.00090 0.00098 -0.00182
K2 0.00045 -0.00032 0.00174
K3 -0.00067 -0.00134 -0.00120
K4 -0.00095 -0.00305 0.00043
P1 0.01306 0.07133 -0.00891
P2 0.00218 -0.00151 0.00287
P3 -0.00051 -0.00146 -0.00108
P4 0.00439 -0.01471 -0.00912
P5 0.00457 -0.00579 0.00011
P6 0.00099 0.00237 0.00613
P7 -0.00113 -0.00030 -0.00297
P8 0.00272 -0.00772 -0.00002
P9 0.01236 -0.01574 -0.02105
P10 0.00229 0.00090 0.00321
P11 -0.00015 -0.00126 -0.00013
P12 -0.03061 0.11423 -0.08318
O1 0.07949 -0.22641 0.13642
O2 -0.00225 0.00134 -0.00070
O3 -0.00002 -0.00068 -0.00255
O4 -0.03165 0.01017 0.01022
O5 -0.00031 0.00138 0.00011
O6 0.00054 0.00002 -0.00050
O7 -0.00011 0.00038 -0.00066
O8 -0.00379 0.00877 0.00519
O9 -0.03118 0.00447 -0.02644
O10 0.00056 0.00064 -0.00057
O11 -0.00034 0.00206 -0.00044
O12 -0.00190 0.00216 0.00502
O13 -0.00321 0.00296 -0.00099
O14 0.00034 -0.00178 -0.00081
O15 -0.00018 0.00161 0.00078
O16 -0.00067 0.00513 0.00171
O17 0.00122 0.00828 0.00410
O18 -0.00061 -0.00016 -0.00106
O19 0.00105 -0.00059 0.00035
O20 -0.00060 0.00155 -0.00103
O21 -0.00037 0.00226 -0.00021
O22 0.00017 0.00028 -0.00168
O23 0.00004 -0.00052 0.00025
O24 -0.00246 0.00242 -0.00089
O25 -0.00581 0.00336 0.00035
O26 -0.00108 -0.00075 -0.00122
O27 -0.00080 0.00130 0.00011
O28 -0.01767 0.05422 -0.01091
O29 0.03120 -0.00641 0.01100
O30 -0.00064 -0.00106 -0.00084
O31 -0.00040 -0.00094 -0.00019
O32 -0.00948 -0.00665 -0.00643
O33 -0.00262 0.00333 0.00613
O34 0.00035 -0.00062 -0.00060
O35 0.00095 -0.00059 -0.00093
O36 -0.00206 -0.00876 -0.00970

O1 moved by -0.00086 -0.01498 0.00000; energy -94700.643473
Rb1 -0.00046 0.00053 -0.00004
Rb2 -0.00081 0.00078 -0.00142
Rb3 -0.00003 0.00065 0.00042
Rb4 0.00095 -0.00202 -0.00053
Tl1 0.00166 0.00531 -0.00192
Tl2 0.00086 -0.00210 0.00006
Tl3 0.00065 -0.00477 0.00213
Tl4 0.00014 -0.00101 -0.00143
K1 0.00057 -0.00071 0.00194
K2 -0.00018 0.00044 -0.00158
K3 0.00043 0.00155 0.00107
K4 0.00068 0.00303 -0.00113
P1 -0.00888 -0.07274 0.01221
P2 0.00189 0.00075 0.00161
P3 -0.00075 0.00186 -0.00345
P4 -0.00308 0.01509 0.00208
P5 -0.00354 0.00694 0.00201
P6 0.00125 0.00222 0.00182
P7 -0.00227 -0.00403 -0.00354
P8 -0.00310 0.00748 -0.00279
P9 -0.00829 0.01814 0.02543
P10 0.00156 -0.00201 0.00094
P11 0.00008 -0.00174 -0.00435
P12 0.03182 -0.12180 0.08249
O1 -0.08648 0.23531 -0.14168
O2 -0.00217 -0.00013 -0.00038
O3 0.00112 -0.00190 -0.00039
O4 0.03139 -0.00998 -0.01172
O5 0.00038 -0.00135 0.00074
O6 0.00055 -0.00002 0.00032
O7 0.00020 -0.00004 0.00071
O8 0.00169 -0.00734 -0.00295
O9 0.03133 -0.00433 0.02662
O10 0.00035 -0.00022 -0.00046
O11 0.00003 -0.00099 0.00151
O12 0.00203 -0.00264 -0.00297
O13 0.00324 -0.00447 0.00184
O14 0.00030 -0.00008 0.00060
O15 0.00004 0.00249 0.00104
O16 0.00104 -0.00425 -0.00226
O17 -0.00160 -0.00682 -0.00436
O18 -0.00040 -0.00049 0.00015
O19 0.00049 -0.00165 0.00103
O20 0.00094 -0.00172 -0.00045
O21 0.00063 -0.00240 0.00033
O22 -0.00077 -0.00050 0.00095
O23 0.00029 0.00086 -0.00004
O24 0.00088 -0.00235 0.00084
O25 0.00506 -0.00517 0.00137
O26 -0.00121 0.00146 0.00092
O27 -0.00060 0.00082 0.00149
O28 0.01540 -0.05715 0.01355
O29 -0.03270 0.00633 -0.01150
O30 -0.00031 0.00016 0.00049
O31 0.00071 0.00128 0.00089
O32 0.01105 0.00739 0.00722
O33 0.00313 -0.00325 -0.00666
O34 0.00031 0.00133 0.00088
O35 -0.00081 0.00040 0.00044
O36 0.00333 0.00955 0.00988

O1 moved by 0.00156 0.00092 0.01489; energy -94700.642588
Rb1 -0.00026 -0.00001 -0.00059
Rb2 -0.00121 0.00175 -0.00280
Rb3 0.00017 -0.00009 -0.00075
Rb4 0.00074 -0.00249 -0.00581
Tl1 0.00279 0.00543 0.00112
Tl2 0.00250 -0.00429 -0.00463
Tl3 -0.00390 -0.00167 0.00535
Tl4 0.00013 0.00166 0.00324
K1 -0.00204 -0.00353 -0.00015
K2 -0.00127 0.00233 -0.00341
K3 -0.00030 -0.00148 0.00025
K4 0.00019 0.00146 0.00000
P1 0.05933 -0.01094 0.09617
P2 0.00082 0.00029 -0.00119
P3 -0.00125 0.00121 -0.00602
P4 0.00293 0.00332 0.00381
P5 -0.00092 0.00441 0.00494
P6 0.00195 0.00205 -0.00119
P7 -0.00246 -0.00324 -0.00855
P8 -0.00150 0.00422 0.00173
P9 -0.00117 0.00644 0.02483
P10 0.00018 -0.00257 -0.00359
P11 -0.00009 -0.00118 -0.00845
P12 0.05714 -0.07783 0.18351
O1 -0.21949 0.15322 -0.34210
O2 -0.00204 0.00079 0.00101
O3 0.00163 -0.00212 0.00103
O4 -0.01017 0.00240 -0.01559
O5 0.00000 -0.00102 -0.00173
O6 0.00116 0.00098 0.00158
O7 0.00037 -0.00025 0.00177
O8 -0.00401 0.00271 -0.00126
O9 0.04729 -0.02630 0.02914
O10 0.00025 0.00050 0.00090
O11 -0.00012 -0.00080 0.00249
O12 0.00060 -0.00088 -0.00149
O13 -0.00001 -0.00164 -0.00257
O14 -0.00018 0.00053 0.00278
O15 0.00118 0.00170 0.00344
O16 0.00057 -0.00262 -0.00295
O17 -0.00068 -0.00278 -0.00472
O18 -0.00041 -0.00049 0.00099
O19 0.00074 -0.00107 0.00250
O20 0.00037 -0.00139 -0.00214
O21 0.00034 -0.00086 -0.00112
O22 -0.00196 -0.00122 0.00241
O23 0.00049 0.00018 0.00286
O24 0.00053 -0.00225 -0.00131
O25 0.00063 -0.00265 -0.00231
O26 -0.00125 0.00256 0.00289
O27 0.00031 0.00025 0.00335
O28 0.00096 -0.02155 -0.01359
O29 0.02999 0.01164 -0.01204
O30 0.00074 0.00050 0.00285
O31 0.00071 0.00072 0.00370
O32 0.03404 -0.01595 0.00813
O33 -0.00116 0.00777 -0.00559
O34 0.00028 0.00090 0.00251
O35 -0.00082 -0.00137 0.00282
O36 0.00663 -0.02543 0.05361

O1 moved by -0.00156 -0.00092 -0.01489; energy -94700.642621
Rb1 -0.00027 -0.00062 0.00058
Rb2 0.00117 -0.00191 0.00300
Rb3 0.00005 -0.00055 0.00078
Rb4 -0.00020 0.00277 0.00535
Tl1 -0.00306 -0.00597 -0.00139
Tl2 -0.00248 0.00384 0.00467
Tl3 0.00351 0.00166 -0.00498
Tl4 -0.00038 -0.00101 -0.00336
K1 0.00169 0.00376 0.00029
K2 0.00152 -0.00217 0.00355
K3 0.00005 0.00170 -0.00040
K4 -0.00047 -0.00148 -0.00067
P1 -0.06061 0.01009 -0.09350
P2 0.00323 -0.00105 0.00568
P3 -0.00001 -0.00079 0.00145
P4 -0.00172 -0.00279 -0.01079
P5 0.00193 -0.00324 -0.00283
P6 0.00030 0.00256 0.00910
P7 -0.00094 -0.00107 0.00200
P8 0.00117 -0.00446 -0.00449
P9 0.00538 -0.00414 -0.02080
P10 0.00364 0.00143 0.00772
P11 0.00002 -0.00184 0.00394
P12 -0.05213 0.06153 -0.17848
O1 0.21359 -0.13740 0.33090
O2 -0.00238 0.00042 -0.00208
O3 -0.00052 -0.00047 -0.00394
O4 0.01061 -0.00224 0.01371
O5 0.00007 0.00105 0.00259
O6 -0.00006 -0.00097 -0.00176
O7 -0.00029 0.00060 -0.00171
O8 0.00200 -0.00149 0.00336
O9 -0.04794 0.02744 -0.02926
O10 0.00067 -0.00007 -0.00193
O11 -0.00018 0.00186 -0.00139
O12 -0.00044 0.00038 0.00347
O13 0.00007 0.00011 0.00346
O14 0.00080 -0.00239 -0.00297
O15 -0.00130 0.00239 -0.00161
O16 -0.00021 0.00350 0.00238
O17 0.00031 0.00430 0.00452
O18 -0.00060 -0.00017 -0.00189
O19 0.00080 -0.00119 -0.00110
O20 -0.00004 0.00120 0.00065
O21 -0.00008 0.00072 0.00126
O22 0.00134 0.00098 -0.00313
O23 -0.00016 0.00015 -0.00262
O24 -0.00212 0.00230 0.00122
O25 -0.00147 0.00086 0.00403
O26 -0.00104 -0.00183 -0.00317
O27 -0.00171 0.00188 -0.00175
O28 -0.00377 0.02084 0.01523
O29 -0.03120 -0.01182 0.01205
O30 -0.00166 -0.00139 -0.00318
O31 -0.00040 -0.00039 -0.00298
O32 -0.03169 0.01623 -0.00731
O33 0.00166 -0.00767 0.00516
O34 0.00038 -0.00019 -0.00222
O35 0.00095 0.00118 -0.00328
O36 -0.00538 0.02506 -0.05112

O2 moved by 0.01500 -0.00001 0.00000; energy -94700.643653
Rb1 -0.00606 0.00092 0.00094
Rb2 -0.00060 -0.00083 0.00142
Rb3 -0.00294 -0.00179 -0.00154
Rb4 0.00057 0.00017 -0.00043
Tl1 0.00049 -0.00091 -0.00036
Tl2 0.00069 -0.00267 -0.00120
Tl3 -0.00050 0.00031 0.00006
Tl4 -0.00066 0.00044 -0.00075
K1 -0.00044 0.00086 0.00065
K2 0.00059 -0.00236 0.00130
K3 -0.00018 0.00046 0.00047
K4 0.00102 -0.00039 -0.00016
P1 0.00119 -0.00063 0.00116
P2 0.09813 0.06482 0.01278
P3 0.09889 -0.03497 -0.06886
P4 0.00119 0.00038 -0.00416
P5 0.00012 0.00073 0.00164
P6 -0.00551 0.01446 -0.01354
P7 -0.00364 0.00030 -0.00162
P8 -0.00141 -0.00012 0.00013
P9 0.00260 0.00118 0.00194
P10 0.00061 0.00225 0.00258
P11 -0.00116 0.00781 -0.00350
P12 -0.00083 -0.00303 -0.00374
O1 -0.00072 0.00252 0.00111
O2 -0.20584 -0.01111 0.06982
O3 0.03309 -0.03413 -0.01109
O4 -0.00012 0.00007 -0.00066
O5 0.00000 -0.00001 0.00021
O6 0.01826 0.04138 0.01496
O7 0.00568 -0.00786 0.00425
O8 -0.00148 0.00038 0.00097
O9 0.00006 0.00009 0.00050
O10 -0.00963 -0.02029 -0.01796
O11 -0.01048 -0.00465 -0.00848
O12 0.00042 -0.00045 0.00147
O13 0.00000 -0.00083 0.00049
O14 0.00095 -0.00485 -0.00040
O15 0.00125 0.00106 0.00127
O16 0.00048 0.00019 -0.00084
O17 -0.00043 0.00077 -0.00030
O18 0.00518 -0.00069 0.00244
O19 -0.01033 0.01410 0.00995
O20 0.00081 0.00011 -0.00098
O21 0.00047 0.00003 -0.00017
O22 0.00088 -0.00333 0.00402
O23 0.00053 -0.00090 -0.00081
O24 0.00005 0.00024 -0.00135
O25 -0.00051 -0.00073 0.00030
O26 -0.00059 -0.00249 -0.00160
O27 -0.00941 -0.01340 0.00476
O28 -0.00150 0.00002 0.00121
O29 -0.00071 -0.00025 0.00000
O30 -0.00052 -0.00090 -0.00054
O31 0.00024 -0.00032 -0.00010
O32 0.00051 0.00025 0.00045
O33 0.00020 0.00007 -0.00005
O34 0.00135 -0.00027 -0.00030
O35 -0.00020 -0.00205 0.00150
O36 -0.00003 0.00083 0.00075

O2 moved by -0.01500 0.00001 0.00000; energy -94700.643725
Rb1 0.00555 -0.00154 -0.00094
Rb2 0.00055 0.00066 -0.00120
Rb3 0.00316 0.00113 0.00155
Rb4 -0.00003 0.00010 -0.00003
Tl1 -0.00075 0.00036 0.00012
Tl2 -0.00072 0.00230 0.00129
Tl3 0.00013 -0.00032 0.00030
Tl4 0.00041 0.00020 0.00059
K1 0.00013 -0.00060 -0.00053
K2 -0.00031 0.00249 -0.00112
K3 -0.00007 -0.00021 -0.00060
K4 -0.00131 0.00037 -0.00052
P1 0.00099 -0.00105 0.00176
P2 -0.09217 -0.06558 -0.00843
P3 -0.09906 0.03719 0.06627
P4 -0.00006 -0.00025 -0.00295
P5 0.00094 0.00039 0.00048
P6 0.00773 -0.00993 0.02172
P7 0.00026 -0.00466 -0.00491
P8 0.00110 -0.00017 -0.00290
P9 0.00160 0.00108 0.00203
P10 0.00326 -0.00340 0.00158
P11 0.00137 -0.01073 -0.00090
P12 -0.00156 -0.00262 -0.00280
O1 -0.00074 0.00261 0.00077
O2 0.20025 0.01024 -0.07291
O3 -0.03328 0.03263 0.00860
O4 0.00014 0.00045 -0.00096
O5 0.00005 0.00005 0.00064
O6 -0.01786 -0.04241 -0.01549
O7 -0.00550 0.00802 -0.00409
O8 -0.00048 0.00090 0.00117
O9 0.00040 0.00015 0.00014
O10 0.01047 0.02068 0.01669
O11 0.01034 0.00558 0.00964
O12 -0.00028 0.00002 0.00059
O13 0.00003 -0.00065 0.00036
O14 -0.00031 0.00305 0.00019
O15 -0.00139 0.00305 0.00053
O16 -0.00012 0.00072 0.00029
O17 0.00007 0.00078 0.00010
O18 -0.00621 0.00004 -0.00338
O19 0.01188 -0.01611 -0.00854
O20 -0.00048 -0.00029 -0.00051
O21 -0.00021 -0.00016 0.00029
O22 -0.00148 0.00313 -0.00482
O23 -0.00020 0.00125 0.00103
O24 -0.00164 -0.00017 0.00126
O25 -0.00034 -0.00104 0.00142
O26 -0.00173 0.00321 0.00130
O27 0.00779 0.01576 -0.00316
O28 -0.00122 -0.00059 0.00072
O29 -0.00061 0.00009 -0.00042
O30 -0.00043 0.00002 0.00018
O31 0.00007 0.00067 0.00080
O32 0.00063 0.00043 0.00017
O33 0.00026 0.00007 -0.00034
O34 -0.00069 0.00099 0.00058
O35 0.00029 0.00185 -0.00201
O36 0.00142 -0.00027 -0.00067

O2 moved by 0.00086 0.01498 0.00000; energy -94700.641366
Rb1 0.00019 0.00499 -0.00017
Rb2 -0.00072 0.00171 0.00388
Rb3 -0.00293 0.00205 -0.00319
Rb4 -0.00048 -0.00655 -0.00090
Tl1 -0.00122 0.00253 -0.00061
Tl2 -0.00164 -0.00843 -0.00109
Tl3 0.00023 -0.00204 0.00019
Tl4 0.00040 -0.00168 0.00104
K1 0.00101 -0.00242 -0.00295
K2 -0.00176 -0.00346 0.00618
K3 0.00080 -0.00019 -0.00340
K4 -0.00098 0.00384 -0.00203
P1 0.00123 -0.00364 -0.00016
P2 0.05667 0.22195 0.06149
P3 -0.01127 0.12362 0.05712
P4 -0.00060 -0.00122 -0.00872
P5 -0.00011 0.00257 -0.00198
P6 0.01078 -0.01252 0.02242
P7 0.00238 -0.01454 -0.00378
P8 -0.00008 0.00252 -0.00310
P9 0.00166 0.00179 -0.00209
P10 0.00301 -0.01423 0.00431
P11 0.03669 -0.00544 0.01259
P12 -0.00157 -0.00501 -0.00407
O1 -0.00101 0.00331 0.00112
O2 -0.01893 -0.50893 -0.20966
O3 -0.03687 0.01206 0.00106
O4 0.00013 0.00260 0.00089
O5 0.00029 -0.00054 0.00158
O6 0.03039 0.02568 0.00964
O7 -0.00702 -0.00429 -0.00408
O8 -0.00001 0.00112 0.00367
O9 -0.00003 0.00114 0.00047
O10 -0.00227 0.03210 0.02962
O11 -0.00639 -0.01768 0.00843
O12 -0.00030 0.00022 0.00363
O13 0.00143 -0.00174 0.00267
O14 -0.00180 0.00776 0.00053
O15 -0.00317 0.00726 -0.00226
O16 -0.00007 -0.00086 0.00068
O17 0.00006 0.00007 0.00153
O18 -0.00390 0.00071 -0.00460
O19 -0.00402 0.06164 0.05186
O20 0.00020 -0.00087 -0.00009
O21 -0.00016 -0.00226 0.00197
O22 -0.00494 0.00274 -0.00866
O23 -0.00159 0.00517 0.00028
O24 -0.00097 -0.00210 0.00011
O25 0.00048 -0.00173 0.00243
O26 -0.00550 0.00811 0.00148
O27 -0.02138 0.05733 -0.02140
O28 -0.00143 0.00102 0.00253
O29 -0.00056 0.00146 0.00010
O30 -0.00049 0.00544 -0.00117
O31 0.00079 0.00564 -0.00119
O32 0.00046 0.00132 0.00058
O33 0.00096 0.00054 0.00260
O34 0.00091 0.00375 -0.00002
O35 -0.00493 0.00395 -0.00825
O36 -0.00004 0.00263 0.00096

O2 moved by -0.00086 -0.01498 0.00000; energy -94700.641224
Rb1 -0.00072 -0.00570 0.00015
Rb2 0.00068 -0.00193 -0.00372
Rb3 0.00315 -0.00268 0.00325
Rb4 0.00103 0.00689 0.00042
Tl1 0.00098 -0.00315 0.00040
Tl2 0.00164 0.00817 0.00120
Tl3 -0.00061 0.00205 0.00016
Tl4 -0.00066 0.00236 -0.00121
K1 -0.00134 0.00272 0.00312
K2 0.00205 0.00373 -0.00607
K3 -0.00106 0.00047 0.00331
K4 0.00070 -0.00393 0.00136
P1 0.00095 0.00200 0.00308
P2 -0.06044 -0.24922 -0.06727
P3 0.00628 -0.11893 -0.05462
P4 0.00175 0.00136 0.00169
P5 0.00118 -0.00149 0.00416
P6 -0.00862 0.01734 -0.01474
P7 -0.00583 0.01037 -0.00272
P8 -0.00024 -0.00284 0.00034
P9 0.00256 0.00049 0.00609
P10 0.00080 0.01328 -0.00015
P11 -0.03751 0.00235 -0.01735
P12 -0.00082 -0.00061 -0.00247
O1 -0.00044 0.00181 0.00076
O2 0.02637 0.53506 0.21200
O3 0.03800 -0.01508 -0.00376
O4 -0.00011 -0.00210 -0.00252
O5 -0.00024 0.00059 -0.00075
O6 -0.03042 -0.02622 -0.01011
O7 0.00719 0.00482 0.00418
O8 -0.00197 0.00015 -0.00157
O9 0.00050 -0.00090 0.00019
O10 0.00344 -0.03284 -0.03214
O11 0.00638 0.01848 -0.00816
O12 0.00045 -0.00066 -0.00160
O13 -0.00143 0.00029 -0.00186
O14 0.00244 -0.00975 -0.00075
O15 0.00308 -0.00323 0.00411
O16 0.00043 0.00179 -0.00125
O17 -0.00043 0.00148 -0.00175
O18 0.00294 -0.00139 0.00375
O19 0.00572 -0.06195 -0.04903
O20 0.00012 0.00070 -0.00141
O21 0.00043 0.00217 -0.00189
O22 0.00433 -0.00300 0.00796
O23 0.00193 -0.00490 -0.00006
O24 -0.00063 0.00219 -0.00018
O25 -0.00134 -0.00004 -0.00071
O26 0.00331 -0.00750 -0.00180
O27 0.02053 -0.05765 0.02404
O28 -0.00129 -0.00162 -0.00062
O29 -0.00076 -0.00164 -0.00052
O30 -0.00045 -0.00640 0.00081
O31 -0.00050 -0.00537 0.00190
O32 0.00068 -0.00065 0.00004
O33 -0.00050 -0.00042 -0.00301
O34 -0.00024 -0.00308 0.00028
O35 0.00518 -0.00418 0.00792
O36 0.00143 -0.00209 -0.00089

O2 moved by 0.00156 0.00092 0.01489; energy -94700.642648
Rb1 0.00228 0.00143 0.00040
Rb2 0.00120 0.00282 0.00298
Rb3 -0.00249 -0.00031 -0.00069
Rb4 -0.00010 -0.00315 -0.00045
Tl1 -0.00241 0.00345 -0.00420
Tl2 -0.00146 -0.00556 0.00010
Tl3 -0.00014 -0.00056 -0.00070
Tl4 -0.00025 0.00013 -0.00102
K1 0.00103 -0.00233 -0.00323
K2 0.00024 0.00169 0.00350
K3 0.00125 -0.00207 -0.00411
K4 -0.00193 0.00193 -0.00575
P1 0.00096 -0.00164 -0.00206
P2 0.01690 0.05707 0.10026
P3 -0.04422 0.08114 0.17850
P4 -0.00040 -0.00043 -0.00965
P5 0.00018 0.00123 -0.00538
P6 0.00276 -0.00306 0.02611
P7 0.00011 -0.00795 -0.00016
P8 0.00077 0.00008 -0.00764
P9 0.00040 -0.00008 -0.00308
P10 0.00284 -0.00560 0.00661
P11 0.00514 -0.00009 0.00621
P12 -0.00159 -0.00386 -0.00652
O1 -0.00017 0.00242 0.00248
O2 0.05087 -0.24963 -0.33555
O3 -0.01604 0.00746 -0.01696
O4 0.00004 0.00189 0.00148
O5 0.00117 -0.00045 0.00265
O6 0.02089 0.02344 -0.01112
O7 0.00099 -0.00478 -0.00280
O8 -0.00030 0.00107 0.00470
O9 -0.00023 -0.00041 0.00166
O10 -0.00435 0.05360 0.02819
O11 -0.02389 0.01406 0.05139
O12 -0.00077 0.00038 0.00398
O13 0.00152 -0.00184 0.00367
O14 -0.00080 0.00164 -0.00330
O15 -0.00182 0.00449 -0.00187
O16 -0.00034 0.00143 0.00299
O17 0.00094 0.00144 0.00261
O18 -0.00230 -0.00010 -0.00539
O19 -0.00403 0.03350 0.01136
O20 -0.00010 -0.00028 0.00142
O21 -0.00108 -0.00192 0.00348
O22 0.00670 -0.00592 -0.00529
O23 -0.00098 0.00358 -0.00130
O24 -0.00253 -0.00107 0.00325
O25 0.00094 -0.00162 0.00395
O26 -0.00146 0.00155 -0.00314
O27 -0.00386 -0.00940 -0.01445
O28 -0.00141 0.00123 0.00336
O29 -0.00060 0.00065 0.00121
O30 -0.00069 0.00171 -0.00237
O31 0.00046 0.00251 -0.00175
O32 0.00070 0.00083 0.00162
O33 0.00091 0.00043 0.00228
O34 0.00116 0.00178 -0.00129
O35 -0.00062 0.00073 -0.00310
O36 0.00002 0.00134 0.00197

O2 moved by -0.00156 -0.00092 -0.01489; energy -94700.642728
Rb1 -0.00282 -0.00204 -0.00044
Rb2 -0.00123 -0.00295 -0.00271
Rb3 0.00267 -0.00034 0.00074
Rb4 0.00063 0.00338 -0.00001
Tl1 0.00210 -0.00393 0.00392
Tl2 0.00143 0.00513 -0.00003
Tl3 -0.00022 0.00055 0.00107
Tl4 0.00000 0.00051 0.00084
K1 -0.00134 0.00260 0.00334
K2 0.00003 -0.00155 -0.00332
K3 -0.00148 0.00228 0.00394
K4 0.00166 -0.00196 0.00509
P1 0.00122 -0.00003 0.00496
P2 -0.01340 -0.06134 -0.09600
P3 0.03612 -0.07058 -0.17232
P4 0.00154 0.00058 0.00248
P5 0.00088 -0.00009 0.00745
P6 -0.00048 0.00765 -0.01813
P7 -0.00349 0.00357 -0.00631
P8 -0.00109 -0.00037 0.00482
P9 0.00379 0.00229 0.00702
P10 0.00102 0.00440 -0.00245
P11 -0.00482 -0.00300 -0.01053
P12 -0.00080 -0.00181 -0.00007
O1 -0.00128 0.00271 -0.00058
O2 -0.04718 0.24355 0.32243
O3 0.01704 -0.01010 0.01375
O4 -0.00002 -0.00137 -0.00308
O5 -0.00110 0.00047 -0.00178
O6 -0.01979 -0.02333 0.01135
O7 -0.00096 0.00510 0.00279
O8 -0.00167 0.00020 -0.00253
O9 0.00069 0.00065 -0.00101
O10 0.00565 -0.05452 -0.03003
O11 0.02259 -0.01280 -0.04808
O12 0.00091 -0.00082 -0.00187
O13 -0.00148 0.00035 -0.00278
O14 0.00142 -0.00348 0.00309
O15 0.00167 -0.00036 0.00366
O16 0.00070 -0.00051 -0.00351
O17 -0.00128 0.00013 -0.00278
O18 0.00127 -0.00056 0.00447
O19 0.00561 -0.03453 -0.00974
O20 0.00043 0.00011 -0.00288
O21 0.00131 0.00178 -0.00333
O22 -0.00734 0.00575 0.00451
O23 0.00129 -0.00321 0.00149
O24 0.00093 0.00114 -0.00331
O25 -0.00179 -0.00015 -0.00221
O26 -0.00087 -0.00077 0.00287
O27 0.00229 0.01202 0.01577
O28 -0.00132 -0.00178 -0.00141
O29 -0.00073 -0.00080 -0.00162
O30 -0.00026 -0.00257 0.00202
O31 -0.00015 -0.00215 0.00243
O32 0.00044 -0.00015 -0.00099
O33 -0.00045 -0.00028 -0.00266
O34 -0.00050 -0.00104 0.00157
O35 0.00070 -0.00088 0.00250
O36 0.00135 -0.00076 -0.00186

O3 moved by 0.01500 -0.00001 0.00000; energy -94700.641716
Rb1 -0.00322 -0.00493 -0.00172
Rb2 0.00202 0.00079 0.00088
Rb3 -0.00389 -0.00122 0.00224
Rb4 0.00048 -0.00257 -0.00083
Tl1 -0.00185 0.00200 -0.00299
Tl2 0.00094 0.00222 -0.00031
Tl3 -0.00075 0.00089 0.00035
Tl4 0.00009 0.00186 -0.00386
K1 -0.00057 0.00086 -0.00004
K2 -0.00330 -0.00051 0.00282
K3 0.00179 -0.00150 -0.00188
K4 0.00062 -0.00124 -0.00063
P1 0.00146 0.00097 -0.00048
P2 0.01714 0.02985 0.01315
P3 0.25626 -0.01624 0.06303
P4 0.00189 0.00120 -0.00513
P5 0.00038 -0.00058 -0.00083
P6 0.09560 -0.00775 0.02705
P7 -0.00492 0.00958 0.00771
P8 -0.00069 -0.00177 -0.00488
P9 0.00050 -0.00051 -0.00033
P10 -0.00212 0.00541 0.00264
P11 -0.00658 0.00218 -0.00173
P12 -0.00153 -0.00293 -0.00566
O1 -0.00017 0.00196 0.00202
O2 0.03168 -0.03952 -0.01868
O3 -0.47159 0.10267 -0.16328
O4 -0.00032 -0.00050 -0.00010
O5 0.00130 -0.00007 0.00112
O6 -0.00755 -0.00259 -0.00168
O7 0.00323 0.00002 -0.00037
O8 -0.00196 0.00019 0.00216
O9 -0.00037 -0.00103 0.00136
O10 0.00051 -0.00529 -0.00596
O11 0.01745 -0.01480 0.02424
O12 -0.00050 -0.00020 0.00217
O13 0.00005 -0.00090 0.00137
O14 -0.00859 -0.02254 -0.00124
O15 0.00272 -0.00130 0.00067
O16 0.00030 0.00193 0.00108
O17 0.00078 0.00191 0.00112
O18 0.04823 -0.03040 0.04910
O19 0.05006 0.01324 0.01439
O20 0.00047 0.00063 0.00061
O21 -0.00053 0.00013 0.00068
O22 -0.01938 -0.00045 -0.00228
O23 -0.00051 -0.00388 -0.00513
O24 -0.00019 0.00109 0.00200
O25 0.00047 -0.00095 0.00219
O26 0.00032 -0.00269 -0.00197
O27 0.00171 -0.00475 0.00225
O28 -0.00141 0.00067 0.00229
O29 -0.00121 -0.00078 0.00131
O30 0.00103 -0.00108 -0.00105
O31 -0.00095 -0.00404 -0.00140
O32 0.00112 0.00016 0.00104
O33 0.00131 0.00022 0.00076
O34 0.00128 -0.00204 0.00000
O35 0.00142 -0.00089 -0.00037
O36 0.00008 -0.00020 0.00104

O3 moved by -0.01500 0.00001 0.00000; energy -94700.641841
Rb1 0.00265 0.00427 0.00173
Rb2 -0.00203 -0.00093 -0.00064
Rb3 0.00375 0.00059 -0.00205
Rb4 0.00007 0.00280 0.00036
Tl1 0.00155 -0.00248 0.00266
Tl2 -0.00095 -0.00253 0.00037
Tl3 0.00037 -0.00087 0.00000
Tl4 -0.00040 -0.00116 0.00361
K1 0.00025 -0.00057 0.00017
K2 0.00358 0.00061 -0.00257
K3 -0.00200 0.00171 0.00170
K4 -0.00087 0.00115 -0.00008
P1 0.00073 -0.00259 0.00334
P2 -0.01271 -0.03001 -0.00839
P3 -0.23130 0.01183 -0.05726
P4 -0.00074 -0.00103 -0.00202
P5 0.00068 0.00169 0.00288
P6 -0.09386 0.01382 -0.02074
P7 0.00131 -0.01363 -0.01376
P8 0.00032 0.00143 0.00205
P9 0.00368 0.00272 0.00421
P10 0.00588 -0.00642 0.00153
P11 0.00641 -0.00507 -0.00273
P12 -0.00087 -0.00273 -0.00096
O1 -0.00127 0.00316 -0.00010
O2 -0.03468 0.03930 0.01677
O3 0.44425 -0.10071 0.15074
O4 0.00034 0.00099 -0.00150
O5 -0.00122 0.00009 -0.00025
O6 0.00847 0.00260 0.00148
O7 -0.00311 0.00029 0.00042
O8 -0.00002 0.00108 0.00001
O9 0.00082 0.00124 -0.00068
O10 0.00040 0.00560 0.00479
O11 -0.01712 0.01513 -0.02195
O12 0.00065 -0.00024 -0.00008
O13 -0.00002 -0.00059 -0.00049
O14 0.00952 0.01979 0.00100
O15 -0.00274 0.00534 0.00113
O16 0.00006 -0.00099 -0.00160
O17 -0.00112 -0.00033 -0.00128
O18 -0.05055 0.03043 -0.05126
O19 -0.04654 -0.01445 -0.01249
O20 -0.00012 -0.00078 -0.00206
O21 0.00077 -0.00026 -0.00052
O22 0.01873 -0.00012 0.00239
O23 0.00089 0.00417 0.00521
O24 -0.00140 -0.00099 -0.00206
O25 -0.00130 -0.00082 -0.00043
O26 -0.00258 0.00332 0.00163
O27 -0.00309 0.00675 -0.00064
O28 -0.00132 -0.00122 -0.00031
O29 -0.00013 0.00061 -0.00169
O30 -0.00195 0.00018 0.00068
O31 0.00124 0.00426 0.00202
O32 0.00004 0.00051 -0.00040
O33 -0.00083 -0.00006 -0.00112
O34 -0.00059 0.00271 0.00026
O35 -0.00126 0.00067 -0.00012
O36 0.00128 0.00075 -0.00093

O3 moved by 0.00086 0.01498 0.00000; energy -94700.643425
Rb1 -0.00093 0.00033 -0.00214
Rb2 -0.00100 -0.00474 0.00173
Rb3 0.00026 0.00309 -0.00081
Rb4 -0.00042 -0.00121 -0.00150
Tl1 0.00103 -0.00223 0.00223
Tl2 -0.00098 -0.00506 0.00130
Tl3 0.00034 -0.00137 -0.00065
Tl4 0.00044 -0.00048 0.00239
K1 0.00006 -0.00085 0.00013
K2 0.00007 0.00110 0.00089
K3 -0.00075 0.00232 0.00075
K4 -0.00068 0.00140 -0.00042
P1 0.00098 -0.00293 0.00224
P2 0.00412 -0.01697 -0.00368
P3 0.00929 0.07440 -0.01425
P4 -0.00011 -0.00161 -0.00264
P5 0.00059 0.00045 0.00351
P6 -0.02632 0.12474 -0.08857
P7 0.00949 -0.01775 -0.02593
P8 0.00061 0.00165 -0.00031
P9 0.00273 0.00372 0.00232
P10 0.00452 -0.00820 0.00385
P11 0.00397 -0.00865 -0.00262
P12 -0.00093 -0.00272 -0.00158
O1 -0.00126 0.00317 0.00020
O2 -0.03343 0.01396 0.00976
O3 0.07815 -0.24255 0.15269
O4 0.00014 0.00149 -0.00084
O5 -0.00073 0.00076 -0.00025
O6 -0.00185 0.01099 0.00546
O7 -0.00022 0.00259 -0.00025
O8 -0.00038 0.00120 0.00025
O9 0.00051 0.00174 -0.00019
O10 -0.00138 0.00326 0.00340
O11 -0.03113 0.00386 -0.02748
O12 0.00013 0.00050 0.00046
O13 -0.00031 -0.00029 -0.00055
O14 -0.01396 0.05652 -0.01338
O15 -0.00551 0.00617 0.00032
O16 0.00009 -0.00067 -0.00139
O17 -0.00084 -0.00061 -0.00072
O18 -0.01013 -0.00651 -0.00959
O19 0.02899 -0.01021 0.01141
O20 -0.00034 -0.00094 -0.00142
O21 0.00068 0.00005 -0.00139
O22 -0.00211 -0.00924 -0.01191
O23 -0.00255 0.00498 0.00762
O24 -0.00095 -0.00102 -0.00054
O25 -0.00056 -0.00145 0.00071
O26 -0.00216 0.00529 0.00191
O27 -0.00384 0.00530 -0.00105
O28 -0.00131 -0.00118 0.00023
O29 -0.00024 0.00072 -0.00083
O30 -0.00104 0.00127 -0.00052
O31 0.00123 0.00718 0.00378
O32 0.00003 0.00044 -0.00005
O33 0.00007 -0.00078 0.00022
O34 -0.00050 0.00248 -0.00076
O35 -0.00053 0.00246 -0.00080
O36 0.00086 0.00066 -0.00072

O3 moved by -0.00086 -0.01498 0.00000; energy -94700.643482
Rb1 0.00042 -0.00097 0.00213
Rb2 0.00095 0.00455 -0.00152
Rb3 0.00002 -0.00374 0.00083
Rb4 0.00095 0.00152 0.00104
Tl1 -0.00129 0.00167 -0.00247
Tl2 0.00093 0.00465 -0.00118
Tl3 -0.00070 0.00137 0.00099
Tl4 -0.00070 0.00114 -0.00255
K1 -0.00037 0.00112 0.00001
K2 0.00020 -0.00096 -0.00073
K3 0.00049 -0.00207 -0.00087
K4 0.00040 -0.00145 -0.00026
P1 0.00120 0.00126 0.00067
P2 -0.00023 0.01599 0.00809
P3 -0.01237 -0.07419 0.00930
P4 0.00124 0.00174 -0.00444
P5 0.00048 0.00066 -0.00138
P6 0.02530 -0.11785 0.08999
P7 -0.01274 0.01332 0.01902
P8 -0.00092 -0.00195 -0.00247
P9 0.00148 -0.00146 0.00166
P10 -0.00062 0.00704 0.00033
P11 -0.00400 0.00561 -0.00188
P12 -0.00146 -0.00292 -0.00496
O1 -0.00020 0.00196 0.00169
O2 0.02940 -0.01249 -0.01096
O3 -0.07219 0.23578 -0.14773
O4 -0.00012 -0.00097 -0.00077
O5 0.00078 -0.00071 0.00110
O6 0.00307 -0.01120 -0.00575
O7 0.00029 -0.00223 0.00031
O8 -0.00158 0.00008 0.00188
O9 -0.00004 -0.00150 0.00084
O10 0.00232 -0.00279 -0.00442
O11 0.03109 -0.00268 0.02905
O12 0.00001 -0.00093 0.00159
O13 0.00034 -0.00119 0.00139
O14 0.01424 -0.05600 0.01245
O15 0.00528 -0.00204 0.00151
O16 0.00026 0.00158 0.00084
O17 0.00048 0.00216 0.00052
O18 0.00871 0.00580 0.00844
O19 -0.02731 0.00789 -0.00998
O20 0.00066 0.00076 -0.00006
O21 -0.00043 -0.00017 0.00151
O22 0.00163 0.00877 0.01111
O23 0.00284 -0.00455 -0.00726
O24 -0.00065 0.00110 0.00047
O25 -0.00029 -0.00031 0.00101
O26 -0.00014 -0.00455 -0.00219
O27 0.00244 -0.00313 0.00265
O28 -0.00141 0.00060 0.00169
O29 -0.00109 -0.00088 0.00042
O30 0.00008 -0.00217 0.00016
O31 -0.00090 -0.00676 -0.00301
O32 0.00111 0.00024 0.00068
O33 0.00038 0.00091 -0.00063
O34 0.00114 -0.00175 0.00102
O35 0.00065 -0.00263 0.00031
O36 0.00052 -0.00011 0.00079

O3 moved by 0.00156 0.00092 0.01489; energy -94700.642479
Rb1 -0.00222 -0.00403 0.00005
Rb2 0.00159 0.00425 0.00063
Rb3 -0.00256 -0.00137 0.00331
Rb4 0.00018 -0.00190 -0.00012
Tl1 -0.00225 0.00327 -0.00450
Tl2 0.00044 0.00188 0.00040
Tl3 -0.00038 0.00040 -0.00125
Tl4 -0.00288 0.00449 -0.00642
K1 -0.00036 0.00080 -0.00065
K2 0.00032 0.00086 0.00267
K3 0.00062 -0.00254 -0.00539
K4 0.00119 -0.00317 -0.00348
P1 0.00121 0.00177 -0.00234
P2 0.00597 0.00423 0.01013
P3 0.05883 -0.00917 0.09570
P4 0.00148 0.00207 -0.00687
P5 0.00003 0.00006 -0.00519
P6 0.04805 -0.06587 0.18777
P7 -0.00542 0.00143 0.02006
P8 -0.00220 -0.00314 -0.00763
P9 0.00068 -0.00172 -0.00384
P10 -0.00016 0.00380 0.00528
P11 -0.00170 0.00274 0.00151
P12 -0.00130 -0.00285 -0.00844
O1 0.00051 0.00140 0.00342
O2 -0.01077 0.00061 -0.01607
O3 -0.19509 0.14691 -0.35189
O4 -0.00043 -0.00095 0.00074
O5 0.00168 -0.00039 0.00232
O6 -0.00322 0.00191 -0.00275
O7 0.00035 -0.00161 -0.00208
O8 -0.00185 0.00029 0.00333
O9 -0.00032 -0.00198 0.00222
O10 0.00083 -0.00076 -0.00294
O11 0.04941 -0.02819 0.03469
O12 -0.00062 -0.00021 0.00283
O13 0.00105 -0.00160 0.00300
O14 0.00197 -0.02200 -0.01450
O15 0.00108 0.00043 -0.00239
O16 0.00032 0.00327 0.00315
O17 0.00094 0.00242 0.00259
O18 0.02906 -0.01857 0.01327
O19 0.02859 0.00790 -0.01153
O20 0.00154 0.00131 0.00213
O21 -0.00072 -0.00114 0.00342
O22 -0.00104 -0.02667 0.05330
O23 -0.00219 0.01016 -0.00461
O24 -0.00104 0.00137 0.00290
O25 0.00104 -0.00095 0.00369
O26 -0.00043 -0.00276 -0.00294
O27 -0.00082 -0.00014 -0.00195
O28 -0.00176 0.00149 0.00410
O29 -0.00132 -0.00099 0.00280
O30 0.00005 -0.00116 -0.00163
O31 0.00010 -0.00223 -0.00425
O32 0.00185 -0.00023 0.00251
O33 0.00064 0.00064 0.00228
O34 0.00143 -0.00186 -0.00145
O35 0.00060 -0.00104 -0.00144
O36 -0.00058 -0.00098 0.00240

O3 moved by -0.00156 -0.00092 -0.01489; energy -94700.642454
Rb1 0.00173 0.00344 -0.00009
Rb2 -0.00164 -0.00443 -0.00039
Rb3 0.00275 0.00073 -0.00326
Rb4 0.00036 0.00220 -0.00034
Tl1 0.00197 -0.00381 0.00425
Tl2 -0.00048 -0.00229 -0.00034
Tl3 0.00001 -0.00041 0.00163
Tl4 0.00269 -0.00393 0.00634
K1 0.00005 -0.00054 0.00078
K2 -0.00006 -0.00073 -0.00254
K3 -0.00088 0.00278 0.00525
K4 -0.00150 0.00318 0.00282
P1 0.00097 -0.00346 0.00529
P2 -0.00200 -0.00539 -0.00576
P3 -0.05626 0.00860 -0.09986
P4 -0.00034 -0.00195 -0.00025
P5 0.00103 0.00107 0.00733
P6 -0.05235 0.08204 -0.19286
P7 0.00201 -0.00578 -0.02661
P8 0.00191 0.00287 0.00489
P9 0.00353 0.00398 0.00787
P10 0.00404 -0.00497 -0.00115
P11 0.00169 -0.00581 -0.00596
P12 -0.00110 -0.00281 0.00193
O1 -0.00198 0.00374 -0.00156
O2 0.00595 0.00100 0.01524
O3 0.19912 -0.16107 0.36341
O4 0.00046 0.00149 -0.00236
O5 -0.00162 0.00042 -0.00148
O6 0.00437 -0.00184 0.00264
O7 -0.00028 0.00198 0.00213
O8 -0.00011 0.00099 -0.00118
O9 0.00078 0.00224 -0.00159
O10 0.00007 0.00125 0.00199
O11 -0.04858 0.02828 -0.03264
O12 0.00077 -0.00022 -0.00075
O13 -0.00103 0.00012 -0.00216
O14 -0.00124 0.02024 0.01458
O15 -0.00123 0.00369 0.00421
O16 0.00003 -0.00238 -0.00371
O17 -0.00130 -0.00087 -0.00280
O18 -0.03129 0.01844 -0.01462
O19 -0.02717 -0.01012 0.01252
O20 -0.00124 -0.00150 -0.00363
O21 0.00098 0.00101 -0.00332
O22 0.00086 0.02745 -0.05643
O23 0.00248 -0.00976 0.00485
O24 -0.00056 -0.00131 -0.00298
O25 -0.00190 -0.00081 -0.00198
O26 -0.00187 0.00351 0.00267
O27 -0.00062 0.00234 0.00351
O28 -0.00095 -0.00207 -0.00219
O29 0.00000 0.00085 -0.00323
O30 -0.00100 0.00028 0.00129
O31 0.00021 0.00260 0.00496
O32 -0.00072 0.00091 -0.00190
O33 -0.00019 -0.00050 -0.00271
O34 -0.00078 0.00260 0.00174
O35 -0.00047 0.00087 0.00093
O36 0.00197 0.00157 -0.00233

O4 moved by 0.01500 -0.00001 0.00000; energy -94700.643756
Rb1 -0.00054 0.00010 0.00063
Rb2 0.00040 -0.00063 0.00009
Rb3 -0.00013 -0.00021 0.00011
Rb4 0.00023 0.00058 0.00046
Tl1 -0.00168 -0.00157 0.00201
Tl2 0.00166 -0.00092 0.00025
Tl3 -0.00323 -0.00129 -0.00075
Tl4 0.00073 -0.00151 0.00049
K1 -0.00531 0.00103 0.00070
K2 -0.00020 0.00028 -0.00021
K3 0.00018 0.00029 -0.00030
K4 0.00048 -0.00117 -0.00100
P1 0.09902 -0.03743 -0.07229
P2 0.00278 -0.00063 0.00179
P3 -0.00022 0.00014 -0.00193
P4 0.08577 0.05120 0.00262
P5 -0.00327 0.00716 -0.00084
P6 0.00154 0.00247 0.00495
P7 -0.00132 -0.00155 -0.00277
P8 -0.00238 0.00215 -0.00183
P9 -0.00012 0.00380 0.00351
P10 0.00106 -0.00035 0.00334
P11 -0.00048 -0.00169 -0.00124
P12 -0.01089 0.01081 -0.02149
O1 0.03809 -0.03173 -0.01171
O2 -0.00234 0.00073 -0.00051
O3 0.00022 -0.00114 -0.00189
O4 -0.19394 0.01082 0.09020
O5 0.00524 -0.00512 0.00364
O6 0.00010 0.00005 -0.00024
O7 0.00021 0.00033 -0.00036
O8 0.01164 0.04035 0.01498
O9 -0.01051 -0.00378 -0.00963
O10 0.00078 0.00031 0.00021
O11 -0.00044 0.00076 0.00035
O12 -0.00811 -0.02315 -0.01811
O13 -0.00652 -0.01719 0.00465
O14 0.00023 -0.00124 -0.00043
O15 -0.00017 0.00207 0.00041
O16 0.00114 -0.00144 -0.00115
O17 -0.00006 0.00050 -0.00052
O18 -0.00068 -0.00039 -0.00087
O19 0.00067 -0.00125 0.00058
O20 0.00079 0.00008 -0.00039
O21 0.00052 -0.00148 0.00156
O22 -0.00099 0.00026 -0.00104
O23 0.00006 0.00004 0.00004
O24 0.00021 -0.00040 -0.00007
O25 0.00118 -0.00203 0.00159
O26 -0.00092 0.00008 -0.00078
O27 -0.00077 0.00112 0.00070
O28 -0.00059 -0.00492 0.00087
O29 -0.01036 0.01049 0.00702
O30 -0.00021 -0.00034 -0.00043
O31 -0.00011 -0.00015 0.00001
O32 0.00718 -0.00016 0.00305
O33 0.00096 -0.00077 -0.00098
O34 0.00073 0.00032 -0.00070
O35 0.00048 -0.00010 -0.00077
O36 0.00225 -0.00261 0.00446

O4 moved by -0.01500 0.00001 0.00000; energy -94700.643751
Rb1 0.00001 -0.00073 -0.00064
Rb2 -0.00045 0.00046 0.00013
Rb3 0.00035 -0.00043 -0.00006
Rb4 0.00031 -0.00032 -0.00093
Tl1 0.00144 0.00102 -0.00226
Tl2 -0.00168 0.00052 -0.00016
Tl3 0.00285 0.00130 0.00115
Tl4 -0.00097 0.00221 -0.00069
K1 0.00500 -0.00078 -0.00059
K2 0.00047 -0.00015 0.00037
K3 -0.00042 -0.00004 0.00016
K4 -0.00075 0.00115 0.00033
P1 -0.09794 0.03378 0.07297
P2 0.00129 -0.00012 0.00271
P3 -0.00104 0.00027 -0.00260
P4 -0.08634 -0.05185 -0.00982
P5 0.00406 -0.00612 0.00290
P6 0.00070 0.00214 0.00299
P7 -0.00209 -0.00278 -0.00372
P8 0.00205 -0.00240 -0.00095
P9 0.00430 -0.00149 0.00048
P10 0.00279 -0.00078 0.00081
P11 0.00041 -0.00133 -0.00323
P12 0.00848 -0.01638 0.01470
O1 -0.03811 0.03579 0.01305
O2 -0.00208 0.00048 -0.00057
O3 0.00088 -0.00144 -0.00104
O4 0.19496 -0.00724 -0.08912
O5 -0.00526 0.00532 -0.00286
O6 0.00099 -0.00005 0.00006
O7 -0.00012 0.00002 0.00041
O8 -0.01312 -0.03820 -0.01253
O9 0.01081 0.00418 0.01023
O10 0.00014 0.00012 -0.00125
O11 0.00014 0.00031 0.00073
O12 0.00832 0.02280 0.02043
O13 0.00679 0.01552 -0.00381
O14 0.00040 -0.00063 0.00022
O15 0.00004 0.00204 0.00140
O16 -0.00076 0.00233 0.00060
O17 -0.00030 0.00104 0.00032
O18 -0.00032 -0.00027 -0.00003
O19 0.00087 -0.00100 0.00080
O20 -0.00047 -0.00028 -0.00109
O21 -0.00022 0.00136 -0.00141
O22 0.00040 -0.00049 0.00032
O23 0.00027 0.00029 0.00015
O24 -0.00180 0.00046 0.00000
O25 -0.00201 0.00025 0.00015
O26 -0.00137 0.00064 0.00048
O27 -0.00064 0.00101 0.00088
O28 -0.00213 0.00427 0.00107
O29 0.00901 -0.01091 -0.00752
O30 -0.00073 -0.00055 0.00008
O31 0.00042 0.00049 0.00069
O32 -0.00601 0.00082 -0.00239
O33 -0.00050 0.00088 0.00057
O34 -0.00008 0.00039 0.00099
O35 -0.00036 -0.00008 0.00027
O36 -0.00085 0.00315 -0.00431

O4 moved by 0.00086 0.01498 0.00000; energy -94700.641379
Rb1 0.00057 -0.00307 -0.00270
Rb2 -0.00047 0.00195 0.00016
Rb3 0.00028 -0.00200 0.00017
Rb4 0.00102 0.00003 -0.00374
Tl1 -0.00076 0.00259 0.00633
Tl2 -0.00198 0.00557 -0.00356
Tl3 -0.00461 0.00350 -0.00383
Tl4 -0.00094 -0.00188 0.00691
K1 0.00030 0.00506 -0.00034
K2 0.00005 -0.00078 0.00102
K3 -0.00113 -0.00641 -0.00058
K4 -0.00105 -0.00572 -0.00120
P1 -0.01181 0.11695 0.05773
P2 0.00158 -0.00204 -0.00277
P3 0.00009 -0.00337 -0.00253
P4 0.05149 0.23772 0.05946
P5 0.03876 -0.00305 0.01287
P6 0.00061 0.00071 0.00692
P7 -0.00187 -0.00009 -0.00718
P8 -0.00057 -0.01488 -0.00116
P9 0.00625 -0.01045 0.00141
P10 0.00159 0.00231 0.00065
P11 -0.00034 0.00141 -0.00476
P12 0.00819 -0.01491 0.01424
O1 -0.03665 0.01315 0.00570
O2 -0.00240 0.00298 0.00098
O3 -0.00021 -0.00001 -0.00272
O4 -0.00710 -0.51631 -0.21059
O5 -0.00744 -0.00486 -0.00310
O6 0.00120 0.00012 0.00178
O7 -0.00024 -0.00101 0.00074
O8 0.02846 0.02938 0.01080
O9 -0.00542 -0.01916 0.00507
O10 0.00016 0.00087 0.00261
O11 -0.00045 0.00221 -0.00010
O12 -0.00583 0.03221 0.03404
O13 -0.02460 0.05586 -0.02096
O14 0.00005 -0.00100 0.00085
O15 0.00101 0.00090 0.00261
O16 -0.00377 0.00911 0.00212
O17 0.00026 0.00573 -0.00103
O18 -0.00022 0.00119 -0.00152
O19 0.00096 0.00065 0.00092
O20 0.00097 0.00762 -0.00012
O21 -0.00565 0.00394 -0.00682
O22 -0.00126 0.00241 -0.00268
O23 0.00066 0.00010 0.00301
O24 -0.00084 0.00400 0.00036
O25 -0.00318 0.00405 -0.00185
O26 -0.00119 -0.00140 0.00020
O27 0.00049 -0.00004 0.00306
O28 -0.00357 0.00643 0.00166
O29 -0.00429 0.05453 0.04630
O30 0.00019 -0.00152 0.00063
O31 -0.00021 -0.00108 0.00287
O32 -0.00282 0.00064 -0.00270
O33 -0.00113 0.00443 -0.00033
O34 0.00012 -0.00270 -0.00002
O35 0.00052 -0.00360 0.00147
O36 -0.00176 0.00106 -0.00673

O4 moved by -0.00086 -0.01498 0.00000; energy -94700.641503
Rb1 -0.00108 0.00241 0.00264
Rb2 0.00040 -0.00207 0.00004
Rb3 -0.00006 0.00134 -0.00013
Rb4 -0.00047 0.00021 0.00323
Tl1 0.00051 -0.00305 -0.00648
Tl2 0.00193 -0.00587 0.00360
Tl3 0.00424 -0.00352 0.00416
Tl4 0.00064 0.00235 -0.00696
K1 -0.00062 -0.00471 0.00048
K2 0.00022 0.00089 -0.00084
K3 0.00087 0.00659 0.00046
K4 0.00075 0.00563 0.00050
P1 0.01737 -0.12211 -0.06126
P2 0.00249 0.00128 0.00719
P3 -0.00135 0.00375 -0.00201
P4 -0.04439 -0.21122 -0.05655
P5 -0.03698 0.00425 -0.01052
P6 0.00162 0.00387 0.00102
P7 -0.00154 -0.00425 0.00064
P8 0.00029 0.01442 -0.00162
P9 -0.00199 0.01256 0.00257
P10 0.00226 -0.00340 0.00348
P11 0.00027 -0.00437 0.00022
P12 -0.01047 0.00905 -0.02047
O1 0.03506 -0.00750 -0.00402
O2 -0.00202 -0.00175 -0.00205
O3 0.00131 -0.00257 -0.00021
O4 -0.00220 0.49099 0.20493
O5 0.00741 0.00473 0.00392
O6 -0.00010 -0.00012 -0.00192
O7 0.00032 0.00133 -0.00066
O8 -0.02924 -0.02742 -0.00833
O9 0.00556 0.01959 -0.00352
O10 0.00075 -0.00044 -0.00360
O11 0.00015 -0.00113 0.00117
O12 0.00554 -0.03152 -0.03050
O13 0.02397 -0.05504 0.02085
O14 0.00058 -0.00085 -0.00104
O15 -0.00114 0.00319 -0.00078
O16 0.00403 -0.00810 -0.00264
O17 -0.00061 -0.00413 0.00082
O18 -0.00078 -0.00183 0.00062
O19 0.00058 -0.00287 0.00047
O20 -0.00065 -0.00773 -0.00136
O21 0.00579 -0.00402 0.00680
O22 0.00067 -0.00262 0.00195
O23 -0.00033 0.00025 -0.00279
O24 -0.00078 -0.00388 -0.00042
O25 0.00228 -0.00575 0.00354
O26 -0.00110 0.00210 -0.00048
O27 -0.00188 0.00215 -0.00143
O28 0.00084 -0.00689 0.00028
O29 0.00292 -0.05636 -0.04814
O30 -0.00112 0.00061 -0.00097
O31 0.00053 0.00143 -0.00213
O32 0.00390 0.00006 0.00326
O33 0.00158 -0.00423 -0.00008
O34 0.00053 0.00339 0.00030
O35 -0.00041 0.00337 -0.00192
O36 0.00316 -0.00047 0.00674

O4 moved by 0.00156 0.00092 0.01489; energy -94700.642563
Rb1 0.00070 -0.00249 -0.00277
Rb2 -0.00162 0.00252 -0.00298
Rb3 0.00022 -0.00084 -0.00074
Rb4 0.00132 -0.00185 -0.00420
Tl1 0.00231 0.00458 0.00459
Tl2 -0.00240 0.00310 -0.00652
Tl3 -0.00388 0.00028 -0.00066
Tl4 -0.00102 0.00077 0.00576
K1 0.00200 0.00196 0.00044
K2 0.00017 -0.00004 -0.00025
K3 -0.00072 -0.00292 -0.00016
K4 -0.00119 -0.00311 -0.00006
P1 -0.04434 0.07055 0.18596
P2 0.00031 -0.00117 -0.00366
P3 -0.00108 -0.00128 -0.00561
P4 0.01292 0.05548 0.08934
P5 0.00487 0.00213 0.00888
P6 0.00051 0.00131 0.00149
P7 -0.00245 -0.00195 -0.00850
P8 0.00241 -0.00498 0.00293
P9 0.00497 -0.00400 0.00506
P10 0.00242 -0.00014 -0.00331
P11 0.00002 0.00035 -0.00863
P12 0.00191 -0.00787 0.01789
O1 -0.01828 0.01185 -0.01324
O2 -0.00208 0.00245 0.00171
O3 0.00117 -0.00127 -0.00011
O4 0.06485 -0.23731 -0.34496
O5 -0.00037 -0.00372 -0.00261
O6 0.00174 0.00067 0.00257
O7 0.00013 -0.00075 0.00208
O8 0.01891 0.02522 -0.00969
O9 -0.02386 0.00964 0.05394
O10 0.00001 0.00085 0.00232
O11 -0.00034 0.00049 0.00183
O12 -0.00833 0.05232 0.03142
O13 -0.00258 -0.01116 -0.01376
O14 0.00005 -0.00003 0.00231
O15 0.00119 0.00122 0.00371
O16 -0.00037 0.00144 -0.00341
O17 -0.00023 0.00225 -0.00178
O18 -0.00012 0.00044 0.00043
O19 0.00109 0.00009 0.00194
O20 -0.00088 0.00109 -0.00305
O21 -0.00070 0.00065 -0.00226
O22 -0.00042 0.00063 0.00090
O23 0.00061 -0.00002 0.00304
O24 -0.00103 0.00120 -0.00136
O25 -0.00275 0.00159 -0.00220
O26 -0.00158 0.00089 0.00258
O27 0.00074 -0.00019 0.00414
O28 -0.00276 0.00174 -0.00178
O29 -0.00425 0.03182 0.01102
O30 0.00012 -0.00101 0.00200
O31 0.00038 0.00000 0.00430
O32 -0.00188 0.00080 -0.00466
O33 -0.00058 0.00318 -0.00159
O34 -0.00066 -0.00106 0.00220
O35 -0.00094 -0.00279 0.00317
O36 0.00567 -0.00357 -0.00542

O4 moved by -0.00156 -0.00092 -0.01489; energy -94700.642519
Rb1 -0.00123 0.00186 0.00278
Rb2 0.00161 -0.00273 0.00322
Rb3 0.00000 0.00020 0.00078
Rb4 -0.00080 0.00216 0.00377
Tl1 -0.00261 -0.00521 -0.00492
Tl2 0.00237 -0.00350 0.00661
Tl3 0.00356 -0.00031 0.00100
Tl4 0.00077 -0.00013 -0.00597
K1 -0.00231 -0.00171 -0.00028
K2 0.00010 0.00017 0.00043
K3 0.00048 0.00320 0.00002
K4 0.00091 0.00311 -0.00061
P1 0.05440 -0.08291 -0.19547
P2 0.00375 0.00040 0.00822
P3 -0.00017 0.00170 0.00109
P4 -0.01149 -0.05195 -0.09610
P5 -0.00422 -0.00094 -0.00688
P6 0.00173 0.00332 0.00648
P7 -0.00094 -0.00234 0.00203
P8 -0.00274 0.00478 -0.00571
P9 -0.00081 0.00632 -0.00111
P10 0.00142 -0.00099 0.00750
P11 -0.00009 -0.00339 0.00419
P12 -0.00435 0.00223 -0.02447
O1 0.01695 -0.00666 0.01540
O2 -0.00233 -0.00124 -0.00280
O3 -0.00006 -0.00131 -0.00283
O4 -0.07375 0.24567 0.35744
O5 0.00052 0.00378 0.00353
O6 -0.00064 -0.00066 -0.00277
O7 -0.00004 0.00112 -0.00203
O8 -0.02084 -0.02401 0.01142
O9 0.02536 -0.00941 -0.05571
O10 0.00091 -0.00042 -0.00339
O11 0.00004 0.00057 -0.00075
O12 0.00799 -0.05149 -0.02863
O13 0.00282 0.00919 0.01487
O14 0.00059 -0.00185 -0.00254
O15 -0.00134 0.00289 -0.00191
O16 0.00077 -0.00059 0.00283
O17 -0.00012 -0.00071 0.00161
O18 -0.00089 -0.00111 -0.00134
O19 0.00044 -0.00235 -0.00057
O20 0.00121 -0.00130 0.00157
O21 0.00102 -0.00082 0.00247
O22 -0.00017 -0.00086 -0.00166
O23 -0.00029 0.00035 -0.00285
O24 -0.00057 -0.00115 0.00128
O25 0.00193 -0.00339 0.00395
O26 -0.00071 -0.00017 -0.00290
O27 -0.00215 0.00233 -0.00258
O28 0.00005 -0.00234 0.00371
O29 0.00290 -0.03318 -0.01179
O30 -0.00106 0.00012 -0.00237
O31 -0.00009 0.00032 -0.00363
O32 0.00304 -0.00012 0.00530
O33 0.00105 -0.00307 0.00121
O34 0.00132 0.00178 -0.00194
O35 0.00109 0.00264 -0.00368
O36 -0.00426 0.00409 0.00554

O5 moved by 0.01500 -0.00001 0.00000; energy -94700.643138
Rb1 0.00005 -0.00051 -0.00094
Rb2 -0.00126 0.00024 0.00206
Rb3 0.00110 -0.00049 0.00075
Rb4 0.00005 -0.00007 -0.00021
Tl1 -0.00133 -0.00053 0.00175
Tl2 -0.00057 0.00036 -0.00107
Tl3 0.00102 -0.00297 -0.00047
Tl4 0.00005 0.00034 -0.00046
K1 0.00224 0.00073 -0.00081
K2 0.00020 -0.00006 -0.00021
K3 -0.00145 -0.00082 0.00082
K4 -0.00106 -0.00042 -0.00071
P1 -0.00431 0.00552 0.00763
P2 0.00080 -0.00057 0.00046
P3 -0.00062 0.00178 -0.00559
P4 -0.01717 0.01997 -0.03098
P5 0.24258 0.27172 -0.00468
P6 0.00073 0.00254 0.00268
P7 -0.00137 -0.00186 -0.00408
P8 -0.00084 -0.00437 -0.00369
P9 0.00519 0.00082 0.00283
P10 0.00200 -0.00135 0.00129
P11 0.00086 -0.00069 -0.00624
P12 -0.00318 -0.00385 -0.00267
O1 0.00165 0.00207 0.00070
O2 -0.00223 0.00087 0.00058
O3 0.00180 -0.00211 0.00010
O4 0.00528 -0.00752 -0.00130
O5 -0.27745 -0.32058 0.00004
O6 0.00130 0.00024 0.00035
O7 -0.00077 -0.00031 0.00089
O8 0.00952 -0.00220 0.00339
O9 0.00409 0.00106 -0.00241
O10 0.00062 0.00001 0.00004
O11 0.00178 -0.00298 0.00472
O12 0.00084 -0.00207 0.00784
O13 0.05778 0.02641 0.02321
O14 0.00026 -0.00095 0.00041
O15 -0.00011 0.00214 0.00118
O16 -0.00964 0.00066 -0.00186
O17 -0.00125 -0.00082 -0.00114
O18 -0.00018 -0.00026 -0.00011
O19 0.00024 -0.00196 0.00141
O20 -0.00113 0.00101 -0.00008
O21 -0.00970 0.01616 -0.00258
O22 -0.00029 -0.00007 0.00030
O23 -0.00010 0.00059 0.00087
O24 -0.00124 0.00086 0.00105
O25 -0.00226 0.00087 0.00038
O26 -0.00145 0.00089 0.00108
O27 -0.00012 0.00070 0.00208
O28 -0.00147 -0.00014 0.00075
O29 -0.00113 -0.00099 -0.00172
O30 -0.00020 -0.00029 0.00008
O31 -0.00013 -0.00003 0.00080
O32 0.00119 0.00159 -0.00028
O33 0.00006 0.00050 -0.00058
O34 -0.00018 0.00058 0.00052
O35 -0.00055 0.00049 0.00202
O36 0.00148 0.00012 -0.00021

O5 moved by -0.01500 0.00001 0.00000; energy -94700.643160
Rb1 -0.00057 -0.00014 0.00094
Rb2 0.00127 -0.00042 -0.00185
Rb3 -0.00090 -0.00015 -0.00073
Rb4 0.00048 0.00036 -0.00025
Tl1 0.00067 0.00010 -0.00212
Tl2 0.00054 -0.00073 0.00115
Tl3 -0.00142 0.00304 0.00085
Tl4 -0.00030 0.00033 0.00029
K1 -0.00257 -0.00049 0.00100
K2 0.00006 0.00019 0.00039
K3 0.00124 0.00106 -0.00097
K4 0.00076 0.00036 0.00002
P1 0.00650 -0.00713 -0.00474
P2 0.00327 -0.00020 0.00407
P3 -0.00064 -0.00141 0.00111
P4 0.01837 -0.01958 0.02362
P5 -0.23779 -0.25485 0.00674
P6 0.00152 0.00207 0.00529
P7 -0.00204 -0.00245 -0.00242
P8 0.00062 0.00440 0.00097
P9 -0.00109 0.00145 0.00111
P10 0.00185 0.00025 0.00288
P11 -0.00096 -0.00233 0.00182
P12 0.00076 -0.00176 -0.00390
O1 -0.00309 0.00303 0.00120
O2 -0.00218 0.00034 -0.00168
O3 -0.00072 -0.00045 -0.00306
O4 -0.00522 0.00795 -0.00027
O5 0.27294 0.30423 0.00071
O6 -0.00021 -0.00023 -0.00053
O7 0.00087 0.00067 -0.00085
O8 -0.01146 0.00343 -0.00118
O9 -0.00364 -0.00087 0.00307
O10 0.00031 0.00042 -0.00110
O11 -0.00212 0.00411 -0.00371
O12 -0.00076 0.00162 -0.00571
O13 -0.05596 -0.02683 -0.02173
O14 0.00037 -0.00092 -0.00063
O15 -0.00003 0.00195 0.00063
O16 0.00979 -0.00048 0.00100
O17 0.00094 0.00240 0.00097
O18 -0.00083 -0.00040 -0.00081
O19 0.00131 -0.00028 -0.00005
O20 0.00137 -0.00123 -0.00141
O21 0.00951 -0.01642 0.00273
O22 -0.00031 -0.00015 -0.00105
O23 0.00043 -0.00027 -0.00066
O24 -0.00034 -0.00085 -0.00118
O25 0.00146 -0.00272 0.00138
O26 -0.00083 -0.00018 -0.00140
O27 -0.00129 0.00143 -0.00051
O28 -0.00124 -0.00045 0.00118
O29 -0.00021 0.00081 0.00132
O30 -0.00074 -0.00061 -0.00044
O31 0.00044 0.00036 -0.00010
O32 -0.00004 -0.00092 0.00091
O33 0.00042 -0.00036 0.00019
O34 0.00083 0.00013 -0.00025
O35 0.00070 -0.00068 -0.00256
O36 -0.00009 0.00044 0.00030

O5 moved by 0.00086 0.01498 0.00000; energy -94700.640170
Rb1 -0.00056 0.00041 -0.00147
Rb2 0.00008 0.00348 0.00026
Rb3 0.00155 -0.00251 0.00225
Rb4 -0.00018 -0.00059 -0.00105
Tl1 -0.00770 0.00761 -0.00260
Tl2 -0.00024 0.00054 -0.00027
Tl3 -0.00116 -0.00439 -0.00071
Tl4 0.00014 -0.00285 0.00064
K1 0.00013 0.00381 0.00078
K2 0.00037 -0.00110 -0.00027
K3 -0.00207 -0.00393 0.00074
K4 0.00027 -0.00013 -0.00131
P1 0.00227 -0.00112 0.00123
P2 0.00190 0.00111 0.00117
P3 -0.00068 -0.00089 -0.00074
P4 -0.00221 0.02021 -0.01392
P5 0.30287 0.57884 -0.01542
P6 0.00055 -0.00042 0.00332
P7 -0.00115 -0.00212 -0.00829
P8 -0.00568 -0.03165 -0.00649
P9 0.00930 -0.00928 0.00715
P10 0.00146 -0.00003 0.00144
P11 0.00026 0.00284 -0.00580
P12 -0.00605 -0.00912 -0.00057
O1 -0.00003 0.00388 -0.00026
O2 -0.00224 0.00005 -0.00090
O3 0.00055 -0.00060 -0.00181
O4 -0.00488 -0.00464 -0.00376
O5 -0.34540 -0.66216 0.00145
O6 0.00074 -0.00056 0.00018
O7 -0.00088 -0.00200 0.00035
O8 0.00291 -0.00319 0.00295
O9 -0.00182 -0.00130 0.00086
O10 0.00039 -0.00092 -0.00003
O11 0.00129 0.00018 -0.00019
O12 -0.00008 -0.00412 0.00332
O13 0.01963 -0.00918 0.01075
O14 0.00005 0.00085 0.00211
O15 0.00032 0.00194 0.00193
O16 0.01498 0.06180 0.02970
O17 -0.00144 0.00336 -0.00194
O18 0.00004 0.00055 -0.00031
O19 0.00049 -0.00024 0.00051
O20 0.00570 0.00668 0.00113
O21 0.02267 0.02876 -0.01306
O22 -0.00046 0.00086 -0.00008
O23 -0.00147 0.00299 0.00442
O24 -0.00278 0.00690 0.00525
O25 -0.00553 0.00753 -0.00309
O26 -0.00122 -0.00052 0.00037
O27 0.00025 -0.00026 0.00225
O28 -0.00157 0.00435 0.00176
O29 -0.00224 0.00076 -0.00136
O30 -0.00020 -0.00037 0.00003
O31 -0.00023 0.00002 0.00170
O32 0.00309 0.00398 -0.00244
O33 0.00248 0.00700 -0.00329
O34 -0.00009 0.00060 0.00025
O35 0.00128 -0.00285 0.00257
O36 0.00226 0.00117 -0.00135

O5 moved by -0.00086 -0.01498 0.00000; energy -94700.640417
Rb1 0.00003 -0.00103 0.00145
Rb2 -0.00012 -0.00365 -0.00009
Rb3 -0.00131 0.00187 -0.00219
Rb4 0.00072 0.00085 0.00060
Tl1 0.00735 -0.00824 0.00230
Tl2 0.00021 -0.00093 0.00037
Tl3 0.00078 0.00418 0.00097
Tl4 -0.00040 0.00348 -0.00082
K1 -0.00047 -0.00355 -0.00058
K2 -0.00010 0.00122 0.00043
K3 0.00180 0.00419 -0.00088
K4 -0.00054 0.00011 0.00064
P1 -0.00004 -0.00068 0.00171
P2 0.00216 -0.00186 0.00333
P3 -0.00059 0.00134 -0.00382
P4 0.00346 -0.02023 0.00696
P5 -0.26859 -0.53142 0.01692
P6 0.00169 0.00504 0.00462
P7 -0.00226 -0.00223 0.00185
P8 0.00527 0.03115 0.00373
P9 -0.00502 0.01156 -0.00319
P10 0.00239 -0.00111 0.00275
P11 -0.00032 -0.00587 0.00130
P12 0.00369 0.00344 -0.00600
O1 -0.00147 0.00127 0.00214
O2 -0.00217 0.00115 -0.00018
O3 0.00057 -0.00199 -0.00111
O4 0.00494 0.00523 0.00220
O5 0.31137 0.61453 -0.00040
O6 0.00035 0.00056 -0.00036
O7 0.00096 0.00234 -0.00029
O8 -0.00488 0.00450 -0.00083
O9 0.00231 0.00163 -0.00023
O10 0.00053 0.00133 -0.00101
O11 -0.00157 0.00084 0.00131
O12 0.00021 0.00369 -0.00131
O13 -0.01980 0.00736 -0.01002
O14 0.00058 -0.00272 -0.00233
O15 -0.00047 0.00217 -0.00014
O16 -0.01425 -0.05938 -0.02920
O17 0.00106 -0.00184 0.00175
O18 -0.00104 -0.00121 -0.00060
O19 0.00104 -0.00203 0.00088
O20 -0.00529 -0.00680 -0.00260
O21 -0.02170 -0.02820 0.01259
O22 -0.00014 -0.00109 -0.00066
O23 0.00182 -0.00266 -0.00427
O24 0.00115 -0.00674 -0.00524
O25 0.00466 -0.00926 0.00480
O26 -0.00107 0.00125 -0.00066
O27 -0.00165 0.00239 -0.00066
O28 -0.00117 -0.00491 0.00018
O29 0.00092 -0.00086 0.00094
O30 -0.00075 -0.00052 -0.00039
O31 0.00055 0.00033 -0.00102
O32 -0.00198 -0.00333 0.00309
O33 -0.00207 -0.00690 0.00290
O34 0.00075 0.00013 0.00002
O35 -0.00117 0.00271 -0.00306
O36 -0.00089 -0.00059 0.00145

O5 moved by 0.00156 0.00092 0.01489; energy -94700.644453
Rb1 -0.00054 -0.00078 -0.00218
Rb2 0.00187 -0.00110 -0.00364
Rb3 -0.00062 0.00082 -0.00135
Rb4 0.00016 -0.00006 -0.00063
Tl1 0.00071 -0.00128 0.00578
Tl2 -0.00023 0.00032 -0.00197
Tl3 -0.00050 0.00106 0.00399
Tl4 -0.00054 0.00038 -0.00019
K1 -0.00011 0.00097 0.00416
K2 0.00030 -0.00003 -0.00086
K3 0.00059 0.00111 0.00144
K4 0.00026 -0.00089 -0.00069
P1 0.00018 0.00147 0.01076
P2 0.00242 -0.00107 -0.00284
P3 -0.00044 0.00104 -0.00650
P4 -0.00913 0.00512 -0.00596
P5 0.03389 0.03847 0.09544
P6 0.00072 0.00250 0.00092
P7 -0.00207 -0.00149 -0.00639
P8 -0.00487 -0.01856 -0.00140
P9 0.00508 0.00043 0.00743
P10 0.00171 -0.00122 -0.00228
P11 -0.00096 -0.00212 -0.00786
P12 -0.00001 -0.00186 -0.00122
O1 -0.00107 0.00232 -0.00124
O2 -0.00243 0.00178 0.00172
O3 0.00136 -0.00204 0.00055
O4 0.00347 -0.00448 -0.00422
O5 -0.04664 -0.06773 -0.09312
O6 0.00048 0.00025 0.00177
O7 0.00068 0.00049 0.00201
O8 0.00045 0.00037 -0.00062
O9 0.00033 0.00259 -0.00310
O10 -0.00071 0.00105 0.00250
O11 -0.00043 -0.00125 0.00349
O12 0.00412 -0.00068 0.00330
O13 0.02162 0.01120 -0.01124
O14 0.00025 -0.00058 0.00146
O15 0.00073 0.00159 0.00268
O16 0.01033 0.05614 0.00947
O17 -0.00123 0.00026 -0.00246
O18 -0.00017 -0.00026 0.00073
O19 0.00071 -0.00166 0.00187
O20 0.00382 0.00380 -0.00108
O21 -0.01653 -0.03550 -0.00531
O22 -0.00058 0.00003 0.00115
O23 -0.00024 -0.00012 0.00215
O24 -0.00147 0.00412 0.00277
O25 -0.00299 0.00404 -0.00455
O26 -0.00140 0.00182 0.00226
O27 0.00032 0.00054 0.00335
O28 -0.00190 -0.00108 -0.00062
O29 -0.00166 -0.00070 -0.00257
O30 -0.00014 -0.00043 0.00111
O31 -0.00005 0.00027 0.00188
O32 0.00024 -0.00093 -0.00165
O33 0.00107 0.00188 -0.00253
O34 0.00018 -0.00005 0.00245
O35 0.00087 -0.00004 0.00219
O36 0.00075 -0.00023 -0.00044

O5 moved by -0.00156 -0.00092 -0.01489; energy -94700.644436
Rb1 0.00002 0.00013 0.00216
Rb2 -0.00192 0.00091 0.00386
Rb3 0.00082 -0.00146 0.00137
Rb4 0.00038 0.00034 0.00017
Tl1 -0.00103 0.00073 -0.00604
Tl2 0.00020 -0.00069 0.00205
Tl3 0.00013 -0.00106 -0.00360
Tl4 0.00028 0.00028 0.00003
K1 -0.00037 -0.00082 -0.00347
K2 -0.00004 0.00017 0.00104
K3 -0.00081 -0.00084 -0.00158
K4 -0.00054 0.00085 0.00002
P1 0.00203 -0.00317 -0.00785
P2 0.00165 0.00029 0.00733
P3 -0.00082 -0.00063 0.00194
P4 0.01030 -0.00520 -0.00088
P5 -0.03540 -0.04173 -0.09410
P6 0.00153 0.00211 0.00703
P7 -0.00134 -0.00281 -0.00011
P8 0.00455 0.01845 -0.00137
P9 -0.00089 0.00187 -0.00346
P10 0.00214 0.00012 0.00642
P11 0.00089 -0.00092 0.00342
P12 -0.00236 -0.00376 -0.00532
O1 -0.00041 0.00281 0.00312
O2 -0.00199 -0.00055 -0.00279
O3 -0.00025 -0.00054 -0.00347
O4 -0.00343 0.00504 0.00261
O5 0.04952 0.07131 0.09432
O6 0.00061 -0.00025 -0.00195
O7 -0.00060 -0.00013 -0.00195
O8 -0.00248 0.00094 0.00273
O9 0.00013 -0.00233 0.00376
O10 0.00162 -0.00061 -0.00353
O11 0.00012 0.00232 -0.00240
O12 -0.00391 0.00028 -0.00126
O13 -0.02167 -0.01268 0.01169
O14 0.00038 -0.00130 -0.00167
O15 -0.00086 0.00250 -0.00086
O16 -0.01004 -0.05458 -0.00996
O17 0.00088 0.00128 0.00227
O18 -0.00083 -0.00040 -0.00163
O19 0.00083 -0.00059 -0.00048
O20 -0.00349 -0.00400 -0.00040
O21 0.01683 0.03563 0.00546
O22 -0.00001 -0.00026 -0.00189
O23 0.00057 0.00044 -0.00194
O24 -0.00012 -0.00405 -0.00284
O25 0.00215 -0.00580 0.00626
O26 -0.00089 -0.00111 -0.00256
O27 -0.00173 0.00159 -0.00177
O28 -0.00083 0.00049 0.00254
O29 0.00033 0.00055 0.00216
O30 -0.00080 -0.00047 -0.00146
O31 0.00036 0.00006 -0.00118
O32 0.00088 0.00159 0.00228
O33 -0.00062 -0.00176 0.00214
O34 0.00049 0.00075 -0.00216
O35 -0.00076 -0.00013 -0.00271
O36 0.00062 0.00079 0.00052

O6 moved by 0.01500 -0.00001 0.00000; energy -94700.638785
Rb1 0.00416 -0.00333 0.00389
Rb2 0.00257 0.00028 0.00009
Rb3 -0.00140 -0.00034 -0.00020
Rb4 0.00085 0.00034 -0.00049
Tl1 0.00002 -0.00030 -0.00164
Tl2 0.00322 -0.00783 -0.00255
Tl3 -0.00079 0.00030 -0.00039
Tl4 -0.00071 0.00001 -0.00064
K1 -0.00120 0.00227 0.00203
K2 -0.00003 -0.00161 0.00125
K3 0.00018 -0.00007 -0.00053
K4 0.00267 -0.00077 0.00021
P1 0.00113 -0.00139 0.00044
P2 0.75649 0.06997 -0.01335
P3 0.02078 -0.01480 -0.02004
P4 0.00354 0.00005 -0.00800
P5 -0.00090 0.00062 0.00133
P6 0.00228 0.00438 0.00537
P7 -0.00433 -0.00368 -0.00193
P8 -0.00183 -0.00024 -0.00182
P9 0.00193 0.00050 0.00094
P10 0.00010 0.00456 0.00361
P11 -0.03172 0.00220 -0.00867
P12 -0.00001 -0.00324 -0.00527
O1 -0.00085 0.00256 0.00157
O2 0.01598 0.03032 0.01635
O3 -0.00747 -0.00332 -0.00433
O4 -0.00044 0.00093 0.00040
O5 0.00078 0.00017 0.00027
O6 -0.87065 -0.06992 -0.00219
O7 0.00997 0.00287 0.00008
O8 -0.00291 0.00007 0.00178
O9 -0.00050 0.00038 0.00045
O10 0.03913 0.00106 -0.01417
O11 -0.00365 0.00092 0.00516
O12 0.00036 0.00092 0.00442
O13 0.00014 -0.00116 0.00155
O14 0.00085 -0.00017 -0.00110
O15 0.00114 0.00132 0.00101
O16 0.00082 0.00059 -0.00053
O17 0.00005 0.00126 0.00020
O18 -0.00027 -0.00137 -0.00107
O19 -0.00118 0.00443 0.00386
O20 0.00081 -0.00016 -0.00020
O21 0.00053 -0.00050 -0.00022
O22 -0.00182 -0.00100 -0.00068
O23 0.00050 0.00103 -0.00074
O24 0.00062 0.00018 0.00005
O25 -0.00013 -0.00090 0.00113
O26 0.00463 -0.00430 -0.00276
O27 0.05268 -0.01382 0.02800
O28 -0.00157 0.00076 0.00204
O29 -0.00041 0.00018 0.00025
O30 -0.00133 -0.00185 -0.00129
O31 0.00104 0.00194 -0.00056
O32 -0.00009 0.00004 0.00090
O33 0.00035 0.00017 0.00032
O34 0.00198 -0.00059 -0.00087
O35 0.00495 -0.00286 0.00466
O36 -0.00105 0.00190 0.00267

O6 moved by -0.01500 0.00001 0.00000; energy -94700.639149
Rb1 -0.00552 0.00292 -0.00424
Rb2 -0.00263 -0.00046 0.00018
Rb3 0.00161 -0.00032 0.00023
Rb4 -0.00031 -0.00005 0.00002
Tl1 -0.00028 -0.00025 0.00138
Tl2 -0.00333 0.00747 0.00265
Tl3 0.00041 -0.00029 0.00074
Tl4 0.00045 0.00063 0.00046
K1 0.00089 -0.00197 -0.00188
K2 0.00030 0.00172 -0.00107
K3 -0.00042 0.00030 0.00039
K4 -0.00292 0.00075 -0.00094
P1 0.00105 -0.00027 0.00247
P2 -0.67789 -0.06208 0.01736
P3 -0.02181 0.01521 0.01543
P4 -0.00243 0.00010 0.00087
P5 0.00195 0.00050 0.00080
P6 -0.00014 0.00025 0.00257
P7 0.00089 -0.00063 -0.00454
P8 0.00148 -0.00007 -0.00092
P9 0.00228 0.00174 0.00302
P10 0.00374 -0.00556 0.00061
P11 0.03147 -0.00518 0.00416
P12 -0.00236 -0.00242 -0.00131
O1 -0.00060 0.00256 0.00032
O2 -0.02012 -0.02850 -0.01720
O3 0.00856 0.00069 0.00139
O4 0.00046 -0.00042 -0.00200
O5 -0.00072 -0.00013 0.00058
O6 0.79577 0.06082 0.00247
O7 -0.00986 -0.00250 0.00001
O8 0.00095 0.00121 0.00038
O9 0.00096 -0.00014 0.00020
O10 -0.03732 -0.00060 0.01255
O11 0.00331 0.00013 -0.00408
O12 -0.00020 -0.00138 -0.00236
O13 -0.00011 -0.00032 -0.00070
O14 -0.00020 -0.00170 0.00087
O15 -0.00125 0.00276 0.00080
O16 -0.00046 0.00032 -0.00003
O17 -0.00040 0.00030 -0.00039
O18 -0.00069 0.00073 0.00016
O19 0.00271 -0.00664 -0.00245
O20 -0.00048 -0.00001 -0.00128
O21 -0.00027 0.00037 0.00034
O22 0.00124 0.00074 -0.00006
O23 -0.00017 -0.00069 0.00093
O24 -0.00222 -0.00008 -0.00015
O25 -0.00072 -0.00086 0.00059
O26 -0.00690 0.00492 0.00244
O27 -0.05301 0.01554 -0.02568
O28 -0.00116 -0.00132 -0.00010
O29 -0.00092 -0.00034 -0.00066
O30 0.00038 0.00092 0.00092
O31 -0.00072 -0.00162 0.00125
O32 0.00122 0.00063 -0.00027
O33 0.00010 -0.00003 -0.00072
O34 -0.00127 0.00129 0.00112
O35 -0.00476 0.00262 -0.00505
O36 0.00241 -0.00132 -0.00255

O6 moved by 0.00086 0.01498 0.00000; energy -94700.644408
Rb1 -0.00318 0.00249 -0.00029
Rb2 0.00053 0.00316 -0.00157
Rb3 -0.00043 -0.00068 -0.00152
Rb4 0.00040 -0.00151 0.00010
Tl1 -0.00046 0.00104 -0.00079
Tl2 -0.00005 0.00260 0.00074
Tl3 -0.00020 -0.00039 0.00016
Tl4 -0.00030 -0.00218 -0.00004
K1 0.00010 0.00093 -0.00030
K2 -0.00014 -0.00313 0.00166
K3 0.00012 -0.00045 -0.00100
K4 -0.00058 0.00028 0.00279
P1 0.00065 -0.00154 0.00041
P2 0.09416 0.09513 0.00270
P3 0.00584 -0.01650 -0.02604
P4 0.00100 0.00163 -0.00679
P5 -0.00027 0.00199 0.00056
P6 0.00599 -0.01226 0.00703
P7 -0.00181 -0.00887 -0.00296
P8 -0.00047 0.00030 0.00002
P9 0.00243 -0.00043 0.00077
P10 0.00250 -0.00129 0.00529
P11 0.00573 -0.00018 -0.00092
P12 -0.00005 -0.00457 -0.00674
O1 -0.00061 0.00258 0.00193
O2 0.04121 0.02611 0.01828
O3 -0.00247 0.00993 -0.00010
O4 0.00003 0.00042 -0.00008
O5 0.00030 -0.00054 0.00068
O6 -0.11046 -0.10073 -0.00075
O7 -0.00221 -0.00411 0.00024
O8 -0.00139 -0.00038 0.00211
O9 0.00006 0.00005 0.00049
O10 -0.00295 -0.01993 0.00193
O11 -0.00086 -0.00033 0.00735
O12 0.00068 -0.00197 0.00277
O13 0.00069 -0.00153 0.00165
O14 0.00063 0.00699 0.00069
O15 -0.00109 0.00381 -0.00042
O16 0.00040 -0.00031 -0.00057
O17 0.00012 0.00131 0.00011
O18 -0.00184 0.00204 -0.00113
O19 0.00119 0.00547 0.00396
O20 0.00017 0.00034 -0.00110
O21 0.00016 -0.00103 0.00058
O22 -0.00168 0.00554 -0.00247
O23 -0.00003 0.00293 -0.00038
O24 -0.00044 0.00016 -0.00111
O25 -0.00068 -0.00054 0.00057
O26 -0.00139 -0.00040 -0.00067
O27 -0.02679 -0.00403 -0.01114
O28 -0.00163 0.00196 0.00270
O29 -0.00048 0.00045 -0.00001
O30 -0.00177 0.00044 -0.00163
O31 0.00135 0.00325 -0.00124
O32 -0.00034 0.00061 0.00116
O33 0.00027 0.00080 0.00040
O34 0.00313 0.00124 -0.00074
O35 -0.00100 0.00017 -0.00163
O36 -0.00178 0.00366 0.00434

O6 moved by -0.00086 -0.01498 0.00000; energy -94700.644398
Rb1 0.00267 -0.00315 0.00027
Rb2 -0.00058 -0.00332 0.00182
Rb3 0.00065 0.00005 0.00156
Rb4 0.00013 0.00177 -0.00057
Tl1 0.00019 -0.00158 0.00055
Tl2 0.00000 -0.00336 -0.00081
Tl3 -0.00016 0.00038 0.00021
Tl4 0.00007 0.00285 -0.00010
K1 -0.00041 -0.00069 0.00041
K2 0.00040 0.00327 -0.00149
K3 -0.00036 0.00070 0.00086
K4 0.00028 -0.00029 -0.00348
P1 0.00154 -0.00015 0.00254
P2 -0.09401 -0.09814 0.00188
P3 -0.00713 0.01697 0.02149
P4 0.00012 -0.00153 -0.00029
P5 0.00134 -0.00088 0.00156
P6 -0.00370 0.01688 0.00093
P7 -0.00155 0.00455 -0.00358
P8 0.00017 -0.00058 -0.00282
P9 0.00177 0.00270 0.00321
P10 0.00136 0.00005 -0.00119
P11 -0.00549 -0.00287 -0.00346
P12 -0.00236 -0.00108 0.00025
O1 -0.00086 0.00256 -0.00007
O2 -0.04453 -0.02437 -0.01901
O3 0.00361 -0.01233 -0.00271
O4 -0.00001 0.00011 -0.00154
O5 -0.00025 0.00058 0.00017
O6 0.11488 0.10243 0.00020
O7 0.00226 0.00444 -0.00020
O8 -0.00055 0.00167 0.00003
O9 0.00040 0.00020 0.00014
O10 0.00353 0.02035 -0.00298
O11 0.00056 0.00137 -0.00626
O12 -0.00055 0.00156 -0.00072
O13 -0.00067 0.00006 -0.00080
O14 -0.00002 -0.00887 -0.00087
O15 0.00093 0.00031 0.00223
O16 -0.00006 0.00121 0.00002
O17 -0.00048 0.00023 -0.00030
O18 0.00081 -0.00272 0.00022
O19 0.00036 -0.00771 -0.00258
O20 0.00014 -0.00052 -0.00038
O21 0.00008 0.00090 -0.00046
O22 0.00108 -0.00574 0.00172
O23 0.00035 -0.00260 0.00061
O24 -0.00117 -0.00010 0.00105
O25 -0.00016 -0.00124 0.00116
O26 -0.00095 0.00121 0.00041
O27 0.02507 0.00639 0.01269
O28 -0.00109 -0.00256 -0.00080
O29 -0.00085 -0.00060 -0.00041
O30 0.00084 -0.00130 0.00130
O31 -0.00105 -0.00292 0.00196
O32 0.00149 0.00007 -0.00056
O33 0.00019 -0.00066 -0.00080
O34 -0.00253 -0.00050 0.00104
O35 0.00109 -0.00032 0.00107
O36 0.00321 -0.00314 -0.00433

O6 moved by 0.00156 0.00092 0.01489; energy -94700.644413
Rb1 0.00509 -0.00128 0.00493
Rb2 -0.00017 -0.00079 0.00635
Rb3 0.00000 -0.00131 -0.00043
Rb4 0.00025 0.00085 -0.00033
Tl1 -0.00043 -0.00046 -0.00307
Tl2 -0.00005 -0.00051 0.00458
Tl3 -0.00028 0.00075 -0.00132
Tl4 -0.00045 0.00018 -0.00064
K1 0.00036 -0.00138 -0.00157
K2 0.00021 -0.00051 0.00138
K3 -0.00001 -0.00026 -0.00125
K4 0.00062 0.00284 -0.00425
P1 0.00110 -0.00059 -0.00305
P2 0.05966 0.01551 0.09804
P3 0.00028 -0.01112 -0.00618
P4 0.00057 -0.00147 -0.01080
P5 -0.00037 0.00016 -0.00441
P6 0.00246 -0.00055 0.01224
P7 -0.00165 -0.00154 -0.00099
P8 -0.00069 -0.00005 -0.00464
P9 0.00174 0.00132 -0.00064
P10 0.00245 0.00282 0.00750
P11 -0.01638 0.00320 -0.00327
P12 -0.00075 -0.00288 -0.00587
O1 -0.00009 0.00212 0.00270
O2 0.01735 0.01406 -0.01127
O3 -0.00199 0.00486 -0.00456
O4 -0.00018 0.00218 0.00193
O5 0.00056 0.00024 0.00223
O6 -0.09006 -0.01259 -0.09696
O7 0.00314 0.00145 -0.00069
O8 -0.00100 0.00121 0.00398
O9 0.00059 -0.00124 0.00301
O10 -0.03998 0.00065 -0.00543
O11 0.00090 0.00342 0.00243
O12 0.00012 0.00138 0.00480
O13 0.00131 -0.00152 0.00335
O14 0.00072 0.00020 -0.00262
O15 -0.00067 0.00182 -0.00045
O16 0.00001 0.00127 0.00199
O17 -0.00006 0.00102 0.00128
O18 -0.00093 -0.00045 -0.00230
O19 0.00112 0.00169 0.00075
O20 0.00067 -0.00035 0.00044
O21 -0.00019 0.00006 0.00293
O22 0.00012 -0.00164 -0.00337
O23 -0.00003 0.00062 -0.00037
O24 -0.00125 -0.00076 0.00128
O25 0.00032 -0.00132 0.00242
O26 0.00240 -0.00474 -0.00551
O27 0.05207 -0.01349 0.01083
O28 -0.00149 0.00031 0.00235
O29 -0.00047 -0.00022 0.00106
O30 -0.00156 -0.00103 -0.00233
O31 0.00026 -0.00121 -0.00205
O32 0.00016 0.00037 0.00158
O33 0.00018 -0.00037 0.00110
O34 0.00224 0.00019 -0.00216
O35 0.00259 -0.00251 0.00309
O36 -0.00044 0.00138 0.00219

O6 moved by -0.00156 -0.00092 -0.01489; energy -94700.644409
Rb1 -0.00573 0.00069 -0.00494
Rb2 -0.00003 0.00048 -0.00553
Rb3 0.00023 0.00066 0.00048
Rb4 0.00029 -0.00056 -0.00013
Tl1 0.00016 -0.00009 0.00282
Tl2 0.00000 0.00012 -0.00449
Tl3 -0.00008 -0.00074 0.00167
Tl4 0.00020 0.00048 0.00047
K1 -0.00067 0.00164 0.00168
K2 0.00006 0.00064 -0.00121
K3 -0.00024 0.00050 0.00112
K4 -0.00092 -0.00289 0.00358
P1 0.00108 -0.00106 0.00595
P2 -0.06075 -0.01678 -0.09450
P3 -0.00172 0.01161 0.00190
P4 0.00055 0.00162 0.00372
P5 0.00145 0.00094 0.00650
P6 -0.00022 0.00518 -0.00430
P7 -0.00174 -0.00275 -0.00551
P8 0.00039 -0.00026 0.00184
P9 0.00245 0.00092 0.00461
P10 0.00142 -0.00394 -0.00333
P11 0.01648 -0.00626 -0.00117
P12 -0.00165 -0.00276 -0.00069
O1 -0.00136 0.00300 -0.00081
O2 -0.02176 -0.01285 0.00982
O3 0.00313 -0.00742 0.00162
O4 0.00021 -0.00167 -0.00354
O5 -0.00051 -0.00021 -0.00137
O6 0.09570 0.01361 0.09724
O7 -0.00308 -0.00108 0.00074
O8 -0.00095 0.00006 -0.00184
O9 -0.00012 0.00147 -0.00235
O10 0.04118 -0.00029 0.00441
O11 -0.00115 -0.00231 -0.00140
O12 0.00001 -0.00184 -0.00277
O13 -0.00128 0.00005 -0.00250
O14 -0.00009 -0.00209 0.00241
O15 0.00053 0.00228 0.00226
O16 0.00034 -0.00035 -0.00253
O17 -0.00029 0.00055 -0.00148
O18 -0.00007 -0.00021 0.00139
O19 0.00044 -0.00399 0.00058
O20 -0.00035 0.00018 -0.00192
O21 0.00043 -0.00018 -0.00279
O22 -0.00071 0.00142 0.00264
O23 0.00035 -0.00029 0.00057
O24 -0.00035 0.00083 -0.00133
O25 -0.00117 -0.00044 -0.00069
O26 -0.00468 0.00544 0.00519
O27 -0.05291 0.01528 -0.00918
O28 -0.00124 -0.00088 -0.00042
O29 -0.00086 0.00006 -0.00147
O30 0.00061 0.00014 0.00197
O31 0.00003 0.00152 0.00275
O32 0.00097 0.00031 -0.00095
O33 0.00028 0.00051 -0.00150
O34 -0.00159 0.00053 0.00243
O35 -0.00247 0.00233 -0.00358
O36 0.00182 -0.00082 -0.00210

O7 moved by 0.01500 -0.00001 0.00000; energy -94700.643077
Rb1 0.00199 0.00024 -0.00091
Rb2 0.00468 -0.00119 0.00353
Rb3 0.00139 -0.00113 0.00009
Rb4 -0.00042 -0.00106 0.00026
Tl1 0.00017 0.00072 0.00182
Tl2 -0.00137 -0.00065 -0.00035
Tl3 0.00077 -0.00030 0.00101
Tl4 -0.00014 -0.00001 -0.00013
K1 0.00023 0.00004 -0.00046
K2 0.00043 0.00003 -0.00011
K3 -0.00056 -0.00017 -0.00004
K4 -0.00046 0.00030 -0.00078
P1 0.00098 -0.00003 0.00096
P2 -0.01408 0.01842 -0.02406
P3 -0.00659 0.00681 0.00119
P4 -0.00087 0.00059 -0.00432
P5 0.00075 0.00262 -0.00303
P6 -0.00135 0.00116 0.00457
P7 -0.00005 -0.00228 -0.00286
P8 -0.00007 -0.00097 -0.00131
P9 0.00280 0.00083 0.00158
P10 0.00179 -0.00160 0.00059
P11 0.25222 0.27564 0.00001
P12 -0.00134 -0.00318 -0.00365
O1 -0.00042 0.00239 0.00126
O2 0.00335 -0.00677 0.00030
O3 0.00372 -0.00172 -0.00146
O4 0.00018 -0.00003 -0.00072
O5 -0.00079 -0.00086 0.00121
O6 0.01044 -0.00278 0.00214
O7 -0.28423 -0.31983 -0.00831
O8 -0.00011 0.00075 0.00106
O9 0.00121 -0.00096 0.00133
O10 0.00064 -0.00137 0.00543
O11 0.00286 -0.00079 -0.00096
O12 0.00061 -0.00088 0.00104
O13 0.00102 -0.00148 0.00148
O14 0.00047 -0.00053 -0.00015
O15 -0.00109 0.00296 0.00075
O16 -0.00011 0.00065 0.00078
O17 -0.00047 0.00055 -0.00003
O18 0.00043 0.00093 -0.00100
O19 0.00061 -0.00230 0.00002
O20 0.00031 0.00026 -0.00080
O21 0.00045 0.00000 0.00333
O22 0.00063 -0.00032 -0.00063
O23 0.00025 0.00060 0.00005
O24 -0.00135 0.00041 -0.00017
O25 -0.00074 -0.00056 0.00080
O26 -0.01197 -0.00437 -0.00416
O27 0.04741 0.02620 0.02410
O28 -0.00147 -0.00001 0.00124
O29 -0.00110 -0.00030 -0.00023
O30 -0.00215 -0.00033 0.00029
O31 0.00022 -0.00090 -0.00021
O32 0.00073 0.00048 0.00025
O33 -0.00011 0.00052 0.00012
O34 0.00033 0.00053 0.00055
O35 -0.01135 0.01460 -0.00257
O36 0.00072 0.00045 0.00029

O7 moved by -0.01500 0.00001 0.00000; energy -94700.643057
Rb1 -0.00251 -0.00086 0.00087
Rb2 -0.00408 0.00082 -0.00306
Rb3 -0.00117 0.00046 -0.00005
Rb4 0.00093 0.00134 -0.00073
Tl1 -0.00047 -0.00124 -0.00204
Tl2 0.00136 0.00030 0.00045
Tl3 -0.00112 0.00029 -0.00063
Tl4 -0.00010 0.00065 -0.00004
K1 -0.00055 0.00024 0.00059
K2 -0.00017 0.00008 0.00029
K3 0.00031 0.00040 -0.00010
K4 0.00018 -0.00034 0.00011
P1 0.00121 -0.00162 0.00195
P2 0.01812 -0.01947 0.02882
P3 0.00531 -0.00646 -0.00574
P4 0.00200 -0.00045 -0.00281
P5 0.00033 -0.00149 0.00511
P6 0.00361 0.00340 0.00340
P7 -0.00327 -0.00205 -0.00363
P8 -0.00025 0.00066 -0.00147
P9 0.00140 0.00141 0.00240
P10 0.00200 0.00020 0.00351
P11 -0.25546 -0.29427 -0.00480
P12 -0.00106 -0.00248 -0.00290
O1 -0.00103 0.00274 0.00063
O2 -0.00783 0.00809 -0.00142
O3 -0.00263 -0.00083 -0.00148
O4 -0.00016 0.00054 -0.00089
O5 0.00084 0.00089 -0.00035
O6 -0.00939 0.00282 -0.00239
O7 0.28810 0.33656 0.00880
O8 -0.00185 0.00052 0.00108
O9 -0.00073 0.00118 -0.00065
O10 0.00033 0.00182 -0.00654
O11 -0.00315 0.00189 0.00205
O12 -0.00046 0.00044 0.00103
O13 -0.00099 0.00000 -0.00062
O14 0.00015 -0.00132 -0.00005
O15 0.00091 0.00121 0.00103
O16 0.00047 0.00026 -0.00131
O17 0.00011 0.00100 -0.00017
O18 -0.00145 -0.00157 0.00008
O19 0.00095 0.00008 0.00136
O20 0.00001 -0.00042 -0.00068
O21 -0.00020 -0.00012 -0.00317
O22 -0.00123 0.00011 -0.00012
O23 0.00007 -0.00025 0.00015
O24 -0.00025 -0.00033 0.00010
O25 -0.00012 -0.00120 0.00092
O26 0.00985 0.00574 0.00413
O27 -0.05054 -0.02512 -0.02323
O28 -0.00125 -0.00056 0.00069
O29 -0.00023 0.00014 -0.00018
O30 0.00128 -0.00053 -0.00063
O31 0.00006 0.00121 0.00090
O32 0.00041 0.00020 0.00037
O33 0.00057 -0.00037 -0.00052
O34 0.00030 0.00023 -0.00022
O35 0.01191 -0.01470 0.00207
O36 0.00067 0.00011 -0.00021

O7 moved by 0.00086 0.01498 0.00000; energy -94700.640116
Rb1 0.00023 0.00331 0.00029
Rb2 -0.00320 0.00513 -0.00052
Rb3 0.00099 0.00673 0.00261
Rb4 -0.00115 -0.00355 0.00026
Tl1 0.00008 0.00530 0.00005
Tl2 0.00021 0.00039 -0.00130
Tl3 0.00167 -0.00239 0.00344
Tl4 0.00036 -0.00146 -0.00023
K1 -0.00029 0.00102 -0.00110
K2 0.00025 -0.00225 0.00078
K3 -0.00048 -0.00105 -0.00091
K4 -0.00024 0.00020 -0.00006
P1 0.00100 -0.00030 0.00308
P2 0.00041 0.02148 -0.00623
P3 0.00301 -0.00360 -0.00185
P4 0.00041 0.00218 -0.00440
P5 0.00076 0.00502 -0.00328
P6 -0.00216 -0.00501 0.00680
P7 0.00440 -0.01050 -0.00160
P8 -0.00061 -0.00086 -0.00074
P9 0.00290 -0.00091 0.00010
P10 -0.00130 -0.02931 -0.00428
P11 0.28176 0.56297 -0.00746
P12 -0.00191 -0.00484 -0.00367
O1 -0.00083 0.00277 0.00053
O2 -0.00984 -0.00396 -0.00441
O3 0.00062 0.00109 -0.00340
O4 0.00017 -0.00092 -0.00168
O5 -0.00051 -0.00217 0.00096
O6 0.00379 -0.00460 0.00132
O7 -0.32720 -0.65363 -0.01162
O8 -0.00095 0.00007 0.00172
O9 0.00080 -0.00088 -0.00078
O10 0.00042 -0.00372 0.00112
O11 -0.00222 0.00067 0.00138
O12 0.00029 -0.00179 0.00127
O13 0.00118 -0.00216 0.00198
O14 -0.00015 0.00405 0.00162
O15 -0.00459 0.00915 -0.00195
O16 0.00001 0.00008 0.00057
O17 -0.00031 0.00101 0.00041
O18 0.00142 0.00319 -0.00257
O19 -0.00044 0.00156 0.00030
O20 0.00053 0.00063 -0.00086
O21 0.00107 -0.00187 0.00420
O22 0.00053 0.00120 -0.00193
O23 0.00047 0.00436 -0.00117
O24 -0.00100 0.00059 -0.00074
O25 -0.00071 -0.00026 0.00078
O26 0.01119 0.05676 0.02755
O27 0.01660 -0.00716 0.01083
O28 -0.00154 0.00129 0.00203
O29 -0.00154 0.00017 -0.00071
O30 0.00398 0.00524 0.00149
O31 -0.00104 0.00247 -0.00014
O32 0.00119 0.00096 -0.00023
O33 -0.00028 0.00239 0.00108
O34 -0.00217 0.00624 0.00580
O35 0.02306 0.02846 -0.01487
O36 0.00091 0.00100 0.00037

O7 moved by -0.00086 -0.01498 0.00000; energy -94700.639853
Rb1 -0.00074 -0.00393 -0.00034
Rb2 0.00317 -0.00527 0.00076
Rb3 -0.00065 -0.00656 -0.00224
Rb4 0.00170 0.00382 -0.00072
Tl1 -0.00035 -0.00585 -0.00028
Tl2 -0.00026 -0.00080 0.00138
Tl3 -0.00206 0.00238 -0.00311
Tl4 -0.00062 0.00211 0.00007
K1 -0.00002 -0.00076 0.00123
K2 0.00002 0.00238 -0.00059
K3 0.00023 0.00130 0.00077
K4 -0.00005 -0.00023 -0.00063
P1 0.00119 -0.00139 -0.00017
P2 0.00353 -0.02208 0.01057
P3 -0.00428 0.00411 -0.00265
P4 0.00072 -0.00207 -0.00272
P5 0.00031 -0.00389 0.00540
P6 0.00437 0.00963 0.00117
P7 -0.00786 0.00616 -0.00490
P8 0.00029 0.00058 -0.00206
P9 0.00131 0.00317 0.00383
P10 0.00522 0.02841 0.00843
P11 -0.31619 -0.61478 0.00222
P12 -0.00048 -0.00082 -0.00288
O1 -0.00064 0.00236 0.00135
O2 0.00538 0.00509 0.00326
O3 0.00052 -0.00369 0.00047
O4 -0.00015 0.00146 0.00008
O5 0.00056 0.00221 -0.00012
O6 -0.00269 0.00457 -0.00147
O7 0.36245 0.70368 0.01260
O8 -0.00101 0.00121 0.00042
O9 -0.00035 0.00115 0.00143
O10 0.00050 0.00415 -0.00211
O11 0.00191 0.00035 -0.00030
O12 -0.00014 0.00137 0.00081
O13 -0.00115 0.00069 -0.00113
O14 0.00079 -0.00593 -0.00183
O15 0.00449 -0.00509 0.00378
O16 0.00034 0.00083 -0.00112
O17 -0.00005 0.00053 -0.00060
O18 -0.00241 -0.00385 0.00164
O19 0.00196 -0.00384 0.00108
O20 -0.00021 -0.00081 -0.00062
O21 -0.00081 0.00172 -0.00407
O22 -0.00112 -0.00144 0.00118
O23 -0.00012 -0.00400 0.00137
O24 -0.00060 -0.00052 0.00068
O25 -0.00014 -0.00152 0.00096
O26 -0.01381 -0.05757 -0.02886
O27 -0.01776 0.00964 -0.00911
O28 -0.00118 -0.00187 -0.00009
O29 0.00022 -0.00032 0.00029
O30 -0.00500 -0.00618 -0.00186
O31 0.00137 -0.00210 0.00084
O32 -0.00005 -0.00028 0.00086
O33 0.00073 -0.00225 -0.00145
O34 0.00287 -0.00561 -0.00562
O35 -0.02363 -0.02935 0.01501
O36 0.00047 -0.00043 -0.00029

O7 moved by 0.00156 0.00092 0.01489; energy -94700.644376
Rb1 -0.00144 -0.00016 0.00717
Rb2 0.00252 -0.00086 0.00508
Rb3 0.00058 0.00297 0.00365
Rb4 0.00086 0.00087 0.00145
Tl1 0.00268 -0.00121 -0.00492
Tl2 0.00025 -0.00141 -0.00085
Tl3 -0.00135 0.00205 -0.00159
Tl4 0.00004 0.00020 -0.00180
K1 -0.00043 -0.00024 -0.00220
K2 -0.00009 0.00026 -0.00018
K3 -0.00020 -0.00036 -0.00027
K4 -0.00008 0.00017 -0.00198
P1 0.00121 0.00048 -0.00211
P2 -0.00657 0.00540 -0.00229
P3 -0.00175 0.00272 0.00744
P4 0.00244 0.00026 -0.00921
P5 -0.00040 0.00017 -0.00570
P6 0.00252 0.00295 0.00566
P7 0.00117 -0.00302 0.00127
P8 -0.00080 -0.00140 -0.00641
P9 0.00130 0.00033 -0.00047
P10 -0.00148 -0.01798 0.00035
P11 0.04917 0.05943 0.09477
P12 -0.00117 -0.00259 -0.00651
O1 -0.00007 0.00184 0.00266
O2 0.00201 -0.00477 -0.00365
O3 0.00049 -0.00144 -0.00363
O4 -0.00034 0.00087 0.00120
O5 0.00078 0.00006 0.00242
O6 0.00180 -0.00037 -0.00048
O7 -0.05971 -0.08766 -0.10092
O8 -0.00200 0.00032 0.00415
O9 -0.00059 -0.00176 0.00205
O10 0.00297 -0.00015 0.00153
O11 -0.00065 0.00198 -0.00316
O12 -0.00150 0.00066 0.00455
O13 0.00084 -0.00159 0.00344
O14 -0.00015 -0.00132 -0.00141
O15 -0.00276 0.00677 -0.00347
O16 -0.00007 0.00237 0.00282
O17 0.00006 0.00192 0.00097
O18 -0.00124 -0.00132 -0.00143
O19 0.00028 -0.00186 -0.00145
O20 0.00055 0.00020 0.00086
O21 0.00149 0.00040 0.00399
O22 -0.00028 -0.00078 -0.00049
O23 0.00019 0.00121 -0.00221
O24 -0.00088 -0.00033 0.00260
O25 0.00040 -0.00107 0.00270
O26 0.00687 0.05306 0.00931
O27 0.02045 0.01353 -0.00887
O28 -0.00137 0.00041 0.00239
O29 -0.00048 -0.00086 0.00119
O30 0.00265 0.00323 -0.00034
O31 -0.00059 0.00007 -0.00165
O32 0.00054 0.00025 0.00185
O33 0.00007 -0.00004 0.00069
O34 -0.00063 0.00401 0.00344
O35 -0.01819 -0.03746 -0.00390
O36 0.00013 0.00060 0.00191

O7 moved by -0.00156 -0.00092 -0.01489; energy -94700.644381
Rb1 0.00111 -0.00033 -0.00784
Rb2 -0.00243 0.00066 -0.00483
Rb3 -0.00035 -0.00350 -0.00361
Rb4 -0.00034 -0.00062 -0.00191
Tl1 -0.00292 0.00071 0.00467
Tl2 -0.00028 0.00104 0.00092
Tl3 0.00100 -0.00207 0.00197
Tl4 -0.00029 0.00044 0.00163
K1 0.00011 0.00052 0.00233
K2 0.00036 -0.00014 0.00035
K3 -0.00005 0.00059 0.00013
K4 -0.00021 -0.00020 0.00130
P1 0.00097 -0.00213 0.00504
P2 0.01062 -0.00597 0.00655
P3 0.00047 -0.00230 -0.01196
P4 -0.00130 -0.00010 0.00209
P5 0.00147 0.00097 0.00777
P6 -0.00030 0.00163 0.00228
P7 -0.00457 -0.00134 -0.00777
P8 0.00049 0.00108 0.00365
P9 0.00291 0.00190 0.00445
P10 0.00534 0.01669 0.00379
P11 -0.04674 -0.05812 -0.09800
P12 -0.00123 -0.00308 -0.00004
O1 -0.00139 0.00329 -0.00078
O2 -0.00646 0.00597 0.00257
O3 0.00063 -0.00113 0.00070
O4 0.00037 -0.00037 -0.00282
O5 -0.00072 -0.00004 -0.00156
O6 -0.00066 0.00033 0.00035
O7 0.05699 0.08443 0.10020
O8 0.00004 0.00095 -0.00199
O9 0.00105 0.00199 -0.00141
O10 -0.00209 0.00055 -0.00253
O11 0.00035 -0.00092 0.00423
O12 0.00165 -0.00111 -0.00248
O13 -0.00081 0.00010 -0.00258
O14 0.00078 -0.00053 0.00121
O15 0.00263 -0.00269 0.00529
O16 0.00042 -0.00146 -0.00336
O17 -0.00042 -0.00035 -0.00117
O18 0.00024 0.00068 0.00052
O19 0.00126 -0.00038 0.00283
O20 -0.00022 -0.00036 -0.00235
O21 -0.00121 -0.00052 -0.00382
O22 -0.00031 0.00056 -0.00025
O23 0.00014 -0.00086 0.00241
O24 -0.00073 0.00042 -0.00268
O25 -0.00126 -0.00068 -0.00098
O26 -0.00908 -0.05299 -0.00967
O27 -0.02189 -0.01144 0.01083
O28 -0.00135 -0.00097 -0.00046
O29 -0.00085 0.00070 -0.00161
O30 -0.00360 -0.00411 -0.00001
O31 0.00090 0.00028 0.00235
O32 0.00060 0.00043 -0.00124
O33 0.00039 0.00019 -0.00109
O34 0.00128 -0.00328 -0.00316
O35 0.01828 0.03701 0.00336
O36 0.00125 -0.00003 -0.00182

O8 moved by 0.01500 -0.00001 0.00000; energy -94700.639345
Rb1 -0.00144 0.00146 0.00226
Rb2 0.00027 -0.00002 -0.00080
Rb3 -0.00054 -0.00064 -0.00005
Rb4 0.00055 0.00014 -0.00051
Tl1 0.00123 -0.00015 0.00755
Tl2 0.00423 -0.00131 0.00117
Tl3 -0.00185 0.00001 -0.00044
Tl4 -0.00020 -0.00142 0.00131
K1 -0.00264 -0.00054 0.00088
K2 -0.00017 -0.00004 0.00003
K3 0.00059 0.00023 -0.00060
K4 0.00268 -0.00149 -0.00074
P1 0.02065 -0.01330 -0.01658
P2 0.00577 -0.00114 -0.00150
P3 -0.00013 -0.00139 -0.00113
P4 0.66518 0.08877 -0.00298
P5 -0.03182 0.00425 -0.00450
P6 0.00215 0.00172 0.00450
P7 -0.00174 -0.00212 -0.00356
P8 -0.00324 0.00399 -0.00066
P9 -0.00091 -0.00080 0.00222
P10 0.00107 0.00047 0.00285
P11 -0.00150 -0.00088 0.00032
P12 -0.00116 0.00056 -0.00188
O1 -0.00760 0.00022 -0.00122
O2 -0.00271 0.00162 0.00014
O3 -0.00042 -0.00063 -0.00228
O4 0.01234 0.02820 0.01609
O5 0.01051 0.00331 0.00058
O6 -0.00139 -0.00031 0.00011
O7 0.00091 0.00015 -0.00109
O8 -0.76963 -0.10016 -0.02719
O9 -0.00328 -0.00022 0.00519
O10 0.00106 0.00142 0.00399
O11 -0.00160 0.00231 -0.00096
O12 0.03790 0.00501 -0.01083
O13 0.05326 -0.01315 0.02753
O14 0.00017 -0.00062 0.00003
O15 0.00000 0.00191 0.00070
O16 0.00601 -0.00327 -0.00233
O17 0.00089 0.00302 -0.00068
O18 -0.00100 -0.00049 -0.00078
O19 0.00098 -0.00038 0.00051
O20 0.00070 -0.00145 -0.00098
O21 0.00566 -0.00287 0.00480
O22 -0.00109 0.00056 -0.00035
O23 0.00019 0.00022 0.00040
O24 0.00089 -0.00041 -0.00074
O25 0.00123 -0.00172 0.00143
O26 -0.00058 -0.00048 -0.00144
O27 -0.00089 0.00068 0.00148
O28 -0.00109 -0.00024 0.00076
O29 -0.00207 0.00447 0.00297
O30 -0.00071 -0.00065 -0.00026
O31 0.00032 0.00013 0.00052
O32 0.00123 -0.00066 -0.00023
O33 0.00087 0.00097 -0.00061
O34 0.00109 0.00038 -0.00057
O35 0.00112 -0.00189 -0.00194
O36 -0.00032 -0.00135 0.00010

O8 moved by -0.01500 0.00001 0.00000; energy -94700.639006
Rb1 0.00090 -0.00211 -0.00229
Rb2 -0.00031 -0.00015 0.00103
Rb3 0.00076 -0.00001 0.00010
Rb4 -0.00001 0.00013 0.00004
Tl1 -0.00140 -0.00041 -0.00778
Tl2 -0.00429 0.00093 -0.00105
Tl3 0.00148 0.00001 0.00081
Tl4 -0.00006 0.00208 -0.00149
K1 0.00287 0.00066 -0.00054
K2 0.00044 0.00016 0.00014
K3 -0.00085 0.00001 0.00046
K4 -0.00294 0.00149 0.00007
P1 -0.01861 0.01159 0.01952
P2 -0.00167 0.00038 0.00602
P3 -0.00113 0.00179 -0.00340
P4 -0.73604 -0.10172 -0.00606
P5 0.03305 -0.00317 0.00662
P6 0.00008 0.00288 0.00346
P7 -0.00168 -0.00221 -0.00293
P8 0.00290 -0.00439 -0.00215
P9 0.00514 0.00304 0.00174
P10 0.00279 -0.00158 0.00128
P11 0.00144 -0.00212 -0.00481
P12 -0.00115 -0.00623 -0.00468
O1 0.00614 0.00494 0.00310
O2 -0.00171 -0.00040 -0.00122
O3 0.00152 -0.00194 -0.00065
O4 -0.01241 -0.02814 -0.01787
O5 -0.01048 -0.00330 0.00023
O6 0.00247 0.00031 -0.00029
O7 -0.00083 0.00019 0.00115
O8 0.84120 0.11489 0.03143
O9 0.00376 0.00046 -0.00454
O10 -0.00017 -0.00098 -0.00501
O11 0.00130 -0.00124 0.00203
O12 -0.03876 -0.00555 0.01345
O13 -0.05428 0.01200 -0.02743
O14 0.00047 -0.00125 -0.00024
O15 -0.00013 0.00219 0.00112
O16 -0.00567 0.00425 0.00180
O17 -0.00126 -0.00146 0.00050
O18 0.00000 -0.00016 -0.00013
O19 0.00056 -0.00186 0.00087
O20 -0.00035 0.00129 -0.00049
O21 -0.00547 0.00280 -0.00476
O22 0.00050 -0.00079 -0.00040
O23 0.00014 0.00012 -0.00020
O24 -0.00251 0.00051 0.00068
O25 -0.00210 -0.00003 0.00029
O26 -0.00171 0.00120 0.00115
O27 -0.00051 0.00145 0.00011
O28 -0.00165 -0.00032 0.00117
O29 0.00075 -0.00465 -0.00341
O30 -0.00024 -0.00025 -0.00010
O31 0.00000 0.00021 0.00016
O32 -0.00012 0.00131 0.00086
O33 -0.00042 -0.00083 0.00022
O34 -0.00042 0.00031 0.00087
O35 -0.00099 0.00171 0.00146
O36 0.00168 0.00194 -0.00001

O8 moved by 0.00086 0.01498 0.00000; energy -94700.644289
Rb1 -0.00008 -0.00011 -0.00056
Rb2 -0.00013 0.00091 0.00008
Rb3 0.00000 -0.00092 0.00032
Rb4 0.00054 -0.00020 -0.00087
Tl1 -0.00019 0.00441 0.00223
Tl2 -0.00025 0.00111 0.00250
Tl3 -0.00113 0.00016 -0.00154
Tl4 -0.00058 -0.00325 0.00172
K1 -0.00171 0.00346 -0.00003
K2 0.00008 -0.00102 0.00030
K3 0.00003 -0.00158 0.00038
K4 0.00001 0.00396 0.00038
P1 0.00854 -0.01544 -0.02276
P2 0.00339 -0.00010 -0.00078
P3 -0.00040 -0.00130 -0.00181
P4 0.13528 0.11067 0.00113
P5 0.00658 0.00005 0.00174
P6 0.00167 0.00054 0.00363
P7 -0.00205 -0.00335 -0.00390
P8 0.00037 -0.00272 -0.00063
P9 0.00195 -0.00595 0.00119
P10 0.00196 0.00083 0.00337
P11 -0.00072 -0.00012 -0.00098
P12 0.00363 -0.01318 -0.00148
O1 -0.00393 0.01057 0.00268
O2 -0.00249 0.00116 -0.00007
O3 0.00005 -0.00067 -0.00185
O4 0.03938 0.02768 0.01899
O5 -0.00216 -0.00347 0.00068
O6 -0.00014 -0.00101 0.00062
O7 0.00021 -0.00040 -0.00033
O8 -0.15491 -0.11535 -0.00527
O9 -0.00106 -0.00186 0.00679
O10 0.00098 -0.00046 0.00209
O11 -0.00051 0.00135 -0.00019
O12 -0.00261 -0.01964 0.00355
O13 -0.02464 -0.00679 -0.01191
O14 0.00027 0.00033 0.00049
O15 -0.00002 0.00207 0.00078
O16 0.00037 0.00109 -0.00013
O17 0.00125 0.00412 -0.00156
O18 -0.00072 0.00025 -0.00053
O19 0.00091 -0.00029 0.00057
O20 -0.00094 0.00217 -0.00075
O21 -0.00091 0.00073 -0.00113
O22 -0.00118 0.00168 0.00019
O23 0.00023 0.00091 0.00039
O24 -0.00006 0.00133 0.00016
O25 -0.00128 0.00088 -0.00001
O26 -0.00086 -0.00096 -0.00112
O27 -0.00047 0.00039 0.00164
O28 -0.00170 0.00524 0.00264
O29 -0.00010 0.00565 0.00300
O30 -0.00083 -0.00069 -0.00059
O31 0.00066 0.00074 -0.00013
O32 -0.00093 0.00165 0.00032
O33 0.00032 0.00267 -0.00060
O34 0.00065 0.00002 -0.00049
O35 0.00069 -0.00197 -0.00118
O36 -0.00029 0.00400 -0.00136

O8 moved by -0.00086 -0.01498 0.00000; energy -94700.644285
Rb1 -0.00044 -0.00049 0.00056
Rb2 0.00009 -0.00109 0.00014
Rb3 0.00021 0.00028 -0.00028
Rb4 0.00000 0.00047 0.00041
Tl1 -0.00009 -0.00494 -0.00242
Tl2 0.00025 -0.00152 -0.00241
Tl3 0.00076 -0.00017 0.00191
Tl4 0.00034 0.00390 -0.00190
K1 0.00137 -0.00318 0.00016
K2 0.00019 0.00114 -0.00013
K3 -0.00026 0.00182 -0.00051
K4 -0.00021 -0.00338 -0.00083
P1 -0.00638 0.01377 0.02575
P2 0.00068 -0.00066 0.00526
P3 -0.00087 0.00171 -0.00274
P4 -0.13195 -0.10776 -0.00828
P5 -0.00580 0.00110 0.00033
P6 0.00059 0.00406 0.00429
P7 -0.00134 -0.00097 -0.00260
P8 -0.00068 0.00251 -0.00212
P9 0.00222 0.00819 0.00280
P10 0.00188 -0.00195 0.00080
P11 0.00064 -0.00289 -0.00349
P12 -0.00608 0.00754 -0.00509
O1 0.00247 -0.00559 -0.00087
O2 -0.00192 0.00005 -0.00101
O3 0.00105 -0.00191 -0.00107
O4 -0.04049 -0.02786 -0.02103
O5 0.00227 0.00353 0.00019
O6 0.00122 0.00101 -0.00080
O7 -0.00012 0.00075 0.00038
O8 0.15129 0.11416 0.00757
O9 0.00153 0.00212 -0.00617
O10 -0.00005 0.00088 -0.00311
O11 0.00021 -0.00030 0.00128
O12 0.00305 0.01931 -0.00146
O13 0.02503 0.00511 0.01281
O14 0.00036 -0.00218 -0.00069
O15 -0.00012 0.00203 0.00102
O16 0.00003 -0.00025 -0.00045
O17 -0.00159 -0.00255 0.00133
O18 -0.00029 -0.00091 -0.00037
O19 0.00063 -0.00196 0.00082
O20 0.00124 -0.00236 -0.00074
O21 0.00120 -0.00089 0.00130
O22 0.00057 -0.00189 -0.00091
O23 0.00010 -0.00057 -0.00019
O24 -0.00152 -0.00126 -0.00024
O25 0.00044 -0.00266 0.00174
O26 -0.00142 0.00167 0.00081
O27 -0.00093 0.00174 -0.00005
O28 -0.00101 -0.00582 -0.00071
O29 -0.00123 -0.00584 -0.00343
O30 -0.00011 -0.00020 0.00023
O31 -0.00035 -0.00040 0.00082
O32 0.00208 -0.00096 0.00031
O33 0.00015 -0.00253 0.00019
O34 0.00001 0.00071 0.00076
O35 -0.00055 0.00179 0.00068
O36 0.00168 -0.00347 0.00146

O8 moved by 0.00156 0.00092 0.01489; energy -94700.644402
Rb1 0.00047 -0.00220 -0.00178
Rb2 -0.00026 -0.00062 -0.00222
Rb3 0.00036 0.00064 -0.00129
Rb4 0.00011 -0.00014 -0.00155
Tl1 0.00138 -0.00121 0.00153
Tl2 0.00022 0.00356 -0.00481
Tl3 -0.00031 -0.00121 -0.00019
Tl4 -0.00004 0.00012 0.00196
K1 0.00102 0.00087 0.00362
K2 -0.00005 0.00029 -0.00003
K3 -0.00022 0.00106 -0.00014
K4 -0.00011 -0.00005 0.00298
P1 0.00288 -0.01054 -0.00235
P2 0.00160 -0.00289 -0.00736
P3 -0.00037 0.00072 -0.00858
P4 0.09385 0.02508 0.09505
P5 -0.01476 0.00430 0.00368
P6 0.00122 0.00335 0.00243
P7 -0.00106 -0.00011 -0.00606
P8 0.00063 0.00186 0.00311
P9 0.00295 0.00274 0.00381
P10 0.00161 -0.00113 -0.00191
P11 -0.00137 -0.00196 -0.01051
P12 0.00004 -0.00344 0.00445
O1 -0.00322 0.00695 -0.00156
O2 -0.00238 0.00336 0.00302
O3 0.00148 -0.00205 0.00062
O4 0.01735 0.01353 -0.01021
O5 0.00323 0.00188 -0.00155
O6 0.00100 0.00090 0.00275
O7 0.00014 0.00077 0.00292
O8 -0.12206 -0.02244 -0.09596
O9 0.00080 0.00265 0.00130
O10 0.00139 0.00216 0.00568
O11 0.00081 -0.00185 0.00477
O12 -0.03921 -0.00343 -0.00444
O13 0.05022 -0.01225 0.00939
O14 -0.00007 -0.00175 0.00110
O15 0.00047 0.00151 0.00255
O16 0.00327 -0.00329 -0.00562
O17 -0.00056 -0.00097 -0.00176
O18 -0.00055 -0.00028 0.00010
O19 0.00076 -0.00144 0.00218
O20 -0.00056 -0.00037 -0.00253
O21 0.00221 -0.00218 0.00182
O22 -0.00085 0.00049 0.00028
O23 -0.00003 -0.00086 0.00188
O24 0.00012 0.00003 -0.00202
O25 -0.00116 -0.00104 -0.00056
O26 -0.00148 0.00175 0.00301
O27 0.00123 0.00009 0.00494
O28 -0.00148 -0.00091 -0.00110
O29 -0.00031 0.00250 -0.00042
O30 0.00042 -0.00075 0.00124
O31 -0.00068 -0.00080 0.00338
O32 0.00022 -0.00003 -0.00157
O33 0.00013 0.00007 -0.00044
O34 -0.00085 -0.00079 0.00145
O35 -0.00076 0.00128 0.00456
O36 0.00119 -0.00154 -0.00300

O8 moved by -0.00156 -0.00092 -0.01489; energy -94700.644380
Rb1 -0.00100 0.00157 0.00179
Rb2 0.00022 0.00045 0.00244
Rb3 -0.00015 -0.00130 0.00133
Rb4 0.00043 0.00042 0.00108
Tl1 -0.00156 0.00074 -0.00212
Tl2 -0.00021 -0.00393 0.00490
Tl3 -0.00007 0.00121 0.00052
Tl4 -0.00021 0.00052 -0.00211
K1 -0.00128 -0.00063 -0.00347
K2 0.00032 -0.00016 0.00021
K3 -0.00002 -0.00082 -0.00001
K4 -0.00015 0.00012 -0.00364
P1 -0.00054 0.00878 0.00500
P2 0.00249 0.00211 0.01184
P3 -0.00089 -0.00034 0.00407
P4 -0.08844 -0.02433 -0.10070
P5 0.01566 -0.00312 -0.00162
P6 0.00103 0.00126 0.00555
P7 -0.00234 -0.00419 -0.00045
P8 -0.00098 -0.00215 -0.00590
P9 0.00124 -0.00051 0.00015
P10 0.00223 0.00002 0.00609
P11 0.00129 -0.00103 0.00609
P12 -0.00242 -0.00224 -0.01099
O1 0.00172 -0.00184 0.00346
O2 -0.00204 -0.00214 -0.00410
O3 -0.00039 -0.00052 -0.00356
O4 -0.01735 -0.01299 0.00898
O5 -0.00315 -0.00186 0.00243
O6 0.00008 -0.00090 -0.00293
O7 -0.00004 -0.00044 -0.00288
O8 0.11654 0.02259 0.09683
O9 -0.00038 -0.00244 -0.00059
O10 -0.00044 -0.00171 -0.00667
O11 -0.00113 0.00294 -0.00371
O12 0.03920 0.00307 0.00646
O13 -0.05086 0.01110 -0.00863
O14 0.00070 -0.00012 -0.00131
O15 -0.00060 0.00259 -0.00074
O16 -0.00293 0.00422 0.00510
O17 0.00021 0.00254 0.00158
O18 -0.00046 -0.00038 -0.00102
O19 0.00078 -0.00079 -0.00080
O20 0.00090 0.00019 0.00105
O21 -0.00194 0.00205 -0.00167
O22 0.00025 -0.00071 -0.00104
O23 0.00036 0.00120 -0.00167
O24 -0.00171 0.00005 0.00194
O25 0.00032 -0.00073 0.00229
O26 -0.00081 -0.00106 -0.00333
O27 -0.00263 0.00203 -0.00335
O28 -0.00125 0.00034 0.00304
O29 -0.00102 -0.00261 0.00005
O30 -0.00136 -0.00015 -0.00160
O31 0.00099 0.00112 -0.00267
O32 0.00091 0.00071 0.00220
O33 0.00033 0.00007 0.00005
O34 0.00150 0.00150 -0.00120
O35 0.00091 -0.00150 -0.00508
O36 0.00019 0.00210 0.00307

O9 moved by 0.01500 -0.00001 0.00000; energy -94700.644550
Rb1 -0.00044 -0.00022 0.00017
Rb2 0.00313 -0.00275 0.00363
Rb3 -0.00052 -0.00072 0.00034
Rb4 0.00240 -0.00091 -0.00136
Tl1 0.00201 -0.00093 -0.00103
Tl2 0.00061 -0.00062 -0.00011
Tl3 -0.00793 -0.00088 0.00066
Tl4 -0.00061 -0.00017 0.00205
K1 -0.00099 -0.00023 -0.00008
K2 -0.00007 0.00024 -0.00005
K3 0.00029 -0.00125 -0.00055
K4 0.00016 0.00009 -0.00068
P1 0.08390 0.01467 -0.01275
P2 0.00331 -0.00029 0.00288
P3 0.00007 0.00006 -0.00127
P4 0.00729 0.01044 -0.00066
P5 -0.00350 0.00467 0.00099
P6 0.00126 0.00170 0.00423
P7 -0.00282 -0.00328 -0.00473
P8 -0.00155 0.00064 -0.00170
P9 -0.00043 0.00054 0.00466
P10 0.00087 0.00030 0.00246
P11 -0.00004 -0.00311 0.00155
P12 -0.00906 0.00889 -0.01611
O1 0.02155 -0.03020 0.04894
O2 -0.00237 0.00035 -0.00097
O3 -0.00005 -0.00098 -0.00198
O4 -0.01056 -0.00461 -0.02422
O5 0.00389 -0.00226 0.00028
O6 -0.00018 -0.00013 0.00035
O7 0.00101 0.00069 -0.00094
O8 -0.00452 -0.00048 0.00211
O9 -0.08871 -0.00543 0.00847
O10 0.00026 0.00021 -0.00067
O11 -0.00140 0.00093 -0.00066
O12 0.00005 -0.00210 -0.00045
O13 0.00069 -0.00386 -0.00102
O14 0.00028 -0.00030 0.00044
O15 0.00086 0.00181 0.00123
O16 0.00086 -0.00048 -0.00070
O17 0.00029 0.00361 0.00026
O18 -0.00046 -0.00016 -0.00067
O19 0.00053 -0.00147 0.00044
O20 0.00067 -0.00002 -0.00082
O21 0.00155 -0.00101 0.00057
O22 -0.00063 0.00007 -0.00050
O23 0.00028 0.00063 0.00088
O24 -0.00030 -0.00023 -0.00005
O25 0.00104 -0.00121 0.00113
O26 -0.00082 -0.00021 -0.00148
O27 -0.00144 0.00144 0.00012
O28 -0.00109 -0.00466 0.00087
O29 -0.01142 0.02200 -0.01673
O30 -0.00012 -0.00039 -0.00050
O31 0.00049 0.00114 0.00169
O32 0.00643 -0.00079 0.00108
O33 0.00193 0.00145 -0.00129
O34 0.00084 -0.00003 -0.00031
O35 0.00319 0.00065 -0.00312
O36 0.00005 -0.00087 0.00574

O9 moved by -0.01500 0.00001 0.00000; energy -94700.644548
Rb1 -0.00008 -0.00042 -0.00018
Rb2 -0.00321 0.00270 -0.00355
Rb3 0.00073 0.00006 -0.00029
Rb4 -0.00187 0.00116 0.00085
Tl1 -0.00217 0.00049 0.00078
Tl2 -0.00063 0.00025 0.00021
Tl3 0.00754 0.00095 -0.00035
Tl4 0.00035 0.00080 -0.00217
K1 0.00066 0.00051 0.00021
K2 0.00033 -0.00012 0.00023
K3 -0.00054 0.00146 0.00039
K4 -0.00043 -0.00012 0.00000
P1 -0.08141 -0.01281 0.01067
P2 0.00076 -0.00047 0.00165
P3 -0.00133 0.00033 -0.00323
P4 -0.00610 -0.01002 -0.00640
P5 0.00450 -0.00359 0.00106
P6 0.00099 0.00290 0.00376
P7 -0.00058 -0.00102 -0.00175
P8 0.00120 -0.00095 -0.00110
P9 0.00462 0.00169 -0.00073
P10 0.00298 -0.00140 0.00174
P11 -0.00001 0.00011 -0.00597
P12 0.00672 -0.01463 0.00966
O1 -0.02271 0.03496 -0.04638
O2 -0.00204 0.00086 -0.00012
O3 0.00114 -0.00159 -0.00097
O4 0.01076 0.00513 0.02251
O5 -0.00384 0.00232 0.00061
O6 0.00127 0.00013 -0.00054
O7 -0.00093 -0.00034 0.00098
O8 0.00252 0.00171 0.00004
O9 0.08807 0.00236 -0.00328
O10 0.00066 0.00022 -0.00038
O11 0.00109 0.00016 0.00172
O12 0.00009 0.00162 0.00250
O13 -0.00062 0.00235 0.00194
O14 0.00036 -0.00158 -0.00066
O15 -0.00100 0.00228 0.00057
O16 -0.00049 0.00141 0.00018
O17 -0.00065 -0.00202 -0.00043
O18 -0.00055 -0.00049 -0.00025
O19 0.00101 -0.00077 0.00094
O20 -0.00033 -0.00014 -0.00066
O21 -0.00128 0.00089 -0.00042
O22 0.00003 -0.00029 -0.00026
O23 0.00005 -0.00030 -0.00068
O24 -0.00129 0.00032 -0.00002
O25 -0.00188 -0.00056 0.00061
O26 -0.00147 0.00089 0.00115
O27 0.00003 0.00069 0.00145
O28 -0.00164 0.00408 0.00108
O29 0.01032 -0.02232 0.01622
O30 -0.00082 -0.00051 0.00013
O31 -0.00019 -0.00082 -0.00101
O32 -0.00529 0.00147 -0.00043
O33 -0.00150 -0.00133 0.00091
O34 -0.00017 0.00073 0.00057
O35 -0.00301 -0.00082 0.00256
O36 0.00132 0.00144 -0.00562

O9 moved by 0.00086 0.01498 0.00000; energy -94700.642723
Rb1 -0.00025 -0.00086 0.00037
Rb2 -0.00317 0.00467 -0.00334
Rb3 -0.00013 -0.00262 0.00073
Rb4 -0.00065 0.00506 0.00067
Tl1 -0.00194 -0.00007 -0.00160
Tl2 -0.00022 0.00162 0.00044
Tl3 -0.00360 0.00496 -0.00271
Tl4 -0.00118 -0.00039 0.00596
K1 -0.00004 0.00182 -0.00044
K2 0.00007 -0.00056 0.00079
K3 -0.00042 -0.00489 -0.00146
K4 0.00000 -0.00151 -0.00080
P1 0.01978 0.30116 -0.28510
P2 0.00198 -0.00132 0.00415
P3 -0.00049 -0.00424 0.00126
P4 0.00150 0.00853 -0.01418
P5 0.00520 -0.00565 -0.00342
P6 0.00131 0.00029 0.00697
P7 -0.00183 -0.00093 -0.00515
P8 -0.00177 -0.00691 -0.00250
P9 0.00239 -0.00883 0.00069
P10 0.00216 0.00278 0.00361
P11 0.00010 0.00181 0.00171
P12 0.00409 -0.01246 0.00645
O1 -0.01515 0.00618 -0.02206
O2 -0.00225 0.00161 -0.00116
O3 -0.00062 0.00042 -0.00361
O4 -0.00455 -0.01921 0.00867
O5 0.00123 -0.00166 0.00290
O6 0.00076 -0.00010 -0.00145
O7 -0.00097 -0.00076 -0.00175
O8 -0.00155 -0.00143 0.00386
O9 -0.00867 -0.33074 0.34015
O10 0.00077 0.00019 -0.00112
O11 -0.00070 0.00351 -0.00206
O12 -0.00063 -0.00201 0.00295
O13 -0.00259 0.00268 0.00909
O14 0.00017 -0.00067 -0.00003
O15 0.00010 0.00126 0.00130
O16 -0.00044 0.00512 0.00282
O17 0.00071 0.00810 0.00133
O18 -0.00056 0.00056 -0.00157
O19 0.00121 0.00129 0.00012
O20 0.00120 0.00262 -0.00057
O21 0.00064 0.00222 0.00107
O22 -0.00063 0.00120 -0.00207
O23 0.00074 0.00036 0.00161
O24 -0.00073 0.00184 0.00037
O25 -0.00079 0.00189 0.00024
O26 -0.00086 -0.00262 -0.00254
O27 -0.00072 0.00086 -0.00039
O28 -0.00298 0.00460 0.00227
O29 0.01458 0.03327 -0.04408
O30 -0.00079 -0.00145 -0.00001
O31 0.00038 -0.00144 0.00100
O32 -0.00191 0.00117 -0.00087
O33 -0.00064 0.00343 -0.00044
O34 0.00079 -0.00140 -0.00135
O35 0.00171 -0.00305 -0.00174
O36 0.00084 0.00072 -0.00399

O9 moved by -0.00086 -0.01498 0.00000; energy -94700.642680
Rb1 -0.00027 0.00023 -0.00037
Rb2 0.00299 -0.00474 0.00334
Rb3 0.00034 0.00196 -0.00067
Rb4 0.00129 -0.00494 -0.00134
Tl1 0.00181 -0.00031 0.00132
Tl2 0.00020 -0.00199 -0.00033
Tl3 0.00323 -0.00499 0.00307
Tl4 0.00094 0.00101 -0.00619
K1 -0.00029 -0.00153 0.00058
K2 0.00020 0.00068 -0.00061
K3 0.00018 0.00513 0.00133
K4 -0.00028 0.00148 0.00011
P1 -0.01757 -0.31009 0.30814
P2 0.00209 0.00056 0.00038
P3 -0.00077 0.00462 -0.00576
P4 -0.00029 -0.00787 0.00707
P5 -0.00414 0.00680 0.00548
P6 0.00092 0.00430 0.00098
P7 -0.00158 -0.00340 -0.00137
P8 0.00145 0.00660 -0.00030
P9 0.00181 0.01100 0.00326
P10 0.00169 -0.00388 0.00056
P11 -0.00017 -0.00478 -0.00615
P12 -0.00642 0.00669 -0.01285
O1 0.01368 -0.00069 0.02389
O2 -0.00217 -0.00040 0.00007
O3 0.00172 -0.00299 0.00066
O4 0.00464 0.01964 -0.01101
O5 -0.00113 0.00164 -0.00201
O6 0.00033 0.00010 0.00126
O7 0.00105 0.00109 0.00179
O8 -0.00047 0.00263 -0.00169
O9 0.00957 0.33870 -0.36007
O10 0.00015 0.00023 0.00007
O11 0.00039 -0.00244 0.00312
O12 0.00079 0.00148 -0.00090
O13 0.00256 -0.00408 -0.00802
O14 0.00046 -0.00118 -0.00018
O15 -0.00024 0.00284 0.00051
O16 0.00079 -0.00419 -0.00335
O17 -0.00106 -0.00648 -0.00150
O18 -0.00045 -0.00122 0.00066
O19 0.00033 -0.00353 0.00126
O20 -0.00088 -0.00279 -0.00089
O21 -0.00037 -0.00235 -0.00092
O22 0.00003 -0.00142 0.00133
O23 -0.00042 -0.00001 -0.00140
O24 -0.00087 -0.00175 -0.00043
O25 -0.00007 -0.00364 0.00149
O26 -0.00143 0.00331 0.00223
O27 -0.00068 0.00127 0.00197
O28 0.00026 -0.00508 -0.00032
O29 -0.01660 -0.03466 0.04501
O30 -0.00016 0.00055 -0.00035
O31 -0.00007 0.00178 -0.00029
O32 0.00302 -0.00047 0.00147
O33 0.00111 -0.00325 0.00004
O34 -0.00013 0.00212 0.00162
O35 -0.00156 0.00284 0.00124
O36 0.00053 -0.00014 0.00404

O9 moved by 0.00156 0.00092 0.01489; energy -94700.640958
Rb1 -0.00010 -0.00043 -0.00181
Rb2 0.00339 -0.00296 0.00574
Rb3 0.00023 -0.00008 0.00039
Rb4 -0.00020 0.00082 0.00302
Tl1 0.00373 0.00427 0.00627
Tl2 -0.00043 -0.00044 -0.00486
Tl3 -0.00177 -0.00212 0.00686
Tl4 0.00060 0.00328 -0.00349
K1 0.00024 -0.00077 -0.00131
K2 0.00011 0.00024 -0.00167
K3 -0.00012 0.00081 0.00184
K4 -0.00046 -0.00018 -0.00099
P1 -0.00634 -0.29611 0.51688
P2 0.00184 0.00106 -0.00303
P3 -0.00169 0.00013 -0.00390
P4 -0.00363 -0.03599 -0.01094
P5 0.00624 -0.00028 0.00831
P6 0.00076 0.00138 -0.00052
P7 -0.00434 -0.00788 -0.00528
P8 0.00125 0.00029 -0.00080
P9 0.00077 0.00438 0.00955
P10 0.00302 -0.00185 -0.00391
P11 0.00041 -0.00035 -0.00758
P12 -0.00973 0.01060 -0.01923
O1 0.02495 -0.02860 0.03294
O2 -0.00205 0.00078 0.00069
O3 0.00143 -0.00173 0.00019
O4 -0.01154 0.00336 0.05398
O5 -0.00223 0.00038 -0.00264
O6 0.00061 0.00015 0.00253
O7 0.00105 -0.00098 0.00152
O8 0.00349 0.00660 0.00140
O9 -0.00213 0.34246 -0.59807
O10 -0.00019 0.00036 0.00213
O11 -0.00059 -0.00024 0.00029
O12 -0.00127 0.00615 0.00605
O13 -0.00487 0.00583 -0.00425
O14 0.00029 0.00148 0.00224
O15 0.00083 0.00240 0.00289
O16 -0.00072 0.00029 -0.00163
O17 -0.00033 -0.00116 -0.00210
O18 -0.00019 -0.00019 0.00098
O19 0.00112 0.00020 0.00171
O20 -0.00063 -0.00058 -0.00105
O21 -0.00043 0.00012 -0.00355
O22 -0.00049 -0.00041 0.00234
O23 0.00103 0.00124 -0.00049
O24 -0.00094 -0.00044 0.00033
O25 -0.00073 -0.00117 -0.00046
O26 -0.00149 0.00206 0.00277
O27 -0.00024 -0.00013 0.00369
O28 -0.00011 -0.00748 -0.00103
O29 -0.00309 -0.00907 -0.00753
O30 -0.00064 -0.00038 0.00255
O31 0.00253 0.00304 0.00455
O32 0.00608 -0.00106 0.00086
O33 0.00080 0.00102 -0.00397
O34 -0.00090 0.00097 0.00353
O35 -0.00350 -0.00180 0.00177
O36 0.00132 -0.00128 0.00529

O9 moved by -0.00156 -0.00092 -0.01489; energy -94700.641107
Rb1 -0.00042 -0.00021 0.00179
Rb2 -0.00369 0.00311 -0.00584
Rb3 -0.00001 -0.00056 -0.00036
Rb4 0.00087 -0.00080 -0.00372
Tl1 -0.00399 -0.00477 -0.00658
Tl2 0.00040 0.00007 0.00494
Tl3 0.00136 0.00213 -0.00653
Tl4 -0.00085 -0.00259 0.00336
K1 -0.00055 0.00105 0.00144
K2 0.00016 -0.00011 0.00185
K3 -0.00013 -0.00059 -0.00199
K4 0.00018 0.00013 0.00032
P1 0.00656 0.26480 -0.48090
P2 0.00222 -0.00184 0.00754
P3 0.00043 0.00027 -0.00066
P4 0.00470 0.03568 0.00391
P5 -0.00517 0.00143 -0.00617
P6 0.00149 0.00323 0.00849
P7 0.00096 0.00362 -0.00124
P8 -0.00157 -0.00060 -0.00197
P9 0.00344 -0.00211 -0.00555
P10 0.00082 0.00073 0.00807
P11 -0.00049 -0.00266 0.00308
P12 0.00736 -0.01621 0.01262
O1 -0.02581 0.03304 -0.03061
O2 -0.00237 0.00045 -0.00176
O3 -0.00033 -0.00085 -0.00311
O4 0.01088 -0.00293 -0.05364
O5 0.00229 -0.00035 0.00347
O6 0.00049 -0.00014 -0.00271
O7 -0.00098 0.00133 -0.00146
O8 -0.00541 -0.00527 0.00074
O9 0.00463 -0.31192 0.56453
O10 0.00111 0.00007 -0.00317
O11 0.00030 0.00130 0.00081
O12 0.00139 -0.00649 -0.00394
O13 0.00488 -0.00727 0.00501
O14 0.00033 -0.00337 -0.00245
O15 -0.00097 0.00169 -0.00108
O16 0.00108 0.00062 0.00108
O17 -0.00004 0.00270 0.00189
O18 -0.00082 -0.00047 -0.00190
O19 0.00042 -0.00246 -0.00032
O20 0.00095 0.00041 -0.00044
O21 0.00067 -0.00024 0.00368
O22 -0.00011 0.00019 -0.00310
O23 -0.00071 -0.00091 0.00072
O24 -0.00065 0.00052 -0.00041
O25 -0.00012 -0.00060 0.00218
O26 -0.00080 -0.00135 -0.00307
O27 -0.00115 0.00226 -0.00209
O28 -0.00263 0.00684 0.00295
O29 0.00188 0.00922 0.00654
O30 -0.00030 -0.00052 -0.00291
O31 -0.00225 -0.00274 -0.00388
O32 -0.00488 0.00173 -0.00022
O33 -0.00034 -0.00087 0.00357
O34 0.00156 -0.00027 -0.00327
O35 0.00368 0.00161 -0.00225
O36 0.00006 0.00183 -0.00521

O10 moved by 0.01500 -0.00001 0.00000; energy -94700.642960
Rb1 0.00336 0.00339 -0.00164
Rb2 -0.00081 -0.00073 0.00288
Rb3 0.00006 -0.00032 0.00011
Rb4 0.00060 0.00018 -0.00012
Tl1 0.00039 -0.00043 0.00040
Tl2 -0.00061 -0.00557 -0.00204
Tl3 -0.00035 0.00005 0.00067
Tl4 -0.00082 0.00017 -0.00037
K1 0.00152 -0.00026 -0.00031
K2 0.00085 -0.00043 -0.00048
K3 -0.00027 0.00021 0.00044
K4 0.00269 -0.00050 -0.00062
P1 0.00108 -0.00104 0.00230
P2 0.28033 -0.06422 -0.27190
P3 -0.00260 0.00521 0.00135
P4 -0.00154 0.00037 -0.00341
P5 -0.00078 0.00122 0.00388
P6 -0.00267 0.00388 0.00211
P7 -0.00431 -0.00260 -0.00322
P8 -0.00228 -0.00117 0.00265
P9 0.00342 0.00090 0.00292
P10 0.00162 0.00660 0.00131
P11 0.00589 -0.00254 -0.01112
P12 0.00015 -0.00281 -0.00357
O1 -0.00105 0.00269 0.00075
O2 -0.01208 -0.00188 -0.00464
O3 0.00065 -0.00315 -0.00097
O4 0.00034 -0.00006 -0.00128
O5 0.00018 -0.00006 -0.00076
O6 0.03802 -0.00535 -0.04392
O7 0.00016 0.00011 0.00258
O8 -0.00036 0.00112 0.00189
O9 0.00003 0.00044 -0.00033
O10 -0.29994 0.07324 0.31755
O11 -0.00033 -0.00006 -0.00087
O12 0.00248 -0.00090 0.00087
O13 0.00056 -0.00100 0.00015
O14 0.00136 -0.00081 -0.00029
O15 0.00133 0.00063 0.00203
O16 0.00102 0.00014 -0.00219
O17 -0.00063 0.00067 -0.00022
O18 0.00122 0.00064 0.00035
O19 0.00051 -0.00280 0.00032
O20 0.00141 0.00024 -0.00140
O21 0.00058 -0.00002 -0.00128
O22 0.00052 -0.00106 0.00032
O23 0.00069 0.00024 -0.00019
O24 0.00031 0.00224 -0.00271
O25 -0.00106 -0.00030 -0.00069
O26 0.00013 -0.00373 0.00589
O27 -0.01872 0.00002 0.00514
O28 -0.00177 -0.00008 0.00100
O29 -0.00068 -0.00002 -0.00044
O30 -0.00157 -0.00187 0.00020
O31 0.00110 0.00114 -0.00014
O32 0.00005 -0.00026 0.00003
O33 0.00003 0.00022 -0.00064
O34 0.00206 -0.00098 0.00026
O35 -0.00129 0.00023 0.00041
O36 -0.00017 0.00077 0.00103

O10 moved by -0.01500 0.00001 0.00000; energy -94700.642924
Rb1 -0.00311 -0.00377 0.00168
Rb2 0.00076 0.00056 -0.00267
Rb3 0.00017 -0.00033 -0.00006
Rb4 -0.00007 0.00009 -0.00034
Tl1 -0.00065 -0.00011 -0.00063
Tl2 0.00053 0.00523 0.00213
Tl3 -0.00002 -0.00006 -0.00031
Tl4 0.00057 0.00048 0.00021
K1 -0.00183 0.00049 0.00037
K2 -0.00057 0.00056 0.00064
K3 0.00002 0.00003 -0.00057
K4 -0.00301 0.00052 -0.00013
P1 0.00110 -0.00062 0.00063
P2 -0.28043 0.06726 0.29276
P3 0.00117 -0.00467 -0.00571
P4 0.00265 -0.00023 -0.00367
P5 0.00184 -0.00009 -0.00174
P6 0.00486 0.00071 0.00579
P7 0.00090 -0.00171 -0.00329
P8 0.00196 0.00086 -0.00539
P9 0.00080 0.00135 0.00107
P10 0.00228 -0.00769 0.00284
P11 -0.00553 -0.00052 0.00664
P12 -0.00254 -0.00284 -0.00298
O1 -0.00041 0.00244 0.00113
O2 0.00800 0.00272 0.00309
O3 0.00053 0.00056 -0.00194
O4 -0.00031 0.00056 -0.00034
O5 -0.00013 0.00009 0.00161
O6 -0.03844 0.00549 0.04520
O7 -0.00015 0.00021 -0.00249
O8 -0.00159 0.00016 0.00024
O9 0.00044 -0.00020 0.00097
O10 0.30522 -0.07675 -0.33550
O11 0.00006 0.00112 0.00188
O12 -0.00232 0.00044 0.00118
O13 -0.00053 -0.00048 0.00069
O14 -0.00072 -0.00106 0.00009
O15 -0.00147 0.00346 -0.00021
O16 -0.00066 0.00077 0.00163
O17 0.00027 0.00088 0.00002
O18 -0.00220 -0.00127 -0.00124
O19 0.00103 0.00049 0.00103
O20 -0.00108 -0.00040 -0.00009
O21 -0.00032 -0.00011 0.00140
O22 -0.00109 0.00084 -0.00105
O23 -0.00036 0.00009 0.00040
O24 -0.00191 -0.00214 0.00261
O25 0.00020 -0.00146 0.00240
O26 -0.00242 0.00437 -0.00606
O27 0.01734 0.00217 -0.00411
O28 -0.00095 -0.00050 0.00092
O29 -0.00065 -0.00014 0.00002
O30 0.00061 0.00098 -0.00055
O31 -0.00079 -0.00081 0.00085
O32 0.00108 0.00094 0.00059
O33 0.00043 -0.00008 0.00023
O34 -0.00141 0.00168 0.00002
O35 0.00135 -0.00039 -0.00093
O36 0.00156 -0.00021 -0.00095

O10 moved by 0.00086 0.01498 0.00000; energy -94700.644385
Rb1 0.00226 0.00402 0.00023
Rb2 0.00001 0.00102 0.00039
Rb3 -0.00054 -0.00045 -0.00081
Rb4 0.00006 -0.00126 0.00025
Tl1 -0.00051 0.00110 -0.00049
Tl2 -0.00330 -0.00211 0.00056
Tl3 -0.00009 -0.00058 0.00028
Tl4 0.00019 -0.00176 -0.00014
K1 -0.00114 0.00461 0.00210
K2 -0.00040 -0.00360 0.00061
K3 0.00010 -0.00034 -0.00046
K4 0.00020 0.00249 0.00086
P1 0.00098 -0.00180 0.00070
P2 -0.04512 0.10290 0.08205
P3 0.01165 -0.01266 -0.01882
P4 -0.00075 0.00064 -0.00587
P5 0.00006 0.00328 0.00097
P6 0.00312 -0.00373 0.00467
P7 0.00023 -0.00675 -0.00302
P8 -0.00192 0.00204 0.00315
P9 0.00266 -0.00057 0.00213
P10 0.00592 -0.00703 0.00581
P11 0.00923 0.00318 0.00462
P12 -0.00186 -0.00562 -0.00457
O1 -0.00069 0.00300 0.00118
O2 -0.02332 0.03446 0.05425
O3 -0.00489 0.00193 -0.00208
O4 0.00012 0.00089 -0.00025
O5 -0.00017 -0.00110 0.00127
O6 0.00362 -0.02052 -0.00114
O7 -0.00156 -0.00368 0.00022
O8 0.00024 -0.00007 0.00298
O9 0.00022 0.00013 0.00043
O10 0.05689 -0.11358 -0.10615
O11 -0.00225 -0.00038 0.00792
O12 -0.00017 -0.00152 0.00188
O13 0.00110 -0.00174 0.00156
O14 -0.00002 0.00317 0.00101
O15 -0.00226 0.00438 -0.00112
O16 0.00044 -0.00165 -0.00140
O17 0.00007 0.00111 -0.00055
O18 -0.00091 0.00111 -0.00056
O19 0.00092 0.00507 0.00374
O20 0.00066 -0.00003 -0.00162
O21 0.00002 -0.00108 0.00048
O22 -0.00185 0.00218 -0.00075
O23 -0.00028 0.00195 -0.00033
O24 0.00175 0.00140 -0.00363
O25 -0.00089 -0.00046 -0.00057
O26 -0.00381 0.00194 -0.00481
O27 -0.00223 -0.00800 -0.02435
O28 -0.00130 0.00154 0.00159
O29 -0.00061 0.00052 -0.00016
O30 -0.00121 0.00308 -0.00189
O31 0.00032 0.00186 -0.00107
O32 0.00080 0.00167 0.00078
O33 0.00028 0.00096 -0.00025
O34 0.00042 0.00245 -0.00009
O35 -0.00118 0.00025 -0.00255
O36 0.00071 0.00177 0.00084

O10 moved by -0.00086 -0.01498 0.00000; energy -94700.644369
Rb1 -0.00272 -0.00465 -0.00027
Rb2 -0.00006 -0.00120 -0.00013
Rb3 0.00075 -0.00019 0.00086
Rb4 0.00047 0.00152 -0.00072
Tl1 0.00025 -0.00163 0.00027
Tl2 0.00332 0.00169 -0.00052
Tl3 -0.00028 0.00057 0.00009
Tl4 -0.00044 0.00241 -0.00002
K1 0.00094 -0.00451 -0.00222
K2 0.00066 0.00372 -0.00044
K3 -0.00034 0.00057 0.00032
K4 -0.00054 -0.00246 -0.00164
P1 0.00120 0.00012 0.00224
P2 0.05109 -0.10629 -0.08074
P3 -0.01288 0.01310 0.01435
P4 0.00191 -0.00051 -0.00124
P5 0.00100 -0.00216 0.00118
P6 -0.00087 0.00836 0.00327
P7 -0.00364 0.00243 -0.00350
P8 0.00159 -0.00232 -0.00591
P9 0.00154 0.00282 0.00186
P10 -0.00214 0.00588 -0.00173
P11 -0.00901 -0.00631 -0.00904
P12 -0.00053 -0.00003 -0.00196
O1 -0.00077 0.00213 0.00069
O2 0.01869 -0.03256 -0.05420
O3 0.00596 -0.00452 -0.00084
O4 -0.00010 -0.00037 -0.00137
O5 0.00023 0.00114 -0.00044
O6 -0.00238 0.02047 0.00070
O7 0.00161 0.00402 -0.00018
O8 -0.00223 0.00135 -0.00085
O9 0.00024 0.00013 0.00020
O10 -0.05813 0.11603 0.10772
O11 0.00193 0.00142 -0.00678
O12 0.00032 0.00110 0.00019
O13 -0.00108 0.00027 -0.00072
O14 0.00065 -0.00504 -0.00121
O15 0.00214 -0.00028 0.00295
O16 -0.00008 0.00256 0.00084
O17 -0.00042 0.00045 0.00035
O18 -0.00010 -0.00178 -0.00034
O19 0.00062 -0.00728 -0.00235
O20 -0.00033 -0.00014 0.00013
O21 0.00023 0.00095 -0.00037
O22 0.00124 -0.00241 0.00002
O23 0.00061 -0.00162 0.00054
O24 -0.00332 -0.00130 0.00353
O25 0.00003 -0.00130 0.00228
O26 0.00154 -0.00117 0.00463
O27 0.00083 0.01029 0.02583
O28 -0.00143 -0.00212 0.00033
O29 -0.00072 -0.00067 -0.00026
O30 0.00028 -0.00400 0.00157
O31 -0.00001 -0.00151 0.00179
O32 0.00034 -0.00100 -0.00017
O33 0.00018 -0.00081 -0.00015
O34 0.00022 -0.00174 0.00038
O35 0.00126 -0.00039 0.00202
O36 0.00067 -0.00120 -0.00076

O10 moved by 0.00156 0.00092 0.01489; energy -94700.640971
Rb1 0.00277 0.00066 0.00517
Rb2 0.00145 0.00042 -0.00248
Rb3 -0.00056 -0.00125 -0.00147
Rb4 0.00041 0.00099 -0.00120
Tl1 -0.00043 -0.00073 -0.00531
Tl2 -0.00175 -0.00087 0.00506
Tl3 -0.00053 0.00039 -0.00231
Tl4 0.00014 0.00051 0.00069
K1 -0.00005 0.00108 0.00338
K2 -0.00009 -0.00016 0.00254
K3 0.00007 0.00003 -0.00193
K4 -0.00162 0.00268 0.00023
P1 0.00102 -0.00198 -0.00351
P2 -0.26798 0.10195 0.52647
P3 0.00968 -0.01232 -0.01815
P4 -0.00596 -0.00281 -0.00714
P5 0.00062 -0.00017 -0.00574
P6 0.00265 -0.00134 0.01114
P7 -0.00200 -0.00225 -0.00303
P8 0.00196 0.00203 -0.00598
P9 0.00143 0.00297 -0.00192
P10 0.00186 0.00508 0.01008
P11 -0.03324 0.00971 -0.01056
P12 -0.00218 -0.00297 -0.00417
O1 -0.00007 0.00251 0.00229
O2 -0.02190 0.03451 0.03158
O3 -0.00514 0.00292 -0.00363
O4 0.00077 0.00331 0.00178
O5 0.00060 0.00040 0.00329
O6 -0.00853 0.00140 -0.00866
O7 0.00595 0.00121 0.00161
O8 0.00360 0.00296 0.00681
O9 0.00007 -0.00043 0.00297
O10 0.31213 -0.12896 -0.59943
O11 -0.00161 0.00168 0.00606
O12 -0.00015 0.00046 0.00086
O13 0.00203 -0.00133 0.00310
O14 0.00030 -0.00016 -0.00131
O15 0.00001 0.00130 -0.00015
O16 -0.00114 0.00061 0.00302
O17 -0.00018 0.00039 0.00228
O18 -0.00103 0.00004 -0.00243
O19 0.00122 0.00441 0.00320
O20 -0.00011 -0.00096 0.00025
O21 -0.00010 -0.00075 0.00363
O22 0.00016 -0.00011 -0.00433
O23 -0.00006 0.00074 0.00062
O24 -0.00354 -0.00299 0.00175
O25 0.00077 -0.00210 0.00338
O26 0.00306 -0.00728 -0.00482
O27 -0.00162 -0.01038 0.05212
O28 -0.00124 -0.00058 0.00200
O29 -0.00013 0.00025 0.00101
O30 -0.00079 -0.00149 -0.00292
O31 0.00042 -0.00018 -0.00104
O32 0.00063 0.00125 0.00152
O33 0.00027 -0.00088 0.00202
O34 0.00154 0.00029 -0.00372
O35 0.00519 -0.00438 0.00572
O36 0.00102 0.00066 -0.00032

O10 moved by -0.00156 -0.00092 -0.01489; energy -94700.641147
Rb1 -0.00332 -0.00129 -0.00522
Rb2 -0.00148 -0.00060 0.00273
Rb3 0.00077 0.00060 0.00153
Rb4 0.00013 -0.00070 0.00074
Tl1 0.00017 0.00018 0.00505
Tl2 0.00171 0.00044 -0.00501
Tl3 0.00015 -0.00038 0.00266
Tl4 -0.00039 0.00014 -0.00087
K1 -0.00009 -0.00113 -0.00355
K2 0.00036 0.00029 -0.00237
K3 -0.00031 0.00021 0.00179
K4 0.00122 -0.00255 -0.00111
P1 0.00116 0.00033 0.00642
P2 0.24427 -0.09339 -0.48812
P3 -0.01090 0.01275 0.01357
P4 0.00716 0.00295 -0.00001
P5 0.00044 0.00128 0.00787
P6 -0.00040 0.00595 -0.00316
P7 -0.00140 -0.00207 -0.00344
P8 -0.00229 -0.00235 0.00317
P9 0.00276 -0.00072 0.00589
P10 0.00202 -0.00623 -0.00589
P11 0.03271 -0.01263 0.00615
P12 -0.00020 -0.00268 -0.00241
O1 -0.00139 0.00262 -0.00040
O2 0.01707 -0.03250 -0.03221
O3 0.00618 -0.00549 0.00068
O4 -0.00076 -0.00280 -0.00338
O5 -0.00054 -0.00036 -0.00244
O6 0.00993 -0.00140 0.00788
O7 -0.00578 -0.00084 -0.00158
O8 -0.00561 -0.00171 -0.00472
O9 0.00039 0.00067 -0.00232
O10 -0.28277 0.11994 0.56342
O11 0.00130 -0.00061 -0.00498
O12 0.00030 -0.00089 0.00124
O13 -0.00202 -0.00014 -0.00225
O14 0.00033 -0.00172 0.00109
O15 -0.00015 0.00281 0.00195
O16 0.00150 0.00032 -0.00357
O17 -0.00016 0.00118 -0.00248
O18 0.00002 -0.00070 0.00151
O19 0.00033 -0.00661 -0.00180
O20 0.00043 0.00079 -0.00172
O21 0.00035 0.00062 -0.00352
O22 -0.00076 -0.00013 0.00359
O23 0.00039 -0.00040 -0.00043
O24 0.00195 0.00308 -0.00179
O25 -0.00162 0.00034 -0.00164
O26 -0.00531 0.00797 0.00444
O27 -0.00009 0.01192 -0.04867
O28 -0.00148 0.00001 -0.00007
O29 -0.00119 -0.00041 -0.00142
O30 -0.00016 0.00061 0.00255
O31 -0.00012 0.00052 0.00172
O32 0.00051 -0.00059 -0.00089
O33 0.00019 0.00102 -0.00242
O34 -0.00087 0.00043 0.00400
O35 -0.00497 0.00415 -0.00617
O36 0.00035 -0.00009 0.00042

O11 moved by 0.01500 -0.00001 0.00000; energy -94700.644530
Rb1 -0.00128 -0.00088 -0.00012
Rb2 0.00310 0.00102 -0.00001
Rb3 -0.00796 -0.00086 -0.00020
Rb4 0.00063 -0.00112 -0.00080
Tl1 0.00164 -0.00103 0.00070
Tl2 0.00034 0.00006 -0.00028
Tl3 -0.00078 0.00018 0.00034
Tl4 -0.00037 0.00087 -0.00057
K1 -0.00037 0.00031 0.00014
K2 -0.00027 -0.00019 0.00147
K3 0.00221 0.00056 0.00044
K4 0.00026 -0.00045 -0.00040
P1 0.00177 -0.00010 0.00119
P2 0.00972 0.00948 0.00390
P3 0.08943 0.03033 -0.03950
P4 0.00271 -0.00001 -0.00281
P5 -0.00010 -0.00310 0.00545
P6 -0.00295 0.01530 -0.00984
P7 -0.00327 -0.00012 -0.00229
P8 -0.00114 0.00030 -0.00106
P9 0.00052 0.00025 0.00051
P10 0.00039 0.00073 0.00203
P11 -0.00165 0.00251 -0.00165
P12 -0.00148 -0.00285 -0.00365
O1 -0.00091 0.00239 0.00101
O2 -0.01270 -0.00517 -0.02248
O3 0.01773 -0.03330 0.04778
O4 -0.00028 -0.00003 -0.00094
O5 0.00199 0.00134 -0.00013
O6 -0.00292 -0.00049 0.00134
O7 0.00305 -0.00209 -0.00067
O8 -0.00244 0.00036 0.00223
O9 -0.00102 -0.00036 0.00004
O10 0.00026 -0.00184 -0.00182
O11 -0.09050 -0.02452 0.03396
O12 -0.00038 -0.00013 0.00099
O13 -0.00093 0.00016 -0.00051
O14 -0.00001 -0.00617 -0.00035
O15 0.00142 0.00130 0.00139
O16 0.00053 0.00045 -0.00154
O17 0.00017 0.00168 0.00106
O18 0.00440 -0.00204 0.00201
O19 -0.01102 0.02207 -0.01913
O20 0.00057 -0.00002 -0.00107
O21 0.00337 0.00170 -0.00378
O22 -0.00221 -0.00147 0.00539
O23 0.00075 -0.00106 -0.00007
O24 -0.00032 -0.00004 -0.00027
O25 0.00059 -0.00116 0.00108
O26 -0.00069 -0.00085 -0.00087
O27 -0.00099 -0.00121 -0.00002
O28 -0.00129 0.00010 0.00146
O29 -0.00094 -0.00074 -0.00003
O30 0.00009 -0.00032 -0.00045
O31 -0.00002 0.00021 0.00061
O32 0.00088 0.00031 0.00033
O33 0.00079 0.00050 0.00053
O34 0.00080 -0.00014 -0.00006
O35 0.00058 -0.00081 -0.00013
O36 0.00051 0.00024 0.00016

O11 moved by -0.01500 0.00001 0.00000; energy -94700.644525
Rb1 0.00076 0.00024 0.00010
Rb2 -0.00327 -0.00141 0.00025
Rb3 0.00821 0.00017 0.00027
Rb4 -0.00009 0.00142 0.00035
Tl1 -0.00193 0.00048 -0.00093
Tl2 -0.00037 -0.00044 0.00035
Tl3 0.00041 -0.00017 0.00002
Tl4 0.00012 -0.00022 0.00038
K1 0.00006 -0.00003 -0.00002
K2 0.00055 0.00033 -0.00133
K3 -0.00245 -0.00030 -0.00053
K4 -0.00054 0.00041 -0.00030
P1 0.00042 -0.00155 0.00171
P2 -0.00572 -0.01051 0.00055
P3 -0.09183 -0.03309 0.03988
P4 -0.00156 0.00016 -0.00434
P5 0.00115 0.00422 -0.00339
P6 0.00515 -0.01059 0.01765
P7 -0.00014 -0.00417 -0.00417
P8 0.00082 -0.00062 -0.00176
P9 0.00367 0.00196 0.00345
P10 0.00348 -0.00183 0.00214
P11 0.00165 -0.00547 -0.00276
P12 -0.00092 -0.00280 -0.00293
O1 -0.00054 0.00273 0.00089
O2 0.00813 0.00640 0.02143
O3 -0.01683 0.03101 -0.05129
O4 0.00030 0.00054 -0.00066
O5 -0.00191 -0.00131 0.00100
O6 0.00405 0.00053 -0.00152
O7 -0.00296 0.00239 0.00069
O8 0.00046 0.00091 -0.00006
O9 0.00147 0.00058 0.00062
O10 0.00066 0.00232 0.00082
O11 0.09205 0.02844 -0.03716
O12 0.00052 -0.00030 0.00110
O13 0.00097 -0.00164 0.00138
O14 0.00065 0.00430 0.00013
O15 -0.00156 0.00279 0.00041
O16 -0.00018 0.00049 0.00103
O17 -0.00052 -0.00010 -0.00123
O18 -0.00541 0.00138 -0.00292
O19 0.01236 -0.02402 0.02053
O20 -0.00024 -0.00014 -0.00040
O21 -0.00315 -0.00185 0.00396
O22 0.00163 0.00124 -0.00614
O23 -0.00041 0.00140 0.00026
O24 -0.00129 0.00012 0.00023
O25 -0.00144 -0.00060 0.00066
O26 -0.00161 0.00154 0.00055
O27 -0.00046 0.00338 0.00155
O28 -0.00143 -0.00066 0.00048
O29 -0.00038 0.00058 -0.00038
O30 -0.00104 -0.00059 0.00010
O31 0.00032 0.00011 0.00007
O32 0.00026 0.00037 0.00031
O33 -0.00034 -0.00035 -0.00093
O34 -0.00015 0.00085 0.00034
O35 -0.00045 0.00062 -0.00039
O36 0.00087 0.00032 -0.00006

O11 moved by 0.00086 0.01498 0.00000; energy -94700.642935
Rb1 -0.00009 0.00124 -0.00003
Rb2 0.00243 0.00325 -0.00023
Rb3 -0.00228 0.00332 -0.00208
Rb4 -0.00014 -0.00506 -0.00211
Tl1 0.00095 -0.00026 0.00214
Tl2 0.00007 -0.00220 0.00043
Tl3 -0.00001 -0.00253 -0.00014
Tl4 0.00015 -0.00054 0.00126
K1 0.00000 -0.00050 0.00082
K2 -0.00055 -0.00021 0.00376
K3 -0.00012 0.00387 -0.00066
K4 -0.00031 0.00126 0.00024
P1 0.00082 -0.00517 0.00307
P2 0.00249 0.00393 -0.00784
P3 0.03501 0.28766 -0.29671
P4 -0.00145 -0.00180 -0.00162
P5 0.00116 0.00426 0.00425
P6 0.00542 -0.00704 0.01457
P7 -0.00022 -0.00982 -0.00443
P8 0.00034 0.00332 -0.00020
P9 0.00204 0.00276 -0.00040
P10 0.00055 -0.00675 0.00261
P11 0.00603 -0.00762 -0.00476
P12 -0.00115 -0.00461 -0.00129
O1 -0.00149 0.00412 -0.00040
O2 -0.00794 -0.01745 0.01365
O3 -0.01341 0.00081 -0.02568
O4 0.00022 0.00190 -0.00097
O5 -0.00338 -0.00003 -0.00101
O6 0.00077 -0.00087 0.00287
O7 -0.00113 0.00030 0.00156
O8 0.00071 0.00135 -0.00149
O9 0.00055 0.00305 -0.00069
O10 -0.00015 -0.00072 0.00069
O11 -0.03253 -0.30351 0.34559
O12 0.00088 0.00003 -0.00023
O13 -0.00027 -0.00089 -0.00084
O14 -0.00137 0.00293 0.00047
O15 -0.00085 0.00469 -0.00013
O16 0.00022 -0.00230 -0.00231
O17 0.00010 -0.00137 0.00072
O18 -0.00265 0.00062 -0.00272
O19 0.01576 0.02549 -0.04444
O20 -0.00030 -0.00115 -0.00079
O21 0.00112 -0.00214 -0.00121
O22 0.00006 0.00031 -0.00509
O23 -0.00121 0.00325 0.00061
O24 -0.00059 -0.00113 -0.00102
O25 -0.00014 -0.00182 0.00138
O26 -0.00202 0.00459 0.00232
O27 -0.00376 0.00408 0.00734
O28 -0.00146 -0.00001 0.00116
O29 -0.00023 0.00213 -0.00063
O30 0.00036 0.00229 -0.00074
O31 0.00065 0.00449 0.00077
O32 0.00042 0.00091 -0.00032
O33 0.00094 0.00025 0.00185
O34 0.00068 0.00173 -0.00025
O35 -0.00039 0.00220 0.00038
O36 0.00072 0.00114 -0.00103

O11 moved by -0.00086 -0.01498 0.00000; energy -94700.642944
Rb1 -0.00043 -0.00189 0.00000
Rb2 -0.00280 -0.00379 0.00046
Rb3 0.00250 -0.00395 0.00214
Rb4 0.00067 0.00533 0.00164
Tl1 -0.00123 -0.00027 -0.00238
Tl2 -0.00010 0.00182 -0.00035
Tl3 -0.00036 0.00254 0.00049
Tl4 -0.00040 0.00120 -0.00144
K1 -0.00031 0.00077 -0.00070
K2 0.00082 0.00036 -0.00359
K3 -0.00020 -0.00355 0.00068
K4 0.00003 -0.00130 -0.00094
P1 0.00136 0.00352 -0.00018
P2 0.00148 -0.00518 0.01236
P3 -0.03538 -0.28262 0.27496
P4 0.00259 0.00194 -0.00552
P5 -0.00010 -0.00317 -0.00216
P6 -0.00323 0.01176 -0.00676
P7 -0.00319 0.00555 -0.00203
P8 -0.00066 -0.00363 -0.00261
P9 0.00216 -0.00051 0.00437
P10 0.00329 0.00564 0.00156
P11 -0.00613 0.00458 0.00033
P12 -0.00124 -0.00103 -0.00528
O1 0.00004 0.00100 0.00230
O2 0.00348 0.01880 -0.01413
O3 0.01448 -0.00377 0.02280
O4 -0.00020 -0.00138 -0.00062
O5 0.00346 0.00007 0.00188
O6 0.00038 0.00093 -0.00307
O7 0.00121 0.00008 -0.00153
O8 -0.00268 -0.00007 0.00366
O9 -0.00008 -0.00281 0.00135
O10 0.00106 0.00125 -0.00169
O11 0.03112 0.29983 -0.32655
O12 -0.00074 -0.00046 0.00231
O13 0.00030 -0.00059 0.00171
O14 0.00200 -0.00488 -0.00070
O15 0.00072 -0.00060 0.00193
O16 0.00014 0.00323 0.00178
O17 -0.00045 0.00294 -0.00091
O18 0.00168 -0.00129 0.00183
O19 -0.01348 -0.02677 0.04454
O20 0.00062 0.00098 -0.00068
O21 -0.00088 0.00203 0.00134
O22 -0.00065 -0.00056 0.00439
O23 0.00154 -0.00293 -0.00042
O24 -0.00102 0.00121 0.00097
O25 -0.00071 0.00006 0.00036
O26 -0.00026 -0.00388 -0.00263
O27 0.00240 -0.00200 -0.00593
O28 -0.00127 -0.00057 0.00077
O29 -0.00110 -0.00229 0.00022
O30 -0.00129 -0.00318 0.00038
O31 -0.00035 -0.00418 -0.00008
O32 0.00072 -0.00024 0.00095
O33 -0.00048 -0.00012 -0.00225
O34 -0.00001 -0.00102 0.00052
O35 0.00052 -0.00237 -0.00089
O36 0.00066 -0.00058 0.00112

O11 moved by 0.00156 0.00092 0.01489; energy -94700.641043
Rb1 0.00017 -0.00156 -0.00195
Rb2 0.00066 0.00134 0.00460
Rb3 -0.00085 -0.00157 0.00543
Rb4 0.00036 0.00089 0.00236
Tl1 -0.00202 0.00393 -0.00142
Tl2 -0.00052 -0.00090 -0.00168
Tl3 -0.00031 0.00088 0.00119
Tl4 -0.00057 0.00084 -0.00341
K1 -0.00005 0.00005 -0.00238
K2 0.00092 0.00217 -0.00269
K3 0.00057 -0.00102 0.00159
K4 -0.00041 -0.00046 -0.00436
P1 0.00106 0.00096 -0.00061
P2 -0.00351 -0.03620 -0.00477
P3 -0.02727 -0.25135 0.50015
P4 0.00245 0.00234 -0.00974
P5 -0.00042 -0.00073 -0.00497
P6 -0.00490 0.01785 -0.01395
P7 -0.00368 0.00145 0.00491
P8 0.00036 -0.00237 -0.00834
P9 -0.00164 -0.00622 -0.00023
P10 0.00300 0.00002 0.00193
P11 0.00540 -0.00449 0.00665
P12 -0.00178 -0.00363 -0.00818
O1 0.00007 0.00162 0.00278
O2 -0.01228 0.00766 0.04738
O3 0.02404 -0.03344 0.03483
O4 -0.00019 -0.00030 0.00051
O5 0.00422 -0.00084 0.00285
O6 0.00477 0.00638 0.00128
O7 -0.00122 0.00089 -0.00353
O8 -0.00252 0.00001 0.00547
O9 -0.00107 -0.00225 0.00025
O10 -0.00095 0.00728 0.00461
O11 0.02217 0.29678 -0.57525
O12 -0.00121 -0.00023 0.00472
O13 0.00130 -0.00175 0.00367
O14 0.00163 -0.00883 -0.00250
O15 -0.00005 0.00146 -0.00023
O16 0.00007 0.00298 0.00328
O17 0.00304 0.00438 0.00337
O18 0.00413 -0.00257 0.00272
O19 -0.00154 -0.01108 -0.00539
O20 0.00003 0.00068 0.00225
O21 -0.00260 -0.00124 0.00238
O22 0.00018 -0.00274 0.00607
O23 0.00052 0.00049 -0.00442
O24 -0.00210 0.00067 0.00399
O25 0.00073 -0.00031 0.00321
O26 -0.00185 0.00056 -0.00168
O27 -0.00565 0.00795 -0.00450
O28 -0.00127 0.00254 0.00349
O29 -0.00105 -0.00001 0.00126
O30 -0.00095 -0.00089 -0.00019
O31 0.00001 -0.00128 -0.00151
O32 0.00122 0.00044 0.00164
O33 0.00114 0.00191 -0.00097
O34 0.00024 0.00014 0.00102
O35 -0.00008 0.00029 -0.00584
O36 0.00006 0.00043 0.00292

O11 moved by -0.00156 -0.00092 -0.01489; energy -94700.640847
Rb1 -0.00070 0.00093 0.00193
Rb2 -0.00071 -0.00153 -0.00435
Rb3 0.00111 0.00093 -0.00537
Rb4 0.00018 -0.00058 -0.00280
Tl1 0.00176 -0.00450 0.00121
Tl2 0.00049 0.00053 0.00174
Tl3 -0.00006 -0.00087 -0.00082
Tl4 0.00032 -0.00020 0.00323
K1 -0.00027 0.00024 0.00250
K2 -0.00065 -0.00206 0.00284
K3 -0.00095 0.00149 -0.00146
K4 0.00013 0.00042 0.00369
P1 0.00113 -0.00262 0.00354
P2 0.00768 0.03585 0.00919
P3 0.03038 0.28095 -0.54173
P4 -0.00130 -0.00219 0.00261
P5 0.00148 0.00183 0.00711
P6 0.00709 -0.01327 0.02194
P7 0.00027 -0.00576 -0.01144
P8 -0.00067 0.00207 0.00556
P9 0.00582 0.00841 0.00423
P10 0.00086 -0.00113 0.00220
P11 -0.00547 0.00142 -0.01113
P12 -0.00062 -0.00203 0.00161
O1 -0.00153 0.00350 -0.00089
O2 0.00851 -0.00647 -0.05018
O3 -0.02354 0.03161 -0.03831
O4 0.00021 0.00081 -0.00213
O5 -0.00413 0.00087 -0.00199
O6 -0.00373 -0.00642 -0.00143
O7 0.00130 -0.00052 0.00361
O8 0.00054 0.00127 -0.00332
O9 0.00152 0.00249 0.00039
O10 0.00188 -0.00695 -0.00569
O11 -0.02671 -0.32590 0.61465
O12 0.00136 -0.00020 -0.00264
O13 -0.00128 0.00027 -0.00282
O14 -0.00098 0.00702 0.00231
O15 -0.00009 0.00263 0.00205
O16 0.00029 -0.00207 -0.00383
O17 -0.00336 -0.00279 -0.00353
O18 -0.00519 0.00193 -0.00365
O19 0.00298 0.00858 0.00739
O20 0.00030 -0.00085 -0.00372
O21 0.00283 0.00112 -0.00228
O22 -0.00078 0.00253 -0.00680
O23 -0.00018 -0.00017 0.00463
O24 0.00050 -0.00059 -0.00405
O25 -0.00158 -0.00145 -0.00148
O26 -0.00044 0.00016 0.00139
O27 0.00426 -0.00585 0.00617
O28 -0.00145 -0.00310 -0.00156
O29 -0.00028 -0.00014 -0.00167
O30 0.00000 -0.00002 -0.00015
O31 0.00030 0.00162 0.00222
O32 -0.00008 0.00023 -0.00101
O33 -0.00068 -0.00175 0.00055
O34 0.00041 0.00057 -0.00073
O35 0.00022 -0.00047 0.00533
O36 0.00133 0.00014 -0.00283

O12 moved by 0.01500 -0.00001 0.00000; energy -94700.642659
Rb1 0.00137 -0.00188 -0.00155
Rb2 0.00039 -0.00032 0.00054
Rb3 -0.00009 -0.00040 0.00047
Rb4 0.00006 0.00036 0.00011
Tl1 -0.00201 -0.00094 0.00506
Tl2 0.00509 -0.00267 0.00195
Tl3 -0.00007 -0.00009 -0.00007
Tl4 0.00085 0.00000 -0.00094
K1 -0.00083 0.00186 -0.00131
K2 -0.00036 0.00027 0.00015
K3 0.00023 0.00012 -0.00017
K4 -0.00123 -0.00356 -0.00153
P1 -0.00163 0.00470 0.00553
P2 0.00048 -0.00049 0.00340
P3 -0.00066 -0.00003 -0.00046
P4 0.32011 -0.05950 -0.32030
P5 0.00720 -0.00029 -0.00996
P6 0.00299 0.00326 0.00470
P7 0.00035 -0.00098 -0.00230
P8 0.00042 0.00747 -0.00265
P9 -0.00058 0.00088 0.00120
P10 -0.00039 -0.00140 0.00679
P11 -0.00133 -0.00151 0.00128
P12 -0.00469 -0.00068 -0.00503
O1 -0.00024 0.00057 0.00153
O2 -0.00186 0.00022 -0.00140
O3 -0.00002 -0.00120 -0.00211
O4 -0.00837 -0.00482 -0.00767
O5 0.00086 -0.00016 0.00437
O6 0.00082 0.00059 -0.00010
O7 0.00058 0.00036 -0.00162
O8 0.03814 -0.00438 -0.04286
O9 0.00020 -0.00059 -0.00095
O10 0.00285 -0.00016 -0.00096
O11 -0.00060 0.00137 -0.00076
O12 -0.34164 0.07596 0.35952
O13 -0.01843 -0.00215 0.00437
O14 -0.00042 -0.00190 -0.00035
O15 -0.00085 0.00251 -0.00088
O16 0.00197 -0.00494 0.00707
O17 0.00078 0.00176 -0.00001
O18 -0.00150 -0.00139 -0.00091
O19 0.00085 -0.00110 0.00025
O20 -0.00129 -0.00138 -0.00010
O21 -0.00129 0.00026 0.00125
O22 -0.00077 -0.00020 -0.00030
O23 -0.00018 -0.00013 -0.00011
O24 -0.00009 -0.00138 0.00035
O25 0.00097 -0.00264 0.00239
O26 -0.00041 0.00009 -0.00215
O27 -0.00046 0.00116 0.00005
O28 -0.00058 -0.00062 0.00116
O29 -0.00100 -0.00215 -0.00043
O30 0.00140 -0.00035 -0.00090
O31 -0.00103 -0.00076 0.00149
O32 0.00203 0.00100 0.00108
O33 0.00076 0.00002 -0.00008
O34 0.00106 0.00313 -0.00355
O35 0.00075 -0.00034 -0.00219
O36 0.00138 -0.00048 0.00059

O12 moved by -0.01500 0.00001 0.00000; energy -94700.642695
Rb1 -0.00189 0.00127 0.00160
Rb2 -0.00043 0.00015 -0.00034
Rb3 0.00030 -0.00025 -0.00043
Rb4 0.00048 -0.00009 -0.00058
Tl1 0.00176 0.00038 -0.00523
Tl2 -0.00508 0.00221 -0.00177
Tl3 -0.00031 0.00010 0.00043
Tl4 -0.00111 0.00065 0.00079
K1 -0.00015 -0.00180 0.00140
K2 0.00063 -0.00015 0.00003
K3 -0.00047 0.00013 0.00002
K4 0.00098 0.00350 0.00084
P1 0.00394 -0.00647 -0.00278
P2 0.00363 -0.00028 0.00107
P3 -0.00060 0.00042 -0.00408
P4 -0.31170 0.05555 0.29323
P5 -0.00657 0.00144 0.01210
P6 -0.00076 0.00134 0.00325
P7 -0.00377 -0.00334 -0.00421
P8 -0.00081 -0.00780 -0.00013
P9 0.00478 0.00136 0.00277
P10 0.00426 0.00030 -0.00267
P11 0.00126 -0.00150 -0.00577
P12 0.00234 -0.00496 -0.00148
O1 -0.00129 0.00457 0.00034
O2 -0.00256 0.00101 0.00033
O3 0.00112 -0.00138 -0.00082
O4 0.00804 0.00566 0.00645
O5 -0.00074 0.00022 -0.00358
O6 0.00026 -0.00060 -0.00008
O7 -0.00049 -0.00002 0.00168
O8 -0.03853 0.00565 0.04356
O9 0.00024 0.00083 0.00165
O10 -0.00195 0.00060 -0.00005
O11 0.00029 -0.00030 0.00184
O12 0.33426 -0.07228 -0.33698
O13 0.01839 0.00058 -0.00293
O14 0.00105 0.00003 0.00014
O15 0.00072 0.00158 0.00271
O16 -0.00163 0.00597 -0.00775
O17 -0.00113 -0.00019 -0.00019
O18 0.00050 0.00074 0.00000
O19 0.00069 -0.00114 0.00114
O20 0.00164 0.00118 -0.00138
O21 0.00161 -0.00041 -0.00111
O22 0.00017 -0.00003 -0.00045
O23 0.00051 0.00047 0.00032
O24 -0.00150 0.00147 -0.00043
O25 -0.00181 0.00089 -0.00067
O26 -0.00188 0.00062 0.00187
O27 -0.00095 0.00096 0.00155
O28 -0.00215 0.00004 0.00076
O29 -0.00033 0.00204 0.00004
O30 -0.00237 -0.00055 0.00055
O31 0.00134 0.00110 -0.00079
O32 -0.00090 -0.00034 -0.00047
O33 -0.00030 0.00013 -0.00032
O34 -0.00041 -0.00246 0.00385
O35 -0.00061 0.00014 0.00170
O36 -0.00001 0.00104 -0.00051

O12 moved by 0.00086 0.01498 0.00000; energy -94700.644407
Rb1 -0.00250 0.00644 0.00542
Rb2 -0.00028 0.00107 0.00020
Rb3 0.00019 -0.00096 0.00007
Rb4 0.00053 -0.00031 -0.00028
Tl1 -0.00008 0.00104 0.00085
Tl2 -0.00053 0.00336 0.00028
Tl3 -0.00106 0.00014 -0.00058
Tl4 -0.00044 -0.00452 0.00061
K1 0.00102 0.00406 -0.00002
K2 0.00030 -0.00138 -0.00003
K3 -0.00042 -0.00126 0.00052
K4 -0.00323 -0.00276 -0.00017
P1 0.01150 -0.01102 -0.01431
P2 0.00122 0.00086 0.00006
P3 -0.00061 -0.00123 -0.00274
P4 -0.04103 0.09700 0.06584
P5 0.01083 0.00488 0.00819
P6 -0.00002 -0.00105 0.00303
P7 -0.00174 -0.00476 -0.00330
P8 0.00403 -0.00807 0.00093
P9 0.00449 -0.00296 0.00243
P10 0.00183 0.00235 0.00577
P11 0.00009 0.00175 -0.00200
P12 0.00026 -0.00723 -0.00216
O1 -0.00602 0.00516 0.00074
O2 -0.00242 0.00104 0.00002
O3 0.00054 -0.00057 -0.00153
O4 -0.02323 0.03280 0.05082
O5 -0.00175 -0.00378 0.00061
O6 0.00172 -0.00179 0.00153
O7 -0.00059 -0.00136 0.00101
O8 0.00641 -0.01942 -0.00388
O9 -0.00162 -0.00154 0.00688
O10 -0.00007 -0.00108 0.00027
O11 -0.00009 0.00081 0.00044
O12 0.05610 -0.11074 -0.08701
O13 -0.00171 -0.00941 -0.02618
O14 0.00065 0.00140 0.00057
O15 -0.00062 0.00252 -0.00033
O16 -0.00336 0.00371 -0.00544
O17 -0.00031 0.00204 -0.00077
O18 0.00022 0.00162 -0.00013
O19 0.00087 -0.00025 0.00074
O20 -0.00092 0.00532 -0.00219
O21 -0.00133 0.00050 -0.00219
O22 -0.00036 0.00153 -0.00016
O23 0.00022 0.00133 -0.00016
O24 -0.00183 0.00207 0.00005
O25 -0.00284 0.00164 -0.00129
O26 -0.00114 -0.00222 -0.00129
O27 0.00000 -0.00014 0.00175
O28 -0.00182 0.00280 0.00191
O29 -0.00024 0.00518 0.00255
O30 -0.00192 -0.00043 -0.00125
O31 0.00117 0.00123 -0.00123
O32 0.00025 0.00133 0.00033
O33 -0.00015 0.00168 -0.00080
O34 0.00156 0.00159 -0.00281
O35 0.00004 -0.00146 -0.00002
O36 0.00025 0.00146 -0.00012

O12 moved by -0.00086 -0.01498 0.00000; energy -94700.644421
Rb1 0.00184 -0.00686 -0.00510
Rb2 0.00024 -0.00125 0.00000
Rb3 0.00003 0.00031 -0.00005
Rb4 0.00000 0.00058 -0.00019
Tl1 -0.00018 -0.00159 -0.00116
Tl2 0.00053 -0.00374 -0.00016
Tl3 0.00069 -0.00015 0.00094
Tl4 0.00019 0.00518 -0.00077
K1 -0.00139 -0.00378 0.00019
K2 -0.00003 0.00150 0.00020
K3 0.00018 0.00151 -0.00066
K4 0.00290 0.00273 -0.00049
P1 -0.00934 0.00931 0.01717
P2 0.00281 -0.00163 0.00442
P3 -0.00066 0.00164 -0.00183
P4 0.03956 -0.09453 -0.06906
P5 -0.01005 -0.00364 -0.00610
P6 0.00225 0.00565 0.00490
P7 -0.00166 0.00045 -0.00322
P8 -0.00427 0.00780 -0.00365
P9 -0.00027 0.00522 0.00155
P10 0.00202 -0.00348 -0.00163
P11 -0.00015 -0.00475 -0.00252
P12 -0.00266 0.00157 -0.00437
O1 0.00460 -0.00002 0.00114
O2 -0.00199 0.00018 -0.00108
O3 0.00057 -0.00202 -0.00138
O4 0.02356 -0.03295 -0.05352
O5 0.00184 0.00383 0.00027
O6 -0.00061 0.00180 -0.00169
O7 0.00067 0.00170 -0.00092
O8 -0.00849 0.02071 0.00626
O9 0.00210 0.00182 -0.00629
O10 0.00099 0.00151 -0.00132
O11 -0.00021 0.00024 0.00067
O12 -0.05313 0.10856 0.08579
O13 0.00172 0.00776 0.02710
O14 -0.00002 -0.00326 -0.00077
O15 0.00050 0.00158 0.00216
O16 0.00367 -0.00283 0.00475
O17 -0.00005 -0.00050 0.00057
O18 -0.00122 -0.00227 -0.00077
O19 0.00068 -0.00200 0.00065
O20 0.00121 -0.00544 0.00067
O21 0.00163 -0.00067 0.00235
O22 -0.00023 -0.00174 -0.00058
O23 0.00011 -0.00100 0.00038
O24 0.00022 -0.00200 -0.00014
O25 0.00197 -0.00341 0.00300
O26 -0.00115 0.00294 0.00101
O27 -0.00139 0.00226 -0.00014
O28 -0.00091 -0.00337 0.00001
O29 -0.00108 -0.00537 -0.00298
O30 0.00098 -0.00047 0.00090
O31 -0.00087 -0.00090 0.00194
O32 0.00088 -0.00064 0.00029
O33 0.00061 -0.00154 0.00040
O34 -0.00093 -0.00091 0.00313
O35 0.00009 0.00128 -0.00044
O36 0.00114 -0.00088 0.00020

O12 moved by 0.00156 0.00092 0.01489; energy -94700.641365
Rb1 -0.00227 0.00527 0.00747
Rb2 -0.00024 -0.00071 -0.00409
Rb3 -0.00004 0.00014 -0.00218
Rb4 0.00015 0.00009 -0.00283
Tl1 0.00153 -0.00010 -0.00399
Tl2 -0.00265 0.00389 -0.00137
Tl3 -0.00101 -0.00161 -0.00218
Tl4 -0.00023 -0.00002 0.00422
K1 0.00165 0.00036 0.00568
K2 0.00005 0.00070 0.00100
K3 0.00006 0.00138 -0.00124
K4 -0.00126 -0.00049 0.00319
P1 0.01060 -0.01397 -0.01551
P2 -0.00370 -0.00326 -0.00150
P3 -0.00072 -0.00005 -0.00823
P4 -0.25314 0.07422 0.45787
P5 -0.03329 0.01180 -0.00590
P6 -0.00044 0.00387 0.00416
P7 -0.00119 0.00133 -0.00841
P8 0.00065 0.00653 0.00635
P9 0.00217 0.00283 0.00226
P10 0.00098 -0.00035 -0.00212
P11 0.00001 -0.00163 -0.01053
P12 0.00030 -0.00568 0.00485
O1 -0.00692 0.00684 -0.00113
O2 -0.00174 0.00317 0.00212
O3 0.00162 -0.00186 0.00018
O4 -0.02114 0.03456 0.03148
O5 0.00669 0.00167 0.00231
O6 0.00404 0.00150 0.00336
O7 0.00006 0.00033 0.00343
O8 -0.00890 0.00210 -0.00767
O9 -0.00134 0.00194 0.00563
O10 0.00052 0.00094 -0.00076
O11 -0.00024 -0.00063 0.00417
O12 0.30104 -0.10173 -0.53848
O13 -0.00319 -0.01386 0.05330
O14 -0.00026 -0.00282 0.00156
O15 0.00157 0.00075 0.00367
O16 0.00438 -0.00787 -0.00492
O17 -0.00036 -0.00045 -0.00040
O18 0.00013 0.00072 -0.00022
O19 0.00097 -0.00123 0.00224
O20 -0.00043 -0.00178 -0.00371
O21 0.00544 -0.00459 0.00506
O22 -0.00008 0.00033 -0.00146
O23 -0.00004 -0.00137 0.00351
O24 -0.00016 -0.00050 -0.00409
O25 -0.00037 -0.00213 -0.00017
O26 -0.00171 0.00143 0.00316
O27 0.00144 0.00064 0.00371
O28 -0.00135 -0.00072 -0.00072
O29 0.00047 0.00583 0.00184
O30 0.00305 -0.00145 0.00178
O31 -0.00134 -0.00122 0.00505
O32 -0.00002 0.00072 -0.00165
O33 0.00024 0.00004 0.00055
O34 -0.00120 -0.00274 0.00124
O35 -0.00029 -0.00065 0.00447
O36 0.00150 -0.00043 -0.00537

O12 moved by -0.00156 -0.00092 -0.01489; energy -94700.641194
Rb1 0.00155 -0.00550 -0.00713
Rb2 0.00020 0.00055 0.00432
Rb3 0.00026 -0.00079 0.00222
Rb4 0.00039 0.00018 0.00236
Tl1 -0.00182 -0.00044 0.00368
Tl2 0.00266 -0.00431 0.00153
Tl3 0.00064 0.00161 0.00253
Tl4 -0.00002 0.00067 -0.00438
K1 -0.00198 -0.00009 -0.00550
K2 0.00022 -0.00057 -0.00082
K3 -0.00030 -0.00115 0.00109
K4 0.00100 0.00051 -0.00384
P1 -0.00844 0.01225 0.01845
P2 0.00772 0.00249 0.00602
P3 -0.00054 0.00045 0.00368
P4 0.28219 -0.08125 -0.49441
P5 0.03477 -0.01076 0.00789
P6 0.00267 0.00075 0.00381
P7 -0.00220 -0.00564 0.00189
P8 -0.00101 -0.00677 -0.00914
P9 0.00203 -0.00056 0.00169
P10 0.00285 -0.00076 0.00629
P11 -0.00008 -0.00137 0.00603
P12 -0.00271 0.00002 -0.01140
O1 0.00552 -0.00171 0.00302
O2 -0.00267 -0.00195 -0.00321
O3 -0.00051 -0.00072 -0.00311
O4 0.02160 -0.03477 -0.03347
O5 -0.00670 -0.00165 -0.00142
O6 -0.00290 -0.00149 -0.00351
O7 0.00002 0.00002 -0.00336
O8 0.00656 -0.00079 0.01041
O9 0.00181 -0.00170 -0.00497
O10 0.00041 -0.00052 -0.00031
O11 -0.00005 0.00169 -0.00308
O12 -0.32940 0.10827 0.57121
O13 0.00362 0.01304 -0.05436
O14 0.00088 0.00094 -0.00177
O15 -0.00170 0.00335 -0.00185
O16 -0.00405 0.00879 0.00445
O17 0.00000 0.00200 0.00021
O18 -0.00113 -0.00137 -0.00069
O19 0.00057 -0.00102 -0.00086
O20 0.00076 0.00157 0.00225
O21 -0.00527 0.00450 -0.00496
O22 -0.00052 -0.00056 0.00070
O23 0.00036 0.00171 -0.00330
O24 -0.00144 0.00057 0.00401
O25 -0.00047 0.00035 0.00192
O26 -0.00057 -0.00072 -0.00345
O27 -0.00284 0.00148 -0.00211
O28 -0.00137 0.00014 0.00264
O29 -0.00180 -0.00602 -0.00227
O30 -0.00396 0.00055 -0.00213
O31 0.00164 0.00156 -0.00434
O32 0.00116 -0.00004 0.00228
O33 0.00022 0.00009 -0.00093
O34 0.00184 0.00343 -0.00098
O35 0.00042 0.00046 -0.00495
O36 -0.00011 0.00099 0.00544

O13 moved by 0.01500 -0.00001 0.00000; energy -94700.641758
Rb1 0.00053 -0.00152 -0.00002
Rb2 0.00154 -0.00194 -0.00179
Rb3 -0.00110 0.00070 -0.00198
Rb4 0.00002 0.00078 -0.00023
Tl1 -0.00992 0.00000 0.00304
Tl2 0.00014 0.00109 -0.00322
Tl3 0.00020 -0.00339 -0.00053
Tl4 0.00069 0.00281 -0.00038
K1 -0.00335 -0.00037 0.00227
K2 -0.00018 0.00078 0.00016
K3 0.00203 0.00120 0.00062
K4 -0.00277 -0.00422 -0.00164
P1 -0.00330 0.01129 0.01315
P2 0.00187 -0.00204 -0.00080
P3 -0.00036 -0.00019 -0.00449
P4 0.09482 -0.01631 0.02767
P5 0.23187 -0.02458 0.05231
P6 0.00171 0.00321 0.00247
P7 -0.00157 -0.00021 -0.00530
P8 0.01391 0.02878 0.00844
P9 -0.00474 0.00490 0.00261
P10 0.00176 -0.00035 -0.00004
P11 -0.00106 -0.00342 -0.00287
P12 -0.00509 0.00317 -0.00282
O1 0.00218 -0.00081 0.00080
O2 -0.00222 0.00203 0.00087
O3 0.00058 -0.00161 -0.00042
O4 -0.00683 -0.02329 -0.00132
O5 0.05580 0.01599 0.01498
O6 0.00066 0.00066 0.00114
O7 0.00104 0.00127 0.00066
O8 0.05349 -0.02765 0.04875
O9 0.00086 -0.00250 -0.00444
O10 0.00100 0.00127 0.00140
O11 -0.00110 0.00031 0.00193
O12 -0.01834 -0.00070 -0.00085
O13 -0.45577 0.11405 -0.15488
O14 0.00009 -0.00156 0.00064
O15 0.00052 0.00138 0.00200
O16 0.03149 -0.03611 -0.01790
O17 0.00251 0.00082 -0.00047
O18 -0.00091 -0.00063 0.00010
O19 0.00110 -0.00133 0.00132
O20 -0.00750 -0.00269 -0.00233
O21 0.02068 -0.01544 0.02217
O22 -0.00057 -0.00016 0.00051
O23 -0.00030 -0.00081 0.00157
O24 -0.00077 -0.00550 -0.00532
O25 0.00209 -0.00643 0.00195
O26 -0.00114 0.00104 0.00052
O27 -0.00028 0.00121 0.00176
O28 -0.00001 -0.00346 -0.00074
O29 -0.00188 -0.00427 -0.00233
O30 -0.00007 -0.00071 0.00044
O31 -0.00040 -0.00052 0.00179
O32 0.00201 -0.00038 -0.00062
O33 0.00184 -0.00067 -0.00023
O34 -0.00022 -0.00022 0.00105
O35 0.00104 -0.00075 -0.00097
O36 0.00173 -0.00202 -0.00009

O13 moved by -0.01500 0.00001 0.00000; energy -94700.641610
Rb1 -0.00108 0.00093 0.00004
Rb2 -0.00161 0.00180 0.00205
Rb3 0.00134 -0.00137 0.00206
Rb4 0.00052 -0.00051 -0.00023
Tl1 0.00995 -0.00056 -0.00329
Tl2 -0.00012 -0.00151 0.00338
Tl3 -0.00060 0.00346 0.00089
Tl4 -0.00096 -0.00223 0.00023
K1 0.00300 0.00066 -0.00220
K2 0.00045 -0.00067 0.00002
K3 -0.00230 -0.00099 -0.00077
K4 0.00253 0.00420 0.00094
P1 0.00571 -0.01323 -0.01069
P2 0.00224 0.00131 0.00535
P3 -0.00090 0.00059 0.00003
P4 -0.09279 0.01447 -0.03249
P5 -0.25817 0.03173 -0.05984
P6 0.00053 0.00136 0.00552
P7 -0.00184 -0.00415 -0.00115
P8 -0.01457 -0.02964 -0.01146
P9 0.00905 -0.00276 0.00134
P10 0.00209 -0.00075 0.00428
P11 0.00100 0.00045 -0.00151
P12 0.00278 -0.00892 -0.00374
O1 -0.00376 0.00600 0.00109
O2 -0.00220 -0.00084 -0.00198
O3 0.00051 -0.00096 -0.00254
O4 0.00649 0.02465 -0.00023
O5 -0.05793 -0.01703 -0.01467
O6 0.00041 -0.00068 -0.00135
O7 -0.00097 -0.00095 -0.00065
O8 -0.05405 0.02827 -0.04526
O9 -0.00046 0.00274 0.00520
O10 -0.00009 -0.00086 -0.00244
O11 0.00081 0.00077 -0.00090
O12 0.01848 0.00062 0.00204
O13 0.48530 -0.12074 0.16380
O14 0.00055 -0.00029 -0.00087
O15 -0.00067 0.00274 -0.00022
O16 -0.03242 0.03835 0.01819
O17 -0.00290 0.00077 0.00029
O18 -0.00009 -0.00002 -0.00103
O19 0.00044 -0.00090 0.00005
O20 0.00799 0.00252 0.00086
O21 -0.02115 0.01612 -0.02318
O22 -0.00003 -0.00006 -0.00127
O23 0.00064 0.00117 -0.00140
O24 -0.00083 0.00569 0.00538
O25 -0.00296 0.00478 -0.00024
O26 -0.00114 -0.00036 -0.00087
O27 -0.00114 0.00091 -0.00020
O28 -0.00274 0.00297 0.00272
O29 0.00058 0.00423 0.00201
O30 -0.00090 -0.00018 -0.00082
O31 0.00072 0.00087 -0.00113
O32 -0.00090 0.00107 0.00127
O33 -0.00141 0.00083 -0.00017
O34 0.00090 0.00095 -0.00081
O35 -0.00091 0.00055 0.00043
O36 -0.00038 0.00262 0.00018

O13 moved by 0.00086 0.01498 0.00000; energy -94700.643508
Rb1 -0.00085 0.00104 -0.00028
Rb2 -0.00081 0.00225 0.00078
Rb3 0.00092 -0.00146 0.00172
Rb4 0.00051 -0.00066 -0.00067
Tl1 -0.00072 0.00436 -0.00177
Tl2 0.00057 -0.00090 0.00228
Tl3 -0.00126 -0.00149 -0.00126
Tl4 -0.00097 -0.00425 0.00102
K1 -0.00023 0.00117 0.00059
K2 0.00032 -0.00083 0.00001
K3 -0.00145 -0.00455 0.00165
K4 -0.00056 0.00065 -0.00223
P1 0.01256 -0.01629 -0.02067
P2 0.00277 0.00109 0.00317
P3 -0.00062 -0.00021 -0.00012
P4 -0.02524 0.11552 -0.08680
P5 0.00279 0.07364 -0.01324
P6 0.00088 0.00086 0.00473
P7 -0.00179 -0.00379 -0.00286
P8 0.00174 -0.01699 -0.00703
P9 0.00667 -0.00606 0.00202
P10 0.00198 -0.00026 0.00363
P11 0.00064 0.00068 -0.00177
P12 0.00135 -0.00993 -0.00147
O1 -0.00627 0.00640 0.00041
O2 -0.00230 -0.00032 -0.00149
O3 0.00040 -0.00085 -0.00227
O4 -0.01644 0.05412 -0.01250
O5 0.02982 -0.00877 0.01108
O6 0.00014 -0.00073 -0.00071
O7 -0.00064 -0.00114 -0.00062
O8 -0.01026 -0.00615 -0.00623
O9 -0.00281 0.00349 0.00668
O10 0.00023 -0.00071 -0.00091
O11 0.00069 0.00032 -0.00047
O12 -0.00241 -0.00864 -0.01185
O13 0.08771 -0.23124 0.14633
O14 0.00040 0.00008 -0.00008
O15 -0.00041 0.00250 0.00030
O16 -0.03035 0.01377 0.01131
O17 -0.00066 0.00262 -0.00059
O18 -0.00025 0.00012 -0.00085
O19 0.00052 -0.00062 0.00018
O20 -0.00181 0.01006 0.00463
O21 -0.03373 0.00573 -0.02825
O22 -0.00040 0.00057 -0.00075
O23 0.00022 0.00154 -0.00017
O24 -0.00268 0.00327 0.00387
O25 -0.00378 0.00342 -0.00089
O26 -0.00105 -0.00055 -0.00090
O27 -0.00089 0.00057 0.00065
O28 -0.00228 0.00430 0.00271
O29 0.00047 0.00638 0.00317
O30 -0.00090 -0.00032 -0.00061
O31 0.00058 0.00075 -0.00022
O32 -0.00008 0.00185 0.00012
O33 -0.00030 0.00284 -0.00099
O34 0.00056 0.00069 -0.00054
O35 -0.00007 -0.00110 -0.00022
O36 -0.00014 0.00216 -0.00072

O13 moved by -0.00086 -0.01498 0.00000; energy -94700.643512
Rb1 0.00033 -0.00167 0.00026
Rb2 0.00079 -0.00244 -0.00058
Rb3 -0.00071 0.00083 -0.00169
Rb4 0.00002 0.00094 0.00021
Tl1 0.00034 -0.00490 0.00155
Tl2 -0.00059 0.00052 -0.00221
Tl3 0.00090 0.00144 0.00163
Tl4 0.00073 0.00493 -0.00123
K1 -0.00009 -0.00091 -0.00044
K2 -0.00005 0.00096 0.00016
K3 0.00121 0.00479 -0.00177
K4 0.00026 -0.00069 0.00154
P1 -0.01053 0.01476 0.02397
P2 0.00129 -0.00185 0.00132
P3 -0.00064 0.00063 -0.00443
P4 0.02974 -0.11739 0.08577
P5 -0.00013 -0.07247 0.01564
P6 0.00137 0.00375 0.00320
P7 -0.00161 -0.00053 -0.00365
P8 -0.00188 0.01690 0.00432
P9 -0.00250 0.00834 0.00197
P10 0.00188 -0.00087 0.00052
P11 -0.00071 -0.00370 -0.00272
P12 -0.00380 0.00432 -0.00511
O1 0.00491 -0.00131 0.00147
O2 -0.00211 0.00153 0.00041
O3 0.00071 -0.00173 -0.00064
O4 0.01693 -0.05591 0.01157
O5 -0.02981 0.00892 -0.01026
O6 0.00096 0.00073 0.00054
O7 0.00073 0.00149 0.00068
O8 0.00870 0.00752 0.00860
O9 0.00332 -0.00332 -0.00616
O10 0.00069 0.00114 -0.00012
O11 -0.00099 0.00074 0.00156
O12 0.00244 0.00845 0.01401
O13 -0.09250 0.23363 -0.15273
O14 0.00023 -0.00195 -0.00012
O15 0.00027 0.00160 0.00152
O16 0.03032 -0.01311 -0.01172
O17 0.00033 -0.00107 0.00039
O18 -0.00076 -0.00078 -0.00005
O19 0.00102 -0.00164 0.00121
O20 0.00201 -0.01005 -0.00600
O21 0.03362 -0.00591 0.02782
O22 -0.00019 -0.00080 0.00003
O23 0.00010 -0.00121 0.00038
O24 0.00105 -0.00323 -0.00396
O25 0.00292 -0.00522 0.00261
O26 -0.00124 0.00127 0.00061
O27 -0.00051 0.00155 0.00094
O28 -0.00044 -0.00490 -0.00080
O29 -0.00183 -0.00663 -0.00365
O30 -0.00005 -0.00057 0.00025
O31 -0.00028 -0.00041 0.00092
O32 0.00123 -0.00117 0.00050
O33 0.00077 -0.00270 0.00059
O34 0.00010 0.00003 0.00082
O35 0.00021 0.00092 -0.00027
O36 0.00154 -0.00161 0.00083

O13 moved by 0.00156 0.00092 0.01489; energy -94700.642500
Rb1 0.00108 -0.00335 -0.00300
Rb2 0.00061 -0.00300 -0.00579
Rb3 -0.00114 0.00173 -0.00308
Rb4 0.00013 0.00033 -0.00116
Tl1 -0.00434 -0.00214 0.00400
Tl2 -0.00263 0.00343 -0.00592
Tl3 -0.00009 -0.00285 0.00035
Tl4 0.00025 0.00238 0.00046
K1 0.00025 0.00091 0.00245
K2 0.00003 0.00067 -0.00036
K3 0.00176 0.00430 0.00041
K4 -0.00185 -0.00336 -0.00013
P1 -0.00327 0.00306 0.02347
P2 0.00030 -0.00283 -0.00377
P3 -0.00066 0.00090 -0.00870
P4 0.05593 -0.07787 0.19335
P5 0.05309 -0.01130 0.09638
P6 0.00094 0.00391 0.00080
P7 -0.00175 0.00028 -0.00705
P8 0.00324 0.00332 0.00659
P9 0.00007 0.00550 0.00568
P10 0.00184 -0.00115 -0.00320
P11 -0.00126 -0.00405 -0.00832
P12 -0.00334 0.00129 -0.00006
O1 0.00058 0.00096 -0.00217
O2 -0.00215 0.00296 0.00263
O3 0.00147 -0.00231 0.00114
O4 0.00246 -0.01988 -0.01519
O5 0.02996 0.01018 -0.01159
O6 0.00166 0.00118 0.00275
O7 0.00115 0.00169 0.00288
O8 0.03174 -0.01666 0.01254
O9 -0.00134 0.00864 -0.00479
O10 0.00023 0.00142 0.00229
O11 -0.00114 -0.00072 0.00405
O12 0.00151 -0.02803 0.05640
O13 -0.20195 0.16034 -0.35569
O14 0.00002 -0.00182 0.00149
O15 0.00111 0.00107 0.00334
O16 -0.00966 0.00228 -0.01508
O17 0.00026 -0.00079 -0.00212
O18 -0.00049 -0.00038 0.00092
O19 0.00114 -0.00182 0.00240
O20 -0.00341 0.00160 -0.00338
O21 0.04805 -0.02849 0.02884
O22 -0.00059 -0.00008 0.00107
O23 -0.00014 -0.00156 0.00235
O24 -0.00043 -0.00078 -0.00241
O25 -0.00037 -0.00211 -0.00235
O26 -0.00160 0.00235 0.00308
O27 0.00073 0.00095 0.00365
O28 -0.00075 -0.00337 -0.00169
O29 -0.00080 -0.00238 -0.00456
O30 0.00084 -0.00080 0.00156
O31 -0.00063 -0.00052 0.00338
O32 0.00123 -0.00027 -0.00143
O33 0.00097 -0.00069 -0.00117
O34 -0.00092 -0.00099 0.00255
O35 0.00023 0.00052 0.00256
O36 0.00187 -0.00181 -0.00164

O13 moved by -0.00156 -0.00092 -0.01489; energy -94700.642560
Rb1 -0.00158 0.00267 0.00297
Rb2 -0.00065 0.00283 0.00602
Rb3 0.00135 -0.00237 0.00310
Rb4 0.00041 -0.00005 0.00068
Tl1 0.00405 0.00158 -0.00423
Tl2 0.00254 -0.00374 0.00591
Tl3 -0.00027 0.00281 -0.00001
Tl4 -0.00049 -0.00169 -0.00061
K1 -0.00055 -0.00064 -0.00228
K2 0.00023 -0.00054 0.00054
K3 -0.00200 -0.00404 -0.00057
K4 0.00154 0.00328 -0.00053
P1 0.00544 -0.00467 -0.02048
P2 0.00374 0.00204 0.00823
P3 -0.00060 -0.00050 0.00413
P4 -0.04778 0.06672 -0.18784
P5 -0.05501 0.01328 -0.09437
P6 0.00130 0.00071 0.00715
P7 -0.00165 -0.00457 0.00051
P8 -0.00347 -0.00323 -0.00926
P9 0.00407 -0.00319 -0.00172
P10 0.00202 0.00004 0.00731
P11 0.00119 0.00103 0.00378
P12 0.00092 -0.00688 -0.00646
O1 -0.00202 0.00414 0.00405
O2 -0.00227 -0.00172 -0.00369
O3 -0.00036 -0.00027 -0.00406
O4 -0.00253 0.02023 0.01332
O5 -0.02974 -0.01015 0.01285
O6 -0.00055 -0.00117 -0.00291
O7 -0.00106 -0.00134 -0.00280
O8 -0.03245 0.01751 -0.01001
O9 0.00184 -0.00843 0.00540
O10 0.00069 -0.00098 -0.00332
O11 0.00083 0.00178 -0.00294
O12 -0.00170 0.02657 -0.05193
O13 0.19760 -0.15051 0.34203
O14 0.00061 -0.00007 -0.00170
O15 -0.00124 0.00302 -0.00151
O16 0.01039 -0.00172 0.01429
O17 -0.00061 0.00233 0.00194
O18 -0.00051 -0.00027 -0.00183
O19 0.00041 -0.00043 -0.00100
O20 0.00368 -0.00184 0.00184
O21 -0.04885 0.02932 -0.02946
O22 0.00000 -0.00015 -0.00181
O23 0.00047 0.00189 -0.00212
O24 -0.00115 0.00079 0.00226
O25 -0.00044 0.00028 0.00411
O26 -0.00069 -0.00163 -0.00335
O27 -0.00212 0.00118 -0.00203
O28 -0.00196 0.00275 0.00360
O29 -0.00054 0.00218 0.00413
O30 -0.00177 -0.00010 -0.00190
O31 0.00093 0.00084 -0.00266
O32 -0.00008 0.00093 0.00204
O33 -0.00050 0.00082 0.00078
O34 0.00156 0.00167 -0.00225
O35 -0.00009 -0.00071 -0.00302
O36 -0.00048 0.00235 0.00170

O14 moved by 0.01500 -0.00001 0.00000; energy -94700.643754
Rb1 0.00042 -0.00138 -0.00051
Rb2 0.00028 0.00002 -0.00011
Rb3 -0.00053 -0.00122 0.00139
Rb4 -0.00241 -0.00110 -0.00159
Tl1 -0.00046 0.00008 -0.00004
Tl2 0.00090 -0.00222 0.00080
Tl3 -0.00026 0.00053 0.00116
Tl4 0.00166 -0.00034 -0.00002
K1 -0.00055 0.00033 -0.00022
K2 -0.00553 0.00117 0.00098
K3 0.00028 -0.00037 -0.00011
K4 -0.00045 0.00042 0.00031
P1 0.00147 -0.00025 0.00180
P2 -0.00011 0.00185 0.00188
P3 -0.00096 0.00832 -0.00371
P4 0.00093 0.00023 -0.00276
P5 0.00093 0.00059 0.00107
P6 0.09393 0.06088 0.01295
P7 0.09324 -0.03222 -0.06918
P8 0.00053 -0.00037 -0.00211
P9 0.00162 0.00096 0.00258
P10 -0.00693 0.01271 -0.01508
P11 -0.00233 0.00118 -0.00085
P12 -0.00210 -0.00269 -0.00206
O1 -0.00081 0.00259 0.00045
O2 -0.00159 -0.00155 -0.00159
O3 -0.00861 -0.01480 0.00195
O4 -0.00008 -0.00001 -0.00105
O5 -0.00003 -0.00025 0.00038
O6 0.00107 0.00030 0.00025
O7 0.00021 -0.00030 -0.00042
O8 -0.00113 0.00060 0.00070
O9 0.00019 -0.00002 0.00032
O10 0.00150 -0.00018 -0.00062
O11 -0.00050 -0.00114 0.00198
O12 -0.00066 0.00016 0.00051
O13 -0.00022 -0.00064 0.00014
O14 -0.19486 -0.01179 0.07394
O15 0.03395 -0.03005 -0.01182
O16 0.00004 0.00056 -0.00016
O17 -0.00001 0.00091 -0.00030
O18 0.01460 0.04008 0.01532
O19 0.00643 -0.00877 0.00480
O20 -0.00029 -0.00006 -0.00081
O21 -0.00009 0.00004 0.00008
O22 -0.00935 -0.02195 -0.01865
O23 -0.01128 -0.00393 -0.00789
O24 -0.00044 0.00015 0.00074
O25 -0.00042 -0.00086 0.00089
O26 -0.00030 -0.00411 -0.00039
O27 0.00089 -0.00006 0.00153
O28 -0.00116 -0.00048 0.00048
O29 -0.00096 -0.00037 -0.00042
O30 0.00556 -0.00087 0.00254
O31 -0.01029 0.01289 0.00860
O32 0.00091 0.00049 -0.00009
O33 0.00053 0.00024 -0.00053
O34 0.00190 -0.00303 0.00446
O35 0.00063 -0.00117 -0.00103
O36 0.00115 0.00024 -0.00081

O14 moved by -0.01500 0.00001 0.00000; energy -94700.643751
Rb1 -0.00095 0.00072 0.00050
Rb2 -0.00032 -0.00019 0.00034
Rb3 0.00074 0.00058 -0.00136
Rb4 0.00295 0.00136 0.00109
Tl1 0.00019 -0.00063 -0.00022
Tl2 -0.00093 0.00178 -0.00070
Tl3 -0.00012 -0.00052 -0.00080
Tl4 -0.00192 0.00100 -0.00015
K1 0.00024 -0.00005 0.00036
K2 0.00580 -0.00102 -0.00079
K3 -0.00051 0.00060 -0.00002
K4 0.00017 -0.00046 -0.00100
P1 0.00072 -0.00141 0.00112
P2 0.00419 -0.00266 0.00262
P3 -0.00002 -0.00784 -0.00076
P4 0.00021 -0.00010 -0.00434
P5 0.00014 0.00052 0.00105
P6 -0.08989 -0.05587 -0.00505
P7 -0.09542 0.02946 0.06444
P8 -0.00085 0.00007 -0.00067
P9 0.00258 0.00130 0.00139
P10 0.01079 -0.01391 0.01945
P11 0.00228 -0.00424 -0.00365
P12 -0.00031 -0.00295 -0.00448
O1 -0.00064 0.00254 0.00143
O2 -0.00285 0.00277 0.00051
O3 0.00950 0.01246 -0.00488
O4 0.00010 0.00052 -0.00056
O5 0.00008 0.00028 0.00047
O6 0.00002 -0.00028 -0.00042
O7 -0.00012 0.00066 0.00049
O8 -0.00083 0.00067 0.00144
O9 0.00027 0.00026 0.00034
O10 -0.00058 0.00062 -0.00042
O11 0.00015 0.00220 -0.00092
O12 0.00081 -0.00059 0.00155
O13 0.00024 -0.00083 0.00070
O14 0.19422 0.00779 -0.07611
O15 -0.03538 0.03517 0.01419
O16 0.00031 0.00035 -0.00039
O17 -0.00034 0.00065 0.00011
O18 -0.01623 -0.04171 -0.01661
O19 -0.00479 0.00633 -0.00332
O20 0.00062 -0.00011 -0.00067
O21 0.00034 -0.00016 0.00005
O22 0.00871 0.02162 0.01766
O23 0.01176 0.00412 0.00811
O24 -0.00116 -0.00007 -0.00081
O25 -0.00043 -0.00090 0.00083
O26 -0.00199 0.00490 0.00010
O27 -0.00230 0.00221 0.00006
O28 -0.00156 -0.00010 0.00144
O29 -0.00037 0.00021 0.00001
O30 -0.00653 -0.00001 -0.00294
O31 0.01061 -0.01230 -0.00783
O32 0.00023 0.00018 0.00071
O33 -0.00007 -0.00010 0.00014
O34 -0.00126 0.00378 -0.00424
O35 -0.00049 0.00100 0.00056
O36 0.00023 0.00032 0.00088

O14 moved by 0.00086 0.01498 0.00000; energy -94700.641469
Rb1 -0.00118 -0.00594 -0.00089
Rb2 -0.00065 -0.00628 -0.00051
Rb3 -0.00063 0.00117 0.00383
Rb4 -0.00249 0.00248 -0.00316
Tl1 0.00027 -0.00242 0.00010
Tl2 -0.00113 -0.00288 0.00724
Tl3 0.00084 -0.00022 -0.00414
Tl4 -0.00225 0.00658 -0.00392
K1 -0.00032 -0.00080 0.00094
K2 0.00045 0.00512 -0.00029
K3 -0.00064 0.00178 -0.00014
K4 0.00080 -0.00279 -0.00327
P1 0.00103 0.00059 -0.00163
P2 0.00154 -0.01523 0.00240
P3 0.03581 -0.00390 0.01140
P4 0.00004 -0.00131 -0.00100
P5 0.00116 -0.00255 0.00014
P6 0.05416 0.21986 0.05970
P7 -0.01233 0.11473 0.05473
P8 -0.00096 -0.00189 -0.00669
P9 0.00162 0.00372 -0.00087
P10 0.01126 -0.01292 0.01825
P11 0.00363 -0.01224 -0.00389
P12 -0.00075 -0.00001 -0.00437
O1 0.00004 0.00167 0.00235
O2 -0.00607 0.00942 0.00182
O3 -0.02079 0.05421 -0.02334
O4 -0.00030 0.00017 0.00012
O5 0.00001 0.00177 0.00067
O6 0.00134 0.00787 0.00052
O7 0.00045 0.00509 -0.00073
O8 -0.00068 0.00186 0.00012
O9 0.00087 0.00032 0.00268
O10 0.00065 0.00427 -0.00001
O11 -0.00534 0.00462 -0.00699
O12 -0.00093 0.00218 -0.00093
O13 -0.00063 0.00031 -0.00047
O14 -0.01588 -0.49382 -0.20368
O15 -0.03540 0.01234 0.00638
O16 0.00008 0.00288 0.00142
O17 -0.00045 0.00003 0.00081
O18 0.02780 0.02528 0.01077
O19 -0.00622 -0.00512 -0.00324
O20 0.00098 0.00011 0.00129
O21 0.00001 0.00124 -0.00009
O22 -0.00482 0.03007 0.03068
O23 -0.00478 -0.01817 0.00412
O24 -0.00111 0.00074 0.00312
O25 0.00076 -0.00192 0.00317
O26 -0.00352 0.00738 0.00097
O27 -0.00309 0.00592 -0.00171
O28 -0.00156 -0.00197 0.00146
O29 -0.00069 -0.00104 0.00200
O30 -0.00356 -0.00026 -0.00342
O31 -0.00366 0.05814 0.04928
O32 0.00081 -0.00087 0.00192
O33 -0.00008 -0.00235 0.00146
O34 -0.00286 0.00193 -0.00678
O35 -0.00093 0.00365 0.00042
O36 0.00030 -0.00263 -0.00011

O14 moved by -0.00086 -0.01498 0.00000; energy -94700.641364
Rb1 0.00068 0.00537 0.00089
Rb2 0.00062 0.00616 0.00071
Rb3 0.00084 -0.00187 -0.00385
Rb4 0.00304 -0.00219 0.00271
Tl1 -0.00055 0.00190 -0.00036
Tl2 0.00115 0.00270 -0.00727
Tl3 -0.00123 0.00028 0.00457
Tl4 0.00203 -0.00602 0.00381
K1 0.00000 0.00109 -0.00081
K2 -0.00017 -0.00507 0.00046
K3 0.00042 -0.00159 0.00003
K4 -0.00109 0.00278 0.00264
P1 0.00116 -0.00222 0.00458
P2 0.00250 0.01464 0.00209
P3 -0.03780 0.00420 -0.01621
P4 0.00112 0.00147 -0.00610
P5 -0.00008 0.00370 0.00199
P6 -0.05892 -0.24157 -0.06207
P7 0.00591 -0.11581 -0.05501
P8 0.00065 0.00159 0.00399
P9 0.00258 -0.00152 0.00491
P10 -0.00752 0.01202 -0.01440
P11 -0.00375 0.00937 -0.00058
P12 -0.00166 -0.00567 -0.00215
O1 -0.00150 0.00346 -0.00048
O2 0.00175 -0.00830 -0.00293
O3 0.02245 -0.05918 0.02144
O4 0.00032 0.00032 -0.00175
O5 0.00004 -0.00177 0.00017
O6 -0.00025 -0.00793 -0.00070
O7 -0.00037 -0.00479 0.00080
O8 -0.00129 -0.00060 0.00202
O9 -0.00041 -0.00010 -0.00204
O10 0.00028 -0.00388 -0.00104
O11 0.00515 -0.00360 0.00822
O12 0.00108 -0.00263 0.00300
O13 0.00065 -0.00180 0.00132
O14 0.02665 0.51789 0.20790
O15 0.03538 -0.00874 -0.00438
O16 0.00027 -0.00199 -0.00199
O17 0.00010 0.00155 -0.00102
O18 -0.02997 -0.02650 -0.01202
O19 0.00784 0.00305 0.00466
O20 -0.00067 -0.00027 -0.00280
O21 0.00024 -0.00137 0.00022
O22 0.00461 -0.03144 -0.03286
O23 0.00540 0.01831 -0.00482
O24 -0.00048 -0.00067 -0.00323
O25 -0.00162 0.00017 -0.00148
O26 0.00125 -0.00679 -0.00127
O27 0.00174 -0.00386 0.00334
O28 -0.00116 0.00141 0.00045
O29 -0.00065 0.00087 -0.00245
O30 0.00267 -0.00066 0.00313
O31 0.00407 -0.05612 -0.04710
O32 0.00033 0.00156 -0.00133
O33 0.00056 0.00253 -0.00189
O34 0.00348 -0.00124 0.00711
O35 0.00108 -0.00389 -0.00091
O36 0.00109 0.00321 0.00019

O14 moved by 0.00156 0.00092 0.01489; energy -94700.642482
Rb1 -0.00130 -0.00361 0.00017
Rb2 -0.00042 -0.00319 0.00010
Rb3 0.00150 0.00247 0.00301
Rb4 -0.00255 0.00004 -0.00113
Tl1 0.00015 -0.00122 -0.00090
Tl2 -0.00089 0.00010 0.00630
Tl3 0.00194 -0.00345 -0.00659
Tl4 -0.00286 0.00427 -0.00737
K1 -0.00019 -0.00008 -0.00054
K2 0.00235 0.00211 0.00039
K3 -0.00160 0.00262 -0.00316
K4 0.00096 -0.00243 -0.00358
P1 0.00051 -0.00118 -0.00322
P2 0.00438 -0.00562 0.00661
P3 0.00401 0.00214 0.00654
P4 0.00030 -0.00092 -0.00624
P5 -0.00033 -0.00156 -0.00245
P6 0.01699 0.05758 0.09928
P7 -0.04786 0.07707 0.19087
P8 -0.00224 -0.00134 -0.00787
P9 0.00204 0.00310 -0.00443
P10 0.00526 -0.00659 0.02423
P11 0.00230 -0.00675 0.00016
P12 0.00041 -0.00189 -0.00879
O1 0.00014 0.00176 0.00382
O2 -0.00270 0.00162 -0.00369
O3 -0.00289 -0.01170 -0.01626
O4 -0.00034 0.00120 0.00164
O5 0.00054 0.00229 0.00182
O6 -0.00033 0.00137 -0.00248
O7 0.00004 0.00216 -0.00148
O8 -0.00084 0.00130 0.00213
O9 0.00082 0.00017 0.00276
O10 0.00039 0.00155 -0.00174
O11 -0.00077 0.00124 -0.00225
O12 -0.00030 0.00065 0.00252
O13 0.00070 -0.00068 0.00186
O14 0.05830 -0.24549 -0.35989
O15 -0.01921 0.01230 -0.01273
O16 0.00041 0.00284 0.00235
O17 -0.00017 0.00005 0.00190
O18 0.02071 0.02480 -0.00974
O19 0.00167 -0.00592 -0.00249
O20 0.00162 0.00075 0.00209
O21 0.00004 -0.00008 0.00135
O22 -0.00682 0.05029 0.02933
O23 -0.02270 0.01070 0.05757
O24 -0.00128 0.00078 0.00313
O25 0.00103 -0.00215 0.00434
O26 -0.00259 0.00287 -0.00275
O27 -0.00282 0.00360 -0.00217
O28 -0.00191 -0.00009 0.00364
O29 -0.00020 -0.00014 0.00365
O30 -0.00298 -0.00005 -0.00504
O31 -0.00420 0.03558 0.01266
O32 0.00044 -0.00080 0.00399
O33 -0.00090 -0.00205 0.00319
O34 0.00571 -0.00392 -0.00531
O35 -0.00071 0.00271 -0.00147
O36 -0.00069 -0.00118 0.00240

O14 moved by -0.00156 -0.00092 -0.01489; energy -94700.642557
Rb1 0.00077 0.00294 -0.00020
Rb2 0.00038 0.00297 0.00013
Rb3 -0.00127 -0.00308 -0.00291
Rb4 0.00304 0.00025 0.00068
Tl1 -0.00041 0.00065 0.00066
Tl2 0.00085 -0.00047 -0.00617
Tl3 -0.00227 0.00337 0.00686
Tl4 0.00261 -0.00361 0.00718
K1 -0.00012 0.00034 0.00067
K2 -0.00209 -0.00196 -0.00025
K3 0.00133 -0.00234 0.00301
K4 -0.00124 0.00238 0.00288
P1 0.00167 -0.00051 0.00610
P2 -0.00030 0.00475 -0.00212
P3 -0.00487 -0.00182 -0.01092
P4 0.00084 0.00103 -0.00090
P5 0.00139 0.00265 0.00456
P6 -0.01521 -0.05658 -0.09174
P7 0.03692 -0.07073 -0.18431
P8 0.00193 0.00104 0.00502
P9 0.00216 -0.00081 0.00836
P10 -0.00136 0.00546 -0.02002
P11 -0.00234 0.00367 -0.00461
P12 -0.00280 -0.00375 0.00220
O1 -0.00159 0.00336 -0.00192
O2 -0.00176 -0.00033 0.00264
O3 0.00381 0.00963 0.01306
O4 0.00036 -0.00066 -0.00323
O5 -0.00048 -0.00223 -0.00095
O6 0.00142 -0.00132 0.00231
O7 0.00005 -0.00178 0.00152
O8 -0.00112 -0.00001 0.00002
O9 -0.00034 0.00009 -0.00210
O10 0.00053 -0.00110 0.00071
O11 0.00041 -0.00013 0.00323
O12 0.00045 -0.00107 -0.00043
O13 -0.00067 -0.00079 -0.00101
O14 -0.04893 0.23598 0.34496
O15 0.01890 -0.00823 0.01427
O16 -0.00005 -0.00191 -0.00288
O17 -0.00018 0.00150 -0.00208
O18 -0.02176 -0.02540 0.00929
O19 -0.00020 0.00365 0.00380
O20 -0.00130 -0.00093 -0.00355
O21 0.00021 -0.00005 -0.00123
O22 0.00665 -0.05178 -0.03074
O23 0.02209 -0.01029 -0.05488
O24 -0.00032 -0.00070 -0.00316
O25 -0.00187 0.00037 -0.00258
O26 0.00029 -0.00212 0.00245
O27 0.00140 -0.00143 0.00373
O28 -0.00081 -0.00049 -0.00170
O29 -0.00112 0.00000 -0.00404
O30 0.00201 -0.00085 0.00468
O31 0.00453 -0.03399 -0.01159
O32 0.00069 0.00147 -0.00334
O33 0.00134 0.00217 -0.00356
O34 -0.00509 0.00467 0.00556
O35 0.00084 -0.00286 0.00095
O36 0.00207 0.00173 -0.00230

O15 moved by 0.01500 -0.00001 0.00000; energy -94700.641530
Rb1 0.00048 0.00151 -0.00034
Rb2 0.00025 -0.00253 -0.00020
Rb3 0.00246 0.00053 0.00083
Rb4 -0.00506 -0.00077 0.00305
Tl1 -0.00053 0.00039 0.00040
Tl2 -0.00551 -0.00096 0.00468
Tl3 0.00259 -0.00256 -0.00256
Tl4 0.00113 -0.00173 -0.00076
K1 -0.00034 0.00107 -0.00258
K2 -0.00250 -0.00436 -0.00186
K3 -0.00118 0.00156 -0.00224
K4 -0.00044 0.00060 -0.00033
P1 0.00016 -0.00205 -0.00029
P2 -0.00167 0.00560 0.00230
P3 -0.00766 0.00410 -0.00158
P4 0.00102 -0.00047 -0.00622
P5 0.00014 0.00114 -0.00060
P6 0.01463 0.03243 0.01507
P7 0.26199 -0.02268 0.05540
P8 0.00006 0.00046 -0.00286
P9 0.00238 0.00093 0.00040
P10 0.09561 -0.01396 0.02820
P11 -0.00517 0.01135 0.01045
P12 -0.00064 -0.00369 -0.00644
O1 -0.00037 0.00243 0.00218
O2 -0.00088 -0.00264 -0.00226
O3 0.00330 -0.00691 -0.00024
O4 -0.00010 0.00135 0.00043
O5 -0.00001 0.00042 0.00122
O6 0.00175 -0.00109 -0.00076
O7 -0.00096 -0.00438 -0.00235
O8 -0.00092 0.00068 0.00161
O9 0.00117 0.00024 0.00114
O10 0.00188 -0.00209 -0.00044
O11 0.00135 -0.00036 0.00046
O12 -0.00073 -0.00074 0.00282
O13 0.00062 -0.00112 0.00158
O14 0.03568 -0.03904 -0.02111
O15 -0.49601 0.11066 -0.15833
O16 0.00014 0.00040 0.00044
O17 0.00006 0.00053 0.00031
O18 -0.00819 -0.00264 -0.00198
O19 0.00434 -0.00104 0.00012
O20 0.00000 0.00001 -0.00016
O21 -0.00017 -0.00071 0.00087
O22 -0.00008 -0.00550 -0.00621
O23 0.02076 -0.01429 0.02300
O24 -0.00112 0.00009 0.00076
O25 -0.00052 -0.00112 0.00171
O26 -0.00719 -0.02408 -0.00105
O27 0.00253 -0.00244 0.00077
O28 -0.00145 0.00055 0.00192
O29 -0.00011 0.00075 0.00096
O30 0.05539 -0.02945 0.04723
O31 0.05328 0.01885 0.01119
O32 0.00012 0.00050 0.00212
O33 -0.00054 -0.00005 0.00032
O34 -0.01682 -0.00083 0.00380
O35 0.00046 -0.00366 -0.00593
O36 0.00116 0.00079 0.00195

O15 moved by -0.01500 0.00001 0.00000; energy -94700.641681
Rb1 -0.00099 -0.00210 0.00032
Rb2 -0.00028 0.00232 0.00042
Rb3 -0.00220 -0.00115 -0.00077
Rb4 0.00529 0.00106 -0.00341
Tl1 0.00025 -0.00092 -0.00064
Tl2 0.00556 0.00053 -0.00445
Tl3 -0.00291 0.00250 0.00286
Tl4 -0.00133 0.00231 0.00054
K1 -0.00001 -0.00077 0.00266
K2 0.00273 0.00446 0.00205
K3 0.00092 -0.00130 0.00205
K4 0.00016 -0.00063 -0.00035
P1 0.00201 0.00036 0.00314
P2 0.00566 -0.00625 0.00220
P3 0.00629 -0.00358 -0.00293
P4 0.00014 0.00059 -0.00096
P5 0.00092 -0.00001 0.00267
P6 -0.01206 -0.02724 -0.00687
P7 -0.23737 0.01326 -0.05244
P8 -0.00039 -0.00075 0.00005
P9 0.00182 0.00132 0.00352
P10 -0.09284 0.01516 -0.02679
P11 0.00487 -0.01408 -0.01448
P12 -0.00178 -0.00198 -0.00015
O1 -0.00107 0.00269 -0.00026
O2 -0.00351 0.00378 0.00114
O3 -0.00216 0.00422 -0.00268
O4 0.00011 -0.00081 -0.00201
O5 0.00007 -0.00038 -0.00035
O6 -0.00063 0.00107 0.00057
O7 0.00103 0.00461 0.00232
O8 -0.00105 0.00060 0.00055
O9 -0.00070 0.00001 -0.00046
O10 -0.00092 0.00247 -0.00059
O11 -0.00163 0.00139 0.00062
O12 0.00084 0.00030 -0.00071
O13 -0.00058 -0.00037 -0.00071
O14 -0.03364 0.03585 0.01996
O15 0.46598 -0.10277 0.15268
O16 0.00022 0.00052 -0.00097
O17 -0.00041 0.00102 -0.00049
O18 0.00701 0.00200 0.00106
O19 -0.00276 -0.00124 0.00125
O20 0.00032 -0.00017 -0.00130
O21 0.00041 0.00057 -0.00073
O22 -0.00052 0.00517 0.00532
O23 -0.01964 0.01386 -0.02163
O24 -0.00048 -0.00001 -0.00081
O25 -0.00032 -0.00066 0.00005
O26 0.00526 0.02398 0.00069
O27 -0.00381 0.00451 0.00082
O28 -0.00127 -0.00111 0.00003
O29 -0.00121 -0.00090 -0.00134
O30 -0.05796 0.02921 -0.04883
O31 -0.05092 -0.01734 -0.01004
O32 0.00103 0.00019 -0.00146
O33 0.00099 0.00018 -0.00069
O34 0.01751 0.00123 -0.00267
O35 -0.00027 0.00345 0.00531
O36 0.00022 -0.00022 -0.00186

O15 moved by 0.00086 0.01498 0.00000; energy -94700.643549
Rb1 -0.00103 -0.00341 0.00081
Rb2 -0.00062 -0.00150 -0.00119
Rb3 -0.00113 -0.00530 0.00170
Rb4 0.00061 0.00372 -0.00118
Tl1 0.00019 -0.00145 -0.00103
Tl2 -0.00045 0.00107 0.00143
Tl3 -0.00127 0.00323 0.00150
Tl4 -0.00106 0.00253 -0.00015
K1 0.00020 -0.00026 0.00181
K2 -0.00047 0.00101 -0.00185
K3 0.00056 -0.00108 0.00173
K4 0.00004 -0.00090 -0.00038
P1 0.00152 0.00149 0.00166
P2 0.00476 -0.00827 0.00384
P3 0.00348 -0.00734 -0.00280
P4 0.00050 0.00040 -0.00140
P5 0.00101 -0.00065 0.00179
P6 0.00480 -0.01311 -0.00202
P7 0.00749 0.07289 -0.01572
P8 0.00004 -0.00147 -0.00077
P9 0.00179 0.00054 0.00443
P10 -0.02814 0.11583 -0.08018
P11 0.01204 -0.01717 -0.02580
P12 -0.00107 -0.00142 -0.00187
O1 -0.00063 0.00212 0.00068
O2 -0.00313 0.00574 0.00158
O3 -0.00260 0.00271 -0.00295
O4 0.00002 -0.00083 -0.00151
O5 0.00012 -0.00008 0.00001
O6 -0.00011 0.00173 -0.00039
O7 0.00087 0.00703 0.00416
O8 -0.00112 0.00067 0.00058
O9 0.00005 -0.00066 0.00080
O10 -0.00088 0.00250 -0.00128
O11 -0.00081 0.00317 -0.00014
O12 0.00049 0.00019 -0.00025
O13 -0.00063 -0.00028 -0.00045
O14 -0.03010 0.00948 0.01164
O15 0.08144 -0.22933 0.13956
O16 0.00011 0.00118 -0.00040
O17 -0.00018 0.00151 -0.00064
O18 -0.00342 0.00823 0.00495
O19 0.00056 0.00130 0.00058
O20 0.00011 -0.00001 -0.00108
O21 0.00010 0.00115 -0.00042
O22 -0.00241 0.00244 0.00384
O23 -0.03188 0.00386 -0.02545
O24 -0.00076 0.00055 -0.00010
O25 -0.00064 -0.00044 0.00001
O26 -0.01895 0.05525 -0.01154
O27 -0.00624 0.00530 0.00025
O28 -0.00126 -0.00123 -0.00016
O29 -0.00107 -0.00131 -0.00083
O30 -0.00977 -0.00753 -0.00788
O31 0.03116 -0.00783 0.01074
O32 0.00060 -0.00011 -0.00057
O33 0.00069 0.00005 -0.00179
O34 -0.00170 -0.00797 -0.01193
O35 -0.00254 0.00291 0.00693
O36 0.00075 -0.00079 -0.00087

O15 moved by -0.00086 -0.01498 0.00000; energy -94700.643506
Rb1 0.00049 0.00276 -0.00080
Rb2 0.00057 0.00136 0.00141
Rb3 0.00134 0.00464 -0.00168
Rb4 -0.00001 -0.00344 0.00070
Tl1 -0.00046 0.00090 0.00076
Tl2 0.00044 -0.00142 -0.00138
Tl3 0.00088 -0.00321 -0.00112
Tl4 0.00080 -0.00189 -0.00002
K1 -0.00051 0.00054 -0.00167
K2 0.00076 -0.00089 0.00203
K3 -0.00079 0.00131 -0.00185
K4 -0.00032 0.00086 -0.00029
P1 0.00067 -0.00315 0.00126
P2 -0.00064 0.00746 0.00069
P3 -0.00470 0.00770 -0.00174
P4 0.00064 -0.00025 -0.00571
P5 0.00006 0.00178 0.00033
P6 -0.00274 0.01750 0.00988
P7 -0.01275 -0.07744 0.00890
P8 -0.00036 0.00117 -0.00199
P9 0.00241 0.00170 -0.00045
P10 0.02850 -0.11485 0.07849
P11 -0.01194 0.01401 0.02092
P12 -0.00133 -0.00424 -0.00468
O1 -0.00083 0.00301 0.00120
O2 -0.00130 -0.00450 -0.00265
O3 0.00371 -0.00525 0.00003
O4 0.00000 0.00134 -0.00011
O5 -0.00006 0.00011 0.00084
O6 0.00119 -0.00173 0.00021
O7 -0.00077 -0.00659 -0.00403
O8 -0.00085 0.00060 0.00157
O9 0.00041 0.00089 -0.00015
O10 0.00178 -0.00206 0.00023
O11 0.00050 -0.00210 0.00122
O12 -0.00034 -0.00064 0.00232
O13 0.00066 -0.00120 0.00130
O14 0.03103 -0.01105 -0.01197
O15 -0.07629 0.22963 -0.13066
O16 0.00025 -0.00026 -0.00015
O17 -0.00017 0.00006 0.00045
O18 0.00254 -0.00904 -0.00597
O19 0.00097 -0.00353 0.00080
O20 0.00022 -0.00015 -0.00040
O21 0.00015 -0.00127 0.00055
O22 0.00184 -0.00262 -0.00456
O23 0.03255 -0.00347 0.02615
O24 -0.00084 -0.00047 0.00002
O25 -0.00021 -0.00133 0.00171
O26 0.01617 -0.05225 0.01061
O27 0.00474 -0.00313 0.00135
O28 -0.00146 0.00066 0.00209
O29 -0.00026 0.00115 0.00041
O30 0.00840 0.00656 0.00732
O31 -0.03071 0.00807 -0.00996
O32 0.00054 0.00079 0.00119
O33 -0.00023 0.00010 0.00139
O34 0.00247 0.00845 0.01207
O35 0.00263 -0.00303 -0.00730
O36 0.00063 0.00136 0.00095

O15 moved by 0.00156 0.00092 0.01489; energy -94700.642756
Rb1 0.00007 0.00121 0.00015
Rb2 -0.00008 -0.00178 0.00054
Rb3 0.00189 0.00390 0.00070
Rb4 -0.00198 -0.00113 0.00296
Tl1 -0.00006 -0.00030 -0.00090
Tl2 0.00062 0.00108 0.00370
Tl3 0.00101 -0.00346 -0.00682
Tl4 0.00201 -0.00374 -0.00490
K1 -0.00163 0.00218 -0.00361
K2 -0.00158 -0.00339 -0.00021
K3 -0.00121 0.00215 -0.00311
K4 -0.00010 0.00028 -0.00101
P1 0.00040 -0.00290 -0.00320
P2 0.00079 0.00393 0.00497
P3 -0.00240 0.00459 0.00182
P4 0.00172 -0.00049 -0.00900
P5 -0.00061 0.00083 -0.00222
P6 0.00405 0.00462 0.01125
P7 0.05178 -0.01332 0.08982
P8 -0.00147 0.00052 -0.00496
P9 0.00211 0.00213 -0.00396
P10 0.05020 -0.06138 0.17232
P11 -0.00433 0.00307 0.01882
P12 -0.00132 -0.00443 -0.00910
O1 0.00010 0.00235 0.00349
O2 -0.00177 -0.00257 -0.00318
O3 0.00039 -0.00215 -0.00469
O4 -0.00048 0.00201 0.00202
O5 0.00030 0.00107 0.00215
O6 0.00072 -0.00131 -0.00145
O7 -0.00014 -0.00268 -0.00414
O8 -0.00119 0.00054 0.00276
O9 0.00064 0.00046 0.00235
O10 0.00162 -0.00195 -0.00158
O11 0.00044 -0.00044 -0.00065
O12 -0.00175 -0.00137 0.00414
O13 0.00113 -0.00141 0.00283
O14 -0.01116 0.00218 -0.01382
O15 -0.19549 0.13676 -0.31678
O16 0.00040 0.00087 0.00138
O17 -0.00003 0.00015 0.00143
O18 -0.00401 0.00222 -0.00243
O19 0.00121 -0.00261 -0.00168
O20 0.00089 0.00081 0.00082
O21 0.00012 -0.00111 0.00155
O22 -0.00001 -0.00067 -0.00252
O23 0.04656 -0.02396 0.02729
O24 -0.00097 0.00025 0.00150
O25 0.00058 -0.00185 0.00343
O26 0.00130 -0.01875 -0.01416
O27 0.00055 -0.00073 -0.00203
O28 -0.00158 0.00147 0.00384
O29 0.00027 0.00070 0.00306
O30 0.02923 -0.01690 0.01038
O31 0.02988 0.01158 -0.01376
O32 0.00061 0.00069 0.00435
O33 -0.00056 -0.00121 0.00307
O34 0.00328 -0.02434 0.04944
O35 -0.00124 0.00669 -0.00536
O36 0.00030 0.00098 0.00292

O15 moved by -0.00156 -0.00092 -0.01489; energy -94700.642662
Rb1 -0.00060 -0.00188 -0.00018
Rb2 0.00004 0.00163 -0.00030
Rb3 -0.00168 -0.00456 -0.00064
Rb4 0.00250 0.00141 -0.00343
Tl1 -0.00021 -0.00025 0.00066
Tl2 -0.00066 -0.00146 -0.00367
Tl3 -0.00138 0.00346 0.00719
Tl4 -0.00231 0.00447 0.00477
K1 0.00133 -0.00193 0.00377
K2 0.00188 0.00356 0.00037
K3 0.00097 -0.00192 0.00299
K4 -0.00018 -0.00032 0.00032
P1 0.00178 0.00123 0.00616
P2 0.00329 -0.00476 -0.00050
P3 0.00119 -0.00424 -0.00634
P4 -0.00060 0.00062 0.00192
P5 0.00168 0.00027 0.00436
P6 -0.00188 -0.00040 -0.00343
P7 -0.05236 0.00820 -0.09621
P8 0.00116 -0.00082 0.00218
P9 0.00209 0.00013 0.00796
P10 -0.05327 0.07068 -0.17943
P11 0.00427 -0.00614 -0.02334
P12 -0.00106 -0.00121 0.00257
O1 -0.00157 0.00278 -0.00162
O2 -0.00265 0.00382 0.00212
O3 0.00068 -0.00036 0.00172
O4 0.00051 -0.00150 -0.00365
O5 -0.00025 -0.00103 -0.00131
O6 0.00036 0.00134 0.00128
O7 0.00024 0.00306 0.00421
O8 -0.00077 0.00074 -0.00063
O9 -0.00018 -0.00021 -0.00173
O10 -0.00071 0.00240 0.00056
O11 -0.00075 0.00152 0.00171
O12 0.00192 0.00096 -0.00209
O13 -0.00111 -0.00006 -0.00199
O14 0.01143 -0.00372 0.01389
O15 0.19992 -0.14317 0.33154
O16 -0.00005 0.00004 -0.00194
O17 -0.00033 0.00141 -0.00163
O18 0.00305 -0.00284 0.00158
O19 0.00032 0.00038 0.00305
O20 -0.00058 -0.00099 -0.00230
O21 0.00013 0.00100 -0.00144
O22 -0.00060 0.00051 0.00187
O23 -0.04522 0.02345 -0.02643
O24 -0.00063 -0.00018 -0.00157
O25 -0.00143 0.00008 -0.00171
O26 -0.00350 0.01959 0.01413
O27 -0.00197 0.00288 0.00362
O28 -0.00114 -0.00206 -0.00192
O29 -0.00160 -0.00085 -0.00349
O30 -0.03138 0.01640 -0.01104
O31 -0.02972 -0.01122 0.01405
O32 0.00052 -0.00002 -0.00375
O33 0.00102 0.00135 -0.00348
O34 -0.00238 0.02601 -0.05143
O35 0.00135 -0.00684 0.00490
O36 0.00108 -0.00043 -0.00284

O16 moved by 0.01500 -0.00001 0.00000; energy -94700.643754
Rb1 0.00108 -0.00065 0.00003
Rb2 -0.00007 0.00026 0.00061
Rb3 0.00053 -0.00080 -0.00007
Rb4 0.00006 0.00033 -0.00034
Tl1 -0.00337 -0.00160 -0.00141
Tl2 -0.00057 -0.00011 -0.00062
Tl3 0.00025 -0.00032 -0.00007
Tl4 0.00049 -0.00224 -0.00137
K1 0.00037 -0.00213 0.00113
K2 -0.00015 0.00077 0.00070
K3 -0.00072 -0.00062 0.00129
K4 -0.00599 0.00134 0.00073
P1 -0.00096 0.00166 0.00340
P2 0.00075 -0.00033 0.00381
P3 -0.00117 0.00026 -0.00181
P4 -0.00731 0.01195 -0.02029
P5 0.09554 -0.03318 -0.06872
P6 0.00173 0.00250 0.00316
P7 -0.00155 -0.00189 -0.00370
P8 0.09157 0.06128 0.00573
P9 0.00057 0.00906 0.00066
P10 0.00243 -0.00075 0.00149
P11 0.00055 -0.00127 -0.00238
P12 -0.00233 -0.00014 -0.00288
O1 0.00053 0.00163 0.00127
O2 -0.00191 0.00034 -0.00108
O3 0.00067 -0.00138 -0.00132
O4 0.00096 -0.00374 -0.00123
O5 -0.00968 0.01505 0.01072
O6 0.00119 0.00020 -0.00033
O7 -0.00024 0.00002 -0.00018
O8 0.00487 0.00047 0.00361
O9 0.00090 -0.00055 -0.00062
O10 0.00130 0.00043 -0.00195
O11 0.00020 0.00056 0.00039
O12 0.00188 -0.00386 0.00535
O13 0.03257 -0.03347 -0.01129
O14 0.00018 -0.00103 0.00015
O15 -0.00011 0.00198 0.00114
O16 -0.19435 -0.01126 0.07781
O17 0.00439 -0.00532 0.00334
O18 -0.00100 -0.00053 -0.00050
O19 0.00089 -0.00109 0.00056
O20 0.01814 0.04293 0.01379
O21 -0.01110 -0.00460 -0.00887
O22 0.00007 -0.00024 0.00028
O23 -0.00003 0.00020 0.00042
O24 -0.01051 -0.02195 -0.01703
O25 -0.00908 -0.01492 0.00502
O26 -0.00132 0.00064 0.00013
O27 -0.00081 0.00122 0.00024
O28 -0.00090 -0.00279 -0.00026
O29 -0.00061 -0.00051 -0.00082
O30 -0.00056 -0.00056 -0.00006
O31 0.00002 -0.00002 0.00058
O32 0.00044 -0.00013 0.00000
O33 0.00010 -0.00156 0.00108
O34 -0.00040 0.00089 0.00095
O35 -0.00003 -0.00015 0.00000
O36 0.00166 -0.00029 -0.00033

O16 moved by -0.01500 0.00001 0.00000; energy -94700.643742
Rb1 -0.00160 0.00000 -0.00004
Rb2 0.00003 -0.00044 -0.00039
Rb3 -0.00032 0.00015 0.00010
Rb4 0.00048 -0.00005 -0.00013
Tl1 0.00309 0.00107 0.00120
Tl2 0.00054 -0.00026 0.00069
Tl3 -0.00062 0.00033 0.00043
Tl4 -0.00073 0.00288 0.00119
K1 -0.00069 0.00241 -0.00100
K2 0.00041 -0.00064 -0.00052
K3 0.00049 0.00086 -0.00142
K4 0.00570 -0.00140 -0.00142
P1 0.00313 -0.00328 -0.00046
P2 0.00332 -0.00044 0.00068
P3 -0.00009 0.00014 -0.00273
P4 0.00846 -0.01176 0.01297
P5 -0.09575 0.03276 0.06919
P6 0.00052 0.00211 0.00479
P7 -0.00185 -0.00241 -0.00280
P8 -0.09368 -0.06173 -0.00840
P9 0.00336 -0.00689 0.00326
P10 0.00143 -0.00037 0.00266
P11 -0.00062 -0.00175 -0.00209
P12 -0.00008 -0.00547 -0.00367
O1 -0.00197 0.00349 0.00063
O2 -0.00251 0.00088 0.00000
O3 0.00043 -0.00120 -0.00160
O4 -0.00094 0.00419 -0.00037
O5 0.00973 -0.01527 -0.00992
O6 -0.00010 -0.00019 0.00016
O7 0.00034 0.00033 0.00024
O8 -0.00682 0.00079 -0.00144
O9 -0.00044 0.00077 0.00126
O10 -0.00038 0.00000 0.00092
O11 -0.00051 0.00051 0.00069
O12 -0.00172 0.00339 -0.00322
O13 -0.03135 0.03098 0.01165
O14 0.00045 -0.00085 -0.00035
O15 -0.00003 0.00212 0.00067
O16 0.19604 0.01407 -0.07661
O17 -0.00482 0.00704 -0.00361
O18 -0.00001 -0.00012 -0.00041
O19 0.00065 -0.00116 0.00082
O20 -0.01713 -0.04206 -0.01493
O21 0.01119 0.00462 0.00895
O22 -0.00067 0.00001 -0.00101
O23 0.00035 0.00013 -0.00021
O24 0.00898 0.02210 0.01720
O25 0.00844 0.01292 -0.00330
O26 -0.00096 0.00008 -0.00043
O27 -0.00060 0.00091 0.00136
O28 -0.00179 0.00221 0.00219
O29 -0.00072 0.00034 0.00040
O30 -0.00038 -0.00034 -0.00029
O31 0.00028 0.00035 0.00012
O32 0.00070 0.00079 0.00062
O33 0.00040 0.00170 -0.00146
O34 0.00105 -0.00018 -0.00067
O35 0.00017 -0.00003 -0.00050
O36 -0.00027 0.00084 0.00042

O16 moved by 0.00086 0.01498 0.00000; energy -94700.641299
Rb1 -0.00118 0.00380 -0.00184
Rb2 0.00062 -0.00061 -0.00310
Rb3 -0.00042 0.00163 -0.00028
Rb4 0.00043 -0.00122 -0.00022
Tl1 -0.00511 0.00247 -0.00438
Tl2 0.00043 -0.00201 0.00090
Tl3 -0.00128 -0.00981 -0.00045
Tl4 -0.00154 -0.00788 -0.00136
K1 -0.00190 -0.00321 0.00550
K2 0.00121 -0.00252 -0.00309
K3 -0.00075 0.00201 0.00386
K4 0.00024 0.00518 -0.00053
P1 0.00479 -0.01200 0.00136
P2 0.00204 0.00225 0.00025
P3 -0.00092 0.00285 -0.00619
P4 0.01074 -0.01467 0.01330
P5 -0.00786 0.11349 0.05410
P6 -0.00027 0.00095 -0.00190
P7 -0.00163 -0.00449 -0.00588
P8 0.05872 0.24677 0.06048
P9 0.03938 -0.00353 0.01653
P10 0.00160 -0.00272 0.00106
P11 -0.00038 -0.00115 -0.00667
P12 -0.00072 -0.01664 -0.00115
O1 -0.00388 0.00741 -0.00210
O2 -0.00246 -0.00072 0.00052
O3 0.00203 -0.00252 0.00133
O4 -0.00182 0.00881 -0.00015
O5 -0.00004 0.06052 0.05219
O6 0.00072 -0.00076 0.00076
O7 0.00023 -0.00021 0.00196
O8 -0.00443 0.00153 -0.00225
O9 -0.00068 0.00483 -0.00010
O10 0.00019 -0.00187 -0.00029
O11 -0.00016 -0.00225 0.00326
O12 -0.00525 0.00318 -0.00676
O13 -0.03532 0.01321 0.00461
O14 0.00042 0.00150 0.00215
O15 -0.00013 0.00277 0.00130
O16 -0.02951 -0.52594 -0.20074
O17 -0.00707 -0.00363 -0.00424
O18 0.00076 0.00011 0.00207
O19 0.00041 -0.00219 0.00194
O20 0.03139 0.02706 0.00860
O21 -0.00517 -0.01777 0.00479
O22 -0.00076 0.00043 0.00261
O23 -0.00031 0.00143 0.00138
O24 -0.00465 0.03520 0.03083
O25 -0.02132 0.05593 -0.02361
O26 -0.00133 0.00177 0.00165
O27 0.00017 0.00026 0.00250
O28 -0.00551 0.00752 0.00228
O29 -0.00057 0.00485 -0.00187
O30 -0.00049 0.00067 0.00018
O31 0.00043 0.00161 0.00080
O32 0.00091 0.00593 -0.00126
O33 -0.00404 0.00559 -0.00809
O34 -0.00042 0.00262 0.00124
O35 0.00013 0.00043 0.00230
O36 0.00128 0.00374 -0.00007

O16 moved by -0.00086 -0.01498 0.00000; energy -94700.641419
Rb1 0.00064 -0.00439 0.00180
Rb2 -0.00065 0.00040 0.00328
Rb3 0.00061 -0.00222 0.00030
Rb4 0.00011 0.00149 -0.00024
Tl1 0.00483 -0.00303 0.00411
Tl2 -0.00045 0.00161 -0.00082
Tl3 0.00090 0.00978 0.00085
Tl4 0.00126 0.00842 0.00116
K1 0.00155 0.00333 -0.00530
K2 -0.00094 0.00261 0.00322
K3 0.00051 -0.00171 -0.00394
K4 -0.00052 -0.00514 -0.00014
P1 -0.00256 0.01019 0.00155
P2 0.00202 -0.00299 0.00422
P3 -0.00034 -0.00240 0.00159
P4 -0.00951 0.01460 -0.02014
P5 0.01221 -0.11596 -0.05858
P6 0.00250 0.00366 0.00977
P7 -0.00177 0.00015 -0.00064
P8 -0.05149 -0.22016 -0.05392
P9 -0.03447 0.00584 -0.01231
P10 0.00224 0.00157 0.00308
P11 0.00030 -0.00189 0.00216
P12 -0.00164 0.01081 -0.00539
O1 0.00237 -0.00223 0.00395
O2 -0.00196 0.00193 -0.00158
O3 -0.00091 -0.00009 -0.00421
O4 0.00183 -0.00817 -0.00146
O5 -0.00014 -0.06233 -0.05278
O6 0.00038 0.00075 -0.00092
O7 -0.00012 0.00058 -0.00187
O8 0.00241 -0.00023 0.00434
O9 0.00113 -0.00452 0.00073
O10 0.00072 0.00228 -0.00075
O11 -0.00016 0.00328 -0.00214
O12 0.00543 -0.00358 0.00880
O13 0.03533 -0.01425 -0.00399
O14 0.00022 -0.00335 -0.00234
O15 -0.00001 0.00133 0.00051
O16 0.01885 0.50075 0.19732
O17 0.00663 0.00503 0.00401
O18 -0.00175 -0.00076 -0.00294
O19 0.00112 -0.00008 -0.00053
O20 -0.02992 -0.02665 -0.00980
O21 0.00513 0.01784 -0.00384
O22 0.00015 -0.00065 -0.00331
O23 0.00064 -0.00109 -0.00118
O24 0.00271 -0.03383 -0.02944
O25 0.01995 -0.05541 0.02426
O26 -0.00096 -0.00103 -0.00193
O27 -0.00157 0.00186 -0.00090
O28 0.00270 -0.00800 -0.00033
O29 -0.00076 -0.00495 0.00144
O30 -0.00044 -0.00155 -0.00053
O31 -0.00012 -0.00125 -0.00010
O32 0.00023 -0.00519 0.00187
O33 0.00439 -0.00540 0.00755
O34 0.00107 -0.00189 -0.00095
O35 0.00000 -0.00059 -0.00279
O36 0.00010 -0.00313 0.00017

O16 moved by 0.00156 0.00092 0.01489; energy -94700.642621
Rb1 -0.00235 0.00168 -0.00597
Rb2 0.00113 -0.00230 -0.00363
Rb3 -0.00154 0.00221 -0.00320
Rb4 0.00025 -0.00026 -0.00090
Tl1 -0.00408 -0.00024 -0.00102
Tl2 -0.00010 -0.00034 -0.00090
Tl3 -0.00057 -0.00469 0.00005
Tl4 -0.00138 -0.00482 -0.00003
K1 0.00003 0.00182 0.00327
K2 0.00122 -0.00235 -0.00309
K3 0.00134 0.00298 0.00293
K4 0.00248 0.00158 0.00014
P1 0.00259 -0.00588 0.00472
P2 0.00297 -0.00002 -0.00421
P3 -0.00050 0.00171 -0.00931
P4 0.00216 -0.00577 0.01853
P5 -0.03959 0.06961 0.18664
P6 -0.00063 0.00155 -0.00236
P7 -0.00196 -0.00277 -0.00745
P8 0.01164 0.05046 0.09296
P9 0.00536 0.00215 0.01072
P10 0.00138 -0.00159 -0.00118
P11 -0.00151 -0.00263 -0.00763
P12 -0.00065 -0.00797 0.00139
O1 -0.00247 0.00482 -0.00181
O2 -0.00275 0.00149 0.00271
O3 0.00198 -0.00255 0.00206
O4 -0.00087 0.00277 -0.00398
O5 -0.00240 0.03403 0.01256
O6 0.00038 -0.00031 0.00223
O7 0.00106 0.00091 0.00305
O8 -0.00264 0.00095 -0.00403
O9 -0.00019 0.00342 -0.00128
O10 -0.00137 -0.00089 0.00290
O11 -0.00138 -0.00158 0.00448
O12 0.00730 -0.00589 -0.00411
O13 -0.01675 0.00934 -0.01391
O14 0.00042 0.00089 0.00255
O15 0.00063 0.00192 0.00254
O16 0.05156 -0.23010 -0.33679
O17 0.00035 -0.00300 -0.00327
O18 0.00084 0.00030 0.00250
O19 0.00085 -0.00193 0.00289
O20 0.02099 0.02380 -0.01265
O21 -0.02172 0.01192 0.05016
O22 -0.00099 0.00057 0.00248
O23 -0.00025 -0.00019 0.00224
O24 -0.00703 0.05544 0.02722
O25 -0.00302 -0.01339 -0.01338
O26 -0.00129 0.00188 0.00240
O27 0.00067 0.00028 0.00404
O28 -0.00159 0.00091 -0.00241
O29 -0.00064 0.00202 -0.00233
O30 -0.00015 0.00016 0.00093
O31 0.00023 0.00097 0.00193
O32 0.00067 0.00238 -0.00232
O33 0.00036 0.00149 -0.00281
O34 -0.00025 0.00129 0.00200
O35 0.00037 0.00015 0.00227
O36 0.00144 0.00165 -0.00151

O16 moved by -0.00156 -0.00092 -0.01489; energy -94700.642558
Rb1 0.00182 -0.00232 0.00595
Rb2 -0.00119 0.00217 0.00389
Rb3 0.00178 -0.00290 0.00326
Rb4 0.00028 0.00055 0.00043
Tl1 0.00386 -0.00032 0.00076
Tl2 0.00007 -0.00003 0.00099
Tl3 0.00021 0.00478 0.00031
Tl4 0.00113 0.00553 -0.00012
K1 -0.00034 -0.00156 -0.00315
K2 -0.00096 0.00248 0.00329
K3 -0.00160 -0.00279 -0.00312
K4 -0.00276 -0.00164 -0.00079
P1 -0.00043 0.00428 -0.00183
P2 0.00110 -0.00075 0.00874
P3 -0.00077 -0.00133 0.00483
P4 -0.00106 0.00595 -0.02571
P5 0.04798 -0.07919 -0.19700
P6 0.00287 0.00305 0.01038
P7 -0.00144 -0.00154 0.00097
P8 -0.01159 -0.04804 -0.09565
P9 -0.00155 0.00019 -0.00689
P10 0.00247 0.00050 0.00537
P11 0.00146 -0.00034 0.00319
P12 -0.00174 0.00242 -0.00794
O1 0.00104 0.00027 0.00372
O2 -0.00166 -0.00028 -0.00381
O3 -0.00089 -0.00001 -0.00503
O4 0.00090 -0.00230 0.00238
O5 0.00235 -0.03527 -0.01205
O6 0.00072 0.00031 -0.00243
O7 -0.00098 -0.00058 -0.00301
O8 0.00070 0.00032 0.00620
O9 0.00066 -0.00321 0.00196
O10 0.00229 0.00133 -0.00395
O11 0.00110 0.00267 -0.00343
O12 -0.00712 0.00540 0.00622
O13 0.01696 -0.01080 0.01503
O14 0.00021 -0.00276 -0.00278
O15 -0.00077 0.00218 -0.00074
O16 -0.05953 0.23968 0.35054
O17 -0.00063 0.00459 0.00314
O18 -0.00185 -0.00095 -0.00343
O19 0.00069 -0.00030 -0.00152
O20 -0.02070 -0.02410 0.01076
O21 0.02296 -0.01214 -0.05238
O22 0.00040 -0.00080 -0.00327
O23 0.00058 0.00053 -0.00204
O24 0.00502 -0.05408 -0.02663
O25 0.00234 0.01116 0.01539
O26 -0.00099 -0.00119 -0.00272
O27 -0.00209 0.00185 -0.00247
O28 -0.00110 -0.00155 0.00431
O29 -0.00069 -0.00221 0.00193
O30 -0.00079 -0.00107 -0.00129
O31 0.00008 -0.00065 -0.00124
O32 0.00047 -0.00174 0.00295
O33 0.00015 -0.00140 0.00251
O34 0.00092 -0.00059 -0.00176
O35 -0.00024 -0.00035 -0.00277
O36 -0.00006 -0.00111 0.00159

O17 moved by 0.01500 -0.00001 0.00000; energy -94700.642898
Rb1 -0.00059 -0.00001 -0.00051
Rb2 -0.00043 -0.00038 0.00016
Rb3 0.00023 0.00040 0.00197
Rb4 0.00099 0.00005 0.00017
Tl1 0.00139 -0.00512 -0.00129
Tl2 0.00000 -0.00052 -0.00008
Tl3 -0.00149 -0.00205 0.00084
Tl4 -0.00139 0.00005 -0.00039
K1 0.00011 0.00009 -0.00010
K2 0.00045 -0.00006 -0.00055
K3 0.00071 -0.00011 0.00164
K4 0.00230 0.00038 -0.00016
P1 0.00316 -0.00128 0.00224
P2 0.00191 -0.00106 0.00196
P3 -0.00058 0.00210 -0.00635
P4 -0.00211 -0.00111 -0.00307
P5 -0.00463 0.00780 0.00417
P6 0.00006 0.00289 0.00320
P7 -0.00193 -0.00174 -0.00335
P8 -0.01651 0.01916 -0.02927
P9 0.28110 0.30252 -0.00329
P10 0.00187 -0.00115 0.00171
P11 0.00047 -0.00149 -0.00336
P12 -0.00183 -0.00574 -0.00503
O1 -0.00199 0.00401 0.00051
O2 -0.00246 0.00087 0.00058
O3 0.00150 -0.00200 -0.00040
O4 0.00014 0.00068 -0.00091
O5 -0.00107 -0.00119 -0.00045
O6 0.00077 0.00029 -0.00002
O7 -0.00025 0.00006 0.00031
O8 0.00010 0.00199 0.00049
O9 0.00070 0.00098 0.00008
O10 0.00001 0.00048 -0.00050
O11 0.00020 0.00079 0.00369
O12 0.00103 -0.00041 0.00077
O13 0.00272 -0.00140 0.00063
O14 0.00048 -0.00121 -0.00010
O15 0.00016 0.00203 0.00103
O16 0.00480 -0.00671 0.00019
O17 -0.30945 -0.34483 0.00090
O18 0.00014 -0.00033 -0.00022
O19 0.00022 -0.00191 0.00152
O20 0.01099 -0.00306 0.00172
O21 0.00305 -0.00208 -0.00131
O22 0.00006 -0.00067 -0.00027
O23 0.00098 -0.00055 0.00051
O24 -0.00041 -0.00154 0.00619
O25 0.05024 0.02303 0.02339
O26 -0.00130 0.00075 0.00044
O27 -0.00081 0.00125 0.00093
O28 -0.01193 -0.00053 -0.00120
O29 -0.00056 -0.00123 -0.00067
O30 -0.00038 -0.00027 -0.00010
O31 0.00004 0.00007 0.00031
O32 -0.00070 0.00086 0.00072
O33 -0.01058 0.01594 -0.00211
O34 0.00032 0.00055 0.00040
O35 -0.00058 0.00086 0.00090
O36 0.00057 0.00084 0.00078

O17 moved by -0.01500 0.00001 0.00000; energy -94700.642934
Rb1 0.00006 -0.00063 0.00049
Rb2 0.00039 0.00022 0.00007
Rb3 0.00001 -0.00106 -0.00193
Rb4 -0.00047 0.00023 -0.00065
Tl1 -0.00169 0.00467 0.00108
Tl2 -0.00003 0.00016 0.00017
Tl3 0.00115 0.00207 -0.00048
Tl4 0.00113 0.00056 0.00020
K1 -0.00043 0.00020 0.00024
K2 -0.00018 0.00018 0.00073
K3 -0.00156 0.00052 -0.00201
K4 -0.00260 -0.00044 -0.00048
P1 -0.00106 -0.00037 0.00067
P2 0.00216 0.00030 0.00255
P3 -0.00069 -0.00172 0.00185
P4 0.00324 0.00129 -0.00407
P5 0.00572 -0.00662 -0.00205
P6 0.00218 0.00171 0.00476
P7 -0.00147 -0.00259 -0.00315
P8 0.01623 -0.01917 0.02619
P9 -0.27145 -0.28214 0.00715
P10 0.00198 0.00004 0.00245
P11 -0.00054 -0.00151 -0.00111
P12 -0.00050 0.00038 -0.00147
O1 0.00057 0.00105 0.00141
O2 -0.00195 0.00034 -0.00167
O3 -0.00040 -0.00057 -0.00254
O4 -0.00011 -0.00018 -0.00071
O5 0.00112 0.00119 0.00130
O6 0.00032 -0.00029 -0.00016
O7 0.00033 0.00028 -0.00025
O8 -0.00206 -0.00073 0.00166
O9 -0.00024 -0.00074 0.00057
O10 0.00091 -0.00006 -0.00054
O11 -0.00049 0.00028 -0.00265
O12 -0.00088 -0.00003 0.00131
O13 -0.00269 -0.00010 0.00024
O14 0.00015 -0.00065 -0.00011
O15 -0.00030 0.00207 0.00078
O16 -0.00441 0.00753 -0.00071
O17 0.30310 0.32753 -0.00101
O18 -0.00114 -0.00032 -0.00069
O19 0.00133 -0.00032 -0.00015
O20 -0.01063 0.00284 -0.00312
O21 -0.00281 0.00192 0.00142
O22 -0.00066 0.00045 -0.00047
O23 -0.00067 0.00091 -0.00032
O24 -0.00125 0.00161 -0.00619
O25 -0.04930 -0.02381 -0.02103
O26 -0.00099 -0.00005 -0.00074
O27 -0.00060 0.00087 0.00066
O28 0.00897 -0.00072 0.00284
O29 -0.00075 0.00110 0.00026
O30 -0.00056 -0.00063 -0.00026
O31 0.00026 0.00027 0.00039
O32 0.00177 -0.00023 -0.00010
O33 0.01059 -0.01587 0.00172
O34 0.00034 0.00016 -0.00012
O35 0.00072 -0.00106 -0.00140
O36 0.00083 -0.00034 -0.00075

O17 moved by 0.00086 0.01498 0.00000; energy -94700.640224
Rb1 -0.00030 0.00004 0.00010
Rb2 -0.00063 -0.00128 -0.00067
Rb3 0.00048 0.00325 -0.00022
Rb4 0.00158 -0.00192 0.00202
Tl1 -0.00054 -0.00650 -0.00170
Tl2 0.00045 -0.00191 -0.00033
Tl3 -0.00298 -0.00625 0.00105
Tl4 0.00017 0.00071 -0.00149
K1 -0.00003 -0.00204 0.00056
K2 -0.00004 0.00081 -0.00118
K3 -0.00231 0.00490 -0.00037
K4 0.00020 0.00364 0.00028
P1 0.00694 -0.01116 0.00572
P2 0.00114 -0.00031 0.00207
P3 -0.00054 0.00488 -0.00661
P4 -0.00334 -0.00678 -0.00113
P5 0.00248 -0.00214 0.00165
P6 0.00078 0.00414 0.00281
P7 -0.00185 -0.00277 -0.00103
P8 -0.00172 0.01924 -0.01005
P9 0.32502 0.57744 -0.01460
P10 0.00172 -0.00349 0.00146
P11 0.00054 -0.00219 -0.00667
P12 -0.00579 -0.03366 -0.00867
O1 -0.00541 0.01048 -0.00265
O2 -0.00223 -0.00008 0.00023
O3 0.00172 -0.00278 0.00022
O4 -0.00025 0.00523 0.00041
O5 -0.00163 0.00266 -0.00013
O6 0.00104 0.00054 0.00007
O7 -0.00020 0.00043 0.00119
O8 0.00131 0.00392 -0.00115
O9 0.00305 0.00728 -0.00236
O10 0.00033 0.00057 -0.00093
O11 0.00075 -0.00164 0.00436
O12 0.00110 0.00099 -0.00038
O13 0.00018 0.00108 -0.00125
O14 0.00045 -0.00173 -0.00080
O15 -0.00030 0.00279 0.00026
O16 -0.00572 -0.00388 -0.00314
O17 -0.37188 -0.65383 0.00102
O18 -0.00026 -0.00093 -0.00004
O19 -0.00005 -0.00340 0.00115
O20 0.00354 -0.00419 0.00064
O21 -0.00162 -0.00007 0.00028
O22 -0.00016 -0.00146 0.00013
O23 0.00095 0.00006 -0.00124
O24 -0.00082 -0.00383 0.00163
O25 0.01440 -0.01070 0.00991
O26 -0.00156 0.00239 0.00201
O27 -0.00048 0.00125 0.00141
O28 0.01536 0.06059 0.03070
O29 -0.00167 0.00332 -0.00110
O30 -0.00015 0.00034 -0.00011
O31 0.00002 0.00085 -0.00021
O32 0.00570 0.00628 0.00117
O33 0.02621 0.02925 -0.01449
O34 0.00029 0.00129 0.00070
O35 -0.00204 0.00344 0.00375
O36 -0.00137 0.00681 0.00573

O17 moved by -0.00086 -0.01498 0.00000; energy -94700.640439
Rb1 -0.00022 -0.00069 -0.00010
Rb2 0.00060 0.00109 0.00090
Rb3 -0.00024 -0.00390 0.00022
Rb4 -0.00103 0.00221 -0.00248
Tl1 0.00026 0.00579 0.00139
Tl2 -0.00048 0.00153 0.00040
Tl3 0.00257 0.00625 -0.00070
Tl4 -0.00042 -0.00002 0.00133
K1 -0.00029 0.00230 -0.00043
K2 0.00030 -0.00067 0.00135
K3 0.00203 -0.00469 0.00020
K4 -0.00051 -0.00371 -0.00089
P1 -0.00469 0.00953 -0.00283
P2 0.00293 -0.00048 0.00246
P3 -0.00073 -0.00449 0.00206
P4 0.00451 0.00690 -0.00601
P5 -0.00139 0.00313 0.00045
P6 0.00146 0.00048 0.00515
P7 -0.00155 -0.00152 -0.00547
P8 0.00153 -0.01973 0.00745
P9 -0.28607 -0.53095 0.01789
P10 0.00213 0.00239 0.00271
P11 -0.00061 -0.00085 0.00225
P12 0.00333 0.02784 0.00215
O1 0.00393 -0.00532 0.00452
O2 -0.00219 0.00130 -0.00131
O3 -0.00062 0.00020 -0.00316
O4 0.00026 -0.00471 -0.00201
O5 0.00171 -0.00258 0.00099
O6 0.00006 -0.00052 -0.00025
O7 0.00029 -0.00007 -0.00114
O8 -0.00329 -0.00265 0.00332
O9 -0.00263 -0.00708 0.00302
O10 0.00059 -0.00013 -0.00012
O11 -0.00106 0.00274 -0.00329
O12 -0.00097 -0.00141 0.00246
O13 -0.00019 -0.00254 0.00210
O14 0.00018 -0.00015 0.00059
O15 0.00017 0.00130 0.00155
O16 0.00611 0.00488 0.00265
O17 0.33586 0.60973 -0.00099
O18 -0.00074 0.00027 -0.00087
O19 0.00159 0.00115 0.00024
O20 -0.00323 0.00405 -0.00215
O21 0.00188 0.00000 -0.00015
O22 -0.00044 0.00123 -0.00088
O23 -0.00061 0.00026 0.00145
O24 -0.00079 0.00391 -0.00176
O25 -0.01556 0.00859 -0.00833
O26 -0.00073 -0.00169 -0.00233
O27 -0.00093 0.00089 0.00016
O28 -0.01764 -0.05966 -0.02772
O29 0.00032 -0.00353 0.00069
O30 -0.00079 -0.00124 -0.00025
O31 0.00028 -0.00053 0.00091
O32 -0.00448 -0.00557 -0.00055
O33 -0.02502 -0.02848 0.01348
O34 0.00037 -0.00058 -0.00042
O35 0.00219 -0.00364 -0.00429
O36 0.00271 -0.00616 -0.00556

O17 moved by 0.00156 0.00092 0.01489; energy -94700.644427
Rb1 -0.00028 0.00006 -0.00142
Rb2 -0.00014 -0.00033 -0.00034
Rb3 0.00260 -0.00117 -0.00368
Rb4 -0.00054 0.00160 -0.00172
Tl1 -0.00004 -0.00065 0.00285
Tl2 0.00021 -0.00040 -0.00133
Tl3 0.00156 0.00178 0.00271
Tl4 0.00024 -0.00111 -0.00064
K1 -0.00036 0.00033 0.00004
K2 -0.00005 -0.00036 -0.00199
K3 0.00074 -0.00044 0.00456
K4 -0.00055 0.00050 0.00533
P1 0.00416 -0.00171 0.00693
P2 0.00160 -0.00132 -0.00224
P3 -0.00201 0.00010 -0.00904
P4 0.00147 0.00093 -0.00169
P5 -0.00028 0.00428 0.00987
P6 0.00163 0.00209 -0.00117
P7 -0.00152 -0.00142 -0.00636
P8 -0.00857 0.00510 -0.00403
P9 0.04352 0.04470 0.09627
P10 0.00177 -0.00066 -0.00081
P11 -0.00051 -0.00147 -0.00534
P12 -0.00559 -0.02089 -0.00394
O1 -0.00358 0.00755 -0.00397
O2 -0.00243 0.00223 0.00223
O3 0.00190 -0.00213 0.00135
O4 -0.00041 -0.00030 -0.00234
O5 -0.00123 -0.00172 -0.00184
O6 0.00089 0.00024 0.00127
O7 0.00007 0.00067 0.00116
O8 -0.00133 -0.00044 -0.00064
O9 0.00079 0.00202 -0.00198
O10 0.00029 -0.00018 0.00188
O11 0.00106 0.00116 0.00435
O12 0.00032 -0.00084 0.00065
O13 -0.00009 -0.00116 -0.00162
O14 0.00014 -0.00008 0.00182
O15 0.00034 0.00153 0.00240
O16 0.00374 -0.00481 -0.00371
O17 -0.05011 -0.06891 -0.09574
O18 -0.00062 -0.00029 0.00141
O19 0.00143 -0.00094 0.00298
O20 0.00099 -0.00048 -0.00117
O21 -0.00050 0.00093 -0.00316
O22 -0.00146 0.00069 0.00266
O23 -0.00012 -0.00098 0.00161
O24 0.00244 -0.00029 0.00181
O25 0.01813 0.00989 -0.01040
O26 -0.00127 0.00104 0.00141
O27 0.00010 0.00075 0.00261
O28 0.00945 0.05491 0.01059
O29 -0.00167 0.00024 -0.00263
O30 -0.00028 -0.00039 0.00097
O31 0.00011 -0.00026 0.00161
O32 0.00434 0.00427 -0.00078
O33 -0.02021 -0.03830 -0.00385
O34 -0.00013 0.00069 0.00170
O35 -0.00031 -0.00002 0.00161
O36 0.00018 0.00417 0.00295

O17 moved by -0.00156 -0.00092 -0.01489; energy -94700.644424
Rb1 -0.00024 -0.00069 0.00140
Rb2 0.00011 0.00017 0.00056
Rb3 -0.00240 0.00050 0.00372
Rb4 0.00106 -0.00132 0.00124
Tl1 -0.00023 0.00014 -0.00306
Tl2 -0.00024 0.00003 0.00142
Tl3 -0.00192 -0.00174 -0.00236
Tl4 -0.00048 0.00176 0.00049
K1 0.00004 -0.00004 0.00010
K2 0.00031 0.00048 0.00217
K3 -0.00111 0.00069 -0.00473
K4 0.00010 -0.00070 -0.00538
P1 -0.00198 0.00009 -0.00402
P2 0.00247 0.00057 0.00673
P3 0.00076 0.00027 0.00456
P4 -0.00031 -0.00077 -0.00542
P5 0.00137 -0.00319 -0.00777
P6 0.00062 0.00249 0.00912
P7 -0.00188 -0.00290 -0.00017
P8 0.00826 -0.00559 0.00151
P9 -0.04214 -0.04697 -0.09316
P10 0.00208 -0.00045 0.00497
P11 0.00044 -0.00152 0.00087
P12 0.00320 0.01543 -0.00260
O1 0.00213 -0.00241 0.00584
O2 -0.00198 -0.00102 -0.00332
O3 -0.00081 -0.00043 -0.00429
O4 0.00043 0.00079 0.00072
O5 0.00129 0.00175 0.00269
O6 0.00020 -0.00025 -0.00144
O7 0.00002 -0.00033 -0.00110
O8 -0.00065 0.00169 0.00279
O9 -0.00034 -0.00181 0.00263
O10 0.00063 0.00060 -0.00291
O11 -0.00139 -0.00011 -0.00332
O12 -0.00018 0.00040 0.00142
O13 0.00010 -0.00032 0.00247
O14 0.00049 -0.00177 -0.00201
O15 -0.00047 0.00257 -0.00059
O16 -0.00336 0.00575 0.00316
O17 0.05286 0.07410 0.09592
O18 -0.00039 -0.00036 -0.00233
O19 0.00011 -0.00129 -0.00161
O20 -0.00072 0.00034 -0.00036
O21 0.00075 -0.00104 0.00330
O22 0.00085 -0.00089 -0.00340
O23 0.00044 0.00132 -0.00139
O24 -0.00398 0.00040 -0.00192
O25 -0.01902 -0.01165 0.01176
O26 -0.00102 -0.00034 -0.00171
O27 -0.00150 0.00137 -0.00101
O28 -0.01221 -0.05482 -0.00860
O29 0.00035 -0.00041 0.00221
O30 -0.00067 -0.00051 -0.00133
O31 0.00020 0.00059 -0.00090
O32 -0.00319 -0.00361 0.00140
O33 0.02073 0.03873 0.00347
O34 0.00078 0.00001 -0.00142
O35 0.00045 -0.00018 -0.00210
O36 0.00121 -0.00362 -0.00288

O18 moved by 0.01500 -0.00001 0.00000; energy -94700.638771
Rb1 0.00239 -0.00102 -0.00007
Rb2 0.00059 0.00011 -0.00017
Rb3 0.00233 -0.00044 0.00165
Rb4 -0.00109 0.00016 -0.00041
Tl1 -0.00071 -0.00005 -0.00045
Tl2 -0.00008 -0.00188 0.00148
Tl3 0.00019 -0.00018 -0.00031
Tl4 0.00459 -0.00080 0.00018
K1 -0.00052 0.00005 -0.00024
K2 -0.00204 -0.00076 0.00082
K3 0.00007 0.00006 -0.00098
K4 -0.00119 0.00174 0.00174
P1 0.00119 -0.00074 0.00095
P2 -0.00075 0.00385 0.00310
P3 -0.03116 0.00284 -0.00763
P4 0.00163 -0.00019 -0.00395
P5 0.00083 -0.00055 0.00040
P6 0.76566 0.07657 0.01861
P7 0.01887 -0.01455 -0.02082
P8 0.00323 -0.00117 -0.00663
P9 0.00053 0.00139 0.00230
P10 0.00249 0.00370 0.00373
P11 -0.00277 -0.00289 -0.00149
P12 -0.00172 -0.00238 -0.00364
O1 -0.00076 0.00246 0.00104
O2 0.00349 -0.00318 -0.00272
O3 0.05040 -0.01372 0.02486
O4 -0.00017 0.00055 -0.00041
O5 0.00036 0.00054 0.00069
O6 0.00074 -0.00134 -0.00047
O7 0.00099 0.00204 -0.00093
O8 -0.00149 0.00045 0.00109
O9 0.00028 0.00006 0.00064
O10 0.00218 -0.00030 -0.00120
O11 0.00478 -0.00195 0.00492
O12 -0.00093 0.00056 0.00173
O13 -0.00040 -0.00046 0.00046
O14 0.01581 0.02736 0.01805
O15 -0.00767 -0.00053 -0.00170
O16 -0.00032 0.00174 0.00105
O17 0.00046 0.00098 -0.00029
O18 -0.87160 -0.08555 -0.03745
O19 0.01078 0.00161 0.00033
O20 -0.00162 -0.00027 -0.00017
O21 -0.00053 0.00048 -0.00003
O22 0.03776 0.00298 -0.01247
O23 -0.00316 0.00051 0.00454
O24 -0.00008 0.00154 0.00495
O25 -0.00026 -0.00135 0.00228
O26 -0.00091 0.00006 -0.00079
O27 0.00079 0.00027 0.00124
O28 -0.00094 -0.00053 0.00058
O29 -0.00059 -0.00012 0.00026
O30 0.00007 -0.00189 -0.00077
O31 -0.00172 0.00508 0.00322
O32 0.00022 0.00020 0.00061
O33 0.00063 -0.00048 -0.00058
O34 -0.00098 -0.00148 0.00021
O35 0.00058 0.00057 -0.00094
O36 0.00126 0.00021 0.00004

O18 moved by -0.01500 0.00001 0.00000; energy -94700.639167
Rb1 -0.00291 0.00040 0.00006
Rb2 -0.00062 -0.00027 0.00039
Rb3 -0.00215 -0.00022 -0.00154
Rb4 0.00162 0.00011 -0.00007
Tl1 0.00044 -0.00049 0.00019
Tl2 0.00007 0.00149 -0.00140
Tl3 -0.00056 0.00018 0.00067
Tl4 -0.00481 0.00145 -0.00039
K1 0.00020 0.00022 0.00037
K2 0.00167 0.00106 -0.00087
K3 -0.00031 0.00017 0.00083
K4 0.00092 -0.00175 -0.00240
P1 0.00101 -0.00092 0.00196
P2 0.00484 -0.00452 0.00143
P3 0.02976 -0.00241 0.00308
P4 -0.00048 0.00033 -0.00318
P5 0.00023 0.00167 0.00171
P6 -0.68859 -0.06244 -0.00750
P7 -0.02210 0.01028 0.01427
P8 -0.00358 0.00088 0.00385
P9 0.00366 0.00086 0.00168
P10 0.00127 -0.00481 0.00042
P11 0.00267 -0.00012 -0.00298
P12 -0.00068 -0.00328 -0.00288
O1 -0.00071 0.00267 0.00083
O2 -0.00790 0.00432 0.00162
O3 -0.04839 0.01081 -0.02711
O4 0.00019 -0.00003 -0.00119
O5 -0.00030 -0.00051 0.00016
O6 0.00032 0.00133 0.00028
O7 -0.00089 -0.00169 0.00098
O8 -0.00049 0.00082 0.00106
O9 0.00018 0.00018 0.00001
O10 -0.00124 0.00071 0.00016
O11 -0.00504 0.00296 -0.00376
O12 0.00107 -0.00099 0.00035
O13 0.00043 -0.00102 0.00039
O14 -0.01500 -0.02870 -0.01803
O15 0.00753 0.00458 0.00351
O16 0.00068 -0.00083 -0.00160
O17 -0.00081 0.00058 0.00010
O18 0.79426 0.07497 0.03317
O19 -0.00922 -0.00384 0.00108
O20 0.00196 0.00010 -0.00130
O21 0.00078 -0.00061 0.00016
O22 -0.03735 -0.00319 0.01121
O23 0.00345 -0.00019 -0.00432
O24 -0.00150 -0.00148 -0.00505
O25 -0.00058 -0.00041 -0.00055
O26 -0.00137 0.00064 0.00048
O27 -0.00218 0.00185 0.00036
O28 -0.00178 -0.00005 0.00133
O29 -0.00074 -0.00004 -0.00066
O30 -0.00098 0.00101 0.00042
O31 0.00201 -0.00472 -0.00250
O32 0.00092 0.00048 0.00001
O33 -0.00017 0.00062 0.00018
O34 0.00166 0.00217 0.00007
O35 -0.00044 -0.00075 0.00044
O36 0.00012 0.00037 0.00002

O18 moved by 0.00086 0.01498 0.00000; energy -94700.644320
Rb1 0.00071 0.00850 0.00243
Rb2 0.00015 -0.00184 0.00059
Rb3 0.00029 0.00265 0.00030
Rb4 -0.00027 0.00012 -0.00140
Tl1 -0.00012 -0.00097 0.00023
Tl2 -0.00054 -0.00395 0.00182
Tl3 0.00027 -0.00068 -0.00071
Tl4 -0.00055 0.00188 0.00248
K1 -0.00029 -0.00114 0.00016
K2 -0.00164 0.00352 -0.00006
K3 -0.00024 0.00104 -0.00013
K4 0.00005 0.00017 -0.00102
P1 0.00084 -0.00240 0.00107
P2 0.00239 -0.00342 0.00318
P3 0.00707 0.00018 -0.00042
P4 0.00112 -0.00180 -0.00442
P5 0.00060 -0.00076 0.00091
P6 0.11007 0.10208 0.00976
P7 0.00441 -0.01557 -0.02670
P8 0.00078 0.00042 -0.00496
P9 0.00136 0.00284 0.00193
P10 0.00681 -0.01199 0.00362
P11 0.00000 -0.00844 -0.00295
P12 -0.00095 -0.00175 -0.00222
O1 -0.00087 0.00273 0.00079
O2 -0.00227 0.00150 -0.00044
O3 -0.02713 -0.00631 -0.01514
O4 -0.00006 0.00178 -0.00009
O5 0.00011 0.00092 0.00045
O6 -0.00048 0.00238 -0.00027
O7 0.00134 0.00373 -0.00136
O8 -0.00117 0.00122 0.00110
O9 0.00040 0.00100 0.00041
O10 0.00150 0.00158 -0.00037
O11 -0.00160 0.00146 -0.00139
O12 -0.00104 0.00183 0.00210
O13 -0.00032 -0.00025 0.00037
O14 0.04259 0.02452 0.02066
O15 -0.00281 0.01075 0.00305
O16 -0.00005 0.00098 0.00042
O17 -0.00015 0.00019 -0.00003
O18 -0.12640 -0.11112 -0.00951
O19 -0.00160 -0.00516 0.00062
O20 -0.00040 -0.00118 0.00020
O21 0.00002 0.00037 -0.00032
O22 -0.00635 -0.01974 0.00280
O23 -0.00053 -0.00129 0.00628
O24 -0.00031 -0.00072 0.00254
O25 0.00006 -0.00169 0.00206
O26 -0.00159 0.00637 0.00157
O27 -0.00161 0.00299 -0.00018
O28 -0.00118 -0.00141 0.00048
O29 -0.00015 0.00066 -0.00077
O30 -0.00186 0.00107 -0.00044
O31 0.00058 0.00602 0.00323
O32 0.00014 0.00012 0.00013
O33 0.00034 -0.00100 -0.00003
O34 -0.00045 0.00463 -0.00130
O35 0.00004 0.00235 -0.00061
O36 0.00092 0.00000 -0.00047

O18 moved by -0.00086 -0.01498 0.00000; energy -94700.644318
Rb1 -0.00135 -0.00998 -0.00275
Rb2 -0.00020 0.00166 -0.00037
Rb3 -0.00009 -0.00330 -0.00024
Rb4 0.00081 0.00016 0.00093
Tl1 -0.00014 0.00041 -0.00048
Tl2 0.00050 0.00358 -0.00173
Tl3 -0.00064 0.00068 0.00106
Tl4 0.00026 -0.00119 -0.00266
K1 -0.00002 0.00142 -0.00001
K2 0.00192 -0.00340 0.00023
K3 -0.00001 -0.00080 0.00000
K4 -0.00033 -0.00024 0.00032
P1 0.00134 0.00074 0.00184
P2 0.00167 0.00256 0.00129
P3 -0.00806 0.00020 -0.00404
P4 0.00000 0.00194 -0.00266
P5 0.00047 0.00187 0.00122
P6 -0.11164 -0.09990 -0.00188
P7 -0.00781 0.01128 0.02015
P8 -0.00111 -0.00074 0.00220
P9 0.00285 -0.00059 0.00204
P10 -0.00292 0.01086 0.00054
P11 -0.00004 0.00543 -0.00155
P12 -0.00144 -0.00390 -0.00435
O1 -0.00058 0.00240 0.00110
O2 -0.00219 -0.00021 -0.00061
O3 0.02793 0.00393 0.01219
O4 0.00008 -0.00128 -0.00153
O5 -0.00006 -0.00088 0.00040
O6 0.00159 -0.00235 0.00010
O7 -0.00126 -0.00339 0.00144
O8 -0.00079 0.00006 0.00103
O9 0.00006 -0.00076 0.00024
O10 -0.00061 -0.00114 -0.00066
O11 0.00126 -0.00037 0.00242
O12 0.00121 -0.00228 -0.00006
O13 0.00034 -0.00122 0.00047
O14 -0.04085 -0.02579 -0.02044
O15 0.00269 -0.00650 -0.00114
O16 0.00041 -0.00006 -0.00098
O17 -0.00021 0.00137 -0.00016
O18 0.12864 0.11277 0.00851
O19 0.00311 0.00290 0.00075
O20 0.00073 0.00102 -0.00168
O21 0.00023 -0.00049 0.00044
O22 0.00546 0.01947 -0.00356
O23 0.00085 0.00159 -0.00605
O24 -0.00131 0.00081 -0.00263
O25 -0.00092 -0.00007 -0.00033
O26 -0.00071 -0.00566 -0.00186
O27 0.00020 -0.00085 0.00177
O28 -0.00155 0.00083 0.00145
O29 -0.00118 -0.00082 0.00036
O30 0.00090 -0.00198 0.00008
O31 -0.00026 -0.00567 -0.00252
O32 0.00100 0.00055 0.00050
O33 0.00012 0.00114 -0.00036
O34 0.00110 -0.00388 0.00156
O35 0.00009 -0.00254 0.00013
O36 0.00046 0.00055 0.00055

O18 moved by 0.00156 0.00092 0.01489; energy -94700.644361
Rb1 0.00014 0.00256 0.00391
Rb2 -0.00009 0.00081 -0.00030
Rb3 0.00070 -0.00049 0.00318
Rb4 0.00012 -0.00082 -0.00102
Tl1 -0.00023 0.00040 -0.00164
Tl2 0.00008 -0.00064 0.00225
Tl3 -0.00023 -0.00035 -0.00199
Tl4 0.00010 0.00434 -0.00459
K1 -0.00041 0.00030 0.00007
K2 0.00210 0.00050 0.00434
K3 -0.00030 -0.00021 -0.00240
K4 0.00042 -0.00177 -0.00169
P1 0.00166 0.00102 -0.00119
P2 0.00263 0.00252 0.00682
P3 -0.01783 0.00443 -0.00291
P4 0.00102 0.00103 -0.00442
P5 0.00056 0.00011 -0.00355
P6 0.09168 0.02214 0.10264
P7 -0.00095 -0.01347 -0.00924
P8 -0.00060 -0.00284 -0.00940
P9 0.00103 0.00093 -0.00364
P10 0.00351 -0.00256 0.01034
P11 0.00051 -0.00008 -0.00128
P12 -0.00121 -0.00244 -0.00626
O1 -0.00019 0.00193 0.00237
O2 0.00126 -0.00404 -0.00574
O3 0.05398 -0.01484 0.00983
O4 -0.00042 -0.00065 0.00027
O5 0.00042 0.00025 0.00159
O6 -0.00011 -0.00062 -0.00188
O7 -0.00032 -0.00149 -0.00095
O8 -0.00136 0.00059 0.00168
O9 0.00004 -0.00093 0.00189
O10 0.00148 0.00009 -0.00262
O11 0.00270 -0.00206 0.00394
O12 -0.00054 0.00033 0.00144
O13 0.00051 -0.00111 0.00177
O14 0.02030 0.01386 -0.00904
O15 -0.00248 0.00785 -0.00142
O16 0.00007 0.00310 0.00272
O17 0.00012 0.00116 0.00171
O18 -0.12516 -0.02168 -0.09905
O19 0.00414 0.00033 -0.00023
O20 0.00061 0.00083 0.00168
O21 0.00033 -0.00113 0.00286
O22 -0.03771 -0.00148 -0.00676
O23 0.00088 0.00325 0.00248
O24 0.00012 0.00199 0.00498
O25 0.00099 -0.00163 0.00408
O26 -0.00120 0.00044 -0.00195
O27 -0.00118 0.00066 -0.00020
O28 -0.00158 0.00032 0.00306
O29 -0.00119 -0.00106 0.00267
O30 -0.00102 -0.00060 -0.00201
O31 0.00072 0.00324 0.00044
O32 0.00113 -0.00024 0.00191
O33 0.00003 0.00016 0.00274
O34 0.00073 -0.00112 -0.00319
O35 -0.00007 -0.00025 0.00004
O36 -0.00039 -0.00091 0.00088

O18 moved by -0.00156 -0.00092 -0.01489; energy -94700.644368
Rb1 -0.00069 -0.00331 -0.00391
Rb2 0.00004 -0.00098 0.00052
Rb3 -0.00060 -0.00026 -0.00270
Rb4 0.00042 0.00109 0.00057
Tl1 -0.00004 -0.00094 0.00139
Tl2 -0.00011 0.00027 -0.00218
Tl3 -0.00015 0.00034 0.00235
Tl4 -0.00039 -0.00371 0.00442
K1 0.00009 -0.00003 0.00006
K2 -0.00188 -0.00034 -0.00416
K3 0.00005 0.00044 0.00226
K4 -0.00069 0.00171 0.00099
P1 0.00052 -0.00270 0.00411
P2 0.00146 -0.00329 -0.00231
P3 0.01671 -0.00408 -0.00159
P4 0.00011 -0.00090 -0.00272
P5 0.00050 0.00102 0.00566
P6 -0.09366 -0.01796 -0.09637
P7 -0.00261 0.00923 0.00298
P8 0.00027 0.00256 0.00665
P9 0.00318 0.00132 0.00760
P10 0.00033 0.00147 -0.00619
P11 -0.00056 -0.00292 -0.00318
P12 -0.00118 -0.00322 -0.00031
O1 -0.00126 0.00320 -0.00048
O2 -0.00565 0.00524 0.00463
O3 -0.05219 0.01189 -0.01262
O4 0.00045 0.00118 -0.00188
O5 -0.00036 -0.00022 -0.00074
O6 0.00119 0.00063 0.00170
O7 0.00041 0.00183 0.00100
O8 -0.00060 0.00068 0.00048
O9 0.00042 0.00117 -0.00124
O10 -0.00057 0.00033 0.00158
O11 -0.00301 0.00313 -0.00286
O12 0.00069 -0.00077 0.00065
O13 -0.00048 -0.00037 -0.00091
O14 -0.01961 -0.01570 0.00845
O15 0.00239 -0.00372 0.00322
O16 0.00029 -0.00220 -0.00327
O17 -0.00048 0.00040 -0.00190
O18 0.12769 0.02202 0.09943
O19 -0.00262 -0.00256 0.00160
O20 -0.00028 -0.00100 -0.00316
O21 -0.00007 0.00099 -0.00273
O22 0.03726 0.00118 0.00608
O23 -0.00052 -0.00289 -0.00232
O24 -0.00176 -0.00193 -0.00509
O25 -0.00184 -0.00013 -0.00236
O26 -0.00109 0.00027 0.00165
O27 -0.00023 0.00147 0.00179
O28 -0.00114 -0.00088 -0.00112
O29 -0.00013 0.00091 -0.00310
O30 0.00008 -0.00030 0.00166
O31 -0.00040 -0.00295 0.00022
O32 0.00000 0.00092 -0.00129
O33 0.00043 -0.00001 -0.00313
O34 -0.00007 0.00184 0.00347
O35 0.00020 0.00007 -0.00054
O36 0.00178 0.00147 -0.00078

O19 moved by 0.01500 -0.00001 0.00000; energy -94700.643050
Rb1 -0.00144 -0.00053 -0.00026
Rb2 -0.00080 -0.00127 0.00063
Rb3 0.00466 -0.00152 0.00336
Rb4 0.00155 -0.00089 -0.00039
Tl1 0.00084 -0.00070 0.00068
Tl2 0.00036 -0.00024 -0.00026
Tl3 -0.00076 -0.00034 0.00030
Tl4 -0.00066 0.00087 -0.00091
K1 -0.00014 -0.00005 0.00009
K2 0.00259 0.00047 -0.00003
K3 -0.00026 0.00058 0.00155
K4 0.00020 -0.00009 -0.00091
P1 0.00158 -0.00113 0.00094
P2 0.00196 -0.00192 0.00059
P3 0.25731 0.27934 -0.01445
P4 0.00033 -0.00015 -0.00393
P5 0.00044 0.00153 0.00047
P6 -0.01431 0.02063 -0.02298
P7 -0.00801 0.00473 -0.00018
P8 -0.00129 0.00041 -0.00203
P9 0.00235 0.00267 -0.00177
P10 -0.00106 -0.00207 0.00286
P11 0.00199 -0.00174 -0.00190
P12 -0.00137 -0.00371 -0.00330
O1 -0.00087 0.00285 0.00091
O2 -0.01322 -0.00333 -0.00384
O3 0.04799 0.02363 0.01968
O4 -0.00009 0.00046 -0.00048
O5 -0.00051 -0.00023 0.00044
O6 -0.00136 0.00054 0.00043
O7 -0.00014 -0.00103 -0.00038
O8 -0.00077 0.00077 0.00103
O9 -0.00001 0.00058 0.00067
O10 0.00020 0.00041 -0.00003
O11 -0.01163 0.01587 -0.00144
O12 0.00015 -0.00013 0.00122
O13 0.00035 -0.00101 0.00078
O14 0.00589 -0.00824 0.00069
O15 0.00348 0.00165 0.00100
O16 0.00029 0.00009 -0.00018
O17 -0.00074 -0.00001 0.00067
O18 0.00948 -0.00323 0.00205
O19 -0.28845 -0.32297 0.00778
O20 0.00079 -0.00008 -0.00052
O21 0.00100 -0.00120 0.00110
O22 -0.00012 -0.00179 0.00605
O23 0.00378 -0.00189 -0.00142
O24 -0.00042 -0.00044 -0.00012
O25 0.00040 -0.00150 0.00185
O26 -0.00097 0.00085 -0.00009
O27 -0.00187 0.00207 0.00056
O28 -0.00159 0.00007 0.00203
O29 -0.00092 -0.00010 0.00010
O30 0.00053 0.00137 -0.00096
O31 0.00008 -0.00110 -0.00017
O32 0.00093 0.00055 0.00030
O33 0.00067 0.00043 0.00274
O34 0.00136 0.00020 -0.00029
O35 0.00000 0.00033 -0.00021
O36 0.00023 0.00068 -0.00008

O19 moved by -0.01500 0.00001 0.00000; energy -94700.643005
Rb1 0.00093 -0.00009 0.00026
Rb2 0.00073 0.00109 -0.00041
Rb3 -0.00382 0.00067 -0.00305
Rb4 -0.00101 0.00114 -0.00009
Tl1 -0.00109 0.00014 -0.00091
Tl2 -0.00040 -0.00015 0.00034
Tl3 0.00039 0.00033 0.00006
Tl4 0.00041 -0.00022 0.00075
K1 -0.00017 0.00031 0.00004
K2 -0.00231 -0.00033 0.00016
K3 -0.00001 -0.00033 -0.00167
K4 -0.00049 0.00006 0.00022
P1 0.00060 -0.00055 0.00198
P2 0.00201 0.00087 0.00384
P3 -0.26226 -0.29514 0.01035
P4 0.00080 0.00028 -0.00319
P5 0.00063 -0.00040 0.00164
P6 0.01650 -0.01631 0.03121
P7 0.00458 -0.00910 -0.00634
P8 0.00097 -0.00070 -0.00076
P9 0.00187 -0.00041 0.00571
P10 0.00492 0.00091 0.00132
P11 -0.00198 -0.00128 -0.00256
P12 -0.00102 -0.00195 -0.00325
O1 -0.00059 0.00228 0.00098
O2 0.00900 0.00523 0.00304
O3 -0.04862 -0.02726 -0.02324
O4 0.00012 0.00007 -0.00113
O5 0.00056 0.00026 0.00042
O6 0.00253 -0.00051 -0.00060
O7 0.00020 0.00135 0.00043
O8 -0.00119 0.00051 0.00111
O9 0.00047 -0.00033 -0.00002
O10 0.00071 0.00008 -0.00095
O11 0.01176 -0.01472 0.00253
O12 0.00000 -0.00031 0.00085
O13 -0.00031 -0.00047 0.00008
O14 -0.00533 0.00648 -0.00093
O15 -0.00363 0.00247 0.00080
O16 0.00006 0.00081 -0.00036
O17 0.00037 0.00156 -0.00086
O18 -0.01052 0.00263 -0.00303
O19 0.29431 0.33769 -0.00681
O20 -0.00047 -0.00010 -0.00096
O21 -0.00073 0.00105 -0.00096
O22 -0.00041 0.00159 -0.00686
O23 -0.00345 0.00227 0.00164
O24 -0.00119 0.00051 0.00005
O25 -0.00125 -0.00027 -0.00011
O26 -0.00133 -0.00012 -0.00020
O27 0.00042 0.00012 0.00100
O28 -0.00113 -0.00064 -0.00009
O29 -0.00040 -0.00006 -0.00052
O30 -0.00148 -0.00225 0.00060
O31 0.00024 0.00146 0.00087
O32 0.00020 0.00012 0.00032
O33 -0.00022 -0.00029 -0.00312
O34 -0.00071 0.00052 0.00056
O35 0.00012 -0.00050 -0.00028
O36 0.00115 -0.00011 0.00016

O19 moved by 0.00086 0.01498 0.00000; energy -94700.640136
Rb1 0.00010 -0.00024 -0.00107
Rb2 -0.00143 -0.00377 0.00067
Rb3 -0.00305 0.00509 -0.00084
Rb4 0.00077 0.00711 0.00301
Tl1 0.00163 -0.00297 0.00273
Tl2 0.00026 -0.00373 0.00105
Tl3 -0.00035 -0.00167 -0.00090
Tl4 -0.00031 0.00086 0.00005
K1 0.00008 -0.00109 -0.00003
K2 0.00036 0.00375 0.00137
K3 0.00029 0.00364 -0.00037
K4 -0.00036 0.00086 -0.00145
P1 0.00151 -0.00314 -0.00057
P2 -0.00416 -0.02941 -0.00407
P3 0.28469 0.55914 -0.03100
P4 -0.00024 -0.00228 -0.00345
P5 0.00043 0.00033 0.00313
P6 -0.00009 0.02348 -0.00483
P7 0.00147 -0.00600 -0.00304
P8 -0.00042 0.00193 -0.00206
P9 0.00226 0.00582 -0.00209
P10 -0.00273 -0.00840 0.00487
P11 0.00609 -0.01075 -0.00028
P12 -0.00140 -0.00317 -0.00283
O1 -0.00086 0.00312 0.00099
O2 0.01209 0.06044 0.02761
O3 0.01723 -0.00951 0.00804
O4 -0.00012 0.00203 0.00035
O5 -0.00084 0.00095 -0.00008
O6 0.00592 0.00628 0.00183
O7 -0.00114 0.00289 -0.00078
O8 -0.00023 0.00144 0.00062
O9 -0.00013 0.00258 0.00158
O10 -0.00118 0.00645 0.00479
O11 0.02187 0.02593 -0.01310
O12 0.00010 0.00066 0.00089
O13 -0.00019 -0.00023 -0.00026
O14 -0.00692 -0.00505 -0.00389
O15 0.00025 0.00442 -0.00075
O16 0.00022 -0.00061 -0.00103
O17 -0.00100 -0.00149 0.00034
O18 0.00279 -0.00470 0.00113
O19 -0.32883 -0.64980 0.01207
O20 0.00033 -0.00079 -0.00060
O21 0.00118 -0.00019 -0.00122
O22 -0.00054 -0.00415 0.00129
O23 -0.00276 0.00052 0.00091
O24 -0.00069 -0.00130 0.00010
O25 0.00067 -0.00237 0.00233
O26 -0.00145 0.00589 0.00171
O27 -0.00495 0.00865 -0.00248
O28 -0.00151 -0.00088 0.00167
O29 -0.00073 0.00073 0.00064
O30 0.00204 0.00412 -0.00277
O31 -0.00069 0.00295 -0.00039
O32 0.00069 0.00052 0.00039
O33 0.00150 -0.00161 0.00361
O34 0.00189 0.00153 -0.00142
O35 0.00040 0.00436 -0.00168
O36 0.00027 0.00081 -0.00040

O19 moved by -0.00086 -0.01498 0.00000; energy -94700.639916
Rb1 -0.00064 -0.00042 0.00105
Rb2 0.00140 0.00359 -0.00045
Rb3 0.00328 -0.00571 0.00091
Rb4 -0.00014 -0.00605 -0.00309
Tl1 -0.00191 0.00242 -0.00300
Tl2 -0.00027 0.00337 -0.00096
Tl3 -0.00002 0.00168 0.00125
Tl4 0.00006 -0.00020 -0.00023
K1 -0.00040 0.00137 0.00017
K2 -0.00007 -0.00360 -0.00126
K3 -0.00055 -0.00340 0.00027
K4 0.00009 -0.00091 0.00078
P1 0.00067 0.00149 0.00345
P2 0.00833 0.02887 0.00854
P3 -0.32040 -0.60630 0.02854
P4 0.00138 0.00242 -0.00366
P5 0.00064 0.00076 -0.00101
P6 0.00221 -0.01873 0.01263
P7 -0.00488 0.00179 -0.00345
P8 0.00010 -0.00224 -0.00073
P9 0.00194 -0.00356 0.00608
P10 0.00655 0.00731 -0.00070
P11 -0.00623 0.00773 -0.00421
P12 -0.00099 -0.00246 -0.00374
O1 -0.00058 0.00200 0.00091
O2 -0.01688 -0.06093 -0.02976
O3 -0.01591 0.00727 -0.01085
O4 0.00014 -0.00152 -0.00195
O5 0.00090 -0.00091 0.00093
O6 -0.00492 -0.00633 -0.00201
O7 0.00125 -0.00251 0.00085
O8 -0.00173 -0.00017 0.00153
O9 0.00059 -0.00233 -0.00091
O10 0.00213 -0.00611 -0.00592
O11 -0.02284 -0.02543 0.01480
O12 0.00005 -0.00109 0.00118
O13 0.00020 -0.00124 0.00111
O14 0.00751 0.00310 0.00362
O15 -0.00035 -0.00034 0.00257
O16 0.00014 0.00154 0.00048
O17 0.00065 0.00305 -0.00054
O18 -0.00379 0.00401 -0.00201
O19 0.36564 0.69611 -0.01260
O20 -0.00001 0.00062 -0.00088
O21 -0.00094 0.00009 0.00134
O22 -0.00004 0.00393 -0.00197
O23 0.00309 -0.00024 -0.00070
O24 -0.00091 0.00139 -0.00017
O25 -0.00152 0.00060 -0.00060
O26 -0.00082 -0.00519 -0.00201
O27 0.00357 -0.00658 0.00410
O28 -0.00121 0.00030 0.00025
O29 -0.00060 -0.00090 -0.00104
O30 -0.00296 -0.00501 0.00240
O31 0.00098 -0.00265 0.00108
O32 0.00045 0.00015 0.00024
O33 -0.00104 0.00172 -0.00402
O34 -0.00123 -0.00083 0.00169
O35 -0.00024 -0.00453 0.00119
O36 0.00111 -0.00026 0.00049

O19 moved by 0.00156 0.00092 0.01489; energy -94700.644417
Rb1 0.00008 -0.00130 -0.00056
Rb2 0.00065 0.00084 0.00164
Rb3 0.00261 -0.00131 0.00495
Rb4 0.00056 0.00404 0.00405
Tl1 -0.00134 0.00180 -0.00200
Tl2 -0.00042 -0.00010 -0.00015
Tl3 -0.00041 -0.00048 -0.00034
Tl4 -0.00040 0.00093 -0.00228
K1 -0.00002 0.00006 -0.00097
K2 -0.00041 0.00063 0.00591
K3 0.00240 -0.00045 -0.00415
K4 -0.00031 -0.00046 -0.00247
P1 0.00083 -0.00090 -0.00122
P2 -0.00262 -0.01667 0.00098
P3 0.03573 0.03892 0.09505
P4 0.00072 0.00036 -0.00646
P5 0.00034 0.00077 -0.00236
P6 -0.00749 0.00745 0.00109
P7 -0.00259 -0.00039 0.00681
P8 0.00007 -0.00072 -0.00659
P9 0.00058 0.00089 -0.00480
P10 0.00354 0.00011 0.00424
P11 0.00275 -0.00203 0.00271
P12 -0.00130 -0.00380 -0.00791
O1 -0.00003 0.00225 0.00268
O2 0.00681 0.05323 0.00740
O3 0.01977 0.01062 -0.01258
O4 -0.00012 0.00062 0.00056
O5 0.00064 -0.00017 0.00150
O6 0.00381 0.00352 -0.00035
O7 -0.00071 -0.00012 -0.00211
O8 -0.00110 0.00059 0.00255
O9 -0.00006 -0.00023 0.00151
O10 -0.00002 0.00367 0.00221
O11 -0.01972 -0.03964 -0.00218
O12 -0.00036 -0.00008 0.00264
O13 0.00067 -0.00128 0.00208
O14 0.00444 -0.00610 -0.00356
O15 -0.00025 0.00208 -0.00149
O16 0.00006 0.00158 0.00182
O17 0.00055 0.00096 0.00220
O18 0.00036 -0.00095 -0.00095
O19 -0.04412 -0.06579 -0.09894
O20 0.00018 0.00020 0.00107
O21 -0.00032 -0.00109 0.00186
O22 0.00326 -0.00058 0.00212
O23 -0.00114 0.00215 -0.00357
O24 -0.00190 0.00087 0.00306
O25 0.00104 -0.00167 0.00371
O26 -0.00166 -0.00022 -0.00156
O27 -0.00317 0.00594 -0.00402
O28 -0.00161 0.00137 0.00383
O29 -0.00089 0.00024 0.00136
O30 -0.00127 -0.00162 -0.00143
O31 -0.00034 -0.00038 -0.00187
O32 0.00082 0.00038 0.00176
O33 0.00186 0.00062 0.00368
O34 0.00026 -0.00004 -0.00020
O35 0.00027 0.00099 -0.00255
O36 0.00047 -0.00008 0.00257

O19 moved by -0.00156 -0.00092 -0.01489; energy -94700.644400
Rb1 -0.00060 0.00067 0.00053
Rb2 -0.00070 -0.00104 -0.00142
Rb3 -0.00225 0.00063 -0.00488
Rb4 -0.00001 -0.00361 -0.00450
Tl1 0.00108 -0.00236 0.00177
Tl2 0.00040 -0.00029 0.00023
Tl3 0.00004 0.00047 0.00070
Tl4 0.00015 -0.00028 0.00211
K1 -0.00029 0.00021 0.00110
K2 0.00088 -0.00035 -0.00640
K3 -0.00261 0.00071 0.00399
K4 0.00003 0.00043 0.00179
P1 0.00136 -0.00079 0.00414
P2 0.00668 0.01572 0.00350
P3 -0.03409 -0.03358 -0.09904
P4 0.00041 -0.00024 -0.00065
P5 0.00072 0.00035 0.00450
P6 0.00973 -0.00264 0.00660
P7 -0.00083 -0.00390 -0.01330
P8 -0.00039 0.00045 0.00381
P9 0.00361 0.00139 0.00873
P10 0.00028 -0.00126 -0.00008
P11 -0.00281 -0.00103 -0.00719
P12 -0.00110 -0.00186 0.00137
O1 -0.00143 0.00289 -0.00080
O2 -0.01114 -0.05259 -0.00849
O3 -0.01865 -0.01321 0.01001
O4 0.00014 -0.00010 -0.00216
O5 -0.00059 0.00021 -0.00066
O6 -0.00272 -0.00349 0.00018
O7 0.00079 0.00049 0.00216
O8 -0.00087 0.00069 -0.00041
O9 0.00052 0.00048 -0.00086
O10 0.00093 -0.00322 -0.00324
O11 0.01931 0.04034 0.00327
O12 0.00051 -0.00034 -0.00057
O13 -0.00064 -0.00019 -0.00124
O14 -0.00385 0.00421 0.00336
O15 0.00012 0.00202 0.00330
O16 0.00030 -0.00068 -0.00238
O17 -0.00090 0.00058 -0.00238
O18 -0.00131 0.00025 0.00010
O19 0.04245 0.05932 0.10017
O20 0.00015 -0.00038 -0.00255
O21 0.00058 0.00097 -0.00175
O22 -0.00392 0.00032 -0.00284
O23 0.00146 -0.00183 0.00376
O24 0.00031 -0.00081 -0.00313
O25 -0.00188 -0.00011 -0.00197
O26 -0.00063 0.00096 0.00127
O27 0.00176 -0.00383 0.00562
O28 -0.00111 -0.00194 -0.00189
O29 -0.00044 -0.00038 -0.00177
O30 0.00034 0.00075 0.00107
O31 0.00064 0.00072 0.00256
O32 0.00032 0.00030 -0.00115
O33 -0.00137 -0.00047 -0.00404
O34 0.00040 0.00076 0.00048
O35 -0.00013 -0.00115 0.00205
O36 0.00091 0.00065 -0.00249

O20 moved by 0.01500 -0.00001 0.00000; energy -94700.639297
Rb1 0.00287 -0.00109 0.00064
Rb2 0.00023 -0.00027 -0.00034
Rb3 0.00021 -0.00039 -0.00108
Rb4 -0.00015 0.00029 -0.00055
Tl1 -0.00198 -0.00040 -0.00040
Tl2 -0.00067 -0.00057 -0.00053
Tl3 0.00081 0.00020 -0.00006
Tl4 0.00296 -0.00761 -0.00276
K1 -0.00025 -0.00159 0.00117
K2 -0.00081 0.00222 0.00220
K3 0.00239 0.00020 0.00179
K4 -0.00248 -0.00108 0.00060
P1 -0.00163 -0.00212 0.00301
P2 0.00027 -0.00042 0.00231
P3 -0.00216 0.00038 -0.00228
P4 0.00162 0.00242 -0.00184
P5 0.02096 -0.01423 -0.01738
P6 0.00401 0.00205 -0.00108
P7 -0.00159 -0.00256 -0.00470
P8 0.67093 0.05688 -0.00814
P9 -0.02967 0.00487 -0.00322
P10 0.00332 -0.00101 -0.00010
P11 0.00005 -0.00206 -0.00333
P12 -0.00264 0.00280 -0.00178
O1 0.00044 0.00173 0.00108
O2 -0.00156 0.00061 -0.00087
O3 0.00084 -0.00181 -0.00006
O4 0.00063 0.00103 -0.00196
O5 -0.00121 0.00557 0.00387
O6 0.00119 -0.00003 0.00036
O7 0.00020 0.00053 0.00037
O8 -0.00047 -0.00050 0.00035
O9 0.00073 0.00113 -0.00058
O10 0.00171 0.00063 -0.00093
O11 0.00025 0.00005 0.00039
O12 -0.00140 -0.00118 0.00065
O13 -0.00772 -0.00219 -0.00224
O14 -0.00014 -0.00008 0.00136
O15 -0.00023 0.00200 0.00166
O16 0.01767 0.02983 0.01692
O17 0.01063 0.00354 -0.00056
O18 -0.00230 -0.00079 0.00021
O19 0.00140 -0.00099 0.00064
O20 -0.77686 -0.06066 -0.01326
O21 -0.00332 0.00050 0.00456
O22 0.00032 0.00128 0.00368
O23 -0.00040 0.00033 0.00060
O24 0.03553 0.00088 -0.01089
O25 0.05054 -0.01457 0.02662
O26 -0.00147 0.00146 0.00098
O27 -0.00050 0.00111 0.00092
O28 0.00391 -0.00509 -0.00135
O29 0.00016 0.00180 -0.00134
O30 -0.00109 -0.00075 0.00028
O31 0.00023 0.00043 0.00086
O32 -0.00049 -0.00113 -0.00077
O33 0.00515 -0.00287 0.00407
O34 -0.00138 0.00205 0.00294
O35 0.00011 -0.00008 0.00030
O36 0.00238 -0.00073 -0.00097

O20 moved by -0.01500 0.00001 0.00000; energy -94700.638916
Rb1 -0.00343 0.00044 -0.00061
Rb2 -0.00027 0.00009 0.00056
Rb3 0.00000 -0.00026 0.00113
Rb4 0.00070 -0.00002 0.00009
Tl1 0.00172 -0.00013 0.00016
Tl2 0.00066 0.00020 0.00062
Tl3 -0.00120 -0.00021 0.00041
Tl4 -0.00313 0.00825 0.00259
K1 -0.00008 0.00188 -0.00104
K2 0.00108 -0.00212 -0.00205
K3 -0.00259 0.00006 -0.00201
K4 0.00280 0.00089 -0.00106
P1 0.00385 0.00044 -0.00013
P2 0.00382 -0.00033 0.00215
P3 0.00090 0.00002 -0.00226
P4 -0.00038 -0.00230 -0.00527
P5 -0.02011 0.01532 0.01958
P6 -0.00174 0.00255 0.00905
P7 -0.00181 -0.00176 -0.00180
P8 -0.74478 -0.06542 0.00470
P9 0.03403 -0.00266 0.00720
P10 0.00051 -0.00011 0.00429
P11 -0.00013 -0.00095 -0.00113
P12 0.00024 -0.00857 -0.00483
O1 -0.00191 0.00341 0.00081
O2 -0.00286 0.00060 -0.00020
O3 0.00025 -0.00077 -0.00287
O4 -0.00063 -0.00051 0.00037
O5 0.00128 -0.00557 -0.00305
O6 -0.00011 0.00002 -0.00053
O7 -0.00011 -0.00019 -0.00032
O8 -0.00153 0.00175 0.00180
O9 -0.00027 -0.00089 0.00124
O10 -0.00079 -0.00022 -0.00008
O11 -0.00056 0.00101 0.00069
O12 0.00153 0.00078 0.00142
O13 0.00777 0.00076 0.00310
O14 0.00077 -0.00178 -0.00157
O15 0.00009 0.00210 0.00014
O16 -0.01758 -0.02953 -0.01771
O17 -0.01100 -0.00200 0.00033
O18 0.00129 0.00013 -0.00112
O19 0.00013 -0.00126 0.00075
O20 0.85231 0.06914 0.01268
O21 0.00362 -0.00061 -0.00444
O22 -0.00094 -0.00148 -0.00440
O23 0.00073 0.00001 -0.00039
O24 -0.03807 -0.00081 0.01135
O25 -0.05236 0.01316 -0.02559
O26 -0.00081 -0.00076 -0.00129
O27 -0.00090 0.00101 0.00068
O28 -0.00664 0.00459 0.00331
O29 -0.00150 -0.00195 0.00094
O30 0.00015 -0.00014 -0.00064
O31 0.00007 -0.00010 -0.00017
O32 0.00164 0.00183 0.00141
O33 -0.00474 0.00308 -0.00455
O34 0.00206 -0.00135 -0.00269
O35 0.00003 -0.00010 -0.00080
O36 -0.00104 0.00131 0.00108

O20 moved by 0.00086 0.01498 0.00000; energy -94700.644400
Rb1 -0.00061 0.00012 0.00325
Rb2 0.00016 -0.00077 -0.00080
Rb3 -0.00006 0.00066 -0.00045
Rb4 0.00023 -0.00014 -0.00019
Tl1 -0.00100 -0.00086 -0.00201
Tl2 -0.00026 -0.00257 -0.00004
Tl3 0.00008 -0.00229 0.00084
Tl4 0.00029 0.00253 -0.00001
K1 -0.00046 -0.00296 0.00155
K2 0.00032 0.00072 -0.00035
K3 0.00030 0.00355 -0.00059
K4 -0.00097 0.00297 0.00015
P1 0.00099 -0.00711 0.00212
P2 0.00166 0.00012 0.00341
P3 -0.00137 0.00188 -0.00325
P4 0.00545 -0.01416 -0.00103
P5 0.00647 -0.01634 -0.02293
P6 0.00144 0.00391 0.00035
P7 -0.00212 -0.00287 -0.00445
P8 0.09137 0.09785 0.00039
P9 0.00761 0.00177 0.00310
P10 0.00328 -0.00237 -0.00137
P11 0.00021 -0.00321 -0.00367
P12 -0.00063 -0.00358 -0.00028
O1 -0.00180 0.00420 -0.00033
O2 -0.00197 -0.00018 -0.00073
O3 0.00127 -0.00222 0.00002
O4 0.00024 0.00798 -0.00018
O5 0.00107 0.00701 0.00402
O6 0.00051 0.00044 -0.00035
O7 0.00039 0.00090 0.00025
O8 -0.00231 0.00293 0.00074
O9 0.00033 0.00288 -0.00041
O10 0.00085 0.00028 -0.00146
O11 -0.00007 -0.00056 0.00136
O12 -0.00128 0.00517 -0.00087
O13 -0.00304 0.00931 0.00160
O14 0.00031 -0.00070 0.00082
O15 0.00002 0.00211 0.00186
O16 0.04307 0.02631 0.01868
O17 -0.00249 -0.00301 0.00003
O18 -0.00080 -0.00145 0.00059
O19 0.00082 -0.00182 0.00102
O20 -0.11264 -0.10220 -0.00426
O21 -0.00033 -0.00076 0.00650
O22 0.00024 -0.00184 0.00164
O23 0.00006 0.00018 0.00045
O24 -0.00528 -0.01939 0.00254
O25 -0.02486 -0.00666 -0.01070
O26 -0.00152 0.00275 0.00171
O27 -0.00092 0.00142 0.00062
O28 -0.00151 -0.00103 0.00044
O29 0.00026 0.00299 -0.00185
O30 -0.00126 -0.00012 0.00060
O31 0.00038 0.00075 0.00057
O32 -0.00060 0.00117 -0.00133
O33 -0.00061 0.00062 -0.00139
O34 -0.00203 0.00369 0.00446
O35 -0.00015 0.00083 0.00040
O36 0.00326 0.00118 -0.00077

O20 moved by -0.00086 -0.01498 0.00000; energy -94700.644411
Rb1 0.00010 -0.00079 -0.00325
Rb2 -0.00020 0.00059 0.00102
Rb3 0.00028 -0.00131 0.00048
Rb4 0.00030 0.00043 -0.00029
Tl1 0.00073 0.00030 0.00176
Tl2 0.00021 0.00217 0.00010
Tl3 -0.00043 0.00230 -0.00048
Tl4 -0.00050 -0.00153 -0.00004
K1 0.00015 0.00322 -0.00142
K2 -0.00006 -0.00056 0.00054
K3 -0.00053 -0.00331 0.00042
K4 0.00067 -0.00301 -0.00082
P1 0.00116 0.00545 0.00083
P2 0.00238 -0.00090 0.00111
P3 0.00009 -0.00147 -0.00129
P4 -0.00436 0.01428 -0.00609
P5 -0.00538 0.01740 0.02506
P6 0.00081 0.00073 0.00757
P7 -0.00129 -0.00144 -0.00208
P8 -0.08780 -0.09601 -0.00320
P9 -0.00371 0.00054 0.00079
P10 0.00059 0.00124 0.00547
P11 -0.00027 0.00018 -0.00082
P12 -0.00177 -0.00195 -0.00621
O1 0.00036 0.00091 0.00222
O2 -0.00244 0.00141 -0.00035
O3 -0.00017 -0.00037 -0.00293
O4 -0.00020 -0.00744 -0.00146
O5 -0.00103 -0.00698 -0.00317
O6 0.00059 -0.00042 0.00017
O7 -0.00030 -0.00054 -0.00019
O8 0.00037 -0.00163 0.00140
O9 0.00014 -0.00263 0.00104
O10 0.00007 0.00016 0.00042
O11 -0.00023 0.00163 -0.00028
O12 0.00143 -0.00562 0.00295
O13 0.00304 -0.01093 -0.00085
O14 0.00032 -0.00118 -0.00101
O15 -0.00015 0.00198 -0.00002
O16 -0.04382 -0.02595 -0.01957
O17 0.00217 0.00458 -0.00020
O18 -0.00022 0.00078 -0.00150
O19 0.00072 -0.00043 0.00036
O20 0.10966 0.10048 0.00305
O21 0.00058 0.00067 -0.00639
O22 -0.00082 0.00159 -0.00236
O23 0.00026 0.00014 -0.00023
O24 0.00399 0.01948 -0.00258
O25 0.02435 0.00467 0.01247
O26 -0.00077 -0.00201 -0.00198
O27 -0.00049 0.00071 0.00096
O28 -0.00116 0.00036 0.00145
O29 -0.00158 -0.00314 0.00142
O30 0.00031 -0.00078 -0.00094
O31 -0.00008 -0.00043 0.00014
O32 0.00172 -0.00053 0.00193
O33 0.00111 -0.00052 0.00104
O34 0.00264 -0.00294 -0.00411
O35 0.00028 -0.00101 -0.00088
O36 -0.00182 -0.00064 0.00083

O20 moved by 0.00156 0.00092 0.01489; energy -94700.644407
Rb1 0.00037 0.00271 -0.00361
Rb2 0.00007 -0.00045 -0.00123
Rb3 -0.00015 -0.00046 -0.00232
Rb4 0.00020 0.00060 -0.00136
Tl1 -0.00050 -0.00157 -0.00086
Tl2 -0.00033 -0.00034 -0.00034
Tl3 -0.00006 0.00092 0.00005
Tl4 0.00019 -0.00063 0.00426
K1 -0.00006 -0.00044 0.00145
K2 0.00060 -0.00139 -0.00132
K3 0.00108 0.00034 0.00179
K4 0.00171 0.00033 0.00392
P1 0.00106 -0.00010 0.00382
P2 0.00143 -0.00004 -0.00072
P3 -0.00161 0.00042 -0.00778
P4 0.00179 -0.00295 0.00450
P5 0.00108 -0.01113 -0.00264
P6 0.00073 0.00042 -0.00348
P7 -0.00170 -0.00209 -0.00789
P8 0.07153 0.01651 0.09743
P9 -0.01546 0.00698 0.00225
P10 0.00217 -0.00067 -0.00027
P11 -0.00013 -0.00099 -0.00532
P12 -0.00071 0.00042 0.00208
O1 -0.00132 0.00233 -0.00043
O2 -0.00236 0.00123 0.00154
O3 0.00195 -0.00215 0.00156
O4 0.00044 0.00142 -0.00326
O5 0.00062 0.00285 0.00050
O6 0.00115 -0.00036 0.00109
O7 0.00002 0.00013 0.00170
O8 -0.00126 0.00067 -0.00078
O9 0.00021 0.00056 -0.00012
O10 -0.00004 -0.00057 0.00048
O11 -0.00044 0.00038 0.00359
O12 0.00048 -0.00144 -0.00208
O13 -0.00255 0.00510 -0.00254
O14 0.00020 0.00121 0.00281
O15 0.00048 0.00168 0.00256
O16 0.01887 0.01339 -0.01088
O17 0.00318 0.00207 -0.00087
O18 -0.00015 0.00047 0.00199
O19 0.00106 -0.00103 0.00248
O20 -0.10334 -0.01615 -0.09577
O21 0.00137 0.00349 0.00200
O22 0.00006 0.00183 0.00366
O23 0.00032 -0.00102 0.00283
O24 -0.03931 0.00027 -0.00674
O25 0.05309 -0.01494 0.01114
O26 -0.00137 0.00088 0.00135
O27 0.00007 0.00055 0.00236
O28 0.00188 -0.00533 -0.00467
O29 -0.00057 -0.00145 -0.00240
O30 -0.00062 -0.00031 0.00063
O31 0.00021 0.00016 0.00164
O32 -0.00040 -0.00027 -0.00187
O33 0.00299 -0.00294 0.00287
O34 -0.00061 0.00137 0.00203
O35 0.00000 -0.00052 0.00153
O36 0.00244 0.00008 -0.00236

O20 moved by -0.00156 -0.00092 -0.01489; energy -94700.644435
Rb1 -0.00088 -0.00335 0.00361
Rb2 -0.00011 0.00028 0.00145
Rb3 0.00037 -0.00019 0.00236
Rb4 0.00033 -0.00033 0.00090
Tl1 0.00023 0.00103 0.00059
Tl2 0.00029 -0.00004 0.00043
Tl3 -0.00030 -0.00093 0.00030
Tl4 -0.00043 0.00128 -0.00443
K1 -0.00026 0.00071 -0.00131
K2 -0.00034 0.00153 0.00152
K3 -0.00121 0.00000 -0.00241
K4 -0.00194 -0.00040 -0.00460
P1 0.00111 -0.00158 -0.00091
P2 0.00262 -0.00071 0.00523
P3 0.00033 -0.00001 0.00327
P4 -0.00064 0.00306 -0.01161
P5 0.00016 0.01216 0.00449
P6 0.00153 0.00416 0.01140
P7 -0.00170 -0.00223 0.00139
P8 -0.06704 -0.01636 -0.09906
P9 0.01951 -0.00468 0.00170
P10 0.00169 -0.00044 0.00444
P11 0.00007 -0.00201 0.00084
P12 -0.00170 -0.00606 -0.00864
O1 -0.00013 0.00280 0.00232
O2 -0.00205 -0.00002 -0.00263
O3 -0.00085 -0.00043 -0.00448
O4 -0.00041 -0.00088 0.00165
O5 -0.00057 -0.00276 0.00041
O6 -0.00005 0.00036 -0.00127
O7 0.00007 0.00021 -0.00164
O8 -0.00071 0.00060 0.00293
O9 0.00026 -0.00031 0.00077
O10 0.00097 0.00100 -0.00153
O11 0.00014 0.00068 -0.00252
O12 -0.00034 0.00101 0.00414
O13 0.00254 -0.00659 0.00340
O14 0.00043 -0.00306 -0.00301
O15 -0.00062 0.00243 -0.00075
O16 -0.01850 -0.01244 0.01072
O17 -0.00351 -0.00052 0.00068
O18 -0.00087 -0.00112 -0.00289
O19 0.00049 -0.00122 -0.00111
O20 0.09956 0.01505 0.09352
O21 -0.00117 -0.00366 -0.00183
O22 -0.00063 -0.00203 -0.00436
O23 0.00000 0.00137 -0.00264
O24 0.03750 -0.00012 0.00664
O25 -0.05460 0.01352 -0.00953
O26 -0.00092 -0.00017 -0.00165
O27 -0.00147 0.00158 -0.00078
O28 -0.00461 0.00477 0.00662
O29 -0.00075 0.00132 0.00198
O30 -0.00032 -0.00058 -0.00099
O31 0.00010 0.00018 -0.00095
O32 0.00154 0.00094 0.00250
O33 -0.00252 0.00308 -0.00328
O34 0.00127 -0.00066 -0.00176
O35 0.00014 0.00034 -0.00202
O36 -0.00105 0.00048 0.00244

O21 moved by 0.01500 -0.00001 0.00000; energy -94700.644520
Rb1 0.00017 -0.00063 0.00005
Rb2 0.00200 -0.00041 -0.00058
Rb3 0.00307 -0.00259 0.00295
Rb4 -0.00016 0.00012 -0.00035
Tl1 -0.00853 -0.00106 -0.00030
Tl2 -0.00028 0.00027 -0.00026
Tl3 0.00031 -0.00175 -0.00066
Tl4 0.00017 0.00048 -0.00015
K1 -0.00047 -0.00009 0.00135
K2 -0.00001 0.00017 0.00031
K3 0.00196 -0.00022 -0.00014
K4 -0.00109 -0.00050 -0.00029
P1 -0.00068 0.00092 0.00406
P2 0.00106 0.00033 0.00251
P3 -0.00107 -0.00220 0.00156
P4 -0.00553 0.01259 -0.01754
P5 0.08782 0.02972 -0.03163
P6 0.00220 0.00199 0.00468
P7 -0.00098 -0.00173 -0.00349
P8 0.00786 0.00864 0.00036
P9 0.00032 0.00532 0.00313
P10 0.00186 -0.00079 0.00181
P11 -0.00126 -0.00237 -0.00383
P12 -0.00245 -0.00163 -0.00288
O1 0.00049 0.00200 0.00107
O2 -0.00186 0.00028 -0.00177
O3 -0.00011 -0.00069 -0.00230
O4 0.00037 -0.00550 -0.00135
O5 -0.00947 0.02264 -0.01676
O6 0.00095 0.00002 -0.00045
O7 0.00037 0.00109 0.00129
O8 0.00459 -0.00074 0.00267
O9 0.00163 0.00054 -0.00040
O10 0.00091 0.00008 -0.00079
O11 0.00312 0.00135 -0.00261
O12 -0.00139 -0.00161 0.00668
O13 0.02105 -0.03586 0.04951
O14 0.00010 -0.00103 -0.00016
O15 -0.00036 0.00205 0.00093
O16 -0.01089 -0.00405 -0.02136
O17 0.00275 -0.00112 -0.00090
O18 -0.00116 -0.00039 -0.00018
O19 0.00164 -0.00011 0.00008
O20 -0.00333 -0.00036 0.00092
O21 -0.09268 -0.01763 0.02623
O22 -0.00042 -0.00001 -0.00060
O23 -0.00065 0.00042 0.00017
O24 -0.00109 -0.00175 -0.00134
O25 -0.00107 -0.00358 -0.00100
O26 -0.00116 0.00083 0.00040
O27 0.00029 0.00078 0.00116
O28 -0.00102 -0.00146 0.00017
O29 -0.00076 0.00006 -0.00056
O30 -0.00028 -0.00045 -0.00012
O31 -0.00013 -0.00044 0.00043
O32 0.00096 0.00041 -0.00001
O33 0.00080 -0.00062 -0.00004
O34 0.00012 0.00033 0.00022
O35 0.00024 0.00011 0.00049
O36 0.00117 -0.00017 -0.00034

O21 moved by -0.01500 0.00001 0.00000; energy -94700.644524
Rb1 -0.00069 0.00000 -0.00005
Rb2 -0.00204 0.00022 0.00076
Rb3 -0.00287 0.00202 -0.00303
Rb4 0.00070 0.00015 -0.00012
Tl1 0.00824 0.00059 0.00001
Tl2 0.00025 -0.00065 0.00036
Tl3 -0.00068 0.00172 0.00099
Tl4 -0.00041 0.00018 -0.00002
K1 0.00015 0.00035 -0.00119
K2 0.00028 -0.00004 -0.00013
K3 -0.00205 0.00065 0.00000
K4 0.00080 0.00047 -0.00039
P1 0.00286 -0.00259 -0.00119
P2 0.00301 -0.00108 0.00203
P3 -0.00018 0.00259 -0.00604
P4 0.00671 -0.01255 0.01054
P5 -0.08593 -0.02514 0.02879
P6 0.00004 0.00261 0.00330
P7 -0.00242 -0.00259 -0.00301
P8 -0.00810 -0.00868 -0.00310
P9 0.00381 -0.00313 0.00079
P10 0.00199 -0.00032 0.00237
P11 0.00120 -0.00061 -0.00063
P12 0.00004 -0.00403 -0.00368
O1 -0.00194 0.00313 0.00083
O2 -0.00255 0.00092 0.00066
O3 0.00120 -0.00188 -0.00065
O4 -0.00036 0.00601 -0.00025
O5 0.00973 -0.02287 0.01759
O6 0.00014 -0.00002 0.00026
O7 -0.00029 -0.00076 -0.00125
O8 -0.00655 0.00201 -0.00051
O9 -0.00119 -0.00032 0.00106
O10 0.00001 0.00034 -0.00027
O11 -0.00339 -0.00028 0.00364
O12 0.00151 0.00118 -0.00459
O13 -0.02077 0.03401 -0.04805
O14 0.00053 -0.00083 -0.00005
O15 0.00022 0.00206 0.00087
O16 0.01141 0.00497 0.02076
O17 -0.00311 0.00272 0.00074
O18 0.00015 -0.00026 -0.00074
O19 -0.00010 -0.00213 0.00129
O20 0.00361 0.00016 -0.00239
O21 0.09129 0.01433 -0.02168
O22 -0.00017 -0.00021 -0.00015
O23 0.00097 -0.00007 0.00003
O24 -0.00051 0.00178 0.00124
O25 0.00028 0.00178 0.00279
O26 -0.00113 -0.00013 -0.00071
O27 -0.00170 0.00134 0.00042
O28 -0.00169 0.00090 0.00177
O29 -0.00056 -0.00021 0.00016
O30 -0.00066 -0.00045 -0.00024
O31 0.00044 0.00078 0.00027
O32 0.00018 0.00028 0.00064
O33 -0.00032 0.00078 -0.00035
O34 0.00054 0.00038 0.00004
O35 -0.00010 -0.00030 -0.00099
O36 0.00021 0.00073 0.00042

O21 moved by 0.00086 0.01498 0.00000; energy -94700.642676
Rb1 -0.00044 0.00083 0.00031
Rb2 -0.00101 0.00482 0.00115
Rb3 -0.00131 0.00291 -0.00205
Rb4 0.00028 -0.00147 -0.00022
Tl1 -0.00385 0.00436 -0.00334
Tl2 0.00019 -0.00093 0.00098
Tl3 -0.00058 -0.00670 -0.00194
Tl4 -0.00008 -0.00167 -0.00004
K1 -0.00077 -0.00010 0.00323
K2 0.00023 -0.00050 0.00041
K3 -0.00023 0.00136 -0.00023
K4 0.00001 0.00141 -0.00063
P1 0.00242 -0.00741 0.00031
P2 0.00257 0.00259 0.00296
P3 -0.00088 0.00185 0.00104
P4 0.00504 -0.00934 0.00649
P5 0.03050 0.31019 -0.29353
P6 0.00049 0.00083 0.00569
P7 -0.00177 -0.00577 -0.00178
P8 0.00051 0.00604 -0.01407
P9 0.01113 -0.00647 0.00039
P10 0.00198 -0.00202 0.00345
P11 0.00003 -0.00010 -0.00441
P12 -0.00252 -0.00899 -0.00312
O1 -0.00155 0.00491 0.00010
O2 -0.00209 -0.00164 -0.00235
O3 0.00071 -0.00116 -0.00263
O4 -0.00139 0.00403 -0.00019
O5 0.01540 0.02834 -0.03912
O6 0.00013 -0.00094 0.00011
O7 0.00012 -0.00157 0.00067
O8 -0.00350 0.00154 -0.00073
O9 -0.00063 0.00250 0.00042
O10 0.00053 -0.00081 -0.00117
O11 0.00181 -0.00162 -0.00088
O12 0.00032 0.00028 -0.00329
O13 -0.01450 0.00415 -0.02457
O14 0.00040 0.00036 -0.00022
O15 -0.00072 0.00330 -0.00017
O16 -0.00504 -0.01738 0.01186
O17 -0.00201 0.00073 0.00106
O18 0.00001 0.00006 -0.00159
O19 -0.00031 -0.00114 -0.00026
O20 0.00049 -0.00087 0.00295
O21 -0.02079 -0.33614 0.34390
O22 0.00001 0.00012 -0.00112
O23 0.00002 0.00340 -0.00081
O24 -0.00159 -0.00127 0.00193
O25 -0.00563 0.00511 0.01054
O26 -0.00124 0.00063 0.00014
O27 -0.00062 0.00025 0.00139
O28 -0.00257 0.00422 0.00344
O29 -0.00039 0.00351 0.00002
O30 -0.00062 0.00008 -0.00059
O31 0.00065 0.00224 -0.00006
O32 0.00135 0.00288 -0.00013
O33 -0.00024 0.00355 -0.00035
O34 0.00030 0.00112 -0.00054
O35 0.00028 -0.00017 0.00123
O36 0.00095 0.00165 -0.00004

O21 moved by -0.00086 -0.01498 0.00000; energy -94700.642641
Rb1 -0.00008 -0.00146 -0.00030
Rb2 0.00106 -0.00512 -0.00111
Rb3 0.00143 -0.00348 0.00192
Rb4 0.00025 0.00174 -0.00025
Tl1 0.00360 -0.00494 0.00309
Tl2 -0.00022 0.00054 -0.00089
Tl3 0.00022 0.00672 0.00231
Tl4 -0.00017 0.00232 -0.00013
K1 0.00045 0.00036 -0.00310
K2 0.00004 0.00063 -0.00023
K3 0.00027 -0.00082 0.00009
K4 -0.00030 -0.00144 -0.00004
P1 -0.00023 0.00570 0.00258
P2 0.00149 -0.00334 0.00156
P3 -0.00039 -0.00143 -0.00554
P4 -0.00385 0.00940 -0.01349
P5 -0.03015 -0.31631 0.31576
P6 0.00175 0.00378 0.00229
P7 -0.00163 0.00143 -0.00469
P8 -0.00073 -0.00585 0.01125
P9 -0.00688 0.00875 0.00355
P10 0.00187 0.00089 0.00072
P11 -0.00010 -0.00292 -0.00006
P12 0.00014 0.00334 -0.00345
O1 0.00009 0.00022 0.00178
O2 -0.00232 0.00284 0.00126
O3 0.00039 -0.00142 -0.00032
O4 0.00141 -0.00344 -0.00140
O5 -0.01607 -0.02937 0.04122
O6 0.00096 0.00094 -0.00030
O7 -0.00003 0.00191 -0.00061
O8 0.00152 -0.00025 0.00286
O9 0.00110 -0.00223 0.00023
O10 0.00039 0.00124 0.00012
O11 -0.00210 0.00267 0.00195
O12 -0.00019 -0.00069 0.00534
O13 0.01461 -0.00531 0.02549
O14 0.00023 -0.00223 0.00000
O15 0.00058 0.00081 0.00197
O16 0.00545 0.01822 -0.01306
O17 0.00166 0.00079 -0.00123
O18 -0.00101 -0.00072 0.00067
O19 0.00184 -0.00111 0.00163
O20 -0.00021 0.00064 -0.00440
O21 0.02201 0.34338 -0.36456
O22 -0.00061 -0.00035 0.00036
O23 0.00031 -0.00305 0.00100
O24 -0.00001 0.00125 -0.00202
O25 0.00470 -0.00675 -0.00856
O26 -0.00105 0.00009 -0.00044
O27 -0.00079 0.00188 0.00020
O28 -0.00017 -0.00479 -0.00150
O29 -0.00093 -0.00364 -0.00043
O30 -0.00033 -0.00098 0.00023
O31 -0.00034 -0.00189 0.00075
O32 -0.00022 -0.00221 0.00076
O33 0.00070 -0.00342 -0.00003
O34 0.00036 -0.00041 0.00081
O35 -0.00015 0.00000 -0.00172
O36 0.00042 -0.00108 0.00013

O21 moved by 0.00156 0.00092 0.01489; energy -94700.640970
Rb1 -0.00069 -0.00054 -0.00391
Rb2 0.00007 -0.00039 0.00287
Rb3 0.00227 -0.00176 0.00471
Rb4 0.00038 0.00041 0.00034
Tl1 -0.00163 -0.00238 0.00642
Tl2 -0.00035 0.00004 -0.00273
Tl3 -0.00008 0.00103 0.00303
Tl4 -0.00057 -0.00054 -0.00147
K1 0.00063 0.00220 -0.00211
K2 0.00031 -0.00014 -0.00186
K3 0.00111 0.00177 0.00455
K4 0.00039 -0.00090 -0.00185
P1 -0.00073 0.00173 0.00892
P2 0.00275 -0.00184 -0.00409
P3 -0.00035 0.00135 -0.00824
P4 -0.00687 0.01353 -0.01975
P5 -0.02068 -0.29334 0.52032
P6 0.00134 0.00411 -0.00199
P7 -0.00217 -0.00152 -0.00471
P8 -0.00521 -0.03544 -0.00740
P9 0.00739 -0.00042 0.00960
P10 0.00163 -0.00173 -0.00189
P11 -0.00341 -0.00877 -0.00379
P12 -0.00061 -0.00318 -0.00326
O1 -0.00073 0.00239 -0.00027
O2 -0.00240 0.00237 0.00254
O3 0.00110 -0.00270 0.00178
O4 0.00142 -0.00698 -0.00292
O5 -0.00255 -0.00838 -0.00838
O6 0.00029 0.00047 0.00274
O7 0.00329 0.00407 0.00351
O8 0.00419 -0.00093 0.00247
O9 0.00081 0.00128 -0.00347
O10 -0.00082 0.00064 0.00310
O11 -0.00353 -0.00057 0.00295
O12 0.00112 -0.00266 0.00637
O13 0.02399 -0.03348 0.03258
O14 0.00031 -0.00102 0.00118
O15 0.00066 0.00159 0.00229
O16 -0.01044 0.00368 0.05121
O17 -0.00135 0.00087 -0.00322
O18 -0.00063 -0.00068 0.00233
O19 0.00181 -0.00235 0.00235
O20 0.00433 0.00602 0.00071
O21 0.01532 0.34375 -0.59802
O22 -0.00100 -0.00012 0.00273
O23 -0.00006 -0.00174 -0.00005
O24 -0.00230 0.00685 0.00446
O25 -0.00556 0.00644 -0.00398
O26 -0.00114 0.00320 0.00211
O27 0.00028 0.00159 0.00298
O28 -0.00219 0.00024 -0.00004
O29 -0.00089 -0.00091 -0.00193
O30 0.00002 -0.00023 0.00098
O31 0.00010 0.00098 0.00171
O32 0.00045 0.00035 -0.00021
O33 -0.00012 0.00023 -0.00396
O34 -0.00026 0.00058 0.00253
O35 0.00086 0.00161 -0.00150
O36 0.00072 0.00027 0.00065

O21 moved by -0.00156 -0.00092 -0.01489; energy -94700.641126
Rb1 0.00016 -0.00010 0.00389
Rb2 0.00002 -0.00002 -0.00288
Rb3 -0.00227 0.00140 -0.00499
Rb4 0.00016 -0.00013 -0.00082
Tl1 0.00132 0.00183 -0.00671
Tl2 0.00032 -0.00041 0.00281
Tl3 -0.00029 -0.00107 -0.00270
Tl4 0.00032 0.00117 0.00132
K1 -0.00094 -0.00190 0.00227
K2 -0.00004 0.00026 0.00203
K3 -0.00134 -0.00150 -0.00472
K4 -0.00066 0.00085 0.00118
P1 0.00291 -0.00339 -0.00598
P2 0.00132 0.00108 0.00859
P3 -0.00092 -0.00094 0.00369
P4 0.00804 -0.01339 0.01259
P5 0.01839 0.26498 -0.48518
P6 0.00089 0.00048 0.00994
P7 -0.00123 -0.00280 -0.00181
P8 0.00479 0.03471 0.00473
P9 -0.00320 0.00273 -0.00561
P10 0.00222 0.00062 0.00606
P11 0.00337 0.00583 -0.00071
P12 -0.00180 -0.00248 -0.00327
O1 -0.00072 0.00274 0.00215
O2 -0.00202 -0.00116 -0.00361
O3 0.00001 0.00012 -0.00471
O4 -0.00141 0.00744 0.00130
O5 0.00274 0.00870 0.00866
O6 0.00081 -0.00047 -0.00292
O7 -0.00323 -0.00375 -0.00348
O8 -0.00611 0.00220 -0.00031
O9 -0.00035 -0.00102 0.00411
O10 0.00174 -0.00021 -0.00414
O11 0.00325 0.00163 -0.00184
O12 -0.00096 0.00221 -0.00430
O13 -0.02341 0.03130 -0.03133
O14 0.00032 -0.00085 -0.00139
O15 -0.00079 0.00251 -0.00048
O16 0.01014 -0.00282 -0.04987
O17 0.00100 0.00067 0.00301
O18 -0.00037 0.00003 -0.00324
O19 -0.00028 0.00011 -0.00096
O20 -0.00395 -0.00614 -0.00221
O21 -0.01163 -0.31369 0.56405
O22 0.00040 -0.00010 -0.00348
O23 0.00039 0.00208 0.00027
O24 0.00069 -0.00668 -0.00449
O25 0.00470 -0.00817 0.00562
O26 -0.00115 -0.00250 -0.00240
O27 -0.00168 0.00053 -0.00138
O28 -0.00053 -0.00082 0.00195
O29 -0.00044 0.00075 0.00150
O30 -0.00096 -0.00066 -0.00133
O31 0.00021 -0.00066 -0.00101
O32 0.00069 0.00034 0.00082
O33 0.00058 -0.00009 0.00357
O34 0.00091 0.00013 -0.00226
O35 -0.00074 -0.00181 0.00104
O36 0.00067 0.00029 -0.00058

O22 moved by 0.01500 -0.00001 0.00000; energy -94700.642721
Rb1 -0.00145 -0.00416 -0.00124
Rb2 0.00027 -0.00007 0.00012
Rb3 -0.00092 -0.00104 0.00275
Rb4 0.00030 0.00010 -0.00026
Tl1 -0.00023 -0.00010 0.00031
Tl2 0.00102 -0.00038 -0.00078
Tl3 -0.00056 0.00024 0.00073
Tl4 0.00514 -0.00239 0.00153
K1 -0.00067 0.00031 0.00007
K2 -0.00003 0.00197 -0.00144
K3 0.00024 -0.00013 0.00032
K4 0.00150 0.00002 -0.00022
P1 0.00309 0.00016 0.00208
P2 0.00271 0.00719 0.00070
P3 0.00827 -0.00089 -0.01207
P4 0.00211 0.00110 -0.00323
P5 0.00042 0.00068 0.00212
P6 0.30986 -0.06292 -0.27951
P7 -0.00369 0.00321 0.00134
P8 -0.00225 0.00006 -0.00047
P9 0.00086 0.00118 0.00471
P10 -0.00172 0.00203 0.00048
P11 -0.00252 -0.00152 -0.00268
P12 -0.00359 -0.00423 0.00107
O1 -0.00149 0.00308 -0.00068
O2 -0.00103 -0.00415 0.00677
O3 -0.01846 -0.00203 -0.00063
O4 -0.00069 -0.00067 -0.00081
O5 0.00004 -0.00015 0.00015
O6 -0.00100 -0.00129 0.00057
O7 0.00097 0.00094 -0.00010
O8 -0.00178 -0.00020 0.00065
O9 -0.00010 -0.00019 0.00019
O10 0.00126 -0.00138 -0.00004
O11 -0.00210 0.00101 0.00119
O12 -0.00039 -0.00026 0.00131
O13 -0.00025 -0.00083 0.00016
O14 -0.00853 -0.00532 -0.00591
O15 0.00020 -0.00010 0.00132
O16 0.00055 -0.00003 -0.00100
O17 0.00018 0.00090 -0.00131
O18 0.03626 -0.00830 -0.04097
O19 0.00088 -0.00139 0.00434
O20 0.00080 0.00041 -0.00049
O21 0.00000 0.00025 -0.00065
O22 -0.33045 0.08167 0.32320
O23 0.00004 -0.00056 -0.00147
O24 0.00190 -0.00039 -0.00055
O25 0.00003 -0.00090 0.00032
O26 -0.00030 -0.00014 -0.00020
O27 0.00060 -0.00062 0.00222
O28 -0.00061 -0.00019 -0.00078
O29 -0.00174 -0.00085 0.00095
O30 0.00111 0.00021 0.00053
O31 -0.00020 -0.00191 0.00005
O32 0.00258 0.00056 -0.00045
O33 0.00068 0.00032 -0.00150
O34 0.00092 -0.00065 0.00062
O35 0.00055 -0.00019 -0.00028
O36 0.00142 0.00288 -0.00312

O22 moved by -0.01500 0.00001 0.00000; energy -94700.642692
Rb1 0.00089 0.00356 0.00123
Rb2 -0.00032 -0.00010 0.00011
Rb3 0.00112 0.00039 -0.00273
Rb4 0.00025 0.00017 -0.00021
Tl1 -0.00004 -0.00045 -0.00055
Tl2 -0.00104 0.00001 0.00085
Tl3 0.00019 -0.00024 -0.00037
Tl4 -0.00543 0.00313 -0.00180
K1 0.00035 -0.00003 0.00006
K2 0.00097 -0.00162 0.00168
K3 -0.00048 0.00037 -0.00045
K4 -0.00178 -0.00009 -0.00051
P1 -0.00089 -0.00182 0.00084
P2 0.00142 -0.00792 0.00379
P3 -0.00912 0.00126 0.00753
P4 -0.00097 -0.00096 -0.00389
P5 0.00064 0.00044 0.00001
P6 -0.31493 0.07226 0.30674
P7 0.00015 -0.00743 -0.00768
P8 0.00189 -0.00035 -0.00227
P9 0.00333 0.00108 -0.00071
P10 0.00553 -0.00316 0.00365
P11 0.00245 -0.00149 -0.00180
P12 0.00117 -0.00145 -0.00757
O1 0.00002 0.00205 0.00255
O2 -0.00338 0.00527 -0.00772
O3 0.01966 -0.00048 -0.00285
O4 0.00071 0.00118 -0.00081
O5 0.00002 0.00018 0.00070
O6 0.00206 0.00131 -0.00075
O7 -0.00088 -0.00060 0.00016
O8 -0.00019 0.00147 0.00149
O9 0.00056 0.00043 0.00046
O10 -0.00035 0.00180 -0.00099
O11 0.00173 0.00008 -0.00013
O12 0.00054 -0.00018 0.00076
O13 0.00028 -0.00065 0.00069
O14 0.00951 0.00312 0.00529
O15 -0.00025 0.00418 0.00051
O16 -0.00019 0.00093 0.00043
O17 -0.00054 0.00066 0.00111
O18 -0.03886 0.00780 0.04146
O19 0.00059 -0.00088 -0.00290
O20 -0.00046 -0.00057 -0.00099
O21 0.00025 -0.00038 0.00077
O22 0.33744 -0.08681 -0.34379
O23 0.00031 0.00089 0.00163
O24 -0.00348 0.00045 0.00045
O25 -0.00087 -0.00086 0.00139
O26 -0.00198 0.00085 -0.00009
O27 -0.00201 0.00274 -0.00062
O28 -0.00210 -0.00038 0.00269
O29 0.00040 0.00069 -0.00136
O30 -0.00204 -0.00108 -0.00087
O31 0.00051 0.00219 0.00063
O32 -0.00142 0.00012 0.00107
O33 -0.00022 -0.00018 0.00109
O34 -0.00024 0.00136 -0.00034
O35 -0.00042 0.00000 -0.00021
O36 -0.00003 -0.00228 0.00317

O22 moved by 0.00086 0.01498 0.00000; energy -94700.644387
Rb1 -0.00356 -0.00311 0.00006
Rb2 -0.00026 -0.00151 0.00074
Rb3 0.00008 0.00065 0.00060
Rb4 -0.00031 0.00017 -0.00073
Tl1 0.00000 -0.00113 0.00006
Tl2 -0.00043 -0.00496 0.00069
Tl3 0.00031 -0.00071 0.00019
Tl4 -0.00089 0.00445 -0.00031
K1 0.00000 -0.00135 -0.00013
K2 0.00177 0.00418 0.00015
K3 -0.00034 0.00119 -0.00004
K4 -0.00064 0.00386 0.00110
P1 0.00099 -0.00346 0.00176
P2 0.00638 -0.00867 0.00519
P3 0.00958 0.00504 0.00538
P4 -0.00038 -0.00334 -0.00465
P5 0.00051 -0.00084 0.00052
P6 -0.04970 0.10485 0.08473
P7 0.00834 -0.01199 -0.01950
P8 -0.00134 0.00098 -0.00372
P9 0.00205 0.00427 0.00205
P10 0.00358 -0.00525 0.00313
P11 0.00229 -0.00558 -0.00171
P12 -0.00074 -0.00010 -0.00003
O1 -0.00149 0.00302 -0.00021
O2 -0.00534 0.00342 -0.00578
O3 -0.00070 -0.01024 -0.02809
O4 0.00034 0.00270 -0.00025
O5 0.00007 0.00098 0.00049
O6 -0.00040 0.00560 -0.00182
O7 -0.00011 0.00156 -0.00071
O8 -0.00036 0.00233 0.00147
O9 0.00040 0.00141 -0.00008
O10 -0.00044 0.00247 -0.00052
O11 -0.00164 0.00110 -0.00199
O12 -0.00004 0.00142 0.00140
O13 -0.00006 -0.00005 0.00040
O14 -0.02209 0.03116 0.05177
O15 -0.00540 0.00476 0.00072
O16 0.00007 0.00097 0.00035
O17 -0.00072 -0.00052 0.00076
O18 0.00478 -0.02060 -0.00337
O19 -0.00093 -0.00508 0.00085
O20 0.00157 -0.00186 0.00117
O21 0.00022 0.00019 -0.00003
O22 0.06352 -0.11333 -0.09782
O23 -0.00132 -0.00135 0.00661
O24 -0.00130 -0.00124 0.00086
O25 0.00045 -0.00207 0.00196
O26 -0.00169 0.00364 0.00085
O27 -0.00317 0.00366 -0.00150
O28 -0.00145 -0.00270 -0.00004
O29 0.00030 0.00102 -0.00187
O30 -0.00078 0.00058 -0.00025
O31 0.00045 0.00567 0.00304
O32 -0.00132 0.00040 -0.00084
O33 0.00011 -0.00111 0.00011
O34 -0.00010 0.00167 0.00004
O35 -0.00040 0.00151 -0.00089
O36 0.00169 0.00129 -0.00227

O22 moved by -0.00086 -0.01498 0.00000; energy -94700.644382
Rb1 0.00307 0.00244 -0.00010
Rb2 0.00022 0.00133 -0.00052
Rb3 0.00012 -0.00130 -0.00051
Rb4 0.00084 0.00012 0.00027
Tl1 -0.00027 0.00057 -0.00029
Tl2 0.00040 0.00457 -0.00061
Tl3 -0.00068 0.00071 0.00018
Tl4 0.00060 -0.00378 0.00007
K1 -0.00032 0.00163 0.00026
K2 -0.00144 -0.00404 -0.00001
K3 0.00010 -0.00095 -0.00008
K4 0.00045 -0.00406 -0.00203
P1 0.00120 0.00179 0.00117
P2 -0.00240 0.00788 -0.00077
P3 -0.01055 -0.00477 -0.00986
P4 0.00153 0.00348 -0.00244
P5 0.00056 0.00195 0.00162
P6 0.05400 -0.10282 -0.07985
P7 -0.01171 0.00772 0.01305
P8 0.00106 -0.00127 0.00094
P9 0.00215 -0.00203 0.00195
P10 0.00027 0.00416 0.00101
P11 -0.00237 0.00256 -0.00277
P12 -0.00165 -0.00554 -0.00650
O1 0.00002 0.00211 0.00208
O2 0.00097 -0.00215 0.00483
O3 0.00182 0.00783 0.02504
O4 -0.00032 -0.00218 -0.00137
O5 -0.00001 -0.00094 0.00036
O6 0.00151 -0.00564 0.00170
O7 0.00021 -0.00119 0.00077
O8 -0.00161 -0.00106 0.00067
O9 0.00007 -0.00116 0.00073
O10 0.00136 -0.00204 -0.00050
O11 0.00129 0.00001 0.00302
O12 0.00018 -0.00186 0.00066
O13 0.00007 -0.00142 0.00044
O14 0.02242 -0.03235 -0.05088
O15 0.00523 -0.00067 0.00109
O16 0.00028 -0.00007 -0.00091
O17 0.00037 0.00209 -0.00097
O18 -0.00565 0.01988 0.00222
O19 0.00243 0.00283 0.00051
O20 -0.00127 0.00168 -0.00267
O21 0.00003 -0.00031 0.00013
O22 -0.06635 0.11513 0.09952
O23 0.00163 0.00165 -0.00634
O24 -0.00030 0.00133 -0.00091
O25 -0.00131 0.00031 -0.00024
O26 -0.00060 -0.00293 -0.00114
O27 0.00178 -0.00153 0.00311
O28 -0.00127 0.00213 0.00196
O29 -0.00162 -0.00117 0.00144
O30 -0.00016 -0.00149 -0.00010
O31 -0.00015 -0.00531 -0.00232
O32 0.00245 0.00028 0.00145
O33 0.00035 0.00125 -0.00053
O34 0.00075 -0.00097 0.00025
O35 0.00054 -0.00169 0.00039
O36 -0.00029 -0.00071 0.00233

O22 moved by 0.00156 0.00092 0.01489; energy -94700.641354
Rb1 -0.00128 -0.00072 0.00363
Rb2 0.00014 0.00122 -0.00118
Rb3 0.00162 0.00007 -0.00283
Rb4 -0.00043 -0.00110 -0.00216
Tl1 -0.00049 0.00033 -0.00282
Tl2 -0.00014 -0.00069 0.00416
Tl3 -0.00016 -0.00010 -0.00360
Tl4 -0.00326 0.00491 -0.00087
K1 -0.00036 0.00080 0.00091
K2 0.00213 0.00053 0.00593
K3 -0.00025 -0.00044 -0.00403
K4 -0.00026 0.00162 0.00367
P1 0.00162 0.00215 -0.00319
P2 0.00270 0.00668 0.01005
P3 -0.03443 0.01189 -0.01137
P4 -0.00017 0.00191 -0.00315
P5 0.00023 -0.00042 -0.00419
P6 -0.26864 0.09610 0.47535
P7 0.00762 -0.01508 -0.02147
P8 -0.00646 -0.00339 -0.00474
P9 0.00205 0.00068 -0.00521
P10 0.00308 -0.00403 0.00988
P11 -0.00011 0.00026 -0.00296
P12 -0.00194 -0.00164 -0.00635
O1 0.00090 0.00124 0.00339
O2 0.00212 -0.00822 -0.00501
O3 -0.00400 -0.01355 0.05378
O4 -0.00071 -0.00194 0.00071
O5 0.00070 0.00031 0.00184
O6 0.00002 -0.00184 -0.00298
O7 -0.00013 -0.00119 -0.00004
O8 -0.00100 0.00120 0.00168
O9 0.00009 -0.00151 0.00312
O10 0.00116 -0.00023 -0.00447
O11 0.00533 -0.00445 0.00661
O12 0.00009 0.00009 -0.00001
O13 0.00087 -0.00115 0.00177
O14 -0.02017 0.03355 0.03257
O15 -0.00612 0.00650 -0.00094
O16 0.00085 0.00334 0.00232
O17 -0.00007 0.00121 0.00282
O18 -0.00797 0.00144 -0.01049
O19 0.00713 -0.00013 0.00278
O20 0.00430 0.00161 0.00287
O21 -0.00011 -0.00074 0.00316
O22 0.31497 -0.11984 -0.54798
O23 -0.00154 0.00253 0.00610
O24 -0.00074 0.00081 -0.00035
O25 0.00164 -0.00125 0.00347
O26 -0.00110 0.00023 -0.00147
O27 -0.00042 -0.00035 0.00018
O28 -0.00194 0.00028 0.00384
O29 -0.00164 -0.00139 0.00407
O30 -0.00090 0.00012 -0.00222
O31 0.00107 0.00637 0.00261
O32 0.00402 -0.00101 0.00302
O33 0.00004 -0.00052 0.00360
O34 0.00117 -0.00023 -0.00538
O35 0.00004 -0.00044 0.00114
O36 -0.00071 -0.00243 0.00047

O22 moved by -0.00156 -0.00092 -0.01489; energy -94700.641499
Rb1 0.00072 0.00002 -0.00367
Rb2 -0.00018 -0.00138 0.00141
Rb3 -0.00138 -0.00073 0.00290
Rb4 0.00096 0.00138 0.00171
Tl1 0.00022 -0.00087 0.00257
Tl2 0.00011 0.00031 -0.00408
Tl3 -0.00020 0.00010 0.00397
Tl4 0.00298 -0.00421 0.00060
K1 0.00004 -0.00053 -0.00079
K2 -0.00186 -0.00039 -0.00581
K3 0.00001 0.00067 0.00389
K4 0.00015 -0.00199 -0.00467
P1 0.00056 -0.00381 0.00612
P2 0.00141 -0.00750 -0.00553
P3 0.03275 -0.01142 0.00694
P4 0.00132 -0.00179 -0.00399
P5 0.00083 0.00154 0.00631
P6 0.24418 -0.08318 -0.43940
P7 -0.01100 0.01083 0.01495
P8 0.00619 0.00310 0.00192
P9 0.00214 0.00157 0.00920
P10 0.00078 0.00293 -0.00572
P11 0.00005 -0.00328 -0.00149
P12 -0.00044 -0.00403 -0.00023
O1 -0.00237 0.00389 -0.00150
O2 -0.00650 0.00942 0.00385
O3 0.00466 0.01035 -0.05479
O4 0.00074 0.00247 -0.00233
O5 -0.00065 -0.00028 -0.00098
O6 0.00106 0.00187 0.00278
O7 0.00021 0.00154 0.00008
O8 -0.00096 0.00007 0.00047
O9 0.00037 0.00176 -0.00248
O10 -0.00025 0.00066 0.00344
O11 -0.00555 0.00548 -0.00550
O12 0.00005 -0.00051 0.00210
O13 -0.00084 -0.00033 -0.00092
O14 0.02039 -0.03472 -0.03242
O15 0.00593 -0.00241 0.00275
O16 -0.00050 -0.00243 -0.00287
O17 -0.00028 0.00035 -0.00302
O18 0.00733 -0.00214 0.00899
O19 -0.00551 -0.00210 -0.00143
O20 -0.00402 -0.00179 -0.00438
O21 0.00035 0.00061 -0.00303
O22 -0.28821 0.11145 0.51805
O23 0.00186 -0.00219 -0.00590
O24 -0.00086 -0.00073 0.00031
O25 -0.00250 -0.00052 -0.00174
O26 -0.00119 0.00048 0.00117
O27 -0.00100 0.00249 0.00140
O28 -0.00078 -0.00085 -0.00192
O29 0.00032 0.00123 -0.00448
O30 -0.00005 -0.00103 0.00186
O31 -0.00075 -0.00601 -0.00189
O32 -0.00291 0.00170 -0.00240
O33 0.00043 0.00066 -0.00401
O34 -0.00052 0.00094 0.00567
O35 0.00010 0.00026 -0.00165
O36 0.00210 0.00302 -0.00036

O23 moved by 0.01500 -0.00001 0.00000; energy -94700.644559
Rb1 -0.00001 -0.00014 -0.00008
Rb2 0.00041 -0.00107 -0.00052
Rb3 0.00368 0.00142 0.00000
Rb4 -0.00685 -0.00129 -0.00036
Tl1 -0.00084 -0.00009 -0.00024
Tl2 -0.00055 -0.00051 0.00239
Tl3 0.00210 0.00004 0.00097
Tl4 0.00056 -0.00025 -0.00008
K1 -0.00040 0.00045 0.00004
K2 -0.00078 -0.00050 0.00022
K3 0.00174 0.00015 -0.00014
K4 -0.00027 0.00006 -0.00009
P1 0.00004 -0.00207 -0.00003
P2 0.00089 0.00127 0.00237
P3 -0.00225 0.00636 -0.00077
P4 0.00077 -0.00020 -0.00326
P5 0.00159 0.00142 0.00117
P6 0.00811 0.01042 0.00662
P7 0.08478 0.00219 0.00059
P8 0.00081 -0.00015 -0.00074
P9 0.00153 -0.00090 0.00479
P10 -0.00455 0.01215 -0.01167
P11 -0.00209 0.00027 -0.00050
P12 -0.00293 -0.00246 -0.00293
O1 0.00036 0.00238 0.00117
O2 -0.00185 -0.00119 -0.00163
O3 -0.00018 -0.00393 -0.00361
O4 -0.00009 0.00077 -0.00036
O5 -0.00024 -0.00161 0.00015
O6 0.00087 -0.00022 -0.00031
O7 0.00013 0.00045 0.00002
O8 -0.00096 0.00070 0.00088
O9 0.00034 0.00070 0.00115
O10 0.00098 -0.00027 -0.00077
O11 0.00043 -0.00089 0.00091
O12 -0.00027 -0.00014 0.00088
O13 -0.00045 -0.00066 0.00017
O14 -0.01128 -0.00536 -0.02112
O15 0.01995 -0.03117 0.04674
O16 -0.00001 -0.00001 -0.00064
O17 0.00065 0.00151 -0.00050
O18 -0.00379 -0.00081 0.00063
O19 0.00440 -0.00429 -0.00083
O20 -0.00041 -0.00015 -0.00051
O21 -0.00068 -0.00017 -0.00007
O22 -0.00043 -0.00155 -0.00197
O23 -0.08713 0.00181 -0.00572
O24 -0.00089 0.00006 -0.00030
O25 -0.00094 -0.00044 0.00023
O26 -0.00090 -0.00497 -0.00055
O27 0.00072 0.00029 0.00118
O28 -0.00099 -0.00037 0.00001
O29 -0.00086 0.00138 0.00137
O30 0.00489 -0.00183 0.00182
O31 -0.01267 0.02329 -0.01702
O32 0.00153 0.00081 -0.00081
O33 0.00279 0.00058 -0.00276
O34 -0.00086 -0.00093 0.00567
O35 0.00095 -0.00031 -0.00068
O36 0.00143 -0.00004 -0.00050

O23 moved by -0.01500 0.00001 0.00000; energy -94700.644550
Rb1 -0.00052 -0.00049 0.00006
Rb2 -0.00045 0.00092 0.00076
Rb3 -0.00363 -0.00231 0.00005
Rb4 0.00744 0.00153 -0.00009
Tl1 0.00057 -0.00045 -0.00002
Tl2 0.00053 0.00016 -0.00236
Tl3 -0.00245 -0.00008 -0.00063
Tl4 -0.00081 0.00090 -0.00011
K1 0.00009 -0.00017 0.00009
K2 0.00105 0.00062 -0.00005
K3 -0.00197 0.00005 0.00006
K4 -0.00001 -0.00010 -0.00060
P1 0.00213 0.00036 0.00291
P2 0.00320 -0.00201 0.00215
P3 0.00107 -0.00589 -0.00369
P4 0.00037 0.00034 -0.00390
P5 -0.00054 -0.00029 0.00092
P6 -0.00593 -0.00610 0.00128
P7 -0.08812 -0.01010 -0.00207
P8 -0.00113 -0.00014 -0.00207
P9 0.00266 0.00317 -0.00088
P10 0.00837 -0.01321 0.01576
P11 0.00202 -0.00326 -0.00394
P12 0.00053 -0.00322 -0.00366
O1 -0.00181 0.00275 0.00073
O2 -0.00258 0.00238 0.00052
O3 0.00122 0.00139 0.00062
O4 0.00011 -0.00024 -0.00123
O5 0.00029 0.00165 0.00071
O6 0.00021 0.00021 0.00012
O7 -0.00005 -0.00012 0.00003
O8 -0.00101 0.00057 0.00128
O9 0.00012 -0.00045 -0.00050
O10 -0.00007 0.00069 -0.00027
O11 -0.00074 0.00194 0.00015
O12 0.00042 -0.00030 0.00122
O13 0.00048 -0.00083 0.00070
O14 0.01176 0.00350 0.02104
O15 -0.02043 0.03569 -0.04562
O16 0.00037 0.00092 0.00010
O17 -0.00100 0.00004 0.00033
O18 0.00282 0.00019 -0.00153
O19 -0.00284 0.00199 0.00216
O20 0.00073 -0.00002 -0.00095
O21 0.00093 0.00003 0.00021
O22 -0.00017 0.00138 0.00126
O23 0.08817 0.00192 0.00149
O24 -0.00071 0.00002 0.00025
O25 0.00010 -0.00133 0.00152
O26 -0.00138 0.00569 0.00024
O27 -0.00213 0.00184 0.00041
O28 -0.00173 -0.00018 0.00196
O29 -0.00046 -0.00151 -0.00175
O30 -0.00585 0.00093 -0.00218
O31 0.01280 -0.02280 0.01782
O32 -0.00039 -0.00013 0.00144
O33 -0.00236 -0.00045 0.00243
O34 0.00154 0.00165 -0.00544
O35 -0.00080 0.00013 0.00018
O36 -0.00006 0.00062 0.00061

O23 moved by 0.00086 0.01498 0.00000; energy -94700.642625
Rb1 -0.00022 -0.00185 -0.00034
Rb2 -0.00022 -0.00471 -0.00139
Rb3 0.00188 0.00212 -0.00018
Rb4 -0.00172 0.00404 -0.00208
Tl1 0.00004 -0.00250 0.00027
Tl2 -0.00106 -0.00088 0.00602
Tl3 -0.00122 0.00634 0.00119
Tl4 -0.00047 0.00217 0.00012
K1 -0.00027 -0.00050 0.00066
K2 0.00026 0.00162 -0.00056
K3 0.00031 0.00137 0.00149
K4 -0.00011 -0.00057 -0.00011
P1 0.00160 0.00073 0.00073
P2 0.00074 -0.00706 0.00128
P3 0.00741 -0.00760 -0.00594
P4 0.00061 -0.00156 -0.00082
P5 0.00054 -0.00358 0.00393
P6 0.00152 0.00902 -0.00877
P7 0.01015 0.31606 -0.31769
P8 -0.00023 -0.00143 0.00057
P9 0.00117 0.00307 0.00617
P10 0.00601 -0.00860 0.01001
P11 0.00115 -0.00823 -0.00430
P12 0.00050 0.00046 -0.00154
O1 -0.00130 0.00190 0.00107
O2 -0.00325 0.00560 0.00261
O3 -0.00348 0.00350 0.00842
O4 -0.00012 0.00022 -0.00095
O5 0.00044 0.00272 -0.00008
O6 0.00143 0.00270 0.00010
O7 0.00047 0.00433 0.00077
O8 -0.00093 0.00138 -0.00003
O9 0.00070 0.00030 0.00139
O10 0.00057 0.00197 -0.00008
O11 -0.00134 0.00362 0.00081
O12 -0.00025 0.00097 -0.00056
O13 -0.00100 0.00069 -0.00131
O14 -0.00439 -0.01917 0.01112
O15 -0.01298 0.00445 -0.01909
O16 0.00020 0.00169 -0.00073
O17 -0.00086 0.00077 -0.00120
O18 -0.00032 -0.00179 0.00274
O19 -0.00110 -0.00078 0.00278
O20 0.00029 -0.00008 -0.00194
O21 0.00032 0.00314 -0.00208
O22 -0.00104 -0.00161 0.00209
O23 -0.00492 -0.34670 0.35691
O24 -0.00051 0.00010 -0.00063
O25 -0.00028 -0.00076 -0.00068
O26 -0.00280 0.00379 0.00089
O27 -0.00115 0.00352 0.00024
O28 -0.00124 -0.00308 -0.00144
O29 -0.00049 -0.00193 -0.00034
O30 -0.00241 0.00011 -0.00145
O31 0.01169 0.03262 -0.04325
O32 -0.00061 -0.00103 0.00184
O33 0.00156 -0.00208 -0.00258
O34 0.00055 0.00051 -0.00321
O35 -0.00055 0.00188 0.00038
O36 0.00075 -0.00141 -0.00122

O23 moved by -0.00086 -0.01498 0.00000; energy -94700.642660
Rb1 -0.00031 0.00121 0.00033
Rb2 0.00017 0.00454 0.00160
Rb3 -0.00199 -0.00309 0.00022
Rb4 0.00227 -0.00374 0.00161
Tl1 -0.00031 0.00197 -0.00053
Tl2 0.00102 0.00053 -0.00587
Tl3 0.00077 -0.00623 -0.00068
Tl4 0.00022 -0.00152 -0.00031
K1 -0.00005 0.00078 -0.00053
K2 0.00001 -0.00150 0.00073
K3 -0.00049 -0.00121 -0.00150
K4 -0.00017 0.00053 -0.00058
P1 0.00059 -0.00237 0.00219
P2 0.00332 0.00630 0.00323
P3 -0.00871 0.00797 0.00146
P4 0.00053 0.00171 -0.00630
P5 0.00053 0.00472 -0.00184
P6 0.00065 -0.00490 0.01673
P7 -0.01405 -0.31257 0.29089
P8 -0.00009 0.00114 -0.00338
P9 0.00304 -0.00085 -0.00221
P10 -0.00221 0.00757 -0.00597
P11 -0.00122 0.00527 -0.00015
P12 -0.00290 -0.00612 -0.00502
O1 -0.00016 0.00323 0.00081
O2 -0.00115 -0.00438 -0.00370
O3 0.00464 -0.00619 -0.01159
O4 0.00014 0.00029 -0.00066
O5 -0.00039 -0.00269 0.00094
O6 -0.00033 -0.00270 -0.00028
O7 -0.00039 -0.00401 -0.00072
O8 -0.00103 -0.00011 0.00217
O9 -0.00024 -0.00007 -0.00074
O10 0.00036 -0.00154 -0.00096
O11 0.00105 -0.00255 0.00025
O12 0.00039 -0.00140 0.00264
O13 0.00103 -0.00218 0.00217
O14 0.00497 0.01736 -0.01066
O15 0.01280 -0.00067 0.02090
O16 0.00015 -0.00077 0.00020
O17 0.00051 0.00080 0.00101
O18 -0.00064 0.00119 -0.00367
O19 0.00264 -0.00142 -0.00142
O20 0.00003 -0.00009 0.00047
O21 -0.00007 -0.00328 0.00222
O22 0.00043 0.00147 -0.00281
O23 0.00556 0.33896 -0.33569
O24 -0.00109 -0.00002 0.00057
O25 -0.00057 -0.00100 0.00242
O26 0.00051 -0.00315 -0.00120
O27 -0.00025 -0.00140 0.00135
O28 -0.00148 0.00252 0.00338
O29 -0.00084 0.00177 -0.00008
O30 0.00149 -0.00102 0.00111
O31 -0.01072 -0.03107 0.04257
O32 0.00175 0.00171 -0.00121
O33 -0.00112 0.00224 0.00218
O34 0.00011 0.00018 0.00351
O35 0.00069 -0.00209 -0.00087
O36 0.00063 0.00196 0.00131

O23 moved by 0.00156 0.00092 0.01489; energy -94700.641305
Rb1 -0.00062 -0.00063 -0.00100
Rb2 -0.00008 0.00051 0.00274
Rb3 0.00123 0.00095 0.00441
Rb4 -0.00089 -0.00106 0.00520
Tl1 0.00053 -0.00070 0.00085
Tl2 0.00082 0.00292 -0.00404
Tl3 0.00256 -0.00450 -0.00283
Tl4 -0.00084 0.00041 -0.00588
K1 -0.00013 0.00016 -0.00236
K2 0.00059 -0.00083 -0.00179
K3 0.00027 0.00110 0.00151
K4 0.00010 -0.00022 -0.00239
P1 -0.00090 -0.00686 -0.00063
P2 0.00346 -0.00052 0.00264
P3 0.00497 -0.00190 0.00656
P4 0.00021 -0.00145 -0.00904
P5 -0.00173 -0.00122 -0.00084
P6 -0.00329 -0.03395 -0.00516
P7 0.00448 -0.26271 0.46252
P8 -0.00082 0.00074 -0.00736
P9 0.00270 0.00296 -0.00349
P10 -0.00515 0.01383 -0.01441
P11 -0.00202 0.00100 0.00669
P12 0.00169 -0.00308 -0.01054
O1 -0.00086 0.00266 0.00373
O2 -0.00315 0.00097 -0.00176
O3 -0.00489 0.00641 -0.00569
O4 -0.00006 0.00321 0.00201
O5 0.00079 0.00432 0.00207
O6 -0.00019 -0.00030 -0.00045
O7 0.00003 -0.00080 -0.00215
O8 -0.00067 0.00096 0.00272
O9 0.00105 0.00164 -0.00031
O10 0.00023 -0.00015 0.00007
O11 -0.00033 0.00111 -0.00396
O12 -0.00019 -0.00039 0.00437
O13 0.00138 -0.00100 0.00240
O14 -0.00877 0.00245 0.05420
O15 0.02307 -0.02778 0.03037
O16 0.00047 0.00174 0.00170
O17 0.00028 -0.00051 0.00133
O18 0.00355 0.00538 0.00144
O19 -0.00050 -0.00051 -0.00288
O20 0.00060 0.00022 0.00188
O21 0.00013 -0.00078 -0.00020
O22 -0.00189 0.00612 0.00536
O23 -0.01280 0.30906 -0.53740
O24 -0.00144 0.00028 0.00307
O25 0.00014 -0.00220 0.00406
O26 0.00045 -0.00702 -0.00264
O27 -0.00123 0.00102 -0.00094
O28 -0.00191 0.00074 0.00374
O29 0.00120 0.00279 0.00411
O30 0.00401 -0.00225 0.00209
O31 -0.00180 -0.01063 -0.00562
O32 -0.00080 -0.00078 0.00549
O33 -0.00224 -0.00161 0.00208
O34 0.00046 -0.00139 0.00587
O35 0.00002 0.00109 -0.00592
O36 -0.00123 0.00098 0.00440

O23 moved by -0.00156 -0.00092 -0.01489; energy -94700.641146
Rb1 0.00010 0.00000 0.00098
Rb2 0.00005 -0.00066 -0.00249
Rb3 -0.00101 -0.00162 -0.00434
Rb4 0.00148 0.00136 -0.00564
Tl1 -0.00079 0.00015 -0.00108
Tl2 -0.00084 -0.00333 0.00406
Tl3 -0.00294 0.00453 0.00325
Tl4 0.00059 0.00024 0.00572
K1 -0.00018 0.00011 0.00248
K2 -0.00033 0.00096 0.00195
K3 -0.00037 -0.00107 -0.00140
K4 -0.00039 0.00019 0.00171
P1 0.00307 0.00513 0.00356
P2 0.00061 -0.00024 0.00184
P3 -0.00623 0.00222 -0.01111
P4 0.00092 0.00157 0.00190
P5 0.00278 0.00233 0.00296
P6 0.00561 0.03899 0.01301
P7 -0.00716 0.28769 -0.50105
P8 0.00051 -0.00102 0.00457
P9 0.00150 -0.00072 0.00747
P10 0.00897 -0.01495 0.01860
P11 0.00195 -0.00401 -0.01116
P12 -0.00408 -0.00257 0.00396
O1 -0.00060 0.00247 -0.00183
O2 -0.00127 0.00027 0.00069
O3 0.00600 -0.00902 0.00284
O4 0.00008 -0.00267 -0.00361
O5 -0.00073 -0.00425 -0.00121
O6 0.00128 0.00030 0.00028
O7 0.00006 0.00116 0.00221
O8 -0.00129 0.00031 -0.00056
O9 -0.00058 -0.00139 0.00094
O10 0.00069 0.00057 -0.00110
O11 0.00003 -0.00003 0.00502
O12 0.00034 -0.00005 -0.00228
O13 -0.00135 -0.00048 -0.00154
O14 0.01002 -0.00421 -0.05640
O15 -0.02369 0.03248 -0.02887
O16 -0.00011 -0.00083 -0.00224
O17 -0.00062 0.00207 -0.00153
O18 -0.00460 -0.00609 -0.00233
O19 0.00203 -0.00170 0.00429
O20 -0.00028 -0.00039 -0.00335
O21 0.00012 0.00065 0.00031
O22 0.00130 -0.00644 -0.00614
O23 0.01221 -0.33855 0.57089
O24 -0.00017 -0.00020 -0.00313
O25 -0.00100 0.00044 -0.00233
O26 -0.00272 0.00777 0.00234
O27 -0.00018 0.00111 0.00254
O28 -0.00082 -0.00131 -0.00181
O29 -0.00251 -0.00291 -0.00448
O30 -0.00500 0.00136 -0.00246
O31 0.00201 0.01062 0.00693
O32 0.00194 0.00145 -0.00486
O33 0.00267 0.00175 -0.00249
O34 0.00019 0.00212 -0.00558
O35 0.00011 -0.00127 0.00541
O36 0.00261 -0.00040 -0.00430

O24 moved by 0.01500 -0.00001 0.00000; energy -94700.642781
Rb1 0.00348 -0.00214 0.00102
Rb2 -0.00017 0.00004 0.00060
Rb3 0.00050 -0.00048 0.00050
Rb4 0.00016 0.00021 0.00011
Tl1 -0.00006 -0.00036 0.00004
Tl2 -0.00079 -0.00025 -0.00023
Tl3 0.00029 0.00013 0.00024
Tl4 -0.00101 -0.00509 -0.00227
K1 0.00057 -0.00029 -0.00049
K2 0.00180 -0.00002 -0.00006
K3 -0.00108 -0.00056 0.00304
K4 -0.00211 0.00122 -0.00209
P1 -0.00158 -0.00096 0.00145
P2 -0.00036 -0.00142 0.00646
P3 -0.00209 0.00047 0.00041
P4 -0.00293 0.00214 -0.00506
P5 -0.00113 0.00575 0.00481
P6 -0.00109 0.00262 0.00418
P7 -0.00175 -0.00230 -0.00241
P8 0.30461 -0.07887 -0.30237
P9 0.00945 -0.00056 -0.00835
P10 0.00356 -0.00033 0.00177
P11 0.00140 -0.00156 -0.00130
P12 -0.00050 0.00549 -0.00411
O1 0.00068 0.00081 0.00224
O2 -0.00137 0.00039 -0.00235
O3 0.00116 -0.00147 -0.00175
O4 0.00101 0.00017 -0.00114
O5 -0.00042 -0.00190 -0.00007
O6 0.00196 0.00028 -0.00070
O7 -0.00050 0.00001 0.00002
O8 0.00071 0.00125 0.00177
O9 0.00073 0.00017 0.00013
O10 0.00157 0.00267 -0.00354
O11 0.00033 0.00072 -0.00083
O12 0.00077 -0.00129 0.00167
O13 0.00000 -0.00260 0.00089
O14 0.00067 -0.00126 -0.00060
O15 -0.00039 0.00211 0.00076
O16 -0.00973 -0.00250 -0.00493
O17 0.00028 0.00075 0.00307
O18 0.00020 0.00013 0.00039
O19 0.00116 -0.00103 -0.00046
O20 0.03773 -0.00692 -0.04358
O21 -0.00018 -0.00083 -0.00134
O22 0.00238 -0.00076 -0.00054
O23 0.00007 0.00047 -0.00054
O24 -0.32426 0.09465 0.34264
O25 -0.01929 -0.00168 0.00402
O26 -0.00163 0.00037 -0.00011
O27 -0.00135 0.00167 -0.00084
O28 0.00038 -0.00598 0.00865
O29 0.00022 0.00079 -0.00062
O30 -0.00115 -0.00118 -0.00037
O31 0.00016 0.00018 0.00011
O32 -0.00097 -0.00108 0.00079
O33 -0.00150 0.00050 0.00063
O34 -0.00051 0.00083 0.00117
O35 -0.00015 -0.00001 -0.00071
O36 0.00210 -0.00131 0.00020

O24 moved by -0.01500 0.00001 0.00000; energy -94700.642836
Rb1 -0.00397 0.00143 -0.00095
Rb2 0.00014 -0.00022 -0.00039
Rb3 -0.00028 -0.00017 -0.00048
Rb4 0.00038 0.00007 -0.00058
Tl1 -0.00022 -0.00019 -0.00029
Tl2 0.00076 -0.00013 0.00031
Tl3 -0.00065 -0.00013 0.00010
Tl4 0.00081 0.00570 0.00209
K1 -0.00090 0.00056 0.00064
K2 -0.00154 0.00018 0.00030
K3 0.00086 0.00079 -0.00316
K4 0.00123 -0.00146 0.00136
P1 0.00376 -0.00071 0.00147
P2 0.00443 0.00067 -0.00200
P3 0.00083 -0.00007 -0.00497
P4 0.00412 -0.00199 -0.00202
P5 0.00234 -0.00475 -0.00287
P6 0.00336 0.00198 0.00374
P7 -0.00165 -0.00202 -0.00411
P8 -0.29899 0.07371 0.28136
P9 -0.00567 0.00286 0.01234
P10 0.00028 -0.00079 0.00238
P11 -0.00148 -0.00145 -0.00319
P12 -0.00196 -0.01117 -0.00243
O1 -0.00213 0.00433 -0.00036
O2 -0.00306 0.00083 0.00129
O3 -0.00006 -0.00111 -0.00117
O4 -0.00100 0.00035 -0.00048
O5 0.00048 0.00199 0.00096
O6 -0.00088 -0.00028 0.00054
O7 0.00059 0.00034 0.00004
O8 -0.00269 0.00000 0.00036
O9 -0.00026 0.00008 0.00052
O10 -0.00065 -0.00227 0.00253
O11 -0.00063 0.00034 0.00192
O12 -0.00064 0.00085 0.00039
O13 -0.00006 0.00114 -0.00006
O14 -0.00005 -0.00059 0.00041
O15 0.00025 0.00199 0.00105
O16 0.00974 0.00378 0.00483
O17 -0.00056 0.00083 -0.00332
O18 -0.00122 -0.00079 -0.00129
O19 0.00039 -0.00121 0.00185
O20 -0.03588 0.00656 0.04071
O21 0.00040 0.00071 0.00152
O22 -0.00300 0.00055 -0.00018
O23 0.00025 -0.00013 0.00076
O24 0.31643 -0.08961 -0.32395
O25 0.01837 -0.00015 -0.00173
O26 -0.00065 0.00034 -0.00018
O27 -0.00004 0.00045 0.00245
O28 -0.00311 0.00551 -0.00687
O29 -0.00155 -0.00094 0.00020
O30 0.00022 0.00029 0.00002
O31 0.00014 0.00015 0.00059
O32 0.00213 0.00174 -0.00017
O33 0.00203 -0.00038 -0.00101
O34 0.00116 -0.00012 -0.00089
O35 0.00029 -0.00017 0.00022
O36 -0.00071 0.00188 -0.00012

O24 moved by 0.00086 0.01498 0.00000; energy -94700.644312
Rb1 -0.00110 0.00338 -0.00070
Rb2 0.00016 -0.00063 -0.00021
Rb3 -0.00011 0.00071 -0.00022
Rb4 0.00034 -0.00029 -0.00016
Tl1 -0.00110 -0.00052 -0.00119
Tl2 0.00027 -0.00221 -0.00008
Tl3 -0.00048 -0.00194 0.00113
Tl4 -0.00334 -0.00168 0.00027
K1 -0.00064 -0.00340 0.00058
K2 -0.00085 0.00454 0.00250
K3 -0.00005 0.00118 0.00014
K4 0.00046 0.00398 -0.00010
P1 0.00320 -0.00509 0.00198
P2 0.00046 0.00175 0.00662
P3 -0.00101 0.00323 -0.00263
P4 0.00256 -0.00579 -0.00251
P5 0.01160 -0.01188 -0.01683
P6 -0.00047 0.00301 0.00156
P7 -0.00181 -0.00318 -0.00404
P8 -0.05847 0.11087 0.09168
P9 0.01021 0.00662 0.00921
P10 0.00121 -0.00342 0.00087
P11 0.00044 -0.00336 -0.00217
P12 0.00253 -0.01060 0.00025
O1 -0.00305 0.00498 -0.00118
O2 -0.00196 -0.00156 -0.00164
O3 0.00163 -0.00242 -0.00017
O4 -0.00036 0.00422 0.00016
O5 0.00086 0.00666 0.00399
O6 0.00076 0.00014 -0.00094
O7 0.00038 0.00070 -0.00042
O8 -0.00134 0.00200 0.00107
O9 -0.00002 0.00193 -0.00026
O10 0.00270 0.00157 -0.00404
O11 -0.00021 -0.00062 0.00118
O12 -0.00130 0.00184 0.00055
O13 -0.00555 0.00272 0.00002
O14 0.00045 -0.00025 0.00056
O15 -0.00003 0.00255 0.00108
O16 -0.02221 0.03565 0.05403
O17 -0.00171 -0.00300 0.00015
O18 0.00105 -0.00116 0.00147
O19 0.00032 -0.00244 0.00161
O20 0.00303 -0.01992 -0.00172
O21 -0.00164 -0.00125 0.00701
O22 -0.00057 -0.00141 0.00052
O23 0.00018 0.00024 0.00031
O24 0.07370 -0.12467 -0.11645
O25 -0.00166 -0.01105 -0.02287
O26 -0.00108 0.00231 0.00054
O27 -0.00119 0.00154 -0.00058
O28 -0.00490 0.00232 -0.00531
O29 -0.00080 0.00144 -0.00148
O30 -0.00013 0.00100 0.00031
O31 0.00030 0.00082 0.00039
O32 0.00022 0.00415 -0.00187
O33 -0.00060 0.00047 -0.00227
O34 0.00039 0.00176 0.00087
O35 -0.00011 0.00092 -0.00038
O36 0.00047 0.00252 -0.00013

O24 moved by -0.00086 -0.01498 0.00000; energy -94700.644323
Rb1 0.00067 -0.00409 0.00083
Rb2 -0.00020 0.00046 0.00043
Rb3 0.00033 -0.00136 0.00025
Rb4 0.00020 0.00057 -0.00031
Tl1 0.00084 -0.00004 0.00094
Tl2 -0.00030 0.00183 0.00016
Tl3 0.00012 0.00196 -0.00077
Tl4 0.00304 0.00236 -0.00040
K1 0.00033 0.00368 -0.00044
K2 0.00101 -0.00425 -0.00207
K3 -0.00019 -0.00094 -0.00032
K4 -0.00081 -0.00403 -0.00055
P1 -0.00101 0.00344 0.00095
P2 0.00362 -0.00253 -0.00213
P3 -0.00025 -0.00282 -0.00193
P4 -0.00143 0.00590 -0.00459
P5 -0.01058 0.01296 0.01891
P6 0.00269 0.00159 0.00638
P7 -0.00160 -0.00113 -0.00248
P8 0.05650 -0.10830 -0.09183
P9 -0.00632 -0.00423 -0.00528
P10 0.00263 0.00230 0.00327
P11 -0.00051 0.00035 -0.00232
P12 -0.00486 0.00498 -0.00672
O1 0.00158 0.00014 0.00305
O2 -0.00246 0.00278 0.00057
O3 -0.00052 -0.00016 -0.00275
O4 0.00038 -0.00370 -0.00177
O5 -0.00081 -0.00666 -0.00315
O6 0.00033 -0.00013 0.00077
O7 -0.00030 -0.00035 0.00048
O8 -0.00062 -0.00071 0.00108
O9 0.00048 -0.00169 0.00090
O10 -0.00180 -0.00116 0.00303
O11 -0.00010 0.00169 -0.00009
O12 0.00146 -0.00227 0.00151
O13 0.00562 -0.00420 0.00082
O14 0.00019 -0.00161 -0.00076
O15 -0.00010 0.00154 0.00074
O16 0.02285 -0.03554 -0.05577
O17 0.00139 0.00457 -0.00032
O18 -0.00204 0.00050 -0.00236
O19 0.00122 0.00019 -0.00021
O20 -0.00284 0.01982 0.00049
O21 0.00192 0.00116 -0.00695
O22 -0.00003 0.00118 -0.00126
O23 0.00015 0.00009 -0.00009
O24 -0.07347 0.12260 0.11434
O25 0.00080 0.00913 0.02476
O26 -0.00121 -0.00160 -0.00083
O27 -0.00021 0.00059 0.00218
O28 0.00212 -0.00294 0.00709
O29 -0.00053 -0.00161 0.00105
O30 -0.00080 -0.00189 -0.00066
O31 0.00000 -0.00050 0.00032
O32 0.00090 -0.00343 0.00244
O33 0.00111 -0.00038 0.00191
O34 0.00028 -0.00105 -0.00059
O35 0.00025 -0.00111 -0.00010
O36 0.00092 -0.00196 0.00019

O24 moved by 0.00156 0.00092 0.01489; energy -94700.641266
Rb1 0.00007 -0.00007 0.00332
Rb2 0.00010 -0.00012 -0.00196
Rb3 -0.00016 -0.00067 -0.00393
Rb4 0.00000 0.00032 -0.00211
Tl1 -0.00116 -0.00160 -0.00213
Tl2 0.00025 0.00009 0.00087
Tl3 0.00024 0.00109 -0.00096
Tl4 -0.00167 -0.00040 0.00489
K1 -0.00040 -0.00009 0.00255
K2 -0.00009 0.00157 0.00406
K3 0.00145 0.00048 -0.00254
K4 0.00230 0.00087 0.00532
P1 0.00075 -0.00067 0.00213
P2 0.00371 0.00200 -0.00244
P3 -0.00031 0.00024 -0.00951
P4 0.00212 -0.00348 0.00344
P5 0.00927 -0.01148 -0.01443
P6 -0.00589 -0.00052 0.00033
P7 -0.00179 -0.00319 -0.00883
P8 -0.24953 0.10175 0.47134
P9 -0.03073 0.01310 -0.00482
P10 0.00032 -0.00076 0.00119
P11 -0.00048 0.00058 -0.00711
P12 -0.00078 0.00315 0.00528
O1 -0.00074 0.00168 -0.00026
O2 -0.00340 0.00066 0.00261
O3 0.00270 -0.00200 0.00135
O4 0.00006 0.00089 -0.00212
O5 0.00113 0.00537 0.00296
O6 0.00080 -0.00104 0.00115
O7 -0.00013 -0.00051 0.00270
O8 -0.00154 0.00103 -0.00077
O9 0.00025 0.00064 0.00062
O10 -0.00194 -0.00287 0.00121
O11 -0.00035 -0.00050 0.00455
O12 0.00045 -0.00012 -0.00303
O13 -0.00561 0.00348 -0.00158
O14 0.00114 0.00219 0.00276
O15 0.00068 0.00199 0.00236
O16 -0.01896 0.03289 0.02924
O17 0.00588 0.00186 0.00139
O18 0.00466 0.00196 0.00414
O19 0.00070 -0.00106 0.00373
O20 -0.00715 0.00120 -0.01048
O21 -0.00129 0.00181 0.00484
O22 -0.00054 0.00065 -0.00068
O23 -0.00012 -0.00037 0.00322
O24 0.28845 -0.12708 -0.54760
O25 -0.00327 -0.01077 0.05154
O26 -0.00112 0.00004 0.00123
O27 0.00068 -0.00029 0.00355
O28 0.00303 -0.00885 -0.00374
O29 -0.00029 -0.00053 -0.00156
O30 0.00006 0.00071 0.00056
O31 0.00041 0.00055 0.00172
O32 0.00014 -0.00081 -0.00236
O33 0.00520 -0.00469 0.00460
O34 0.00080 0.00062 -0.00037
O35 0.00005 -0.00110 0.00277
O36 0.00164 0.00015 -0.00411

O24 moved by -0.00156 -0.00092 -0.01489; energy -94700.641125
Rb1 -0.00043 -0.00078 -0.00311
Rb2 -0.00014 -0.00005 0.00218
Rb3 0.00038 0.00003 0.00398
Rb4 0.00054 -0.00005 0.00164
Tl1 0.00090 0.00106 0.00187
Tl2 -0.00028 -0.00047 -0.00077
Tl3 -0.00061 -0.00111 0.00131
Tl4 0.00143 0.00111 -0.00502
K1 0.00008 0.00035 -0.00242
K2 0.00019 -0.00111 -0.00356
K3 -0.00172 -0.00024 0.00237
K4 -0.00259 -0.00091 -0.00596
P1 0.00143 -0.00100 0.00077
P2 0.00035 -0.00274 0.00696
P3 -0.00094 0.00017 0.00497
P4 -0.00099 0.00360 -0.01057
P5 -0.00822 0.01255 0.01657
P6 0.00807 0.00512 0.00765
P7 -0.00161 -0.00114 0.00233
P8 0.27664 -0.11180 -0.50442
P9 0.03539 -0.01093 0.00869
P10 0.00352 -0.00036 0.00299
P11 0.00041 -0.00358 0.00264
P12 -0.00164 -0.00876 -0.01184
O1 -0.00071 0.00345 0.00216
O2 -0.00102 0.00054 -0.00369
O3 -0.00158 -0.00059 -0.00428
O4 -0.00003 -0.00037 0.00052
O5 -0.00109 -0.00536 -0.00212
O6 0.00030 0.00104 -0.00134
O7 0.00021 0.00085 -0.00264
O8 -0.00042 0.00025 0.00293
O9 0.00021 -0.00040 0.00004
O10 0.00285 0.00328 -0.00227
O11 0.00005 0.00156 -0.00346
O12 -0.00030 -0.00031 0.00510
O13 0.00568 -0.00496 0.00244
O14 -0.00050 -0.00405 -0.00297
O15 -0.00082 0.00212 -0.00055
O16 0.01970 -0.03270 -0.03010
O17 -0.00631 -0.00033 -0.00155
O18 -0.00561 -0.00260 -0.00501
O19 0.00084 -0.00120 -0.00234
O20 0.00715 -0.00137 0.00958
O21 0.00155 -0.00195 -0.00470
O22 -0.00005 -0.00088 -0.00009
O23 0.00045 0.00072 -0.00301
O24 -0.31818 0.13704 0.57894
O25 0.00280 0.00954 -0.05178
O26 -0.00117 0.00066 -0.00154
O27 -0.00208 0.00242 -0.00197
O28 -0.00580 0.00831 0.00574
O29 -0.00104 0.00037 0.00116
O30 -0.00100 -0.00160 -0.00092
O31 -0.00010 -0.00021 -0.00102
O32 0.00100 0.00146 0.00301
O33 -0.00482 0.00488 -0.00504
O34 -0.00013 0.00009 0.00062
O35 0.00008 0.00092 -0.00326
O36 -0.00026 0.00042 0.00419

O25 moved by 0.01500 -0.00001 0.00000; energy -94700.641834
Rb1 -0.00010 0.00070 -0.00266
Rb2 -0.00031 0.00053 0.00017
Rb3 0.00212 -0.00197 -0.00155
Rb4 -0.00086 0.00144 -0.00227
Tl1 0.00033 -0.00394 -0.00050
Tl2 -0.00076 0.00064 -0.00019
Tl3 0.00314 0.00183 0.00118
Tl4 -0.00287 -0.00631 -0.00204
K1 0.00063 0.00168 -0.00009
K2 0.00078 -0.00102 -0.00014
K3 -0.00620 -0.00054 0.00333
K4 -0.00339 -0.00073 0.00218
P1 -0.00556 0.00251 0.00311
P2 0.00186 -0.00048 -0.00021
P3 -0.00210 -0.00123 -0.00469
P4 -0.00333 0.00586 -0.00315
P5 -0.00197 0.01358 0.01040
P6 0.00088 0.00121 0.00040
P7 -0.00149 -0.00277 -0.00527
P8 0.09363 -0.01317 0.02397
P9 0.23242 -0.01881 0.05156
P10 0.00272 -0.00002 0.00010
P11 -0.00001 -0.00021 -0.00451
P12 0.01256 0.02703 0.00726
O1 0.00186 -0.00297 0.00206
O2 -0.00229 0.00151 0.00077
O3 0.00142 -0.00147 -0.00008
O4 0.00159 -0.00253 -0.00313
O5 -0.00181 -0.00491 -0.00161
O6 0.00084 -0.00027 0.00064
O7 -0.00026 -0.00009 0.00090
O8 0.00067 -0.00031 0.00022
O9 0.00168 -0.00031 -0.00011
O10 -0.00015 -0.00020 0.00075
O11 0.00086 0.00075 0.00156
O12 0.00144 -0.00268 0.00109
O13 0.00248 -0.00420 0.00042
O14 0.00032 0.00024 0.00127
O15 -0.00017 0.00185 0.00193
O16 -0.00874 -0.01930 -0.00080
O17 0.04855 0.01247 0.01240
O18 -0.00036 0.00015 0.00091
O19 0.00159 -0.00009 0.00199
O20 0.05229 -0.02803 0.05044
O21 -0.00058 -0.00517 -0.00467
O22 0.00015 0.00074 0.00161
O23 -0.00036 0.00035 0.00071
O24 -0.01962 0.00004 -0.00151
O25 -0.44527 0.11181 -0.14705
O26 -0.00135 0.00030 0.00084
O27 -0.00011 0.00054 0.00201
O28 0.03004 -0.04001 -0.01774
O29 0.00231 0.00016 -0.00132
O30 -0.00091 -0.00070 0.00058
O31 0.00052 0.00021 0.00105
O32 -0.00641 -0.00212 -0.00091
O33 0.01700 -0.01660 0.02144
O34 -0.00051 0.00080 0.00163
O35 -0.00039 -0.00071 0.00114
O36 0.00163 -0.00505 -0.00585

O25 moved by -0.01500 0.00001 0.00000; energy -94700.641704
Rb1 -0.00039 -0.00137 0.00270
Rb2 0.00028 -0.00072 0.00005
Rb3 -0.00194 0.00135 0.00162
Rb4 0.00141 -0.00119 0.00185
Tl1 -0.00063 0.00347 0.00025
Tl2 0.00074 -0.00104 0.00027
Tl3 -0.00356 -0.00189 -0.00084
Tl4 0.00268 0.00699 0.00184
K1 -0.00096 -0.00145 0.00023
K2 -0.00054 0.00120 0.00035
K3 0.00626 0.00077 -0.00359
K4 0.00308 0.00072 -0.00293
P1 0.00785 -0.00428 -0.00023
P2 0.00219 -0.00028 0.00478
P3 0.00085 0.00167 0.00024
P4 0.00456 -0.00584 -0.00398
P5 0.00325 -0.01278 -0.00873
P6 0.00141 0.00342 0.00760
P7 -0.00191 -0.00155 -0.00118
P8 -0.09331 0.01133 -0.02493
P9 -0.25461 0.02700 -0.05710
P10 0.00113 -0.00111 0.00410
P11 -0.00006 -0.00283 0.00009
P12 -0.01528 -0.03325 -0.01405
O1 -0.00335 0.00822 -0.00020
O2 -0.00212 -0.00032 -0.00189
O3 -0.00034 -0.00110 -0.00288
O4 -0.00160 0.00312 0.00157
O5 0.00191 0.00509 0.00256
O6 0.00025 0.00028 -0.00083
O7 0.00036 0.00044 -0.00087
O8 -0.00266 0.00160 0.00194
O9 -0.00124 0.00058 0.00076
O10 0.00110 0.00065 -0.00183
O11 -0.00117 0.00030 -0.00053
O12 -0.00134 0.00229 0.00098
O13 -0.00257 0.00280 0.00044
O14 0.00031 -0.00214 -0.00151
O15 0.00003 0.00226 -0.00014
O16 0.00879 0.02109 0.00027
O17 -0.05098 -0.01188 -0.01310
O18 -0.00067 -0.00082 -0.00185
O19 -0.00006 -0.00218 -0.00065
O20 -0.05061 0.02717 -0.05068
O21 0.00077 0.00510 0.00491
O22 -0.00075 -0.00097 -0.00236
O23 0.00069 -0.00001 -0.00053
O24 0.01803 0.00033 0.00062
O25 0.47298 -0.11936 0.15729
O26 -0.00093 0.00042 -0.00116
O27 -0.00131 0.00160 -0.00045
O28 -0.03404 0.04086 0.02054
O29 -0.00367 -0.00029 0.00093
O30 -0.00003 -0.00020 -0.00095
O31 -0.00022 0.00012 -0.00037
O32 0.00769 0.00280 0.00155
O33 -0.01717 0.01757 -0.02298
O34 0.00118 -0.00009 -0.00137
O35 0.00054 0.00054 -0.00167
O36 -0.00026 0.00572 0.00608

O25 moved by 0.00086 0.01498 0.00000; energy -94700.643494
Rb1 0.00015 -0.00073 0.00184
Rb2 0.00011 -0.00115 -0.00043
Rb3 -0.00051 0.00201 0.00046
Rb4 0.00102 -0.00088 0.00133
Tl1 -0.00117 -0.00230 -0.00182
Tl2 0.00047 -0.00154 0.00023
Tl3 -0.00190 -0.00588 0.00190
Tl4 -0.00056 0.00240 -0.00201
K1 -0.00099 -0.00294 0.00091
K2 -0.00038 0.00142 0.00003
K3 -0.00017 0.00357 -0.00116
K4 -0.00031 0.00112 0.00054
P1 0.00547 -0.00759 0.00085
P2 0.00167 -0.00039 0.00411
P3 -0.00018 0.00273 -0.00238
P4 0.00346 -0.00762 -0.00184
P5 0.01113 -0.01712 -0.02032
P6 0.00180 0.00386 0.00471
P7 -0.00186 -0.00240 -0.00079
P8 -0.02295 0.11370 -0.08291
P9 0.00443 0.07611 -0.01208
P10 0.00181 -0.00197 0.00282
P11 0.00006 -0.00334 -0.00153
P12 0.00063 -0.01983 -0.00950
O1 -0.00399 0.00669 -0.00068
O2 -0.00206 -0.00019 -0.00116
O3 0.00054 -0.00187 -0.00141
O4 -0.00103 0.00505 0.00137
O5 0.00170 0.00798 0.00452
O6 0.00055 0.00034 -0.00051
O7 0.00034 0.00077 -0.00019
O8 -0.00172 0.00240 0.00084
O9 0.00000 0.00288 -0.00013
O10 0.00100 0.00058 -0.00175
O11 -0.00037 -0.00037 0.00126
O12 -0.00159 0.00226 -0.00017
O13 -0.00539 0.00369 -0.00048
O14 0.00034 -0.00191 -0.00123
O15 -0.00030 0.00249 -0.00001
O16 -0.01402 0.05462 -0.01429
O17 0.02601 -0.00946 0.00967
O18 -0.00097 -0.00108 -0.00103
O19 0.00020 -0.00251 0.00014
O20 -0.01053 -0.00650 -0.01029
O21 -0.00256 0.00567 0.00696
O22 -0.00029 -0.00125 -0.00055
O23 0.00058 0.00027 -0.00124
O24 -0.00270 -0.00990 -0.00958
O25 0.08639 -0.23290 0.14608
O26 -0.00117 0.00133 -0.00012
O27 -0.00120 0.00169 -0.00010
O28 -0.03369 0.01436 0.01297
O29 -0.00137 0.00205 0.00003
O30 -0.00037 -0.00009 -0.00058
O31 0.00007 0.00064 -0.00047
O32 -0.00100 0.00864 0.00396
O33 -0.03171 0.00657 -0.02811
O34 0.00053 0.00087 -0.00008
O35 -0.00028 0.00169 -0.00080
O36 -0.00117 0.00328 0.00421

O25 moved by -0.00086 -0.01498 0.00000; energy -94700.643504
Rb1 -0.00068 0.00008 -0.00186
Rb2 -0.00015 0.00098 0.00066
Rb3 0.00073 -0.00267 -0.00044
Rb4 -0.00049 0.00117 -0.00181
Tl1 0.00091 0.00172 0.00158
Tl2 -0.00050 0.00117 -0.00015
Tl3 0.00155 0.00590 -0.00151
Tl4 0.00030 -0.00175 0.00183
K1 0.00068 0.00323 -0.00079
K2 0.00065 -0.00128 0.00015
K3 -0.00013 -0.00334 0.00104
K4 0.00002 -0.00117 -0.00121
P1 -0.00332 0.00596 0.00208
P2 0.00239 -0.00039 0.00039
P3 -0.00109 -0.00233 -0.00216
P4 -0.00237 0.00780 -0.00530
P5 -0.01021 0.01837 0.02280
P6 0.00045 0.00075 0.00324
P7 -0.00154 -0.00191 -0.00572
P8 0.02568 -0.11578 0.08602
P9 0.00123 -0.07385 0.01627
P10 0.00204 0.00086 0.00132
P11 -0.00012 0.00034 -0.00295
P12 -0.00285 0.01437 0.00302
O1 0.00253 -0.00159 0.00255
O2 -0.00236 0.00142 0.00009
O3 0.00057 -0.00071 -0.00152
O4 0.00106 -0.00456 -0.00299
O5 -0.00168 -0.00804 -0.00373
O6 0.00055 -0.00033 0.00033
O7 -0.00026 -0.00042 0.00025
O8 -0.00023 -0.00113 0.00130
O9 0.00048 -0.00264 0.00077
O10 -0.00009 -0.00015 0.00072
O11 0.00008 0.00145 -0.00018
O12 0.00177 -0.00270 0.00226
O13 0.00551 -0.00520 0.00132
O14 0.00030 0.00004 0.00103
O15 0.00017 0.00160 0.00183
O16 0.01472 -0.05601 0.01452
O17 -0.02641 0.01110 -0.00990
O18 -0.00004 0.00042 0.00012
O19 0.00134 0.00027 0.00125
O20 0.01128 0.00641 0.00905
O21 0.00286 -0.00591 -0.00699
O22 -0.00030 0.00102 -0.00019
O23 -0.00025 0.00006 0.00145
O24 0.00098 0.01022 0.00955
O25 -0.09151 0.23489 -0.15138
O26 -0.00112 -0.00062 -0.00018
O27 -0.00020 0.00044 0.00169
O28 0.03053 -0.01517 -0.01088
O29 0.00005 -0.00221 -0.00045
O30 -0.00058 -0.00081 0.00023
O31 0.00023 -0.00031 0.00118
O32 0.00202 -0.00780 -0.00326
O33 0.03181 -0.00649 0.02717
O34 0.00012 -0.00016 0.00037
O35 0.00041 -0.00187 0.00031
O36 0.00253 -0.00275 -0.00414

O25 moved by 0.00156 0.00092 0.01489; energy -94700.642440
Rb1 -0.00168 0.00205 -0.00365
Rb2 0.00004 0.00019 -0.00075
Rb3 0.00062 -0.00309 -0.00564
Rb4 -0.00103 0.00208 -0.00315
Tl1 -0.00021 -0.00270 0.00034
Tl2 -0.00026 0.00043 -0.00105
Tl3 0.00271 0.00589 0.00160
Tl4 -0.00203 -0.00512 0.00025
K1 0.00031 0.00166 0.00036
K2 0.00149 -0.00315 -0.00317
K3 -0.00166 -0.00107 0.00294
K4 0.00039 0.00082 0.00209
P1 -0.00077 0.00290 0.00604
P2 0.00254 -0.00022 -0.00325
P3 -0.00182 -0.00231 -0.00801
P4 -0.00163 0.00426 -0.00064
P5 -0.00332 0.00643 0.02520
P6 -0.00067 0.00007 -0.00228
P7 -0.00162 -0.00158 -0.00960
P8 0.05154 -0.07648 0.20291
P9 0.05101 -0.00897 0.09687
P10 0.00182 0.00036 -0.00175
P11 -0.00064 0.00007 -0.00636
P12 0.00099 0.00026 0.00481
O1 -0.00079 0.00172 -0.00215
O2 -0.00277 0.00224 0.00261
O3 0.00195 -0.00157 0.00140
O4 0.00083 -0.00247 -0.00390
O5 -0.00057 -0.00391 -0.00466
O6 0.00084 -0.00032 0.00152
O7 -0.00003 0.00009 0.00197
O8 -0.00029 -0.00026 -0.00046
O9 0.00063 -0.00039 -0.00105
O10 -0.00111 -0.00115 0.00230
O11 0.00015 0.00099 0.00300
O12 0.00163 -0.00255 -0.00011
O13 0.00103 -0.00263 -0.00286
O14 0.00035 0.00145 0.00329
O15 0.00073 0.00117 0.00350
O16 0.00249 -0.02231 -0.01470
O17 0.02855 0.00916 -0.01189
O18 0.00090 0.00079 0.00267
O19 0.00179 0.00030 0.00345
O20 0.03119 -0.01649 0.01238
O21 -0.00197 0.00935 -0.00521
O22 -0.00078 0.00104 0.00242
O23 -0.00051 -0.00131 0.00345
O24 -0.00015 -0.02490 0.05330
O25 -0.19409 0.15882 -0.36507
O26 -0.00126 0.00031 0.00158
O27 0.00060 0.00004 0.00346
O28 -0.01155 0.00200 -0.01383
O29 -0.00022 -0.00127 -0.00319
O30 -0.00046 -0.00042 0.00147
O31 0.00038 -0.00047 0.00243
O32 -0.00193 0.00180 -0.00261
O33 0.04688 -0.03054 0.02991
O34 -0.00038 0.00075 0.00214
O35 0.00002 -0.00158 0.00202
O36 0.00181 -0.00026 -0.00265

O25 moved by -0.00156 -0.00092 -0.01489; energy -94700.642493
Rb1 0.00113 -0.00265 0.00360
Rb2 -0.00008 -0.00036 0.00096
Rb3 -0.00039 0.00244 0.00569
Rb4 0.00156 -0.00180 0.00266
Tl1 -0.00006 0.00213 -0.00060
Tl2 0.00022 -0.00080 0.00114
Tl3 -0.00308 -0.00587 -0.00126
Tl4 0.00175 0.00570 -0.00039
K1 -0.00062 -0.00135 -0.00022
K2 -0.00120 0.00322 0.00332
K3 0.00141 0.00130 -0.00308
K4 -0.00066 -0.00086 -0.00272
P1 0.00288 -0.00452 -0.00313
P2 0.00154 -0.00053 0.00770
P3 0.00055 0.00271 0.00342
P4 0.00274 -0.00406 -0.00645
P5 0.00438 -0.00524 -0.02300
P6 0.00288 0.00451 0.01019
P7 -0.00179 -0.00274 0.00306
P8 -0.04502 0.06470 -0.19197
P9 -0.04986 0.01216 -0.09310
P10 0.00202 -0.00147 0.00590
P11 0.00057 -0.00305 0.00184
P12 -0.00329 -0.00550 -0.01122
O1 -0.00063 0.00334 0.00407
O2 -0.00166 -0.00102 -0.00366
O3 -0.00083 -0.00101 -0.00431
O4 -0.00079 0.00295 0.00226
O5 0.00060 0.00390 0.00549
O6 0.00025 0.00031 -0.00168
O7 0.00011 0.00025 -0.00189
O8 -0.00166 0.00152 0.00259
O9 -0.00016 0.00062 0.00171
O10 0.00201 0.00155 -0.00331
O11 -0.00044 0.00007 -0.00188
O12 -0.00147 0.00209 0.00216
O13 -0.00098 0.00112 0.00371
O14 0.00028 -0.00329 -0.00348
O15 -0.00087 0.00293 -0.00168
O16 -0.00223 0.02302 0.01386
O17 -0.02876 -0.00763 0.01209
O18 -0.00188 -0.00143 -0.00355
O19 -0.00025 -0.00254 -0.00205
O20 -0.02964 0.01586 -0.01345
O21 0.00225 -0.00953 0.00530
O22 0.00019 -0.00124 -0.00315
O23 0.00083 0.00165 -0.00322
O24 -0.00182 0.02408 -0.05098
O25 0.18908 -0.14912 0.35133
O26 -0.00103 0.00039 -0.00187
O27 -0.00199 0.00208 -0.00184
O28 0.00922 -0.00298 0.01548
O29 -0.00108 0.00109 0.00277
O30 -0.00048 -0.00047 -0.00182
O31 -0.00008 0.00081 -0.00172
O32 0.00301 -0.00119 0.00318
O33 -0.04746 0.03165 -0.03109
O34 0.00103 -0.00003 -0.00186
O35 0.00012 0.00138 -0.00248
O36 -0.00040 0.00076 0.00264

O26 moved by 0.01500 -0.00001 0.00000; energy -94700.643714
Rb1 0.00038 -0.00141 0.00054
Rb2 -0.00293 -0.00142 -0.00116
Rb3 0.00044 -0.00018 -0.00014
Rb4 -0.00034 -0.00068 0.00120
Tl1 -0.00023 0.00038 0.00095
Tl2 -0.00674 0.00086 0.00068
Tl3 0.00050 -0.00076 0.00017
Tl4 -0.00077 0.00132 0.00105
K1 0.00082 -0.00028 0.00009
K2 0.00071 -0.00088 -0.00070
K3 -0.00034 0.00036 -0.00002
K4 -0.00045 0.00022 -0.00066
P1 0.00071 -0.00119 0.00220
P2 -0.00546 0.01258 -0.01568
P3 -0.00283 0.00275 -0.00093
P4 -0.00032 -0.00011 -0.00243
P5 0.00087 0.00092 0.00131
P6 -0.00036 0.00483 0.00390
P7 -0.00519 0.00594 -0.00459
P8 0.00055 -0.00002 -0.00122
P9 0.00240 0.00147 0.00214
P10 0.09198 0.05702 0.01117
P11 0.10006 -0.03726 -0.07148
P12 -0.00062 -0.00288 -0.00338
O1 -0.00083 0.00264 0.00084
O2 -0.00164 -0.00380 -0.00062
O3 0.00200 -0.00238 -0.00083
O4 0.00024 0.00020 -0.00127
O5 -0.00028 -0.00004 0.00020
O6 0.00629 -0.00054 0.00289
O7 -0.01085 0.01341 0.00840
O8 -0.00042 0.00089 0.00066
O9 0.00056 0.00039 -0.00007
O10 0.00173 -0.00253 0.00371
O11 0.00031 -0.00037 -0.00015
O12 0.00081 -0.00025 0.00038
O13 0.00001 -0.00064 -0.00004
O14 0.00115 -0.00337 -0.00149
O15 -0.00641 -0.01513 0.00506
O16 0.00000 0.00028 -0.00040
O17 -0.00033 0.00037 -0.00018
O18 -0.00028 -0.00077 -0.00051
O19 0.00095 -0.00144 0.00017
O20 -0.00016 -0.00044 -0.00091
O21 0.00011 -0.00015 0.00008
O22 0.00053 -0.00070 -0.00038
O23 0.00038 -0.00151 0.00178
O24 -0.00129 0.00013 0.00004
O25 -0.00064 -0.00090 0.00077
O26 -0.19876 0.00154 0.08283
O27 0.03377 -0.03271 -0.00983
O28 -0.00141 -0.00048 0.00083
O29 -0.00061 0.00022 -0.00072
O30 0.01280 0.03854 0.01367
O31 0.00596 -0.00653 0.00316
O32 0.00022 0.00026 0.00006
O33 0.00003 0.00009 -0.00021
O34 -0.00778 -0.02087 -0.01919
O35 -0.01015 -0.00500 -0.01193
O36 0.00120 0.00002 0.00024

O26 moved by -0.01500 0.00001 0.00000; energy -94700.643754
Rb1 -0.00090 0.00078 -0.00055
Rb2 0.00289 0.00123 0.00135
Rb3 -0.00022 -0.00047 0.00019
Rb4 0.00087 0.00096 -0.00167
Tl1 -0.00004 -0.00091 -0.00120
Tl2 0.00671 -0.00119 -0.00057
Tl3 -0.00086 0.00076 0.00019
Tl4 0.00052 -0.00068 -0.00122
K1 -0.00114 0.00057 0.00004
K2 -0.00045 0.00098 0.00087
K3 0.00010 -0.00012 -0.00012
K4 0.00017 -0.00026 -0.00001
P1 0.00148 -0.00047 0.00072
P2 0.00953 -0.01343 0.02041
P3 0.00159 -0.00240 -0.00363
P4 0.00146 0.00025 -0.00467
P5 0.00020 0.00020 0.00080
P6 0.00262 -0.00026 0.00405
P7 0.00205 -0.01016 -0.00186
P8 -0.00087 -0.00028 -0.00155
P9 0.00181 0.00078 0.00183
P10 -0.08629 -0.05753 -0.00697
P11 -0.09909 0.03621 0.06917
P12 -0.00178 -0.00278 -0.00317
O1 -0.00062 0.00249 0.00104
O2 -0.00277 0.00509 -0.00046
O3 -0.00091 -0.00019 -0.00211
O4 -0.00021 0.00031 -0.00035
O5 0.00033 0.00007 0.00065
O6 -0.00524 0.00055 -0.00311
O7 0.01096 -0.01282 -0.00828
O8 -0.00155 0.00039 0.00148
O9 -0.00009 -0.00015 0.00072
O10 -0.00082 0.00299 -0.00480
O11 -0.00061 0.00145 0.00125
O12 -0.00066 -0.00019 0.00168
O13 0.00002 -0.00083 0.00089
O14 -0.00055 0.00151 0.00129
O15 0.00604 0.01938 -0.00322
O16 0.00036 0.00063 -0.00015
O17 -0.00002 0.00118 -0.00001
O18 -0.00074 0.00013 -0.00040
O19 0.00059 -0.00078 0.00121
O20 0.00049 0.00027 -0.00057
O21 0.00014 0.00003 0.00005
O22 -0.00114 0.00049 -0.00037
O23 -0.00010 0.00183 -0.00158
O24 -0.00031 -0.00005 -0.00011
O25 -0.00021 -0.00086 0.00096
O26 0.19534 -0.00373 -0.08568
O27 -0.03654 0.03595 0.01189
O28 -0.00131 -0.00009 0.00110
O29 -0.00072 -0.00038 0.00031
O30 -0.01427 -0.04036 -0.01431
O31 -0.00555 0.00668 -0.00238
O32 0.00092 0.00042 0.00056
O33 0.00043 0.00005 -0.00019
O34 0.00834 0.02155 0.01923
O35 0.01046 0.00468 0.01152
O36 0.00019 0.00054 -0.00017

O26 moved by 0.00086 0.01498 0.00000; energy -94700.641414
Rb1 -0.00176 -0.00158 0.00498
Rb2 -0.00293 0.00220 -0.00291
Rb3 -0.00076 -0.00714 -0.00046
Rb4 -0.00038 0.00185 0.00365
Tl1 0.00104 -0.00054 -0.00470
Tl2 0.00013 0.00737 -0.00059
Tl3 -0.00134 0.00285 -0.00037
Tl4 0.00172 -0.00349 -0.00448
K1 -0.00099 0.00397 -0.00161
K2 -0.00094 -0.00525 -0.00088
K3 0.00005 -0.00143 -0.00016
K4 0.00019 -0.00130 0.00036
P1 0.00100 0.00270 -0.00139
P2 0.01337 -0.01424 0.02062
P3 0.00368 -0.01199 -0.00313
P4 0.00184 0.00290 -0.00601
P5 0.00003 0.00122 -0.00308
P6 0.00242 -0.01080 0.00529
P7 0.03532 -0.00503 0.00853
P8 -0.00197 -0.00276 -0.00116
P9 0.00212 -0.00215 0.00052
P10 0.05416 0.22123 0.05722
P11 -0.01228 0.12160 0.05678
P12 -0.00189 -0.00389 -0.00829
O1 0.00046 0.00140 0.00307
O2 -0.00501 0.00826 0.00042
O3 -0.00234 0.00371 -0.00456
O4 -0.00025 -0.00147 -0.00017
O5 0.00054 -0.00090 0.00188
O6 -0.00370 -0.00057 -0.00449
O7 -0.00553 0.05926 0.05155
O8 -0.00178 -0.00061 0.00261
O9 -0.00029 -0.00278 0.00224
O10 -0.00351 0.00183 -0.00760
O11 -0.00131 0.00475 0.00057
O12 -0.00015 -0.00277 0.00225
O13 0.00071 -0.00168 0.00238
O14 -0.00408 0.00622 0.00233
O15 -0.02404 0.05503 -0.01855
O16 0.00045 0.00182 0.00114
O17 0.00021 0.00275 0.00042
O18 -0.00077 0.00565 -0.00072
O19 0.00127 0.00435 -0.00032
O20 0.00124 0.00219 -0.00049
O21 0.00060 0.00017 0.00286
O22 -0.00074 0.00315 -0.00065
O23 -0.00508 0.00383 -0.00684
O24 -0.00081 0.00199 -0.00047
O25 -0.00050 0.00009 0.00076
O26 -0.00501 -0.50300 -0.20825
O27 -0.03889 0.01389 0.00456
O28 -0.00152 0.00183 0.00271
O29 -0.00093 -0.00182 0.00155
O30 0.02608 0.02624 0.00996
O31 -0.00671 -0.00456 -0.00267
O32 0.00123 0.00060 0.00254
O33 -0.00003 0.00121 -0.00018
O34 -0.00690 0.03224 0.03307
O35 -0.00544 -0.01913 0.00576
O36 0.00075 0.00051 0.00264

O26 moved by -0.00086 -0.01498 0.00000; energy -94700.641273
Rb1 0.00128 0.00115 -0.00510
Rb2 0.00290 -0.00236 0.00315
Rb3 0.00099 0.00655 0.00048
Rb4 0.00092 -0.00163 -0.00418
Tl1 -0.00132 0.00006 0.00453
Tl2 -0.00015 -0.00785 0.00067
Tl3 0.00101 -0.00293 0.00077
Tl4 -0.00201 0.00420 0.00441
K1 0.00068 -0.00374 0.00176
K2 0.00123 0.00543 0.00107
K3 -0.00030 0.00168 0.00002
K4 -0.00048 0.00128 -0.00104
P1 0.00118 -0.00442 0.00436
P2 -0.00941 0.01368 -0.01641
P3 -0.00499 0.01254 -0.00140
P4 -0.00073 -0.00280 -0.00106
P5 0.00104 -0.00007 0.00523
P6 -0.00022 0.01557 0.00267
P7 -0.03947 0.00063 -0.01527
P8 0.00168 0.00250 -0.00160
P9 0.00209 0.00444 0.00347
P10 -0.05698 -0.24926 -0.06319
P11 0.00861 -0.12081 -0.05454
P12 -0.00050 -0.00176 0.00181
O1 -0.00194 0.00374 -0.00123
O2 0.00061 -0.00716 -0.00151
O3 0.00349 -0.00635 0.00167
O4 0.00028 0.00200 -0.00146
O5 -0.00050 0.00093 -0.00104
O6 0.00485 0.00058 0.00438
O7 0.00574 -0.05715 -0.05005
O8 -0.00017 0.00190 -0.00050
O9 0.00077 0.00306 -0.00163
O10 0.00442 -0.00143 0.00661
O11 0.00102 -0.00374 0.00052
O12 0.00030 0.00236 -0.00020
O13 -0.00068 0.00020 -0.00155
O14 0.00481 -0.00818 -0.00257
O15 0.02461 -0.05323 0.02131
O16 -0.00010 -0.00094 -0.00171
O17 -0.00057 -0.00124 -0.00062
O18 -0.00023 -0.00637 -0.00020
O19 0.00027 -0.00665 0.00171
O20 -0.00093 -0.00239 -0.00100
O21 -0.00035 -0.00031 -0.00274
O22 0.00016 -0.00341 -0.00010
O23 0.00553 -0.00353 0.00720
O24 -0.00079 -0.00193 0.00039
O25 -0.00036 -0.00186 0.00096
O26 0.01299 0.52956 0.21186
O27 0.03753 -0.01223 -0.00275
O28 -0.00120 -0.00243 -0.00080
O29 -0.00040 0.00170 -0.00200
O30 -0.02820 -0.02780 -0.01064
O31 0.00709 0.00506 0.00341
O32 -0.00010 0.00008 -0.00196
O33 0.00049 -0.00107 -0.00021
O34 0.00798 -0.03266 -0.03438
O35 0.00590 0.01874 -0.00717
O36 0.00064 0.00005 -0.00259

O26 moved by 0.00156 0.00092 0.01489; energy -94700.642586
Rb1 -0.00047 0.00050 0.00359
Rb2 -0.00245 0.00004 -0.00045
Rb3 -0.00035 -0.00358 0.00009
Rb4 0.00150 0.00293 0.00283
Tl1 0.00186 -0.00394 -0.00669
Tl2 0.00283 0.00254 0.00054
Tl3 -0.00263 0.00365 -0.00413
Tl4 0.00190 -0.00344 -0.00530
K1 -0.00191 0.00204 -0.00543
K2 -0.00088 -0.00325 -0.00001
K3 0.00002 -0.00056 -0.00068
K4 0.00001 -0.00036 -0.00109
P1 0.00134 0.00163 -0.00449
P2 0.00483 -0.00471 0.02373
P3 0.00145 -0.00496 0.00076
P4 0.00294 0.00102 -0.01007
P5 -0.00087 -0.00081 -0.00389
P6 0.00264 -0.00253 0.00774
P7 0.00327 -0.00190 0.00433
P8 -0.00218 -0.00172 -0.00452
P9 0.00116 -0.00080 -0.00162
P10 0.01783 0.05340 0.09504
P11 -0.04839 0.08302 0.18498
P12 -0.00177 -0.00343 -0.00960
O1 0.00058 0.00135 0.00405
O2 -0.00377 0.00236 -0.00345
O3 -0.00128 0.00107 -0.00435
O4 -0.00061 0.00052 0.00198
O5 0.00126 0.00040 0.00276
O6 -0.00173 -0.00049 -0.00512
O7 -0.00549 0.03394 0.01233
O8 -0.00227 -0.00031 0.00449
O9 -0.00109 -0.00234 0.00362
O10 0.00625 -0.00497 -0.00548
O11 -0.00088 0.00322 -0.00116
O12 -0.00187 -0.00141 0.00464
O13 0.00075 -0.00158 0.00370
O14 -0.00013 0.00042 -0.00272
O15 -0.00316 -0.00708 -0.01340
O16 0.00045 0.00230 0.00223
O17 0.00042 0.00300 0.00130
O18 -0.00113 0.00175 -0.00232
O19 0.00088 0.00104 -0.00097
O20 0.00133 0.00180 0.00054
O21 0.00071 0.00020 0.00242
O22 -0.00030 0.00103 -0.00175
O23 -0.00056 0.00131 -0.00272
O24 -0.00082 0.00085 0.00129
O25 0.00054 -0.00085 0.00247
O26 0.06639 -0.24833 -0.34625
O27 -0.01714 0.00939 -0.01405
O28 -0.00145 0.00173 0.00350
O29 -0.00025 -0.00169 0.00291
O30 0.01633 0.02224 -0.01085
O31 0.00084 -0.00364 -0.00269
O32 0.00095 0.00056 0.00386
O33 -0.00005 -0.00005 0.00098
O34 -0.01001 0.05513 0.03328
O35 -0.02535 0.01146 0.05603
O36 0.00000 0.00089 0.00326

O26 moved by -0.00156 -0.00092 -0.01489; energy -94700.642656
Rb1 -0.00005 -0.00111 -0.00359
Rb2 0.00237 -0.00020 0.00069
Rb3 0.00056 0.00288 -0.00004
Rb4 -0.00095 -0.00261 -0.00324
Tl1 -0.00209 0.00331 0.00635
Tl2 -0.00289 -0.00288 -0.00050
Tl3 0.00222 -0.00359 0.00446
Tl4 -0.00216 0.00410 0.00513
K1 0.00160 -0.00174 0.00558
K2 0.00114 0.00334 0.00017
K3 -0.00026 0.00079 0.00055
K4 -0.00029 0.00032 0.00040
P1 0.00084 -0.00327 0.00735
P2 -0.00071 0.00393 -0.01920
P3 -0.00268 0.00529 -0.00526
P4 -0.00179 -0.00087 0.00290
P5 0.00192 0.00190 0.00597
P6 -0.00039 0.00704 0.00020
P7 -0.00626 -0.00249 -0.01071
P8 0.00185 0.00140 0.00171
P9 0.00303 0.00303 0.00558
P10 -0.01435 -0.05789 -0.09107
P11 0.04093 -0.07558 -0.17798
P12 -0.00062 -0.00222 0.00298
O1 -0.00202 0.00376 -0.00213
O2 -0.00067 -0.00111 0.00237
O3 0.00236 -0.00361 0.00140
O4 0.00063 0.00000 -0.00357
O5 -0.00119 -0.00035 -0.00189
O6 0.00279 0.00048 0.00493
O7 0.00559 -0.03237 -0.01192
O8 0.00029 0.00157 -0.00232
O9 0.00153 0.00256 -0.00294
O10 -0.00537 0.00544 0.00442
O11 0.00058 -0.00212 0.00221
O12 0.00201 0.00096 -0.00253
O13 -0.00072 0.00010 -0.00283
O14 0.00073 -0.00223 0.00255
O15 0.00282 0.01167 0.01496
O16 -0.00010 -0.00136 -0.00276
O17 -0.00077 -0.00141 -0.00148
O18 0.00011 -0.00237 0.00141
O19 0.00067 -0.00326 0.00233
O20 -0.00100 -0.00196 -0.00201
O21 -0.00045 -0.00032 -0.00228
O22 -0.00031 -0.00124 0.00102
O23 0.00083 -0.00093 0.00283
O24 -0.00079 -0.00076 -0.00135
O25 -0.00139 -0.00091 -0.00074
O26 -0.06015 0.24141 0.33298
O27 0.01563 -0.00734 0.01536
O28 -0.00127 -0.00228 -0.00155
O29 -0.00107 0.00152 -0.00330
O30 -0.01727 -0.02304 0.01089
O31 -0.00061 0.00395 0.00333
O32 0.00018 0.00012 -0.00322
O33 0.00051 0.00019 -0.00138
O34 0.01115 -0.05577 -0.03390
O35 0.02441 -0.01153 -0.05414
O36 0.00138 -0.00032 -0.00314

O27 moved by 0.01500 -0.00001 0.00000; energy -94700.641661
Rb1 -0.00333 -0.00112 0.00237
Rb2 -0.00377 -0.00093 0.00276
Rb3 0.00017 -0.00296 -0.00015
Rb4 0.00238 0.00107 0.00062
Tl1 0.00254 -0.00289 -0.00318
Tl2 -0.00301 -0.00709 -0.00226
Tl3 -0.00190 0.00202 -0.00286
Tl4 -0.00092 0.00125 -0.00059
K1 0.00057 -0.00107 -0.00038
K2 0.00093 0.00164 -0.00022
K3 -0.00038 0.00059 0.00020
K4 -0.00005 0.00094 -0.00308
P1 0.00099 -0.00186 -0.00050
P2 0.09391 -0.01287 0.02637
P3 -0.00408 0.01225 0.00868
P4 0.00085 -0.00091 -0.00727
P5 -0.00060 -0.00071 -0.00102
P6 -0.00255 0.00794 0.00407
P7 -0.00893 0.00061 -0.00195
P8 -0.00021 -0.00025 -0.00414
P9 0.00188 0.00198 0.00011
P10 0.01415 0.03051 0.01377
P11 0.25654 -0.01918 0.06398
P12 0.00001 -0.00227 -0.00543
O1 -0.00063 0.00245 0.00197
O2 -0.01065 -0.02037 -0.00148
O3 0.00301 -0.00461 -0.00161
O4 -0.00005 0.00146 0.00060
O5 0.00062 0.00095 0.00135
O6 0.05269 -0.02863 0.04844
O7 0.05000 0.01512 0.01564
O8 -0.00116 0.00089 0.00305
O9 -0.00050 0.00014 0.00087
O10 -0.01755 -0.00044 0.00105
O11 -0.00039 -0.00255 -0.00430
O12 0.00031 0.00047 0.00313
O13 0.00045 -0.00095 0.00185
O14 0.00192 -0.00349 -0.00227
O15 0.00312 -0.00369 0.00221
O16 0.00007 0.00134 0.00110
O17 -0.00028 0.00101 0.00072
O18 0.00100 -0.00133 -0.00104
O19 -0.00039 -0.00539 -0.00146
O20 0.00036 -0.00031 0.00004
O21 0.00113 -0.00003 0.00096
O22 0.00103 -0.00269 -0.00005
O23 0.00160 -0.00038 -0.00055
O24 -0.00147 -0.00043 0.00147
O25 0.00018 -0.00143 0.00216
O26 0.03475 -0.04067 -0.01830
O27 -0.47763 0.11021 -0.16782
O28 -0.00150 -0.00024 0.00190
O29 0.00041 -0.00002 0.00065
O30 -0.00720 -0.00352 -0.00189
O31 0.00341 0.00058 -0.00051
O32 -0.00030 0.00003 0.00176
O33 -0.00021 -0.00071 0.00063
O34 0.00205 -0.00495 -0.00605
O35 0.01708 -0.01534 0.02411
O36 -0.00042 0.00083 0.00179

O27 moved by -0.01500 0.00001 0.00000; energy -94700.641822
Rb1 0.00282 0.00045 -0.00231
Rb2 0.00337 0.00078 -0.00238
Rb3 0.00006 0.00226 0.00020
Rb4 -0.00181 -0.00077 -0.00107
Tl1 -0.00275 0.00228 0.00287
Tl2 0.00292 0.00667 0.00236
Tl3 0.00149 -0.00197 0.00314
Tl4 0.00066 -0.00057 0.00041
K1 -0.00086 0.00129 0.00048
K2 -0.00064 -0.00147 0.00038
K3 0.00012 -0.00034 -0.00033
K4 -0.00026 -0.00094 0.00234
P1 0.00119 0.00018 0.00336
P2 -0.09058 0.01385 -0.02386
P3 0.00258 -0.01155 -0.01275
P4 0.00025 0.00102 0.00010
P5 0.00165 0.00179 0.00306
P6 0.00471 -0.00322 0.00388
P7 0.00541 -0.00483 -0.00452
P8 -0.00009 -0.00005 0.00128
P9 0.00232 0.00030 0.00382
P10 -0.00999 -0.03102 -0.00935
P11 -0.23044 0.01110 -0.05796
P12 -0.00239 -0.00336 -0.00116
O1 -0.00082 0.00267 -0.00006
O2 0.00655 0.02068 0.00037
O3 -0.00179 0.00196 -0.00132
O4 0.00007 -0.00092 -0.00218
O5 -0.00056 -0.00089 -0.00047
O6 -0.05301 0.02938 -0.04984
O7 -0.04794 -0.01372 -0.01497
O8 -0.00078 0.00040 -0.00085
O9 0.00096 0.00009 -0.00020
O10 0.01850 0.00055 -0.00127
O11 0.00014 0.00359 0.00526
O12 -0.00017 -0.00089 -0.00105
O13 -0.00041 -0.00053 -0.00097
O14 -0.00126 0.00154 0.00201
O15 -0.00321 0.00767 -0.00037
O16 0.00027 -0.00041 -0.00160
O17 -0.00007 0.00055 -0.00089
O18 -0.00198 0.00066 0.00012
O19 0.00191 0.00302 0.00275
O20 -0.00004 0.00014 -0.00150
O21 -0.00087 -0.00008 -0.00080
O22 -0.00158 0.00242 -0.00068
O23 -0.00125 0.00069 0.00075
O24 -0.00016 0.00049 -0.00150
O25 -0.00101 -0.00035 -0.00039
O26 -0.03555 0.03993 0.01715
O27 0.44806 -0.10356 0.15988
O28 -0.00122 -0.00034 0.00005
O29 -0.00172 -0.00014 -0.00104
O30 0.00611 0.00261 0.00151
O31 -0.00307 -0.00027 0.00119
O32 0.00143 0.00064 -0.00111
O33 0.00066 0.00083 -0.00101
O34 -0.00138 0.00555 0.00618
O35 -0.01633 0.01441 -0.02341
O36 0.00179 -0.00027 -0.00168

O27 moved by 0.00086 0.01498 0.00000; energy -94700.643465
Rb1 -0.00057 0.00092 0.00103
Rb2 0.00010 0.00336 -0.00094
Rb3 -0.00060 -0.00183 -0.00141
Rb4 -0.00078 -0.00464 0.00125
Tl1 -0.00113 0.00309 0.00112
Tl2 -0.00058 0.00205 -0.00190
Tl3 0.00098 -0.00169 0.00268
Tl4 0.00041 -0.00114 0.00027
K1 -0.00069 0.00161 0.00005
K2 -0.00072 -0.00311 0.00111
K3 0.00009 -0.00076 -0.00078
K4 0.00025 -0.00050 0.00159
P1 0.00113 -0.00064 0.00355
P2 -0.02609 0.12124 -0.08598
P3 0.01191 -0.01685 -0.02561
P4 0.00111 0.00161 -0.00276
P5 0.00085 0.00287 0.00101
P6 0.00392 -0.00554 0.00611
P7 0.00266 -0.00892 -0.00410
P8 -0.00050 -0.00022 0.00074
P9 0.00242 -0.00051 0.00261
P10 0.00510 -0.01687 -0.00391
P11 0.00789 0.07266 -0.01329
P12 -0.00177 -0.00413 -0.00265
O1 -0.00101 0.00282 0.00019
O2 -0.01741 0.05898 -0.01380
O3 -0.00510 0.00309 -0.00239
O4 0.00006 -0.00077 -0.00194
O5 -0.00030 -0.00124 0.00007
O6 -0.01132 -0.00606 -0.01006
O7 0.02850 -0.00891 0.01141
O8 -0.00138 0.00000 0.00029
O9 0.00057 -0.00010 -0.00087
O10 -0.00159 -0.00902 -0.01103
O11 -0.00247 0.00355 0.00731
O12 0.00018 -0.00138 0.00079
O13 0.00019 -0.00125 0.00040
O14 -0.00073 0.00389 0.00213
O15 -0.00335 0.00616 -0.00075
O16 0.00033 -0.00031 -0.00096
O17 0.00000 0.00096 -0.00039
O18 -0.00121 0.00158 -0.00093
O19 0.00170 0.00625 0.00495
O20 0.00022 0.00025 -0.00124
O21 -0.00010 -0.00087 0.00072
O22 -0.00191 0.00244 -0.00178
O23 -0.00053 0.00265 -0.00005
O24 -0.00023 0.00045 -0.00141
O25 -0.00092 -0.00026 -0.00007
O26 -0.03321 0.01321 0.00985
O27 0.08186 -0.23971 0.15183
O28 -0.00137 0.00059 0.00095
O29 -0.00137 0.00026 -0.00100
O30 -0.00272 0.00769 0.00405
O31 -0.00019 0.00235 0.00057
O32 0.00103 0.00073 -0.00060
O33 0.00038 0.00147 -0.00050
O34 -0.00190 0.00313 0.00416
O35 -0.03111 0.00453 -0.02944
O36 0.00106 0.00077 -0.00025

O27 moved by -0.00086 -0.01498 0.00000; energy -94700.643455
Rb1 0.00005 -0.00155 -0.00106
Rb2 -0.00008 -0.00353 0.00114
Rb3 0.00081 0.00122 0.00145
Rb4 0.00131 0.00490 -0.00173
Tl1 0.00085 -0.00361 -0.00135
Tl2 0.00057 -0.00242 0.00199
Tl3 -0.00134 0.00168 -0.00231
Tl4 -0.00066 0.00179 -0.00043
K1 0.00038 -0.00134 0.00008
K2 0.00097 0.00321 -0.00092
K3 -0.00033 0.00099 0.00063
K4 -0.00054 0.00047 -0.00226
P1 0.00105 -0.00103 -0.00063
P2 0.02673 -0.11960 0.08402
P3 -0.01300 0.01709 0.02067
P4 0.00002 -0.00148 -0.00435
P5 0.00022 -0.00175 0.00112
P6 -0.00163 0.01010 0.00187
P7 -0.00602 0.00456 -0.00242
P8 0.00019 -0.00007 -0.00351
P9 0.00179 0.00276 0.00137
P10 -0.00142 0.01553 0.00798
P11 -0.00969 -0.07585 0.00842
P12 -0.00063 -0.00153 -0.00388
O1 -0.00045 0.00231 0.00169
O2 0.01264 -0.05533 0.01200
O3 0.00610 -0.00563 -0.00053
O4 -0.00004 0.00129 0.00032
O5 0.00036 0.00127 0.00078
O6 0.01195 0.00601 0.00964
O7 -0.02831 0.00917 -0.01129
O8 -0.00058 0.00128 0.00185
O9 -0.00010 0.00035 0.00152
O10 0.00263 0.00921 0.00990
O11 0.00214 -0.00244 -0.00611
O12 -0.00004 0.00095 0.00127
O13 -0.00016 -0.00023 0.00044
O14 0.00135 -0.00573 -0.00232
O15 0.00322 -0.00202 0.00256
O16 0.00003 0.00121 0.00040
O17 -0.00036 0.00060 0.00020
O18 0.00019 -0.00223 0.00002
O19 -0.00013 -0.00840 -0.00349
O20 0.00010 -0.00043 -0.00024
O21 0.00034 0.00073 -0.00061
O22 0.00129 -0.00265 0.00101
O23 0.00085 -0.00230 0.00026
O24 -0.00137 -0.00038 0.00133
O25 0.00007 -0.00151 0.00180
O26 0.03129 -0.01222 -0.01027
O27 -0.07827 0.23748 -0.14243
O28 -0.00135 -0.00116 0.00097
O29 0.00004 -0.00041 0.00058
O30 0.00190 -0.00874 -0.00449
O31 0.00048 -0.00200 0.00014
O32 0.00011 -0.00005 0.00121
O33 0.00008 -0.00133 0.00010
O34 0.00257 -0.00238 -0.00387
O35 0.03155 -0.00465 0.02946
O36 0.00033 -0.00021 0.00032

O27 moved by 0.00156 0.00092 0.01489; energy -94700.642599
Rb1 0.00041 0.00046 0.00205
Rb2 -0.00267 -0.00103 0.00376
Rb3 0.00003 -0.00224 0.00060
Rb4 0.00192 0.00431 0.00059
Tl1 0.00103 -0.00401 -0.00715
Tl2 -0.00215 -0.00573 0.00000
Tl3 -0.00228 0.00325 -0.00433
Tl4 -0.00048 0.00099 -0.00164
K1 0.00126 -0.00304 -0.00337
K2 0.00060 0.00152 0.00006
K3 -0.00010 0.00028 -0.00051
K4 -0.00157 0.00233 -0.00441
P1 0.00089 -0.00080 -0.00442
P2 0.04643 -0.06459 0.18004
P3 -0.00514 0.00575 0.02003
P4 -0.00019 -0.00191 -0.00996
P5 -0.00062 -0.00235 -0.00432
P6 -0.00079 0.00642 0.00622
P7 -0.00374 0.00079 0.00107
P8 0.00038 -0.00019 -0.00720
P9 0.00112 0.00220 -0.00153
P10 0.00443 0.00314 0.00972
P11 0.06289 -0.01043 0.09513
P12 -0.00038 -0.00188 -0.00737
O1 0.00023 0.00183 0.00349
O2 -0.00003 -0.02071 -0.01539
O3 0.00188 -0.00326 -0.00430
O4 -0.00008 0.00254 0.00249
O5 0.00135 0.00141 0.00283
O6 0.03119 -0.01643 0.01213
O7 0.03018 0.00966 -0.01079
O8 -0.00035 0.00142 0.00523
O9 -0.00048 -0.00102 0.00332
O10 0.00323 -0.02514 0.04928
O11 -0.00111 0.00707 -0.00518
O12 -0.00064 0.00075 0.00416
O13 0.00103 -0.00099 0.00331
O14 0.00113 -0.00343 -0.00304
O15 0.00000 0.00122 -0.00187
O16 -0.00038 0.00222 0.00301
O17 -0.00004 0.00143 0.00171
O18 0.00004 -0.00130 -0.00151
O19 0.00050 -0.00434 -0.00385
O20 0.00031 -0.00026 0.00087
O21 0.00058 0.00046 0.00228
O22 0.00114 -0.00258 -0.00103
O23 0.00064 -0.00030 -0.00172
O24 -0.00246 -0.00125 0.00303
O25 0.00082 -0.00186 0.00350
O26 -0.01057 0.00153 -0.01502
O27 -0.20334 0.14743 -0.33734
O28 -0.00142 -0.00020 0.00262
O29 0.00058 -0.00068 0.00193
O30 -0.00339 0.00086 -0.00272
O31 0.00060 -0.00089 -0.00241
O32 -0.00022 0.00016 0.00303
O33 -0.00009 -0.00136 0.00126
O34 0.00155 -0.00019 -0.00220
O35 0.04678 -0.02787 0.03335
O36 -0.00040 0.00083 0.00250

O27 moved by -0.00156 -0.00092 -0.01489; energy -94700.642511
Rb1 -0.00095 -0.00109 -0.00211
Rb2 0.00260 0.00087 -0.00353
Rb3 0.00019 0.00162 -0.00055
Rb4 -0.00138 -0.00405 -0.00104
Tl1 -0.00131 0.00347 0.00691
Tl2 0.00215 0.00542 0.00005
Tl3 0.00190 -0.00323 0.00469
Tl4 0.00023 -0.00035 0.00146
K1 -0.00160 0.00336 0.00352
K2 -0.00033 -0.00142 0.00010
K3 -0.00014 -0.00004 0.00038
K4 0.00131 -0.00240 0.00376
P1 0.00129 -0.00086 0.00737
P2 -0.04888 0.07490 -0.18773
P3 0.00387 -0.00539 -0.02460
P4 0.00135 0.00207 0.00288
P5 0.00169 0.00347 0.00649
P6 0.00305 -0.00187 0.00171
P7 0.00040 -0.00516 -0.00757
P8 -0.00071 -0.00011 0.00446
P9 0.00309 0.00004 0.00553
P10 -0.00065 -0.00465 -0.00570
P11 -0.05896 0.00639 -0.09914
P12 -0.00202 -0.00377 0.00082
O1 -0.00169 0.00330 -0.00161
O2 -0.00429 0.02201 0.01461
O3 -0.00079 0.00070 0.00137
O4 0.00010 -0.00204 -0.00412
O5 -0.00129 -0.00137 -0.00199
O6 -0.03129 0.01690 -0.01262
O7 -0.03014 -0.00927 0.01042
O8 -0.00163 -0.00015 -0.00311
O9 0.00095 0.00127 -0.00269
O10 -0.00203 0.02652 -0.05262
O11 0.00078 -0.00597 0.00629
O12 0.00078 -0.00120 -0.00209
O13 -0.00101 -0.00048 -0.00247
O14 -0.00051 0.00160 0.00286
O15 -0.00018 0.00295 0.00365
O16 0.00074 -0.00131 -0.00359
O17 -0.00031 0.00013 -0.00192
O18 -0.00105 0.00066 0.00062
O19 0.00105 0.00213 0.00524
O20 0.00002 0.00010 -0.00236
O21 -0.00033 -0.00059 -0.00219
O22 -0.00174 0.00237 0.00030
O23 -0.00032 0.00065 0.00192
O24 0.00088 0.00135 -0.00312
O25 -0.00168 0.00010 -0.00180
O26 0.00786 -0.00042 0.01498
O27 0.20482 -0.15629 0.35233
O28 -0.00130 -0.00037 -0.00070
O29 -0.00191 0.00053 -0.00235
O30 0.00249 -0.00169 0.00242
O31 -0.00031 0.00124 0.00311
O32 0.00136 0.00051 -0.00241
O33 0.00055 0.00151 -0.00167
O34 -0.00093 0.00096 0.00257
O35 -0.04558 0.02672 -0.03297
O36 0.00179 -0.00027 -0.00242

O28 moved by 0.01500 -0.00001 0.00000; energy -94700.643757
Rb1 -0.00055 -0.00015 -0.00038
Rb2 -0.00028 0.00005 0.00018
Rb3 0.00023 0.00004 0.00054
Rb4 0.00066 -0.00027 -0.00040
Tl1 0.00036 -0.00069 -0.00040
Tl2 -0.00060 0.00059 0.00094
Tl3 -0.00169 -0.00106 0.00309
Tl4 -0.00637 0.00173 0.00025
K1 0.00051 -0.00076 -0.00078
K2 0.00103 -0.00032 0.00019
K3 -0.00290 -0.00088 -0.00095
K4 0.00015 -0.00201 0.00075
P1 -0.00182 0.00689 0.00050
P2 0.00254 -0.00036 0.00220
P3 -0.00033 0.00050 -0.00216
P4 -0.00093 0.00225 -0.00353
P5 -0.00140 0.00308 0.00220
P6 0.00046 0.00235 0.00505
P7 -0.00205 -0.00243 -0.00228
P8 -0.00696 0.01160 -0.01836
P9 0.09521 -0.03309 -0.06549
P10 0.00245 -0.00062 0.00215
P11 0.00013 -0.00133 -0.00217
P12 0.08838 0.06121 0.00541
O1 -0.00777 -0.01370 0.00507
O2 -0.00235 0.00054 -0.00056
O3 0.00051 -0.00124 -0.00187
O4 0.00080 -0.00200 -0.00216
O5 -0.00009 -0.00018 -0.00009
O6 0.00034 -0.00026 -0.00018
O7 -0.00007 0.00000 0.00004
O8 -0.00070 0.00026 0.00095
O9 0.00053 -0.00151 0.00168
O10 0.00005 0.00030 -0.00035
O11 -0.00008 0.00044 0.00063
O12 0.00086 -0.00072 0.00099
O13 0.00138 -0.00175 0.00096
O14 0.00051 -0.00114 -0.00066
O15 -0.00016 0.00216 0.00069
O16 0.00061 -0.00371 -0.00031
O17 -0.01063 0.01774 0.01080
O18 -0.00008 -0.00017 -0.00072
O19 0.00054 -0.00126 0.00047
O20 0.00545 -0.00056 0.00202
O21 0.00046 -0.00130 -0.00074
O22 0.00045 -0.00024 -0.00102
O23 0.00053 0.00027 -0.00049
O24 0.00095 -0.00360 0.00449
O25 0.03221 -0.03543 -0.01111
O26 -0.00120 0.00020 -0.00022
O27 -0.00084 0.00106 0.00075
O28 -0.19244 -0.01269 0.07522
O29 0.00566 -0.00696 0.00322
O30 -0.00080 -0.00053 -0.00043
O31 0.00036 0.00038 -0.00016
O32 0.01812 0.04119 0.01176
O33 -0.01104 -0.00407 -0.00913
O34 0.00078 0.00005 0.00017
O35 -0.00031 0.00016 -0.00020
O36 -0.00878 -0.01804 -0.01602

O28 moved by -0.01500 0.00001 0.00000; energy -94700.643789
Rb1 0.00003 -0.00048 0.00035
Rb2 0.00024 -0.00022 0.00004
Rb3 0.00000 -0.00069 -0.00050
Rb4 -0.00014 0.00055 -0.00007
Tl1 -0.00062 0.00015 0.00015
Tl2 0.00057 -0.00096 -0.00085
Tl3 0.00134 0.00107 -0.00272
Tl4 0.00611 -0.00111 -0.00045
K1 -0.00082 0.00104 0.00091
K2 -0.00076 0.00044 -0.00002
K3 0.00266 0.00113 0.00084
K4 -0.00044 0.00197 -0.00143
P1 0.00376 -0.00864 0.00235
P2 0.00153 -0.00041 0.00229
P3 -0.00094 -0.00010 -0.00237
P4 0.00205 -0.00209 -0.00358
P5 0.00245 -0.00192 -0.00006
P6 0.00178 0.00225 0.00288
P7 -0.00135 -0.00189 -0.00423
P8 0.00666 -0.01185 0.01540
P9 -0.09242 0.03403 0.06820
P10 0.00141 -0.00049 0.00199
P11 -0.00020 -0.00168 -0.00231
P12 -0.09265 -0.06704 -0.01181
O1 0.00652 0.01866 -0.00322
O2 -0.00207 0.00067 -0.00051
O3 0.00060 -0.00135 -0.00105
O4 -0.00074 0.00251 0.00055
O5 0.00014 0.00021 0.00094
O6 0.00075 0.00026 0.00000
O7 0.00015 0.00035 0.00002
O8 -0.00126 0.00100 0.00119
O9 -0.00002 0.00177 -0.00102
O10 0.00087 0.00013 -0.00068
O11 -0.00022 0.00063 0.00045
O12 -0.00071 0.00028 0.00108
O13 -0.00135 0.00026 -0.00011
O14 0.00012 -0.00072 0.00046
O15 0.00002 0.00194 0.00113
O16 -0.00027 0.00457 -0.00023
O17 0.01026 -0.01643 -0.01105
O18 -0.00092 -0.00049 -0.00018
O19 0.00100 -0.00099 0.00091
O20 -0.00510 0.00039 -0.00347
O21 -0.00021 0.00116 0.00085
O22 -0.00105 0.00002 0.00029
O23 -0.00021 0.00007 0.00070
O24 -0.00254 0.00363 -0.00450
O25 -0.03188 0.03260 0.01235
O26 -0.00109 0.00051 -0.00007
O27 -0.00056 0.00107 0.00084
O28 0.19130 0.01386 -0.07182
O29 -0.00711 0.00699 -0.00373
O30 -0.00014 -0.00037 0.00007
O31 -0.00005 -0.00005 0.00085
O32 -0.01634 -0.03950 -0.01091
O33 0.01134 0.00435 0.00871
O34 -0.00013 0.00067 0.00012
O35 0.00044 -0.00035 -0.00029
O36 0.01024 0.01862 0.01632

O28 moved by 0.00086 0.01498 0.00000; energy -94700.641120
Rb1 0.00016 -0.00156 0.00090
Rb2 0.00008 -0.00166 -0.00024
Rb3 0.00100 -0.00067 -0.00330
Rb4 -0.00043 0.00215 -0.00065
Tl1 -0.00125 -0.01033 -0.00116
Tl2 0.00208 -0.00383 -0.00411
Tl3 -0.00062 0.00240 0.00693
Tl4 -0.00047 0.00774 -0.00058
K1 -0.00134 -0.00507 -0.00065
K2 -0.00067 0.00390 -0.00133
K3 -0.00274 0.00204 -0.00315
K4 -0.00218 -0.00342 0.00559
P1 0.03902 -0.00290 0.01514
P2 0.00002 -0.00275 0.00231
P3 -0.00139 0.00102 -0.00659
P4 0.00163 -0.01262 -0.00176
P5 0.00458 -0.01094 -0.00009
P6 0.00162 0.00506 0.00212
P7 -0.00162 0.00104 -0.00500
P8 0.01153 -0.01444 0.01699
P9 -0.00623 0.12081 0.05834
P10 0.00082 -0.00196 -0.00243
P11 0.00008 -0.00402 -0.00450
P12 0.06358 0.25911 0.06137
O1 -0.02405 0.05979 -0.02181
O2 -0.00191 0.00192 0.00087
O3 0.00149 -0.00223 0.00027
O4 -0.00458 0.00709 0.00124
O5 0.00018 0.00465 -0.00070
O6 0.00158 0.00220 0.00026
O7 0.00031 0.00174 0.00060
O8 -0.00093 0.00617 0.00009
O9 -0.00417 0.00514 -0.00673
O10 0.00065 0.00205 -0.00094
O11 0.00024 0.00079 0.00333
O12 -0.00021 0.00287 0.00045
O13 -0.00314 0.00402 -0.00260
O14 0.00013 -0.00263 0.00019
O15 0.00076 0.00105 0.00266
O16 -0.00230 0.00818 0.00074
O17 -0.00080 0.06095 0.05128
O18 -0.00072 -0.00143 0.00023
O19 0.00112 -0.00174 0.00236
O20 -0.00440 -0.00053 -0.00516
O21 -0.00103 0.00447 0.00039
O22 -0.00016 -0.00255 0.00031
O23 0.00008 -0.00264 0.00130
O24 -0.00643 0.00281 -0.00800
O25 -0.03893 0.01447 0.00575
O26 -0.00134 0.00249 0.00176
O27 -0.00066 0.00194 0.00082
O28 -0.03178 -0.54909 -0.21317
O29 -0.00755 -0.00483 -0.00365
O30 0.00053 -0.00009 0.00189
O31 -0.00032 -0.00140 0.00181
O32 0.03059 0.02647 0.00635
O33 -0.00611 -0.01877 0.00690
O34 0.00038 0.00049 0.00215
O35 -0.00074 0.00178 0.00094
O36 -0.00303 0.03532 0.03368

O28 moved by -0.00086 -0.01498 0.00000; energy -94700.641268
Rb1 -0.00068 0.00090 -0.00091
Rb2 -0.00012 0.00147 0.00046
Rb3 -0.00078 -0.00001 0.00331
Rb4 0.00093 -0.00182 0.00015
Tl1 0.00098 0.00976 0.00095
Tl2 -0.00207 0.00339 0.00410
Tl3 0.00026 -0.00231 -0.00647
Tl4 0.00020 -0.00700 0.00041
K1 0.00100 0.00529 0.00077
K2 0.00094 -0.00373 0.00150
K3 0.00248 -0.00181 0.00299
K4 0.00187 0.00325 -0.00621
P1 -0.03611 0.00136 -0.01199
P2 0.00403 0.00195 0.00218
P3 0.00012 -0.00065 0.00203
P4 -0.00045 0.01261 -0.00535
P5 -0.00346 0.01192 0.00220
P6 0.00063 -0.00043 0.00580
P7 -0.00177 -0.00530 -0.00155
P8 -0.01173 0.01395 -0.01950
P9 0.01384 -0.12269 -0.06167
P10 0.00301 0.00085 0.00652
P11 -0.00016 0.00099 0.00001
P12 -0.05792 -0.23664 -0.05810
O1 0.02195 -0.05232 0.02266
O2 -0.00250 -0.00068 -0.00193
O3 -0.00038 -0.00035 -0.00319
O4 0.00450 -0.00650 -0.00282
O5 -0.00012 -0.00457 0.00154
O6 -0.00048 -0.00217 -0.00043
O7 -0.00022 -0.00137 -0.00054
O8 -0.00104 -0.00484 0.00205
O9 0.00452 -0.00486 0.00724
O10 0.00027 -0.00160 -0.00010
O11 -0.00053 0.00029 -0.00224
O12 0.00035 -0.00327 0.00163
O13 0.00312 -0.00544 0.00341
O14 0.00050 0.00075 -0.00039
O15 -0.00089 0.00302 -0.00082
O16 0.00263 -0.00716 -0.00128
O17 0.00014 -0.06124 -0.05293
O18 -0.00029 0.00076 -0.00113
O19 0.00044 -0.00050 -0.00095
O20 0.00466 0.00036 0.00362
O21 0.00127 -0.00454 -0.00027
O22 -0.00043 0.00231 -0.00104
O23 0.00023 0.00294 -0.00106
O24 0.00485 -0.00270 0.00790
O25 0.03812 -0.01580 -0.00428
O26 -0.00094 -0.00177 -0.00204
O27 -0.00074 0.00019 0.00077
O28 0.01746 0.52171 0.21234
O29 0.00616 0.00449 0.00321
O30 -0.00146 -0.00080 -0.00222
O31 0.00062 0.00171 -0.00109
O32 -0.02828 -0.02521 -0.00553
O33 0.00627 0.01910 -0.00643
O34 0.00027 0.00022 -0.00185
O35 0.00088 -0.00196 -0.00143
O36 0.00411 -0.03353 -0.03201

O28 moved by 0.00156 0.00092 0.01489; energy -94700.642594
Rb1 -0.00014 -0.00048 -0.00036
Rb2 0.00000 -0.00061 -0.00088
Rb3 0.00131 -0.00234 -0.00362
Rb4 -0.00151 0.00274 -0.00345
Tl1 -0.00059 -0.00487 -0.00055
Tl2 0.00227 -0.00373 -0.00462
Tl3 0.00218 0.00438 0.00511
Tl4 0.00247 0.00257 0.00083
K1 -0.00124 -0.00308 0.00041
K2 -0.00154 0.00195 -0.00522
K3 -0.00227 0.00013 -0.00072
K4 -0.00004 0.00165 0.00309
P1 0.00559 0.00034 0.00932
P2 0.00005 -0.00166 -0.00042
P3 -0.00228 -0.00081 -0.00760
P4 0.00138 -0.00417 0.00061
P5 0.00260 -0.00360 0.00366
P6 0.00216 0.00290 -0.00191
P7 -0.00115 0.00034 -0.00877
P8 0.00216 -0.00457 0.02238
P9 -0.03700 0.07775 0.18642
P10 0.00051 -0.00135 -0.00378
P11 -0.00043 -0.00252 -0.00652
P12 0.01332 0.05430 0.08996
O1 -0.00352 -0.00799 -0.01344
O2 -0.00196 0.00222 0.00180
O3 0.00189 -0.00214 0.00165
O4 -0.00027 0.00111 -0.00361
O5 -0.00018 0.00107 -0.00129
O6 0.00165 0.00178 0.00109
O7 0.00032 0.00128 0.00139
O8 -0.00115 0.00260 -0.00115
O9 -0.00009 0.00153 -0.00198
O10 0.00047 0.00095 0.00046
O11 0.00037 0.00070 0.00317
O12 0.00033 0.00084 -0.00076
O13 -0.00174 0.00128 -0.00227
O14 -0.00015 -0.00053 0.00253
O15 0.00091 0.00083 0.00383
O16 -0.00113 0.00186 -0.00353
O17 -0.00331 0.03474 0.01203
O18 -0.00085 -0.00083 0.00171
O19 0.00181 -0.00054 0.00347
O20 -0.00188 -0.00052 -0.00610
O21 -0.00070 0.00257 -0.00105
O22 -0.00194 -0.00116 0.00271
O23 -0.00077 -0.00232 0.00313
O24 0.00675 -0.00680 -0.00519
O25 -0.01845 0.00958 -0.01333
O26 -0.00129 0.00221 0.00238
O27 0.00020 0.00105 0.00236
O28 0.04679 -0.24544 -0.33993
O29 0.00048 -0.00408 -0.00311
O30 0.00062 -0.00001 0.00265
O31 -0.00012 -0.00135 0.00324
O32 0.01763 0.02032 -0.01401
O33 -0.02217 0.01098 0.05074
O34 -0.00018 0.00082 0.00271
O35 -0.00047 0.00003 0.00190
O36 -0.00572 0.05805 0.03246

O28 moved by -0.00156 -0.00092 -0.01489; energy -94700.642500
Rb1 -0.00039 -0.00015 0.00035
Rb2 -0.00005 0.00045 0.00110
Rb3 -0.00111 0.00172 0.00370
Rb4 0.00207 -0.00251 0.00300
Tl1 0.00034 0.00442 0.00030
Tl2 -0.00229 0.00335 0.00471
Tl3 -0.00259 -0.00446 -0.00484
Tl4 -0.00269 -0.00197 -0.00096
K1 0.00093 0.00339 -0.00026
K2 0.00180 -0.00184 0.00538
K3 0.00206 0.00010 0.00058
K4 -0.00024 -0.00171 -0.00379
P1 -0.00383 -0.00194 -0.00656
P2 0.00403 0.00091 0.00494
P3 0.00104 0.00124 0.00310
P4 -0.00025 0.00440 -0.00772
P5 -0.00156 0.00478 -0.00156
P6 0.00008 0.00170 0.00990
P7 -0.00225 -0.00468 0.00231
P8 -0.00253 0.00430 -0.02524
P9 0.04825 -0.08675 -0.19505
P10 0.00334 0.00023 0.00800
P11 0.00036 -0.00048 0.00206
P12 -0.01533 -0.05706 -0.09654
O1 0.00226 0.01262 0.01561
O2 -0.00246 -0.00103 -0.00290
O3 -0.00080 -0.00044 -0.00460
O4 0.00033 -0.00065 0.00197
O5 0.00024 -0.00105 0.00216
O6 -0.00056 -0.00179 -0.00128
O7 -0.00023 -0.00095 -0.00134
O8 -0.00081 -0.00136 0.00330
O9 0.00060 -0.00134 0.00272
O10 0.00045 -0.00053 -0.00150
O11 -0.00067 0.00035 -0.00211
O12 -0.00018 -0.00130 0.00283
O13 0.00179 -0.00279 0.00314
O14 0.00079 -0.00134 -0.00276
O15 -0.00105 0.00328 -0.00205
O16 0.00151 -0.00098 0.00299
O17 0.00283 -0.03449 -0.01257
O18 -0.00016 0.00018 -0.00263
O19 -0.00029 -0.00172 -0.00211
O20 0.00224 0.00036 0.00464
O21 0.00096 -0.00273 0.00120
O22 0.00134 0.00095 -0.00347
O23 0.00111 0.00268 -0.00294
O24 -0.00831 0.00681 0.00516
O25 0.01779 -0.01133 0.01534
O26 -0.00099 -0.00151 -0.00270
O27 -0.00161 0.00107 -0.00078
O28 -0.05757 0.25400 0.35621
O29 -0.00174 0.00396 0.00276
O30 -0.00156 -0.00089 -0.00303
O31 0.00042 0.00169 -0.00255
O32 -0.01659 -0.01983 0.01426
O33 0.02363 -0.01096 -0.05352
O34 0.00084 -0.00011 -0.00247
O35 0.00061 -0.00022 -0.00240
O36 0.00668 -0.05609 -0.03149

O29 moved by 0.01500 -0.00001 0.00000; energy -94700.643390
Rb1 -0.00027 -0.00057 -0.00026
Rb2 0.00088 -0.00018 0.00087
Rb3 -0.00026 -0.00058 0.00037
Rb4 -0.00052 0.00044 0.00225
Tl1 -0.00192 -0.00147 0.00106
Tl2 0.00060 -0.00022 -0.00111
Tl3 -0.00303 0.00089 0.00223
Tl4 0.00201 0.00049 0.00173
K1 -0.00107 -0.00038 -0.00072
K2 -0.00029 0.00033 -0.00051
K3 0.00144 -0.00010 0.00029
K4 0.00014 -0.00001 -0.00089
P1 0.21238 0.24758 0.00197
P2 0.00179 -0.00032 0.00143
P3 0.00012 -0.00019 -0.00168
P4 0.00017 -0.00263 -0.00614
P5 0.00259 0.00041 0.00131
P6 0.00143 0.00148 0.00535
P7 -0.00079 -0.00083 -0.00584
P8 -0.00235 -0.00067 -0.00177
P9 -0.00398 0.00814 0.00711
P10 0.00040 -0.00037 0.00141
P11 -0.00001 0.00028 -0.00438
P12 -0.02037 0.01516 -0.03070
O1 0.05383 0.03205 0.02467
O2 -0.00226 0.00071 -0.00048
O3 0.00001 -0.00083 -0.00210
O4 -0.00974 -0.00315 -0.00335
O5 -0.00042 -0.00152 -0.00043
O6 0.00080 0.00017 0.00007
O7 -0.00039 -0.00067 0.00031
O8 -0.00243 0.00126 0.00153
O9 -0.01084 0.01625 -0.00202
O10 0.00045 0.00027 0.00001
O11 -0.00043 0.00098 0.00015
O12 -0.00025 0.00019 0.00216
O13 -0.00119 0.00045 0.00037
O14 0.00002 -0.00094 0.00039
O15 0.00048 0.00162 0.00181
O16 0.00023 0.00054 -0.00027
O17 -0.00009 -0.00024 -0.00106
O18 -0.00043 0.00018 -0.00103
O19 0.00051 -0.00118 0.00050
O20 0.00099 0.00078 -0.00078
O21 0.00003 0.00021 -0.00017
O22 -0.00137 0.00090 -0.00131
O23 -0.00003 0.00035 0.00196
O24 0.00008 -0.00015 0.00027
O25 0.00257 -0.00178 0.00105
O26 -0.00109 0.00008 0.00026
O27 0.00035 0.00030 0.00197
O28 0.00506 -0.00756 0.00189
O29 -0.24280 -0.29771 -0.01009
O30 0.00044 -0.00028 -0.00006
O31 -0.00079 -0.00063 0.00111
O32 0.01087 -0.00206 0.00216
O33 0.00468 0.00024 -0.00283
O34 0.00108 -0.00078 -0.00023
O35 0.00233 -0.00353 0.00319
O36 0.00067 -0.00119 0.00701

O29 moved by -0.01500 0.00001 0.00000; energy -94700.643422
Rb1 -0.00025 -0.00006 0.00025
Rb2 -0.00094 0.00002 -0.00067
Rb3 0.00047 -0.00006 -0.00033
Rb4 0.00110 -0.00017 -0.00273
Tl1 0.00170 0.00093 -0.00132
Tl2 -0.00062 -0.00017 0.00121
Tl3 0.00239 -0.00082 -0.00193
Tl4 -0.00229 0.00015 -0.00192
K1 0.00074 0.00064 0.00084
K2 0.00055 -0.00020 0.00068
K3 -0.00169 0.00033 -0.00043
K4 -0.00042 -0.00002 0.00021
P1 -0.20877 -0.23682 0.00119
P2 0.00228 -0.00045 0.00309
P3 -0.00138 0.00060 -0.00286
P4 0.00104 0.00306 -0.00090
P5 -0.00161 0.00071 0.00079
P6 0.00082 0.00314 0.00261
P7 -0.00263 -0.00350 -0.00061
P8 0.00202 0.00041 -0.00103
P9 0.00821 -0.00582 -0.00314
P10 0.00345 -0.00075 0.00278
P11 -0.00006 -0.00332 -0.00005
P12 0.01799 -0.02057 0.02393
O1 -0.05365 -0.02582 -0.02214
O2 -0.00216 0.00051 -0.00060
O3 0.00110 -0.00175 -0.00083
O4 0.00963 0.00302 0.00147
O5 0.00050 0.00159 0.00129
O6 0.00029 -0.00016 -0.00025
O7 0.00048 0.00103 -0.00026
O8 0.00039 -0.00003 0.00060
O9 0.01090 -0.01619 0.00270
O10 0.00047 0.00016 -0.00105
O11 0.00013 0.00008 0.00093
O12 0.00041 -0.00068 -0.00014
O13 0.00127 -0.00199 0.00051
O14 0.00062 -0.00094 -0.00061
O15 -0.00062 0.00249 -0.00002
O16 0.00013 0.00036 -0.00028
O17 -0.00028 0.00177 0.00087
O18 -0.00058 -0.00084 0.00012
O19 0.00103 -0.00108 0.00088
O20 -0.00066 -0.00096 -0.00069
O21 0.00023 -0.00034 0.00030
O22 0.00077 -0.00114 0.00057
O23 0.00037 -0.00002 -0.00179
O24 -0.00168 0.00022 -0.00033
O25 -0.00341 -0.00001 0.00070
O26 -0.00120 0.00062 -0.00058
O27 -0.00178 0.00184 -0.00040
O28 -0.00771 0.00689 0.00009
O29 0.23908 0.28454 0.00919
O30 -0.00138 -0.00061 -0.00030
O31 0.00111 0.00097 -0.00043
O32 -0.00971 0.00270 -0.00148
O33 -0.00423 -0.00016 0.00244
O34 -0.00041 0.00148 0.00048
O35 -0.00224 0.00341 -0.00375
O36 0.00067 0.00174 -0.00686

O29 moved by 0.00086 0.01498 0.00000; energy -94700.639962
Rb1 -0.00009 -0.00154 -0.00021
Rb2 0.00146 -0.00156 0.00254
Rb3 -0.00021 -0.00166 -0.00021
Rb4 0.00062 0.00393 -0.00063
Tl1 -0.00366 -0.00561 0.00048
Tl2 -0.00009 0.00134 -0.00157
Tl3 -0.00732 0.00825 -0.00178
Tl4 -0.00107 0.00478 0.00636
K1 -0.00009 0.00052 -0.00118
K2 -0.00027 0.00026 0.00037
K3 -0.00033 -0.00050 -0.00022
K4 0.00001 -0.00228 -0.00005
P1 0.28413 0.60383 -0.00161
P2 0.00184 -0.00238 0.00225
P3 0.00008 -0.00230 -0.00259
P4 -0.00287 -0.02833 -0.01089
P5 0.00677 -0.00715 0.00174
P6 0.00165 0.00150 0.00640
P7 -0.00125 0.00247 -0.00591
P8 -0.00339 -0.00741 -0.00016
P9 0.00537 -0.00247 0.00195
P10 0.00081 0.00162 0.00308
P11 -0.00043 -0.00102 0.00018
P12 -0.00610 0.01867 -0.01453
O1 0.02159 -0.00342 0.01247
O2 -0.00238 0.00217 0.00011
O3 -0.00018 -0.00042 -0.00241
O4 0.01031 0.05563 0.02772
O5 -0.00091 0.00077 -0.00021
O6 0.00082 0.00052 -0.00028
O7 -0.00020 0.00037 -0.00073
O8 0.00353 0.00618 0.00286
O9 0.02211 0.03418 -0.01367
O10 0.00052 0.00081 -0.00020
O11 -0.00082 0.00281 0.00050
O12 -0.00205 0.00524 0.00699
O13 -0.00431 0.00610 -0.00185
O14 0.00001 -0.00187 -0.00006
O15 0.00079 0.00075 0.00173
O16 -0.00025 0.00539 0.00160
O17 -0.00132 0.00423 0.00008
O18 -0.00054 0.00045 -0.00152
O19 0.00074 -0.00031 0.00094
O20 0.00207 0.00292 -0.00250
O21 0.00025 0.00352 -0.00102
O22 -0.00113 0.00109 -0.00174
O23 0.00159 -0.00174 0.00304
O24 0.00011 0.00151 -0.00064
O25 -0.00005 0.00119 -0.00047
O26 -0.00084 -0.00144 -0.00166
O27 -0.00058 0.00134 0.00023
O28 -0.00794 -0.00493 -0.00201
O29 -0.32212 -0.69179 -0.01483
O30 0.00026 -0.00102 -0.00017
O31 -0.00080 -0.00228 0.00078
O32 0.00532 -0.00378 0.00261
O33 -0.00283 -0.00042 0.00047
O34 0.00146 -0.00244 -0.00165
O35 0.00156 -0.00103 -0.00111
O36 0.00068 -0.00327 0.00280

O29 moved by -0.00086 -0.01498 0.00000; energy -94700.640234
Rb1 -0.00043 0.00090 0.00019
Rb2 -0.00149 0.00139 -0.00231
Rb3 0.00043 0.00100 0.00026
Rb4 -0.00008 -0.00365 0.00011
Tl1 0.00334 0.00505 -0.00073
Tl2 0.00006 -0.00170 0.00163
Tl3 0.00687 -0.00830 0.00211
Tl4 0.00082 -0.00420 -0.00656
K1 -0.00022 -0.00023 0.00131
K2 0.00053 -0.00014 -0.00019
K3 0.00000 0.00022 -0.00011
K4 -0.00029 0.00223 -0.00064
P1 -0.25032 -0.55491 0.00543
P2 0.00222 0.00162 0.00224
P3 -0.00134 0.00268 -0.00191
P4 0.00393 0.02822 0.00377
P5 -0.00564 0.00828 0.00037
P6 0.00059 0.00310 0.00157
P7 -0.00214 -0.00679 -0.00062
P8 0.00312 0.00709 -0.00266
P9 -0.00117 0.00459 0.00204
P10 0.00304 -0.00273 0.00107
P11 0.00036 -0.00195 -0.00468
P12 0.00380 -0.02442 0.00812
O1 -0.02314 0.00823 -0.01067
O2 -0.00204 -0.00096 -0.00120
O3 0.00128 -0.00215 -0.00053
O4 -0.01001 -0.05368 -0.02839
O5 0.00094 -0.00077 0.00106
O6 0.00027 -0.00052 0.00011
O7 0.00028 -0.00004 0.00079
O8 -0.00541 -0.00486 -0.00071
O9 -0.02093 -0.03306 0.01367
O10 0.00040 -0.00038 -0.00083
O11 0.00053 -0.00174 0.00055
O12 0.00216 -0.00559 -0.00482
O13 0.00430 -0.00753 0.00268
O14 0.00062 0.00000 -0.00015
O15 -0.00092 0.00335 0.00009
O16 0.00059 -0.00447 -0.00214
O17 0.00099 -0.00264 -0.00028
O18 -0.00047 -0.00109 0.00060
O19 0.00081 -0.00193 0.00043
O20 -0.00177 -0.00310 0.00105
O21 -0.00001 -0.00365 0.00114
O22 0.00053 -0.00130 0.00098
O23 -0.00127 0.00210 -0.00284
O24 -0.00172 -0.00141 0.00059
O25 -0.00084 -0.00294 0.00219
O26 -0.00145 0.00214 0.00136
O27 -0.00082 0.00077 0.00137
O28 0.00526 0.00443 0.00398
O29 0.28834 0.63983 0.01341
O30 -0.00120 0.00012 -0.00018
O31 0.00110 0.00261 -0.00007
O32 -0.00418 0.00448 -0.00201
O33 0.00330 0.00064 -0.00090
O34 -0.00081 0.00314 0.00192
O35 -0.00140 0.00080 0.00064
O36 0.00071 0.00383 -0.00275

O29 moved by 0.00156 0.00092 0.01489; energy -94700.644436
Rb1 -0.00005 -0.00006 -0.00086
Rb2 -0.00072 0.00131 -0.00141
Rb3 0.00018 -0.00067 -0.00074
Rb4 0.00248 -0.00061 -0.00496
Tl1 0.00144 0.00201 0.00210
Tl2 -0.00052 -0.00086 -0.00263
Tl3 -0.00175 0.00042 0.00517
Tl4 -0.00082 0.00169 0.00337
K1 0.00016 -0.00065 0.00004
K2 0.00062 0.00028 -0.00131
K3 -0.00029 -0.00026 0.00235
K4 -0.00050 0.00040 0.00003
P1 0.04296 0.05903 0.09482
P2 0.00119 0.00014 -0.00069
P3 -0.00202 -0.00022 -0.00556
P4 -0.00329 -0.01610 -0.00432
P5 0.00382 0.00143 0.00544
P6 0.00006 0.00134 -0.00339
P7 -0.00255 -0.00214 -0.01126
P8 0.00182 0.00104 0.00255
P9 0.00240 0.00245 0.01234
P10 0.00339 -0.00125 -0.00483
P11 0.00032 -0.00040 -0.00723
P12 -0.00850 0.00170 -0.00566
O1 0.01941 0.01554 -0.01029
O2 -0.00201 0.00100 0.00088
O3 0.00195 -0.00190 0.00133
O4 0.00686 0.05015 0.00848
O5 -0.00158 -0.00116 -0.00184
O6 0.00104 0.00022 0.00113
O7 -0.00004 -0.00040 0.00145
O8 0.00232 0.00405 0.00047
O9 -0.01590 -0.03942 -0.00338
O10 0.00023 0.00032 0.00079
O11 -0.00005 0.00028 0.00198
O12 -0.00032 0.00292 0.00342
O13 -0.00252 0.00332 -0.00407
O14 0.00006 0.00124 0.00369
O15 0.00118 0.00125 0.00424
O16 -0.00045 -0.00086 -0.00213
O17 -0.00070 0.00003 -0.00250
O18 -0.00004 -0.00083 0.00231
O19 0.00105 -0.00027 0.00217
O20 -0.00077 -0.00138 -0.00284
O21 -0.00024 0.00042 -0.00172
O22 0.00070 -0.00166 0.00372
O23 0.00176 -0.00015 0.00460
O24 -0.00107 -0.00114 -0.00129
O25 -0.00123 -0.00054 -0.00209
O26 -0.00163 0.00203 0.00286
O27 0.00025 0.00017 0.00299
O28 0.00234 -0.00490 -0.00221
O29 -0.05196 -0.08190 -0.09329
O30 -0.00092 -0.00045 0.00223
O31 0.00062 0.00007 0.00327
O32 0.00165 0.00033 -0.00252
O33 -0.00052 0.00289 -0.00381
O34 -0.00176 0.00295 0.00488
O35 -0.00001 -0.00251 0.00310
O36 0.00251 0.00024 0.00065

O29 moved by -0.00156 -0.00092 -0.01489; energy -94700.644437
Rb1 -0.00048 -0.00057 0.00085
Rb2 0.00067 -0.00146 0.00161
Rb3 0.00004 0.00004 0.00077
Rb4 -0.00195 0.00086 0.00447
Tl1 -0.00168 -0.00253 -0.00236
Tl2 0.00049 0.00047 0.00272
Tl3 0.00136 -0.00044 -0.00483
Tl4 0.00045 -0.00112 -0.00312
K1 -0.00047 0.00093 0.00011
K2 -0.00034 -0.00015 0.00148
K3 0.00004 0.00042 -0.00250
K4 0.00021 -0.00042 -0.00070
P1 -0.04293 -0.06475 -0.09301
P2 0.00288 -0.00089 0.00519
P3 0.00075 0.00065 0.00101
P4 0.00442 0.01641 -0.00277
P5 -0.00276 -0.00027 -0.00331
P6 0.00215 0.00329 0.01128
P7 -0.00085 -0.00222 0.00477
P8 -0.00212 -0.00130 -0.00530
P9 0.00183 -0.00022 -0.00838
P10 0.00047 0.00010 0.00897
P11 -0.00038 -0.00261 0.00272
P12 0.00619 -0.00756 -0.00062
O1 -0.02092 -0.01040 0.01177
O2 -0.00240 0.00020 -0.00196
O3 -0.00083 -0.00069 -0.00424
O4 -0.00692 -0.04899 -0.01003
O5 0.00164 0.00118 0.00270
O6 0.00005 -0.00022 -0.00130
O7 0.00013 0.00074 -0.00138
O8 -0.00428 -0.00279 0.00167
O9 0.01640 0.03989 0.00406
O10 0.00069 0.00010 -0.00183
O11 -0.00025 0.00077 -0.00089
O12 0.00047 -0.00336 -0.00136
O13 0.00255 -0.00479 0.00490
O14 0.00058 -0.00310 -0.00389
O15 -0.00132 0.00286 -0.00243
O16 0.00081 0.00175 0.00157
O17 0.00034 0.00153 0.00231
O18 -0.00096 0.00016 -0.00319
O19 0.00049 -0.00199 -0.00078
O20 0.00109 0.00119 0.00134
O21 0.00049 -0.00056 0.00184
O22 -0.00127 0.00141 -0.00444
O23 -0.00147 0.00048 -0.00443
O24 -0.00054 0.00120 0.00120
O25 0.00036 -0.00122 0.00380
O26 -0.00066 -0.00129 -0.00314
O27 -0.00165 0.00195 -0.00139
O28 -0.00503 0.00435 0.00413
O29 0.05296 0.08503 0.09376
O30 -0.00003 -0.00044 -0.00258
O31 -0.00031 0.00028 -0.00257
O32 -0.00059 0.00038 0.00310
O33 0.00098 -0.00274 0.00342
O34 0.00240 -0.00220 -0.00458
O35 0.00014 0.00232 -0.00357
O36 -0.00110 0.00035 -0.00063

O30 moved by 0.01500 -0.00001 0.00000; energy -94700.638885
Rb1 -0.00080 -0.00100 0.00104
Rb2 -0.00123 -0.00006 -0.00008
Rb3 0.00076 -0.00002 -0.00029
Rb4 0.00278 0.00070 -0.00118
Tl1 0.00032 -0.00049 -0.00086
Tl2 -0.01103 0.00041 -0.00070
Tl3 -0.00002 -0.00019 -0.00126
Tl4 -0.00216 0.00237 0.00263
K1 0.00197 -0.00032 0.00044
K2 0.00275 -0.00087 -0.00032
K3 -0.00053 0.00028 -0.00023
K4 -0.00031 0.00016 -0.00054
P1 -0.00013 -0.00169 0.00122
P2 0.00342 0.00143 0.00309
P3 -0.00343 -0.00161 -0.00182
P4 0.00119 -0.00005 -0.00685
P5 -0.00034 0.00071 0.00016
P6 -0.00176 0.00593 0.00503
P7 -0.03465 0.00021 -0.00729
P8 0.00096 -0.00001 -0.00182
P9 0.00247 0.00047 0.00160
P10 0.75203 0.10855 -0.01264
P11 0.01912 -0.01328 -0.01855
P12 0.00198 -0.00368 -0.00752
O1 -0.00073 0.00240 0.00216
O2 -0.00224 0.00059 -0.00075
O3 0.00205 -0.00194 -0.00105
O4 0.00027 0.00089 -0.00029
O5 0.00029 0.00028 0.00071
O6 -0.00029 -0.00125 -0.00101
O7 -0.00167 0.00477 0.00309
O8 -0.00121 0.00030 0.00201
O9 0.00059 -0.00021 0.00013
O10 -0.00062 -0.00048 -0.00068
O11 0.00042 0.00133 -0.00005
O12 0.00195 -0.00176 0.00443
O13 0.00042 -0.00118 0.00171
O14 0.00636 -0.00444 -0.00305
O15 0.05718 -0.01047 0.02663
O16 0.00008 0.00044 0.00006
O17 -0.00009 0.00110 0.00007
O18 0.00001 -0.00175 -0.00098
O19 0.00179 0.00133 -0.00038
O20 -0.00046 -0.00084 -0.00078
O21 0.00031 -0.00022 0.00055
O22 0.00128 -0.00052 -0.00094
O23 0.00556 -0.00212 0.00425
O24 -0.00149 0.00042 0.00055
O25 -0.00086 -0.00075 0.00091
O26 0.01242 0.02695 0.01378
O27 -0.00735 -0.00089 -0.00134
O28 -0.00169 0.00073 0.00203
O29 0.00025 0.00060 -0.00080
O30 -0.85629 -0.12363 0.00440
O31 0.01018 0.00394 -0.00062
O32 -0.00123 0.00012 0.00105
O33 -0.00060 0.00052 -0.00035
O34 0.04459 0.00638 -0.01681
O35 -0.00324 -0.00003 0.00404
O36 0.00076 0.00145 0.00407

O30 moved by -0.01500 0.00001 0.00000; energy -94700.639278
Rb1 0.00029 0.00034 -0.00105
Rb2 0.00119 -0.00012 0.00030
Rb3 -0.00053 -0.00063 0.00034
Rb4 -0.00227 -0.00043 0.00079
Tl1 -0.00058 -0.00006 0.00062
Tl2 0.01083 -0.00080 0.00076
Tl3 -0.00034 0.00018 0.00161
Tl4 0.00192 -0.00169 -0.00278
K1 -0.00226 0.00062 -0.00036
K2 -0.00251 0.00097 0.00048
K3 0.00029 -0.00004 0.00009
K4 0.00002 -0.00021 -0.00014
P1 0.00229 0.00003 0.00172
P2 0.00055 -0.00217 0.00139
P3 0.00213 0.00200 -0.00270
P4 -0.00009 0.00018 -0.00020
P5 0.00143 0.00041 0.00196
P6 0.00403 -0.00123 0.00294
P7 0.03111 -0.00451 0.00080
P8 -0.00125 -0.00029 -0.00097
P9 0.00173 0.00178 0.00238
P10 -0.67435 -0.09577 0.01580
P11 -0.01905 0.01037 0.01406
P12 -0.00439 -0.00197 0.00095
O1 -0.00072 0.00273 -0.00027
O2 -0.00216 0.00063 -0.00033
O3 -0.00093 -0.00065 -0.00187
O4 -0.00024 -0.00039 -0.00134
O5 -0.00024 -0.00024 0.00014
O6 0.00142 0.00127 0.00084
O7 0.00175 -0.00441 -0.00301
O8 -0.00074 0.00098 0.00012
O9 -0.00012 0.00045 0.00051
O10 0.00156 0.00089 -0.00036
O11 -0.00071 -0.00026 0.00112
O12 -0.00182 0.00136 -0.00242
O13 -0.00040 -0.00028 -0.00088
O14 -0.00572 0.00250 0.00281
O15 -0.05618 0.01422 -0.02408
O16 0.00027 0.00048 -0.00061
O17 -0.00026 0.00046 -0.00026
O18 -0.00105 0.00108 0.00006
O19 -0.00022 -0.00356 0.00175
O20 0.00078 0.00066 -0.00070
O21 -0.00007 0.00010 -0.00042
O22 -0.00186 0.00028 0.00019
O23 -0.00518 0.00240 -0.00397
O24 -0.00012 -0.00033 -0.00061
O25 0.00001 -0.00101 0.00082
O26 -0.01463 -0.02582 -0.01396
O27 0.00596 0.00298 0.00294
O28 -0.00103 -0.00131 -0.00011
O29 -0.00157 -0.00076 0.00038
O30 0.77960 0.10861 -0.00404
O31 -0.00986 -0.00359 0.00135
O32 0.00237 0.00056 -0.00042
O33 0.00106 -0.00038 -0.00006
O34 -0.04310 -0.00556 0.01649
O35 0.00334 -0.00018 -0.00455
O36 0.00065 -0.00090 -0.00400

O30 moved by 0.00086 0.01498 0.00000; energy -94700.644270
Rb1 -0.00074 -0.00283 0.00117
Rb2 -0.00059 -0.00019 -0.00108
Rb3 0.00036 -0.00222 0.00060
Rb4 0.00085 0.00331 -0.00105
Tl1 0.00025 -0.00095 -0.00116
Tl2 -0.00303 0.00404 -0.00071
Tl3 -0.00051 0.00123 -0.00015
Tl4 -0.00007 0.00091 -0.00054
K1 -0.00032 0.00075 0.00246
K2 0.00017 0.00476 0.00096
K3 -0.00018 -0.00028 0.00028
K4 -0.00019 -0.00107 -0.00027
P1 0.00036 0.00058 0.00152
P2 0.00710 -0.01073 0.00466
P3 -0.00123 -0.00757 -0.00313
P4 0.00060 0.00099 -0.00232
P5 0.00072 -0.00020 0.00065
P6 0.00196 0.00031 0.00464
P7 0.00482 -0.00190 -0.00219
P8 0.00056 -0.00168 -0.00235
P9 0.00205 -0.00005 0.00201
P10 0.14559 0.11012 0.00140
P11 0.00802 -0.01647 -0.02585
P12 -0.00034 -0.00240 -0.00615
O1 -0.00024 0.00192 0.00195
O2 -0.00268 0.00655 0.00128
O3 0.00000 0.00044 -0.00221
O4 0.00013 -0.00078 -0.00129
O5 0.00021 0.00010 0.00044
O6 -0.00089 0.00087 -0.00065
O7 0.00005 0.00615 0.00353
O8 -0.00120 0.00038 0.00086
O9 0.00031 -0.00091 0.00044
O10 -0.00103 0.00381 -0.00166
O11 0.00002 0.00330 -0.00011
O12 0.00027 -0.00029 0.00021
O13 -0.00023 -0.00062 0.00017
O14 0.00021 -0.00088 0.00018
O15 -0.02630 -0.00392 -0.01101
O16 0.00007 0.00157 0.00030
O17 0.00001 0.00158 -0.00010
O18 -0.00191 0.00121 -0.00058
O19 0.00263 0.00347 -0.00101
O20 -0.00017 0.00022 -0.00060
O21 0.00014 0.00046 0.00028
O22 0.00042 0.00087 0.00005
O23 -0.00093 0.00070 -0.00140
O24 -0.00156 0.00154 0.00113
O25 -0.00070 -0.00050 0.00089
O26 0.03961 0.02698 0.01796
O27 -0.00413 0.00942 0.00179
O28 -0.00146 0.00014 0.00145
O29 -0.00045 -0.00062 -0.00022
O30 -0.16210 -0.11560 0.00153
O31 -0.00210 -0.00392 0.00059
O32 0.00016 -0.00008 0.00105
O33 -0.00003 0.00038 -0.00068
O34 -0.00295 -0.02053 0.00328
O35 -0.00090 -0.00120 0.00658
O36 0.00155 -0.00068 0.00217

O30 moved by -0.00086 -0.01498 0.00000; energy -94700.644270
Rb1 0.00020 0.00220 -0.00118
Rb2 0.00055 0.00003 0.00129
Rb3 -0.00016 0.00156 -0.00056
Rb4 -0.00032 -0.00302 0.00058
Tl1 -0.00052 0.00040 0.00090
Tl2 0.00308 -0.00446 0.00080
Tl3 0.00014 -0.00122 0.00052
Tl4 -0.00017 -0.00029 0.00035
K1 0.00000 -0.00045 -0.00234
K2 0.00004 -0.00531 -0.00109
K3 -0.00006 0.00051 -0.00042
K4 -0.00009 0.00103 -0.00040
P1 0.00183 -0.00224 0.00139
P2 -0.00298 0.00995 -0.00014
P3 0.00001 0.00799 -0.00141
P4 0.00055 -0.00084 -0.00481
P5 0.00034 0.00132 0.00147
P6 0.00027 0.00421 0.00328
P7 -0.00793 -0.00245 -0.00425
P8 -0.00090 0.00139 -0.00040
P9 0.00215 0.00229 0.00197
P10 -0.14384 -0.11419 0.00284
P11 -0.00806 0.01346 0.02128
P12 -0.00207 -0.00326 -0.00038
O1 -0.00121 0.00321 -0.00007
O2 -0.00175 -0.00533 -0.00236
O3 0.00109 -0.00301 -0.00073
O4 -0.00011 0.00129 -0.00032
O5 -0.00015 -0.00007 0.00041
O6 0.00197 -0.00089 0.00046
O7 0.00004 -0.00578 -0.00346
O8 -0.00077 0.00089 0.00129
O9 0.00015 0.00114 0.00021
O10 0.00194 -0.00336 0.00061
O11 -0.00033 -0.00224 0.00120
O12 -0.00013 -0.00015 0.00186
O13 0.00026 -0.00086 0.00069
O14 0.00037 -0.00092 -0.00035
O15 0.02578 0.00822 0.01277
O16 0.00029 -0.00067 -0.00086
O17 -0.00036 -0.00002 -0.00010
O18 0.00092 -0.00184 -0.00032
O19 -0.00111 -0.00574 0.00242
O20 0.00051 -0.00039 -0.00089
O21 0.00011 -0.00059 -0.00015
O22 -0.00104 -0.00108 -0.00078
O23 0.00121 -0.00033 0.00156
O24 -0.00002 -0.00148 -0.00123
O25 -0.00015 -0.00127 0.00083
O26 -0.04074 -0.02558 -0.01785
O27 0.00274 -0.00714 -0.00013
O28 -0.00126 -0.00070 0.00047
O29 -0.00088 0.00046 -0.00019
O30 0.16266 0.11748 -0.00207
O31 0.00237 0.00424 0.00010
O32 0.00099 0.00076 -0.00042
O33 0.00048 -0.00023 0.00027
O34 0.00326 0.02113 -0.00300
O35 0.00103 0.00098 -0.00705
O36 -0.00018 0.00126 -0.00211

O30 moved by 0.00156 0.00092 0.01489; energy -94700.644400
Rb1 -0.00044 -0.00029 0.00125
Rb2 -0.00012 -0.00081 -0.00020
Rb3 -0.00002 0.00057 -0.00021
Rb4 -0.00080 -0.00129 0.00870
Tl1 0.00000 -0.00081 -0.00188
Tl2 0.00227 0.00059 0.00499
Tl3 -0.00050 -0.00022 -0.00285
Tl4 0.00080 -0.00211 -0.00251
K1 0.00027 0.00309 -0.00373
K2 0.00003 0.00159 0.00412
K3 -0.00002 0.00061 -0.00119
K4 -0.00017 -0.00002 -0.00053
P1 0.00027 -0.00097 -0.00382
P2 0.00471 -0.00144 0.00987
P3 0.00027 0.00205 -0.00061
P4 0.00121 0.00010 -0.00755
P5 -0.00009 0.00069 -0.00137
P6 0.00169 0.00462 0.00852
P7 -0.01791 0.00033 -0.00280
P8 -0.00079 -0.00027 -0.00326
P9 0.00207 0.00123 -0.00278
P10 0.06147 0.01894 0.09610
P11 0.00120 -0.01195 -0.00616
P12 -0.00043 -0.00470 -0.01123
O1 0.00051 0.00178 0.00406
O2 -0.00260 0.00000 -0.00255
O3 -0.00020 -0.00154 -0.00282
O4 -0.00021 0.00108 0.00138
O5 0.00032 0.00024 0.00170
O6 -0.00072 -0.00146 -0.00216
O7 0.00034 0.00262 0.00022
O8 -0.00110 0.00019 0.00261
O9 -0.00005 0.00022 0.00307
O10 0.00063 -0.00138 -0.00327
O11 -0.00036 0.00024 0.00048
O12 -0.00045 -0.00141 0.00343
O13 0.00067 -0.00124 0.00223
O14 0.00364 -0.00470 -0.00533
O15 0.05198 -0.01000 0.00909
O16 0.00028 0.00087 0.00087
O17 -0.00008 0.00092 0.00106
O18 -0.00113 -0.00060 -0.00227
O19 0.00021 -0.00313 -0.00053
O20 0.00054 0.00060 -0.00001
O21 0.00021 -0.00046 0.00130
O22 0.00060 -0.00021 -0.00251
O23 0.00261 -0.00141 0.00258
O24 -0.00111 0.00066 0.00083
O25 0.00028 -0.00129 0.00247
O26 0.01657 0.01406 -0.01074
O27 -0.00325 0.00572 -0.00203
O28 -0.00164 0.00189 0.00384
O29 -0.00045 -0.00005 0.00214
O30 -0.08607 -0.01695 -0.09856
O31 0.00371 0.00274 -0.00185
O32 0.00023 0.00071 0.00329
O33 0.00071 -0.00115 0.00265
O34 -0.04227 -0.00179 -0.00274
O35 0.00104 0.00303 0.00208
O36 0.00168 0.00163 0.00512

O30 moved by -0.00156 -0.00092 -0.01489; energy -94700.644404
Rb1 -0.00008 -0.00034 -0.00128
Rb2 0.00009 0.00063 0.00043
Rb3 0.00023 -0.00121 0.00026
Rb4 0.00112 0.00141 -0.00844
Tl1 -0.00027 0.00026 0.00163
Tl2 -0.00226 -0.00095 -0.00487
Tl3 0.00012 0.00022 0.00321
Tl4 -0.00103 0.00274 0.00231
K1 -0.00061 -0.00283 0.00387
K2 0.00021 -0.00162 -0.00397
K3 -0.00022 -0.00037 0.00105
K4 -0.00011 -0.00002 -0.00015
P1 0.00193 -0.00071 0.00671
P2 -0.00065 0.00069 -0.00538
P3 -0.00152 -0.00163 -0.00391
P4 -0.00007 0.00002 0.00042
P5 0.00116 0.00042 0.00348
P6 0.00058 -0.00002 -0.00057
P7 0.01470 -0.00470 -0.00367
P8 0.00046 -0.00002 0.00046
P9 0.00212 0.00104 0.00674
P10 -0.06288 -0.02083 -0.09283
P11 -0.00144 0.00901 0.00194
P12 -0.00199 -0.00094 0.00472
O1 -0.00197 0.00335 -0.00218
O2 -0.00182 0.00121 0.00146
O3 0.00129 -0.00104 -0.00011
O4 0.00023 -0.00055 -0.00298
O5 -0.00027 -0.00020 -0.00085
O6 0.00182 0.00147 0.00199
O7 -0.00023 -0.00232 -0.00020
O8 -0.00087 0.00109 -0.00046
O9 0.00050 0.00003 -0.00241
O10 0.00029 0.00181 0.00224
O11 0.00005 0.00082 0.00060
O12 0.00058 0.00098 -0.00135
O13 -0.00064 -0.00024 -0.00138
O14 -0.00300 0.00281 0.00510
O15 -0.05156 0.01380 -0.00724
O16 0.00008 0.00005 -0.00142
O17 -0.00028 0.00063 -0.00125
O18 0.00011 -0.00005 0.00136
O19 0.00133 0.00087 0.00191
O20 -0.00021 -0.00076 -0.00146
O21 0.00004 0.00034 -0.00117
O22 -0.00120 -0.00002 0.00177
O23 -0.00231 0.00175 -0.00238
O24 -0.00049 -0.00059 -0.00089
O25 -0.00112 -0.00048 -0.00073
O26 -0.01886 -0.01336 0.01009
O27 0.00188 -0.00358 0.00361
O28 -0.00108 -0.00248 -0.00191
O29 -0.00089 -0.00011 -0.00253
O30 0.08973 0.01749 0.09851
O31 -0.00344 -0.00239 0.00255
O32 0.00092 -0.00004 -0.00267
O33 -0.00023 0.00128 -0.00304
O34 0.04319 0.00244 0.00303
O35 -0.00086 -0.00317 -0.00261
O36 -0.00034 -0.00109 -0.00510

O31 moved by 0.01500 -0.00001 0.00000; energy -94700.643236
Rb1 0.00007 -0.00048 -0.00046
Rb2 0.00123 -0.00070 0.00022
Rb3 -0.00069 -0.00166 0.00068
Rb4 0.00642 -0.00183 0.00411
Tl1 -0.00072 -0.00049 0.00033
Tl2 0.00259 -0.00023 0.00336
Tl3 -0.00011 0.00085 0.00253
Tl4 0.00051 0.00036 -0.00098
K1 -0.00068 0.00047 -0.00031
K2 -0.00086 -0.00029 -0.00052
K3 0.00053 -0.00010 0.00059
K4 -0.00017 -0.00038 -0.00042
P1 0.00136 0.00135 -0.00104
P2 -0.00024 -0.00170 0.00205
P3 0.00140 -0.00044 -0.00210
P4 0.00069 -0.00056 -0.00150
P5 0.00152 0.00025 0.00127
P6 0.00092 0.00033 0.00170
P7 0.22869 0.25612 -0.00481
P8 -0.00018 -0.00061 -0.00165
P9 0.00176 0.00159 0.00180
P10 -0.01589 0.01836 -0.02565
P11 -0.00657 0.00493 0.00170
P12 -0.00303 -0.00232 -0.00294
O1 0.00012 0.00196 0.00145
O2 -0.00213 0.00126 -0.00028
O3 -0.00056 -0.00014 -0.00148
O4 -0.00025 -0.00010 -0.00052
O5 -0.00026 -0.00036 0.00027
O6 0.00142 0.00116 -0.00014
O7 0.00012 -0.00103 -0.00065
O8 -0.00082 0.00113 0.00018
O9 0.00056 0.00033 0.00269
O10 0.00140 0.00033 -0.00036
O11 -0.00033 0.00104 0.00038
O12 -0.00111 0.00088 -0.00042
O13 -0.00055 -0.00027 -0.00033
O14 -0.01006 -0.00393 -0.00308
O15 0.05114 0.02950 0.02342
O16 0.00005 0.00074 -0.00020
O17 -0.00029 0.00065 -0.00012
O18 -0.00234 0.00021 0.00028
O19 0.00067 -0.00197 0.00026
O20 0.00024 0.00014 -0.00071
O21 -0.00016 0.00045 0.00000
O22 -0.00066 0.00023 0.00059
O23 -0.01237 0.01218 -0.00123
O24 -0.00079 0.00019 0.00021
O25 -0.00005 -0.00099 0.00107
O26 0.00457 -0.00683 0.00041
O27 0.00254 0.00055 0.00094
O28 -0.00116 -0.00077 0.00070
O29 -0.00161 -0.00098 0.00042
O30 0.00953 -0.00324 0.00251
O31 -0.26329 -0.30111 -0.00874
O32 0.00174 0.00053 -0.00030
O33 0.00137 -0.00080 0.00059
O34 -0.00010 -0.00136 0.00711
O35 0.00304 -0.00126 -0.00198
O36 0.00185 -0.00116 -0.00089

O31 moved by -0.01500 0.00001 0.00000; energy -94700.643219
Rb1 -0.00060 -0.00017 0.00044
Rb2 -0.00127 0.00050 -0.00001
Rb3 0.00088 0.00100 -0.00064
Rb4 -0.00522 0.00187 -0.00429
Tl1 0.00045 -0.00006 -0.00059
Tl2 -0.00258 -0.00015 -0.00321
Tl3 -0.00029 -0.00083 -0.00215
Tl4 -0.00077 0.00031 0.00081
K1 0.00037 -0.00019 0.00045
K2 0.00114 0.00044 0.00071
K3 -0.00076 0.00033 -0.00071
K4 -0.00011 0.00033 -0.00026
P1 0.00083 -0.00300 0.00393
P2 0.00432 0.00089 0.00247
P3 -0.00257 0.00083 -0.00242
P4 0.00044 0.00068 -0.00561
P5 -0.00045 0.00086 0.00085
P6 0.00124 0.00401 0.00619
P7 -0.23402 -0.27399 -0.00184
P8 -0.00014 0.00031 -0.00113
P9 0.00243 0.00067 0.00216
P10 0.01974 -0.01975 0.03006
P11 0.00650 -0.00800 -0.00620
P12 0.00063 -0.00332 -0.00362
O1 -0.00157 0.00317 0.00044
O2 -0.00230 -0.00002 -0.00079
O3 0.00162 -0.00238 -0.00147
O4 0.00027 0.00061 -0.00109
O5 0.00032 0.00039 0.00058
O6 -0.00033 -0.00114 -0.00005
O7 -0.00003 0.00140 0.00071
O8 -0.00114 0.00014 0.00196
O9 -0.00011 -0.00008 -0.00202
O10 -0.00049 0.00011 -0.00069
O11 0.00001 0.00003 0.00070
O12 0.00126 -0.00130 0.00248
O13 0.00057 -0.00120 0.00118
O14 0.01085 0.00268 0.00315
O15 -0.05308 -0.02652 -0.02224
O16 0.00031 0.00018 -0.00034
O17 -0.00007 0.00091 -0.00007
O18 0.00140 -0.00084 -0.00117
O19 0.00084 -0.00030 0.00112
O20 0.00008 -0.00031 -0.00077
O21 0.00041 -0.00057 0.00012
O22 0.00005 -0.00041 -0.00128
O23 0.01311 -0.01168 0.00140
O24 -0.00081 -0.00011 -0.00028
O25 -0.00079 -0.00078 0.00067
O26 -0.00694 0.00765 -0.00074
O27 -0.00395 0.00160 0.00064
O28 -0.00156 0.00020 0.00123
O29 0.00028 0.00081 -0.00083
O30 -0.01051 0.00239 -0.00293
O31 0.26618 0.31583 0.00952
O32 -0.00060 0.00015 0.00092
O33 -0.00089 0.00092 -0.00097
O34 0.00081 0.00208 -0.00691
O35 -0.00290 0.00111 0.00150
O36 -0.00047 0.00173 0.00098

O31 moved by 0.00086 0.01498 0.00000; energy -94700.640136
Rb1 -0.00009 -0.00265 0.00032
Rb2 0.00050 0.00626 0.00279
Rb3 -0.00163 -0.00417 0.00073
Rb4 -0.00241 0.00543 -0.00089
Tl1 -0.00051 -0.00160 -0.00062
Tl2 -0.00080 0.00441 0.00662
Tl3 -0.00037 0.00520 0.00090
Tl4 -0.00032 0.00198 -0.00184
K1 -0.00069 0.00037 0.00041
K2 0.00031 0.00041 -0.00134
K3 0.00117 -0.00171 0.00259
K4 0.00004 -0.00129 -0.00066
P1 0.00169 0.00410 -0.00083
P2 -0.00116 -0.00810 0.00358
P3 0.00560 -0.00942 -0.00062
P4 0.00106 -0.00031 -0.00106
P5 0.00172 -0.00109 -0.00015
P6 -0.00316 -0.02625 -0.00380
P7 0.26064 0.55888 -0.01604
P8 -0.00038 -0.00231 -0.00153
P9 0.00141 0.00080 0.00439
P10 -0.00219 0.02140 -0.00956
P11 0.00241 -0.00382 -0.00286
P12 -0.00206 -0.00078 -0.00195
O1 0.00010 0.00138 0.00152
O2 -0.00269 0.00617 0.00152
O3 -0.00364 0.00595 -0.00389
O4 -0.00032 -0.00100 -0.00084
O5 -0.00018 -0.00015 0.00056
O6 0.00239 0.00305 -0.00185
O7 -0.00101 0.00243 -0.00015
O8 -0.00101 0.00123 0.00003
O9 0.00123 -0.00154 0.00337
O10 0.00149 0.00184 -0.00107
O11 -0.00010 0.00490 -0.00120
O12 -0.00092 0.00095 -0.00041
O13 -0.00071 -0.00010 -0.00026
O14 0.01216 0.05456 0.02942
O15 0.02105 -0.00515 0.01239
O16 -0.00002 0.00191 0.00048
O17 -0.00028 0.00148 -0.00056
O18 0.00424 0.00524 0.00184
O19 -0.00050 0.00172 0.00007
O20 0.00043 0.00050 -0.00081
O21 -0.00050 0.00207 0.00083
O22 -0.00235 0.00547 0.00573
O23 0.02212 0.03096 -0.01463
O24 -0.00079 0.00071 0.00032
O25 -0.00036 -0.00041 0.00019
O26 -0.00744 -0.00453 -0.00299
O27 -0.00007 0.00318 -0.00044
O28 -0.00114 -0.00187 -0.00050
O29 -0.00152 -0.00252 -0.00005
O30 0.00385 -0.00492 0.00244
O31 -0.30689 -0.65191 -0.01009
O32 0.00130 -0.00008 0.00034
O33 0.00089 -0.00051 -0.00188
O34 -0.00015 -0.00346 0.00293
O35 -0.00137 -0.00064 0.00090
O36 0.00195 -0.00266 -0.00181

O31 moved by -0.00086 -0.01498 0.00000; energy -94700.639865
Rb1 -0.00043 0.00203 -0.00033
Rb2 -0.00046 -0.00569 -0.00224
Rb3 0.00186 0.00351 -0.00069
Rb4 0.00294 -0.00513 0.00043
Tl1 0.00024 0.00107 0.00036
Tl2 0.00077 -0.00471 -0.00652
Tl3 -0.00001 -0.00522 -0.00052
Tl4 0.00008 -0.00135 0.00169
K1 0.00038 -0.00008 -0.00028
K2 -0.00005 -0.00030 0.00151
K3 -0.00143 0.00194 -0.00274
K4 -0.00033 0.00126 -0.00001
P1 0.00049 -0.00576 0.00376
P2 0.00519 0.00736 0.00095
P3 -0.00693 0.00982 -0.00391
P4 0.00009 0.00045 -0.00609
P5 -0.00065 0.00222 0.00222
P6 0.00548 0.03108 0.01174
P7 -0.29694 -0.61362 0.00951
P8 0.00007 0.00201 -0.00125
P9 0.00280 0.00143 -0.00041
P10 0.00594 -0.02237 0.01357
P11 -0.00249 0.00091 -0.00161
P12 -0.00034 -0.00489 -0.00461
O1 -0.00155 0.00375 0.00036
O2 -0.00171 -0.00497 -0.00261
O3 0.00477 -0.00858 0.00099
O4 0.00034 0.00151 -0.00077
O5 0.00024 0.00018 0.00030
O6 -0.00127 -0.00304 0.00164
O7 0.00108 -0.00212 0.00021
O8 -0.00095 0.00004 0.00213
O9 -0.00076 0.00177 -0.00272
O10 -0.00057 -0.00143 0.00002
O11 -0.00018 -0.00382 0.00228
O12 0.00107 -0.00140 0.00251
O13 0.00074 -0.00139 0.00113
O14 -0.01185 -0.05788 -0.03063
O15 -0.02100 0.00962 -0.01047
O16 0.00037 -0.00100 -0.00102
O17 -0.00007 0.00009 0.00037
O18 -0.00533 -0.00594 -0.00276
O19 0.00207 -0.00393 0.00131
O20 -0.00011 -0.00067 -0.00067
O21 0.00075 -0.00219 -0.00068
O22 0.00178 -0.00577 -0.00656
O23 -0.02247 -0.03145 0.01550
O24 -0.00082 -0.00063 -0.00039
O25 -0.00050 -0.00135 0.00153
O26 0.00510 0.00517 0.00265
O27 -0.00129 -0.00106 0.00203
O28 -0.00158 0.00132 0.00244
O29 0.00019 0.00237 -0.00037
O30 -0.00480 0.00399 -0.00277
O31 0.34094 0.70362 0.01088
O32 -0.00015 0.00077 0.00027
O33 -0.00045 0.00067 0.00147
O34 0.00080 0.00418 -0.00261
O35 0.00150 0.00041 -0.00139
O36 -0.00056 0.00323 0.00190

O31 moved by 0.00156 0.00092 0.01489; energy -94700.644406
Rb1 -0.00061 0.00009 0.00023
Rb2 0.00022 0.00237 0.00330
Rb3 0.00090 0.00059 0.00147
Rb4 0.00297 -0.00107 0.00443
Tl1 -0.00016 -0.00099 -0.00097
Tl2 -0.00086 0.00094 0.00495
Tl3 0.00255 -0.00116 -0.00534
Tl4 -0.00073 -0.00028 -0.00312
K1 0.00040 0.00029 -0.00159
K2 0.00046 -0.00073 -0.00017
K3 -0.00087 0.00158 -0.00171
K4 0.00008 0.00021 -0.00132
P1 0.00038 -0.00139 -0.00622
P2 0.00370 0.00067 0.00629
P3 0.00156 0.00064 0.00266
P4 0.00006 -0.00113 -0.01119
P5 -0.00096 0.00000 -0.00220
P6 -0.00271 -0.01326 0.00338
P7 0.04602 0.05934 0.09212
P8 -0.00106 0.00028 -0.00451
P9 0.00230 0.00238 -0.00255
P10 -0.00422 0.00404 0.00075
P11 -0.00027 -0.00021 0.00642
P12 0.00146 -0.00313 -0.01029
O1 0.00018 0.00184 0.00432
O2 -0.00267 -0.00048 -0.00233
O3 -0.00152 0.00274 -0.00624
O4 -0.00038 0.00264 0.00307
O5 0.00043 0.00130 0.00182
O6 -0.00015 -0.00123 -0.00240
O7 -0.00057 -0.00026 -0.00196
O8 -0.00079 0.00025 0.00394
O9 0.00168 0.00061 0.00481
O10 0.00013 -0.00106 -0.00177
O11 0.00010 0.00127 -0.00151
O12 0.00101 -0.00166 0.00547
O13 0.00135 -0.00130 0.00321
O14 0.00821 0.04928 0.00973
O15 0.01705 0.01411 -0.01151
O16 0.00038 0.00102 0.00131
O17 -0.00024 0.00026 0.00116
O18 0.00244 0.00278 -0.00059
O19 0.00016 -0.00172 -0.00151
O20 0.00070 0.00016 0.00049
O21 0.00013 -0.00028 0.00147
O22 -0.00075 0.00295 0.00223
O23 -0.01707 -0.03853 -0.00287
O24 -0.00104 0.00014 0.00141
O25 0.00032 -0.00173 0.00289
O26 0.00179 -0.00387 -0.00337
O27 -0.00118 0.00140 -0.00195
O28 -0.00183 0.00103 0.00369
O29 -0.00005 0.00005 0.00268
O30 -0.00014 -0.00073 -0.00183
O31 -0.05672 -0.08399 -0.09778
O32 -0.00089 -0.00011 0.00425
O33 -0.00057 -0.00192 0.00215
O34 0.00217 0.00037 0.00104
O35 -0.00043 0.00163 -0.00333
O36 -0.00188 0.00296 0.00503

O31 moved by -0.00156 -0.00092 -0.01489; energy -94700.644401
Rb1 0.00009 -0.00074 -0.00025
Rb2 -0.00025 -0.00241 -0.00307
Rb3 -0.00070 -0.00127 -0.00142
Rb4 -0.00227 0.00130 -0.00485
Tl1 -0.00011 0.00044 0.00073
Tl2 0.00098 -0.00120 -0.00538
Tl3 -0.00290 0.00120 0.00570
Tl4 0.00048 0.00094 0.00294
K1 -0.00073 -0.00002 0.00173
K2 -0.00019 0.00085 0.00033
K3 0.00063 -0.00135 0.00159
K4 -0.00037 -0.00025 0.00063
P1 0.00181 -0.00024 0.00912
P2 0.00034 -0.00146 -0.00183
P3 -0.00281 -0.00030 -0.00720
P4 0.00110 0.00124 0.00413
P5 0.00204 0.00110 0.00433
P6 0.00495 0.01767 0.00453
P7 -0.04707 -0.05930 -0.09755
P8 0.00074 -0.00059 0.00173
P9 0.00189 -0.00013 0.00655
P10 0.00801 -0.00493 0.00311
P11 0.00017 -0.00276 -0.01087
P12 -0.00386 -0.00249 0.00376
O1 -0.00164 0.00328 -0.00244
O2 -0.00174 0.00173 0.00127
O3 0.00261 -0.00533 0.00333
O4 0.00039 -0.00214 -0.00468
O5 -0.00037 -0.00126 -0.00097
O6 0.00125 0.00125 0.00224
O7 0.00065 0.00061 0.00202
O8 -0.00117 0.00104 -0.00183
O9 -0.00119 -0.00036 -0.00413
O10 0.00080 0.00150 0.00075
O11 -0.00040 -0.00018 0.00258
O12 -0.00089 0.00125 -0.00342
O13 -0.00134 -0.00017 -0.00238
O14 -0.00751 -0.05182 -0.01002
O15 -0.01708 -0.01000 0.01372
O16 -0.00003 -0.00009 -0.00186
O17 -0.00012 0.00130 -0.00136
O18 -0.00345 -0.00341 -0.00030
O19 0.00138 -0.00050 0.00289
O20 -0.00038 -0.00033 -0.00197
O21 0.00011 0.00017 -0.00136
O22 0.00015 -0.00316 -0.00295
O23 0.01738 0.03858 0.00302
O24 -0.00056 -0.00006 -0.00147
O25 -0.00117 -0.00004 -0.00117
O26 -0.00410 0.00454 0.00307
O27 -0.00021 0.00072 0.00355
O28 -0.00089 -0.00162 -0.00178
O29 -0.00128 -0.00022 -0.00310
O30 -0.00074 -0.00021 0.00154
O31 0.05426 0.08075 0.09776
O32 0.00203 0.00078 -0.00361
O33 0.00103 0.00205 -0.00257
O34 -0.00157 0.00031 -0.00071
O35 0.00057 -0.00182 0.00282
O36 0.00328 -0.00244 -0.00496

O32 moved by 0.01500 -0.00001 0.00000; energy -94700.639477
Rb1 -0.00037 -0.00012 0.00003
Rb2 -0.00069 -0.00040 0.00005
Rb3 0.00051 -0.00027 -0.00050
Rb4 0.00045 0.00016 -0.00126
Tl1 0.00097 -0.00015 -0.00105
Tl2 -0.00237 0.00176 0.00332
Tl3 0.00208 0.00001 0.00615
Tl4 -0.00851 0.00121 -0.00054
K1 0.00287 -0.00028 -0.00018
K2 0.00197 -0.00083 0.00138
K3 -0.00132 0.00023 -0.00050
K4 -0.00079 -0.00077 0.00087
P1 -0.03348 0.00112 -0.00502
P2 0.00311 -0.00032 0.00258
P3 -0.00175 0.00055 -0.00324
P4 -0.00250 0.00387 -0.00252
P5 -0.00199 -0.00135 0.00090
P6 0.00185 0.00255 0.00092
P7 -0.00283 -0.00271 -0.00141
P8 0.00211 0.00103 -0.00059
P9 0.01993 -0.01311 -0.01745
P10 0.00524 -0.00121 0.00004
P11 0.00031 -0.00288 -0.00105
P12 0.64252 0.07720 -0.04441
O1 0.06054 -0.01105 0.02804
O2 -0.00227 0.00050 -0.00040
O3 0.00110 -0.00187 -0.00018
O4 0.00660 -0.00345 -0.00373
O5 0.00064 0.00251 -0.00011
O6 -0.00010 -0.00087 -0.00037
O7 0.00020 0.00078 -0.00006
O8 -0.00029 -0.00090 0.00075
O9 0.00606 -0.00265 0.00536
O10 -0.00005 0.00047 -0.00043
O11 0.00016 0.00037 0.00118
O12 0.00153 -0.00061 0.00032
O13 0.00146 -0.00147 0.00097
O14 0.00065 -0.00070 -0.00027
O15 -0.00052 0.00211 0.00100
O16 0.00004 0.00080 -0.00018
O17 -0.00141 0.00593 0.00349
O18 -0.00086 -0.00074 0.00018
O19 0.00114 -0.00103 0.00089
O20 -0.00092 -0.00119 -0.00154
O21 0.00051 0.00069 -0.00014
O22 0.00171 -0.00214 0.00307
O23 0.00112 -0.00107 -0.00129
O24 -0.00236 -0.00020 -0.00029
O25 -0.00748 -0.00197 -0.00082
O26 -0.00150 0.00104 0.00024
O27 -0.00157 0.00157 0.00006
O28 0.01577 0.02794 0.01457
O29 0.00962 0.00408 -0.00043
O30 -0.00227 -0.00076 -0.00032
O31 0.00132 0.00083 -0.00127
O32 -0.75348 -0.08991 0.02723
O33 -0.00335 -0.00019 0.00505
O34 0.00024 0.00143 0.00283
O35 -0.00184 0.00201 -0.00168
O36 0.04258 0.00441 -0.01820

O32 moved by -0.01500 0.00001 0.00000; energy -94700.639092
Rb1 -0.00015 -0.00051 -0.00004
Rb2 0.00066 0.00023 0.00017
Rb3 -0.00029 -0.00038 0.00054
Rb4 0.00009 0.00012 0.00080
Tl1 -0.00125 -0.00041 0.00080
Tl2 0.00234 -0.00217 -0.00327
Tl3 -0.00234 -0.00002 -0.00583
Tl4 0.00848 -0.00057 0.00041
K1 -0.00317 0.00058 0.00033
K2 -0.00173 0.00093 -0.00115
K3 0.00108 0.00002 0.00037
K4 0.00050 0.00075 -0.00155
P1 0.03583 -0.00279 0.00795
P2 0.00094 -0.00044 0.00194
P3 0.00047 -0.00014 -0.00130
P4 0.00362 -0.00383 -0.00462
P5 0.00310 0.00248 0.00121
P6 0.00042 0.00205 0.00696
P7 -0.00056 -0.00160 -0.00514
P8 -0.00233 -0.00136 -0.00218
P9 -0.01590 0.01531 0.02147
P10 -0.00137 0.00010 0.00415
P11 -0.00037 -0.00012 -0.00343
P12 -0.71649 -0.09477 0.04269
O1 -0.06330 0.01659 -0.02691
O2 -0.00214 0.00071 -0.00069
O3 0.00001 -0.00072 -0.00272
O4 -0.00659 0.00404 0.00215
O5 -0.00060 -0.00248 0.00097
O6 0.00121 0.00088 0.00020
O7 -0.00012 -0.00044 0.00012
O8 -0.00164 0.00219 0.00140
O9 -0.00567 0.00296 -0.00480
O10 0.00098 -0.00005 -0.00062
O11 -0.00046 0.00070 -0.00010
O12 -0.00140 0.00019 0.00176
O13 -0.00145 0.00001 -0.00013
O14 -0.00003 -0.00115 0.00009
O15 0.00038 0.00199 0.00081
O16 0.00030 0.00011 -0.00037
O17 0.00106 -0.00440 -0.00371
O18 -0.00016 0.00008 -0.00108
O19 0.00041 -0.00122 0.00049
O20 0.00120 0.00100 0.00006
O21 -0.00027 -0.00083 0.00027
O22 -0.00229 0.00187 -0.00374
O23 -0.00080 0.00141 0.00153
O24 0.00074 0.00031 0.00022
O25 0.00663 0.00025 0.00255
O26 -0.00079 -0.00033 -0.00054
O27 0.00017 0.00055 0.00153
O28 -0.01867 -0.02902 -0.01276
O29 -0.01096 -0.00425 -0.00002
O30 0.00133 -0.00014 -0.00004
O31 -0.00102 -0.00049 0.00199
O32 0.82816 0.10268 -0.03124
O33 0.00385 0.00035 -0.00545
O34 0.00039 -0.00071 -0.00255
O35 0.00198 -0.00220 0.00119
O36 -0.04195 -0.00391 0.01890

O32 moved by 0.00086 0.01498 0.00000; energy -94700.644346
Rb1 -0.00029 -0.00136 0.00020
Rb2 -0.00012 -0.00058 0.00038
Rb3 0.00037 -0.00068 -0.00064
Rb4 0.00009 0.00099 -0.00046
Tl1 0.00024 -0.00261 0.00034
Tl2 0.00001 0.00027 -0.00005
Tl3 0.00003 0.00468 0.00182
Tl4 -0.00300 0.00435 -0.00059
K1 -0.00029 0.00375 0.00084
K2 -0.00009 0.00062 0.00245
K3 -0.00063 0.00005 -0.00134
K4 -0.00064 -0.00241 0.00085
P1 0.00667 -0.00051 0.00228
P2 0.00266 -0.00176 0.00162
P3 -0.00061 -0.00046 -0.00249
P4 0.00095 -0.00174 -0.00280
P5 0.00014 -0.00638 -0.00032
P6 0.00103 0.00344 0.00580
P7 -0.00231 -0.00113 -0.00156
P8 0.00502 -0.01064 0.00089
P9 0.00806 -0.01423 -0.02202
P10 0.00266 -0.00027 0.00027
P11 0.00002 -0.00256 -0.00189
P12 0.12523 0.10436 -0.00922
O1 -0.02636 -0.00366 -0.01023
O2 -0.00230 0.00159 -0.00009
O3 0.00041 -0.00121 -0.00196
O4 -0.00007 0.00033 -0.00049
O5 0.00133 0.00376 -0.00124
O6 0.00021 0.00023 -0.00006
O7 0.00019 0.00082 -0.00011
O8 -0.00193 0.00190 0.00069
O9 -0.00055 0.00083 -0.00071
O10 -0.00018 0.00160 0.00041
O11 -0.00016 0.00110 0.00065
O12 0.00084 0.00070 0.00125
O13 -0.00062 0.00077 -0.00017
O14 0.00049 -0.00214 -0.00120
O15 0.00006 0.00160 0.00128
O16 -0.00028 0.00606 0.00150
O17 0.00029 0.00695 0.00365
O18 -0.00066 -0.00055 -0.00097
O19 0.00101 -0.00094 0.00071
O20 -0.00137 0.00080 -0.00129
O21 0.00022 0.00252 -0.00012
O22 0.00004 -0.00017 -0.00157
O23 0.00068 -0.00130 -0.00107
O24 -0.00229 0.00388 -0.00127
O25 -0.00329 0.00733 0.00198
O26 -0.00124 0.00066 0.00009
O27 -0.00106 0.00149 0.00059
O28 0.03934 0.02456 0.01611
O29 -0.00243 -0.00382 0.00025
O30 -0.00080 -0.00087 0.00024
O31 0.00041 -0.00023 -0.00019
O32 -0.14149 -0.10837 0.00787
O33 -0.00097 -0.00156 0.00652
O34 0.00117 -0.00058 0.00145
O35 -0.00042 0.00072 -0.00066
O36 -0.00341 -0.01998 0.00383

O32 moved by -0.00086 -0.01498 0.00000; energy -94700.644347
Rb1 -0.00024 0.00072 -0.00023
Rb2 0.00008 0.00042 -0.00015
Rb3 -0.00015 0.00004 0.00069
Rb4 0.00045 -0.00072 -0.00001
Tl1 -0.00049 0.00208 -0.00058
Tl2 -0.00005 -0.00061 0.00016
Tl3 -0.00041 -0.00468 -0.00137
Tl4 0.00267 -0.00365 0.00039
K1 0.00000 -0.00292 -0.00045
K2 0.00037 -0.00052 -0.00228
K3 0.00038 0.00019 0.00121
K4 0.00037 0.00237 -0.00153
P1 -0.00478 -0.00115 0.00056
P2 0.00143 0.00099 0.00285
P3 -0.00065 0.00085 -0.00204
P4 0.00019 0.00195 -0.00430
P5 0.00088 0.00749 0.00244
P6 0.00120 0.00116 0.00216
P7 -0.00110 -0.00319 -0.00493
P8 -0.00539 0.01037 -0.00370
P9 -0.00385 0.01649 0.02607
P10 0.00120 -0.00084 0.00387
P11 -0.00009 -0.00044 -0.00260
P12 -0.12497 -0.10738 0.00245
O1 0.02526 0.00859 0.01217
O2 -0.00212 -0.00037 -0.00098
O3 0.00069 -0.00137 -0.00098
O4 0.00015 0.00013 -0.00115
O5 -0.00125 -0.00369 0.00206
O6 0.00087 -0.00024 -0.00011
O7 -0.00011 -0.00048 0.00017
O8 -0.00005 -0.00064 0.00144
O9 0.00105 -0.00062 0.00139
O10 0.00108 -0.00116 -0.00142
O11 -0.00014 -0.00003 0.00043
O12 -0.00067 -0.00115 0.00082
O13 0.00066 -0.00226 0.00102
O14 0.00014 0.00028 0.00099
O15 -0.00020 0.00250 0.00053
O16 0.00065 -0.00516 -0.00206
O17 -0.00066 -0.00542 -0.00385
O18 -0.00034 -0.00010 0.00006
O19 0.00053 -0.00130 0.00067
O20 0.00171 -0.00095 -0.00018
O21 0.00004 -0.00264 0.00023
O22 -0.00063 -0.00004 0.00082
O23 -0.00035 0.00164 0.00127
O24 0.00070 -0.00383 0.00122
O25 0.00242 -0.00926 -0.00032
O26 -0.00105 0.00005 -0.00038
O27 -0.00034 0.00063 0.00101
O28 -0.04321 -0.02577 -0.01449
O29 0.00115 0.00369 -0.00066
O30 -0.00015 -0.00003 -0.00060
O31 -0.00010 0.00057 0.00088
O32 0.14064 0.10673 -0.00702
O33 0.00142 0.00172 -0.00694
O34 -0.00051 0.00128 -0.00116
O35 0.00055 -0.00091 0.00017
O36 0.00514 0.02063 -0.00375

O32 moved by 0.00156 0.00092 0.01489; energy -94700.644454
Rb1 -0.00028 -0.00023 -0.00039
Rb2 0.00038 0.00106 -0.00126
Rb3 0.00010 -0.00069 -0.00108
Rb4 -0.00004 -0.00024 -0.00230
Tl1 -0.00034 0.00102 0.00017
Tl2 0.00115 -0.00281 -0.00324
Tl3 0.00004 -0.00141 0.00603
Tl4 0.00213 0.00142 0.00419
K1 -0.00052 0.00021 0.00344
K2 0.00051 0.00292 -0.00389
K3 -0.00014 -0.00064 0.00011
K4 -0.00031 0.00015 0.00082
P1 -0.01230 0.00051 0.00355
P2 0.00117 -0.00010 -0.00046
P3 -0.00111 0.00048 -0.00515
P4 0.00108 0.00184 0.00111
P5 0.00162 0.00270 0.00350
P6 0.00148 0.00156 -0.00129
P7 -0.00242 -0.00231 -0.01174
P8 0.00218 -0.00028 0.00618
P9 0.00242 -0.00719 0.00185
P10 0.00143 -0.00239 -0.00703
P11 0.00005 -0.00039 -0.00900
P12 0.04186 0.01369 0.09147
O1 0.04728 -0.00835 0.00677
O2 -0.00208 0.00092 0.00077
O3 0.00131 -0.00175 0.00079
O4 0.00336 -0.00323 -0.00614
O5 -0.00042 -0.00221 -0.00146
O6 0.00104 0.00075 0.00103
O7 0.00001 -0.00026 0.00159
O8 -0.00151 0.00059 -0.00081
O9 0.00154 -0.00133 0.00133
O10 0.00009 0.00081 0.00075
O11 -0.00011 -0.00008 0.00198
O12 0.00104 -0.00022 -0.00107
O13 -0.00082 -0.00086 -0.00118
O14 -0.00003 0.00064 0.00341
O15 0.00167 0.00105 0.00486
O16 -0.00017 -0.00069 -0.00266
O17 0.00013 0.00254 -0.00066
O18 -0.00025 -0.00059 0.00115
O19 0.00081 -0.00103 0.00216
O20 -0.00113 -0.00170 -0.00283
O21 -0.00015 -0.00025 -0.00042
O22 -0.00083 -0.00141 0.00275
O23 -0.00082 0.00151 0.00507
O24 -0.00058 -0.00192 -0.00275
O25 -0.00255 0.00317 -0.00222
O26 -0.00143 0.00269 0.00333
O27 0.00060 0.00017 0.00333
O28 0.01420 0.00943 -0.01219
O29 0.00209 0.00230 -0.00333
O30 0.00005 0.00018 0.00269
O31 -0.00031 0.00028 0.00412
O32 -0.06098 -0.01082 -0.09527
O33 0.00123 0.00299 -0.00005
O34 0.00107 0.00155 0.00519
O35 0.00171 -0.00311 0.00424
O36 -0.04519 -0.00065 0.00015

O32 moved by -0.00156 -0.00092 -0.01489; energy -94700.644443
Rb1 -0.00024 -0.00041 0.00038
Rb2 -0.00043 -0.00124 0.00149
Rb3 0.00012 0.00005 0.00111
Rb4 0.00058 0.00052 0.00183
Tl1 0.00008 -0.00157 -0.00044
Tl2 -0.00119 0.00245 0.00335
Tl3 -0.00024 0.00154 -0.00628
Tl4 -0.00240 -0.00079 -0.00439
K1 0.00022 0.00022 -0.00326
K2 -0.00022 -0.00278 0.00407
K3 -0.00012 0.00088 -0.00026
K4 0.00003 -0.00020 -0.00148
P1 0.01423 -0.00212 -0.00069
P2 0.00291 -0.00067 0.00498
P3 -0.00015 -0.00007 0.00062
P4 0.00003 -0.00170 -0.00823
P5 -0.00056 -0.00160 -0.00140
P6 0.00075 0.00307 0.00926
P7 -0.00100 -0.00198 0.00531
P8 -0.00248 -0.00005 -0.00895
P9 0.00195 0.00931 0.00180
P10 0.00245 0.00126 0.01118
P11 -0.00011 -0.00265 0.00455
P12 -0.03878 -0.01863 -0.09793
O1 -0.04918 0.01374 -0.00483
O2 -0.00233 0.00030 -0.00186
O3 -0.00021 -0.00084 -0.00372
O4 -0.00334 0.00375 0.00455
O5 0.00047 0.00227 0.00232
O6 0.00005 -0.00075 -0.00122
O7 0.00008 0.00062 -0.00154
O8 -0.00045 0.00068 0.00296
O9 -0.00103 0.00156 -0.00064
O10 0.00082 -0.00038 -0.00180
O11 -0.00019 0.00115 -0.00089
O12 -0.00089 -0.00021 0.00314
O13 0.00085 -0.00062 0.00204
O14 0.00067 -0.00253 -0.00364
O15 -0.00181 0.00305 -0.00306
O16 0.00053 0.00162 0.00212
O17 -0.00050 -0.00092 0.00052
O18 -0.00075 -0.00007 -0.00207
O19 0.00073 -0.00122 -0.00078
O20 0.00145 0.00153 0.00135
O21 0.00040 0.00013 0.00055
O22 0.00024 0.00118 -0.00351
O23 0.00116 -0.00121 -0.00490
O24 -0.00103 0.00200 0.00266
O25 0.00165 -0.00494 0.00396
O26 -0.00086 -0.00197 -0.00363
O27 -0.00202 0.00197 -0.00176
O28 -0.01682 -0.00989 0.01447
O29 -0.00337 -0.00246 0.00293
O30 -0.00101 -0.00108 -0.00305
O31 0.00063 0.00005 -0.00346
O32 0.05726 0.01015 0.09618
O33 -0.00082 -0.00290 -0.00029
O34 -0.00039 -0.00082 -0.00488
O35 -0.00161 0.00296 -0.00475
O36 0.04620 0.00129 -0.00004

O33 moved by 0.01500 -0.00001 0.00000; energy -94700.644515
Rb1 -0.00040 -0.00011 -0.00020
Rb2 -0.00072 -0.00038 0.00052
Rb3 0.00265 -0.00119 -0.00089
Rb4 0.00406 -0.00285 0.00377
Tl1 0.00064 -0.00274 -0.00087
Tl2 -0.00033 0.00001 0.00033
Tl3 0.00233 -0.00103 -0.00096
Tl4 -0.00126 -0.00029 0.00000
K1 0.00018 0.00031 -0.00022
K2 0.00052 -0.00026 0.00008
K3 -0.00771 -0.00100 0.00007
K4 -0.00051 -0.00043 0.00120
P1 -0.00240 0.00444 0.00187
P2 0.00197 -0.00085 0.00213
P3 -0.00225 -0.00126 -0.00403
P4 -0.00113 0.00123 -0.00390
P5 -0.00189 0.00095 0.00195
P6 0.00017 0.00293 0.00422
P7 -0.00198 -0.00394 0.00033
P8 -0.00453 0.01041 -0.01479
P9 0.09266 0.03268 -0.03206
P10 0.00340 -0.00055 0.00268
P11 0.00066 -0.00130 -0.00179
P12 0.00674 0.00772 -0.00054
O1 -0.00041 -0.00035 -0.00030
O2 -0.00224 0.00133 0.00010
O3 0.00162 -0.00151 -0.00115
O4 0.00074 -0.00114 -0.00161
O5 -0.00015 0.00232 0.00116
O6 0.00067 0.00004 -0.00016
O7 -0.00030 -0.00031 -0.00007
O8 -0.00034 0.00069 0.00091
O9 0.00196 -0.00085 0.00079
O10 0.00026 0.00028 -0.00047
O11 0.00042 0.00120 0.00135
O12 0.00060 -0.00063 0.00102
O13 0.00164 -0.00137 0.00104
O14 0.00062 -0.00128 -0.00126
O15 -0.00084 0.00255 0.00015
O16 0.00002 -0.00375 0.00012
O17 -0.01066 0.02686 -0.02121
O18 -0.00010 -0.00024 -0.00071
O19 0.00122 0.00011 0.00219
O20 0.00511 -0.00123 0.00159
O21 0.00068 -0.00056 -0.00032
O22 0.00016 -0.00026 -0.00062
O23 0.00275 0.00138 -0.00274
O24 -0.00258 -0.00071 0.00525
O25 0.01676 -0.03385 0.04891
O26 -0.00134 0.00010 -0.00040
O27 -0.00114 0.00124 0.00050
O28 -0.01247 -0.00584 -0.02063
O29 0.00377 -0.00338 -0.00121
O30 -0.00130 -0.00066 0.00039
O31 0.00128 0.00078 -0.00062
O32 -0.00305 -0.00067 0.00179
O33 -0.09346 -0.02159 0.02982
O34 0.00007 0.00037 0.00003
O35 -0.00152 0.00029 -0.00092
O36 0.00066 -0.00189 -0.00158

O33 moved by -0.01500 0.00001 0.00000; energy -94700.644517
Rb1 -0.00012 -0.00054 0.00019
Rb2 0.00067 0.00020 -0.00029
Rb3 -0.00244 0.00053 0.00089
Rb4 -0.00359 0.00326 -0.00442
Tl1 -0.00091 0.00215 0.00060
Tl2 0.00030 -0.00039 -0.00023
Tl3 -0.00260 0.00112 0.00130
Tl4 0.00100 0.00095 -0.00017
K1 -0.00049 -0.00003 0.00036
K2 -0.00025 0.00038 0.00012
K3 0.00748 0.00129 -0.00024
K4 0.00022 0.00037 -0.00184
P1 0.00451 -0.00615 0.00098
P2 0.00210 0.00008 0.00239
P3 0.00100 0.00170 -0.00049
P4 0.00225 -0.00112 -0.00323
P5 0.00295 0.00012 0.00014
P6 0.00207 0.00169 0.00377
P7 -0.00141 -0.00038 -0.00678
P8 0.00424 -0.01082 0.01213
P9 -0.08743 -0.02711 0.03130
P10 0.00045 -0.00058 0.00151
P11 -0.00073 -0.00173 -0.00266
P12 -0.00907 -0.01308 -0.00597
O1 -0.00100 0.00544 0.00225
O2 -0.00218 -0.00013 -0.00119
O3 -0.00052 -0.00107 -0.00179
O4 -0.00071 0.00167 0.00002
O5 0.00021 -0.00225 -0.00029
O6 0.00042 -0.00003 -0.00003
O7 0.00039 0.00066 0.00012
O8 -0.00162 0.00059 0.00124
O9 -0.00147 0.00110 -0.00012
O10 0.00066 0.00016 -0.00058
O11 -0.00071 -0.00015 -0.00027
O12 -0.00046 0.00020 0.00105
O13 -0.00161 -0.00010 -0.00018
O14 0.00001 -0.00061 0.00102
O15 0.00070 0.00155 0.00164
O16 0.00032 0.00467 -0.00064
O17 0.01050 -0.02563 0.02101
O18 -0.00091 -0.00042 -0.00021
O19 0.00032 -0.00238 -0.00082
O20 -0.00479 0.00106 -0.00308
O21 -0.00044 0.00044 0.00045
O22 -0.00075 0.00003 -0.00015
O23 -0.00240 -0.00102 0.00289
O24 0.00096 0.00079 -0.00531
O25 -0.01739 0.03173 -0.04661
O26 -0.00094 0.00061 0.00010
O27 -0.00027 0.00089 0.00108
O28 0.00991 0.00526 0.02247
O29 -0.00513 0.00326 0.00084
O30 0.00036 -0.00024 -0.00076
O31 -0.00098 -0.00044 0.00130
O32 0.00415 0.00131 -0.00115
O33 0.09220 0.01877 -0.02593
O34 0.00059 0.00034 0.00023
O35 0.00165 -0.00045 0.00042
O36 0.00072 0.00240 0.00163

O33 moved by 0.00086 0.01498 0.00000; energy -94700.642792
Rb1 -0.00012 -0.00098 0.00071
Rb2 -0.00030 -0.00235 0.00061
Rb3 -0.00043 0.00404 0.00067
Rb4 -0.00351 0.00495 -0.00433
Tl1 -0.00029 -0.00780 -0.00226
Tl2 0.00011 -0.00093 0.00077
Tl3 -0.00144 -0.00082 -0.00161
Tl4 -0.00008 0.00290 -0.00074
K1 -0.00011 -0.00123 -0.00014
K2 0.00000 0.00123 0.00046
K3 -0.00247 0.00307 -0.00206
K4 -0.00078 -0.00049 0.00321
P1 0.00594 -0.00710 -0.00210
P2 0.00173 -0.00226 0.00394
P3 -0.00097 0.00150 -0.00470
P4 -0.00078 -0.00638 -0.00381
P5 0.00082 -0.00941 -0.00038
P6 0.00169 0.00541 0.00473
P7 -0.00168 0.00051 0.00065
P8 0.00490 -0.01087 0.01033
P9 0.03851 0.29863 -0.27810
P10 0.00146 -0.00180 0.00395
P11 -0.00007 -0.00545 -0.00008
P12 -0.00002 0.00441 -0.01357
O1 -0.00321 0.00586 0.00879
O2 -0.00221 0.00114 -0.00018
O3 0.00075 -0.00215 -0.00084
O4 -0.00078 0.00456 0.00212
O5 0.00045 0.00710 0.00184
O6 0.00066 0.00073 -0.00059
O7 0.00047 0.00244 -0.00028
O8 -0.00005 0.00319 0.00081
O9 0.00173 0.00332 0.00096
O10 0.00060 0.00109 -0.00154
O11 0.00030 0.00074 0.00237
O12 0.00005 0.00138 0.00092
O13 -0.00064 0.00204 -0.00039
O14 0.00050 -0.00341 -0.00216
O15 -0.00023 0.00206 -0.00041
O16 -0.00145 0.00585 0.00104
O17 0.01473 0.02975 -0.04282
O18 -0.00103 -0.00137 -0.00026
O19 0.00116 -0.00273 0.00139
O20 -0.00254 0.00059 -0.00337
O21 -0.00054 0.00345 0.00006
O22 -0.00002 -0.00131 -0.00093
O23 0.00083 -0.00196 -0.00168
O24 -0.00047 0.00041 -0.00462
O25 -0.01646 0.00491 -0.02632
O26 -0.00113 0.00148 -0.00036
O27 -0.00150 0.00252 -0.00068
O28 -0.00619 -0.01936 0.01203
O29 -0.00019 -0.00084 0.00259
O30 -0.00007 -0.00018 -0.00143
O31 -0.00064 -0.00034 -0.00159
O32 0.00007 -0.00138 0.00351
O33 -0.02467 -0.32072 0.33651
O34 0.00084 0.00042 -0.00069
O35 -0.00090 0.00317 -0.00145
O36 -0.00029 -0.00122 0.00156

O33 moved by -0.00086 -0.01498 0.00000; energy -94700.642754
Rb1 -0.00041 0.00034 -0.00072
Rb2 0.00026 0.00217 -0.00037
Rb3 0.00074 -0.00482 -0.00081
Rb4 0.00390 -0.00459 0.00364
Tl1 0.00003 0.00726 0.00202
Tl2 -0.00014 0.00056 -0.00068
Tl3 0.00120 0.00097 0.00195
Tl4 -0.00018 -0.00223 0.00058
K1 -0.00020 0.00151 0.00026
K2 0.00027 -0.00111 -0.00026
K3 0.00221 -0.00286 0.00191
K4 0.00050 0.00042 -0.00389
P1 -0.00375 0.00549 0.00496
P2 0.00234 0.00148 0.00057
P3 -0.00030 -0.00111 0.00017
P4 0.00193 0.00651 -0.00333
P5 0.00025 0.01046 0.00246
P6 0.00055 -0.00079 0.00325
P7 -0.00173 -0.00480 -0.00712
P8 -0.00516 0.01047 -0.01299
P9 -0.03527 -0.30300 0.30143
P10 0.00239 0.00069 0.00023
P11 0.00000 0.00243 -0.00436
P12 -0.00227 -0.00954 0.00702
O1 0.00170 -0.00066 -0.00669
O2 -0.00221 0.00009 -0.00090
O3 0.00035 -0.00043 -0.00210
O4 0.00079 -0.00404 -0.00371
O5 -0.00039 -0.00701 -0.00096
O6 0.00044 -0.00072 0.00041
O7 -0.00038 -0.00209 0.00033
O8 -0.00192 -0.00192 0.00134
O9 -0.00124 -0.00309 -0.00029
O10 0.00032 -0.00066 0.00050
O11 -0.00060 0.00034 -0.00130
O12 0.00009 -0.00181 0.00116
O13 0.00067 -0.00351 0.00125
O14 0.00013 0.00152 0.00194
O15 0.00009 0.00204 0.00221
O16 0.00181 -0.00485 -0.00156
O17 -0.01586 -0.02918 0.04386
O18 0.00002 0.00071 -0.00066
O19 0.00039 0.00049 0.00000
O20 0.00283 -0.00075 0.00188
O21 0.00079 -0.00355 0.00007
O22 -0.00057 0.00109 0.00018
O23 -0.00049 0.00228 0.00187
O24 -0.00115 -0.00030 0.00453
O25 0.01569 -0.00635 0.02809
O26 -0.00115 -0.00077 0.00005
O27 0.00009 -0.00039 0.00226
O28 0.00352 0.01867 -0.01077
O29 -0.00110 0.00062 -0.00297
O30 -0.00087 -0.00072 0.00107
O31 0.00095 0.00067 0.00226
O32 0.00102 0.00199 -0.00284
O33 0.02660 0.32776 -0.35679
O34 -0.00018 0.00028 0.00095
O35 0.00103 -0.00335 0.00094
O36 0.00168 0.00169 -0.00151

O33 moved by 0.00156 0.00092 0.01489; energy -94700.640957
Rb1 -0.00037 -0.00010 -0.00198
Rb2 0.00010 0.00012 0.00061
Rb3 0.00004 -0.00039 0.00314
Rb4 0.00450 -0.00282 0.00615
Tl1 -0.00001 0.00117 0.00266
Tl2 0.00023 -0.00051 -0.00285
Tl3 0.00336 0.00466 0.00723
Tl4 0.00022 -0.00122 -0.00214
K1 -0.00036 -0.00019 -0.00076
K2 -0.00014 -0.00022 -0.00367
K3 -0.00151 -0.00134 0.00472
K4 0.00060 0.00213 -0.00272
P1 0.00689 -0.00169 0.00879
P2 0.00134 -0.00174 -0.00161
P3 -0.00414 -0.00681 -0.00457
P4 0.00116 0.00058 -0.00385
P5 -0.00093 0.00504 0.00806
P6 0.00198 0.00118 -0.00284
P7 -0.00097 -0.00025 -0.00890
P8 -0.00650 0.01367 -0.01789
P9 -0.02748 -0.28717 0.51947
P10 0.00245 0.00137 -0.00384
P11 -0.00080 -0.00157 -0.00328
P12 -0.00694 -0.03964 -0.00983
O1 -0.00562 0.00912 -0.00404
O2 -0.00207 0.00349 0.00183
O3 0.00160 -0.00100 0.00098
O4 -0.00074 0.00029 -0.00203
O5 -0.00035 -0.00238 -0.00153
O6 0.00108 0.00062 0.00108
O7 0.00035 0.00149 0.00078
O8 -0.00127 0.00043 0.00085
O9 -0.00060 0.00005 -0.00324
O10 0.00002 0.00025 0.00169
O11 0.00066 0.00260 -0.00021
O12 0.00025 -0.00076 0.00179
O13 0.00010 -0.00141 -0.00049
O14 0.00003 0.00056 0.00296
O15 0.00035 0.00050 0.00407
O16 0.00131 -0.00752 -0.00247
O17 -0.00216 -0.00844 -0.00778
O18 -0.00087 -0.00020 0.00250
O19 0.00374 0.00252 0.00421
O20 0.00480 -0.00162 0.00206
O21 0.00029 -0.00006 -0.00375
O22 -0.00152 0.00019 0.00349
O23 -0.00210 -0.00206 0.00241
O24 -0.00014 -0.00215 0.00508
O25 0.02262 -0.03295 0.03419
O26 -0.00117 0.00042 0.00100
O27 0.00002 0.00082 0.00208
O28 -0.01196 0.00511 0.05306
O29 -0.00280 0.00036 -0.00355
O30 -0.00067 -0.00091 0.00269
O31 0.00098 -0.00151 0.00252
O32 0.00542 0.00656 -0.00018
O33 0.01938 0.33640 -0.59958
O34 -0.00071 0.00068 0.00339
O35 -0.00032 -0.00130 -0.00113
O36 -0.00063 0.00757 0.00519

O33 moved by -0.00156 -0.00092 -0.01489; energy -94700.641121
Rb1 -0.00016 -0.00053 0.00197
Rb2 -0.00014 -0.00029 -0.00040
Rb3 0.00030 -0.00050 -0.00334
Rb4 -0.00426 0.00344 -0.00697
Tl1 -0.00026 -0.00175 -0.00293
Tl2 -0.00025 0.00012 0.00294
Tl3 -0.00372 -0.00461 -0.00694
Tl4 -0.00046 0.00187 0.00199
K1 0.00004 0.00045 0.00090
K2 0.00040 0.00035 0.00384
K3 0.00122 0.00156 -0.00488
K4 -0.00088 -0.00214 0.00207
P1 -0.00470 0.00008 -0.00585
P2 0.00273 0.00098 0.00612
P3 0.00290 0.00727 0.00001
P4 -0.00003 -0.00045 -0.00324
P5 0.00200 -0.00391 -0.00593
P6 0.00026 0.00342 0.01079
P7 -0.00244 -0.00407 0.00238
P8 0.00622 -0.01394 0.01505
P9 0.02760 0.26047 -0.48217
P10 0.00139 -0.00251 0.00801
P11 0.00074 -0.00143 -0.00122
P12 0.00446 0.03354 0.00336
O1 0.00414 -0.00395 0.00584
O2 -0.00235 -0.00229 -0.00291
O3 -0.00050 -0.00159 -0.00391
O4 0.00076 0.00021 0.00040
O5 0.00040 0.00240 0.00237
O6 0.00001 -0.00061 -0.00126
O7 -0.00027 -0.00116 -0.00072
O8 -0.00069 0.00085 0.00128
O9 0.00105 0.00020 0.00389
O10 0.00090 0.00018 -0.00273
O11 -0.00096 -0.00155 0.00132
O12 -0.00010 0.00033 0.00027
O13 -0.00008 -0.00006 0.00133
O14 0.00060 -0.00243 -0.00317
O15 -0.00048 0.00361 -0.00226
O16 -0.00097 0.00836 0.00191
O17 0.00191 0.01026 0.00700
O18 -0.00014 -0.00046 -0.00341
O19 -0.00222 -0.00479 -0.00284
O20 -0.00442 0.00143 -0.00352
O21 -0.00005 -0.00006 0.00388
O22 0.00093 -0.00042 -0.00423
O23 0.00246 0.00239 -0.00219
O24 -0.00146 0.00221 -0.00515
O25 -0.02291 0.03045 -0.03200
O26 -0.00112 0.00030 -0.00129
O27 -0.00142 0.00130 -0.00048
O28 0.00859 -0.00569 -0.04924
O29 0.00148 -0.00054 0.00310
O30 -0.00026 0.00002 -0.00305
O31 -0.00069 0.00185 -0.00181
O32 -0.00424 -0.00582 0.00078
O33 -0.01469 -0.30661 0.56478
O34 0.00137 0.00004 -0.00312
O35 0.00046 0.00111 0.00067
O36 0.00200 -0.00691 -0.00506

O34 moved by 0.01500 -0.00001 0.00000; energy -94700.643084
Rb1 0.00047 -0.00032 -0.00076
Rb2 0.00016 0.00003 0.00017
Rb3 0.00043 -0.00044 0.00029
Rb4 -0.00068 -0.00037 0.00282
Tl1 -0.00040 0.00006 0.00083
Tl2 -0.00603 0.00255 -0.00335
Tl3 0.00041 -0.00028 0.00102
Tl4 0.00026 0.00007 0.00050
K1 0.00132 0.00033 -0.00049
K2 -0.00129 -0.00451 -0.00142
K3 -0.00026 0.00016 0.00064
K4 -0.00063 0.00003 -0.00040
P1 -0.00040 -0.00183 0.00350
P2 -0.00327 0.00020 -0.00128
P3 -0.00288 -0.00112 -0.00295
P4 0.00002 -0.00013 -0.00057
P5 0.00159 0.00113 0.00228
P6 0.00173 0.00701 0.00305
P7 0.00461 -0.00320 -0.01009
P8 0.00307 0.00042 -0.00111
P9 0.00240 0.00068 0.00352
P10 0.26974 -0.04579 -0.25909
P11 -0.00512 0.00598 0.00400
P12 -0.00304 -0.00344 -0.00389
O1 -0.00027 0.00256 0.00083
O2 -0.00118 0.00113 0.00017
O3 0.00148 -0.00217 -0.00039
O4 0.00041 0.00003 -0.00184
O5 -0.00048 -0.00038 0.00035
O6 0.00218 0.00277 0.00152
O7 0.00006 -0.00238 -0.00080
O8 -0.00022 0.00092 -0.00022
O9 0.00074 0.00056 -0.00101
O10 0.00221 0.00023 0.00053
O11 0.00032 0.00085 0.00038
O12 0.00081 0.00101 -0.00066
O13 -0.00056 -0.00047 -0.00079
O14 0.00189 -0.00424 0.00544
O15 -0.01725 0.00100 0.00533
O16 -0.00055 -0.00025 -0.00075
O17 -0.00019 0.00074 -0.00056
O18 -0.00184 -0.00101 0.00014
O19 0.00181 0.00038 0.00042
O20 -0.00157 -0.00234 -0.00138
O21 -0.00008 -0.00008 -0.00051
O22 0.00027 -0.00057 0.00046
O23 -0.00108 0.00047 0.00033
O24 -0.00164 0.00014 0.00052
O25 -0.00127 -0.00063 0.00022
O26 -0.00901 -0.00686 -0.00981
O27 0.00107 -0.00129 0.00203
O28 -0.00090 -0.00026 0.00039
O29 0.00008 0.00102 -0.00245
O30 0.04265 -0.00607 -0.04676
O31 -0.00035 -0.00030 0.00233
O32 0.00050 0.00119 0.00100
O33 -0.00002 0.00060 -0.00126
O34 -0.28323 0.05803 0.31229
O35 0.00038 -0.00104 -0.00282
O36 0.00263 -0.00048 0.00012

O34 moved by -0.01500 0.00001 0.00000; energy -94700.643049
Rb1 -0.00099 -0.00031 0.00073
Rb2 -0.00019 -0.00020 0.00006
Rb3 -0.00022 -0.00022 -0.00023
Rb4 0.00119 0.00065 -0.00330
Tl1 0.00012 -0.00060 -0.00106
Tl2 0.00632 -0.00284 0.00347
Tl3 -0.00078 0.00028 -0.00064
Tl4 -0.00054 0.00062 -0.00066
K1 -0.00170 0.00001 0.00055
K2 0.00152 0.00465 0.00159
K3 0.00001 0.00008 -0.00077
K4 0.00034 -0.00007 -0.00028
P1 0.00258 0.00017 -0.00055
P2 0.00727 -0.00101 0.00569
P3 0.00163 0.00152 -0.00159
P4 0.00113 0.00026 -0.00650
P5 -0.00051 -0.00001 -0.00014
P6 0.00060 -0.00239 0.00490
P7 -0.00751 -0.00117 0.00360
P8 -0.00336 -0.00071 -0.00167
P9 0.00180 0.00157 0.00047
P10 -0.27018 0.04769 0.27980
P11 0.00485 -0.00883 -0.00827
P12 0.00061 -0.00220 -0.00262
O1 -0.00118 0.00257 0.00104
O2 -0.00322 0.00010 -0.00123
O3 -0.00039 -0.00042 -0.00254
O4 -0.00039 0.00048 0.00021
O5 0.00053 0.00041 0.00050
O6 -0.00107 -0.00271 -0.00166
O7 0.00003 0.00267 0.00082
O8 -0.00174 0.00036 0.00234
O9 -0.00027 -0.00031 0.00164
O10 -0.00126 0.00023 -0.00154
O11 -0.00062 0.00022 0.00070
O12 -0.00067 -0.00141 0.00270
O13 0.00057 -0.00100 0.00162
O14 -0.00126 0.00229 -0.00551
O15 0.01709 0.00320 -0.00413
O16 0.00090 0.00116 0.00019
O17 -0.00017 0.00082 0.00035
O18 0.00080 0.00039 -0.00104
O19 -0.00026 -0.00263 0.00097
O20 0.00188 0.00214 -0.00011
O21 0.00033 -0.00004 0.00062
O22 -0.00089 0.00035 -0.00118
O23 0.00133 -0.00011 -0.00015
O24 0.00003 -0.00006 -0.00059
O25 0.00042 -0.00113 0.00150
O26 0.00709 0.00716 0.00900
O27 -0.00237 0.00339 -0.00040
O28 -0.00182 -0.00032 0.00152
O29 -0.00141 -0.00117 0.00203
O30 -0.04505 0.00514 0.04785
O31 0.00056 0.00059 -0.00158
O32 0.00065 -0.00051 -0.00038
O33 0.00049 -0.00045 0.00085
O34 0.28879 -0.06019 -0.32912
O35 -0.00020 0.00085 0.00225
O36 -0.00124 0.00102 -0.00008

O34 moved by 0.00086 0.01498 0.00000; energy -94700.644469
Rb1 -0.00088 -0.00403 0.00064
Rb2 -0.00059 -0.00009 -0.00079
Rb3 -0.00017 -0.00175 0.00035
Rb4 0.00031 0.00110 -0.00014
Tl1 0.00021 -0.00086 -0.00080
Tl2 -0.00073 0.00467 -0.00050
Tl3 -0.00081 0.00144 -0.00047
Tl4 -0.00094 0.00420 0.00100
K1 -0.00010 0.00257 0.00129
K2 -0.00306 -0.00242 0.00030
K3 -0.00004 -0.00054 -0.00039
K4 0.00016 -0.00155 -0.00012
P1 0.00184 0.00378 0.00162
P2 0.00427 -0.00587 0.00252
P3 0.00171 -0.00378 -0.00237
P4 -0.00035 0.00287 0.00132
P5 0.00121 -0.00110 0.00082
P6 0.00595 -0.00317 0.00631
P7 0.00840 0.00212 0.00221
P8 -0.00273 -0.00322 -0.00219
P9 0.00181 -0.00014 0.00092
P10 -0.02920 0.09194 0.05784
P11 0.01161 -0.01273 -0.01918
P12 -0.00207 -0.00177 -0.00452
O1 -0.00017 0.00156 0.00149
O2 -0.00278 0.00409 0.00077
O3 -0.00175 0.00091 -0.00353
O4 0.00000 -0.00280 -0.00211
O5 0.00022 0.00022 -0.00002
O6 -0.00030 0.00107 -0.00013
O7 0.00020 0.00596 0.00327
O8 -0.00090 0.00031 -0.00013
O9 -0.00012 -0.00159 0.00101
O10 -0.00077 0.00238 -0.00052
O11 -0.00061 0.00195 0.00028
O12 0.00293 0.00095 -0.00254
O13 -0.00061 -0.00035 -0.00095
O14 -0.00297 0.00068 -0.00381
O15 -0.00208 -0.00608 -0.02355
O16 0.00067 0.00263 0.00045
O17 0.00002 0.00170 0.00014
O18 -0.00238 0.00397 -0.00196
O19 0.00067 0.00017 0.00022
O20 0.00176 0.00299 -0.00014
O21 0.00009 0.00070 0.00020
O22 -0.00127 0.00124 -0.00088
O23 -0.00122 0.00044 -0.00155
O24 -0.00038 0.00142 0.00012
O25 -0.00003 -0.00037 0.00114
O26 -0.02289 0.03392 0.05578
O27 -0.00586 0.00398 0.00065
O28 -0.00164 -0.00013 0.00142
O29 -0.00175 -0.00274 0.00252
O30 0.00805 -0.02194 -0.00447
O31 -0.00161 -0.00359 0.00090
O32 0.00163 -0.00060 0.00148
O33 0.00023 0.00017 0.00004
O34 0.04164 -0.10178 -0.07832
O35 -0.00203 -0.00146 0.00763
O36 0.00024 -0.00166 -0.00056

O34 moved by -0.00086 -0.01498 0.00000; energy -94700.644452
Rb1 0.00035 0.00338 -0.00066
Rb2 0.00055 -0.00007 0.00102
Rb3 0.00039 0.00109 -0.00031
Rb4 0.00022 -0.00083 -0.00028
Tl1 -0.00048 0.00032 0.00055
Tl2 0.00066 -0.00504 0.00053
Tl3 0.00044 -0.00144 0.00086
Tl4 0.00075 -0.00361 -0.00130
K1 -0.00027 -0.00224 -0.00126
K2 0.00336 0.00252 -0.00015
K3 -0.00021 0.00078 0.00027
K4 -0.00044 0.00152 -0.00056
P1 0.00033 -0.00547 0.00133
P2 -0.00019 0.00512 0.00196
P3 -0.00298 0.00416 -0.00217
P4 0.00147 -0.00274 -0.00843
P5 -0.00014 0.00222 0.00131
P6 -0.00379 0.00774 0.00158
P7 -0.01151 -0.00654 -0.00867
P8 0.00243 0.00293 -0.00058
P9 0.00240 0.00238 0.00309
P10 0.03558 -0.09513 -0.05776
P11 -0.01166 0.00977 0.01479
P12 -0.00031 -0.00388 -0.00203
O1 -0.00130 0.00357 0.00039
O2 -0.00164 -0.00287 -0.00185
O3 0.00288 -0.00349 0.00062
O4 0.00003 0.00332 0.00049
O5 -0.00016 -0.00018 0.00087
O6 0.00139 -0.00109 -0.00005
O7 -0.00011 -0.00559 -0.00321
O8 -0.00106 0.00097 0.00228
O9 0.00058 0.00184 -0.00038
O10 0.00168 -0.00196 -0.00051
O11 0.00032 -0.00088 0.00080
O12 -0.00274 -0.00136 0.00458
O13 0.00063 -0.00112 0.00179
O14 0.00364 -0.00251 0.00372
O15 0.00194 0.01034 0.02530
O16 -0.00032 -0.00173 -0.00101
O17 -0.00037 -0.00014 -0.00034
O18 0.00142 -0.00468 0.00110
O19 0.00088 -0.00239 0.00117
O20 -0.00144 -0.00318 -0.00135
O21 0.00016 -0.00083 -0.00009
O22 0.00067 -0.00146 0.00016
O23 0.00149 -0.00007 0.00172
O24 -0.00123 -0.00135 -0.00020
O25 -0.00083 -0.00139 0.00058
O26 0.02036 -0.03260 -0.05498
O27 0.00442 -0.00186 0.00094
O28 -0.00108 -0.00044 0.00050
O29 0.00043 0.00260 -0.00298
O30 -0.00886 0.02104 0.00384
O31 0.00188 0.00391 -0.00021
O32 -0.00051 0.00128 -0.00088
O33 0.00022 -0.00002 -0.00047
O34 -0.04359 0.10386 0.08197
O35 0.00214 0.00125 -0.00807
O36 0.00115 0.00224 0.00066

O34 moved by 0.00156 0.00092 0.01489; energy -94700.641032
Rb1 -0.00053 -0.00072 0.00272
Rb2 -0.00070 -0.00091 -0.00145
Rb3 0.00024 0.00078 -0.00116
Rb4 0.00175 0.00046 -0.00319
Tl1 0.00011 -0.00071 -0.00300
Tl2 0.00572 0.00077 0.00777
Tl3 -0.00065 -0.00016 -0.00539
Tl4 0.00183 -0.00130 -0.00032
K1 -0.00103 0.00185 0.00143
K2 -0.00094 -0.00050 0.00384
K3 -0.00025 0.00020 -0.00237
K4 0.00030 -0.00053 0.00036
P1 0.00190 0.00144 -0.00411
P2 0.00465 -0.00337 0.00954
P3 0.00002 0.00160 -0.00214
P4 0.00284 0.00133 -0.00692
P5 0.00005 0.00095 -0.00320
P6 0.00078 0.00873 0.01267
P7 -0.03689 0.00745 -0.01032
P8 -0.00492 -0.00117 -0.00259
P9 0.00165 0.00038 -0.00383
P10 -0.26469 0.07683 0.51969
P11 0.01107 -0.01440 -0.02061
P12 -0.00587 -0.00440 -0.00683
O1 0.00078 0.00169 0.00323
O2 -0.00258 0.00074 -0.00177
O3 0.00037 -0.00211 -0.00302
O4 -0.00079 -0.00006 0.00118
O5 0.00037 0.00009 0.00265
O6 -0.00033 -0.00049 -0.00208
O7 0.00045 0.00594 0.00306
O8 -0.00162 0.00006 0.00231
O9 -0.00018 -0.00139 0.00377
O10 0.00068 0.00010 -0.00427
O11 -0.00032 0.00028 0.00141
O12 -0.00335 -0.00275 0.00232
O13 0.00084 -0.00142 0.00258
O14 0.00460 -0.00832 -0.00527
O15 0.00116 -0.01100 0.05162
O16 0.00094 0.00156 0.00145
O17 0.00009 0.00137 0.00137
O18 -0.00069 -0.00154 -0.00374
O19 0.00044 -0.00241 0.00042
O20 0.00287 0.00396 0.00059
O21 0.00019 -0.00069 0.00244
O22 0.00018 -0.00021 -0.00588
O23 0.00551 -0.00346 0.00542
O24 0.00016 0.00080 -0.00060
O25 0.00100 -0.00114 0.00268
O26 -0.02256 0.03671 0.03600
O27 -0.00694 0.00535 -0.00112
O28 -0.00131 0.00171 0.00341
O29 -0.00101 -0.00188 0.00460
O30 -0.01192 0.00174 -0.00691
O31 0.00700 0.00226 0.00057
O32 0.00327 0.00150 0.00512
O33 0.00010 -0.00068 0.00302
O34 0.30713 -0.10169 -0.59331
O35 -0.00166 0.00113 0.00661
O36 0.00071 -0.00038 -0.00045

O34 moved by -0.00156 -0.00092 -0.01489; energy -94700.641191
Rb1 0.00001 0.00010 -0.00274
Rb2 0.00065 0.00074 0.00168
Rb3 -0.00002 -0.00141 0.00121
Rb4 -0.00120 -0.00019 0.00275
Tl1 -0.00038 0.00016 0.00275
Tl2 -0.00572 -0.00114 -0.00776
Tl3 0.00028 0.00015 0.00574
Tl4 -0.00202 0.00187 0.00008
K1 0.00058 -0.00140 -0.00152
K2 0.00118 0.00056 -0.00369
K3 0.00000 0.00004 0.00223
K4 -0.00058 0.00050 -0.00105
P1 0.00027 -0.00312 0.00703
P2 -0.00057 0.00262 -0.00500
P3 -0.00128 -0.00121 -0.00236
P4 -0.00171 -0.00122 -0.00023
P5 0.00100 0.00017 0.00532
P6 0.00151 -0.00417 -0.00472
P7 0.03305 -0.01170 0.00392
P8 0.00463 0.00089 -0.00021
P9 0.00255 0.00188 0.00781
P10 0.24064 -0.07088 -0.48086
P11 -0.01110 0.01144 0.01610
P12 0.00353 -0.00126 0.00024
O1 -0.00225 0.00345 -0.00135
O2 -0.00184 0.00046 0.00068
O3 0.00072 -0.00046 0.00008
O4 0.00081 0.00059 -0.00278
O5 -0.00031 -0.00004 -0.00180
O6 0.00142 0.00048 0.00189
O7 -0.00035 -0.00556 -0.00298
O8 -0.00035 0.00121 -0.00015
O9 0.00064 0.00164 -0.00313
O10 0.00024 0.00031 0.00323
O11 0.00003 0.00079 -0.00035
O12 0.00350 0.00235 -0.00023
O13 -0.00081 -0.00006 -0.00171
O14 -0.00394 0.00644 0.00498
O15 -0.00154 0.01448 -0.04803
O16 -0.00059 -0.00065 -0.00200
O17 -0.00045 0.00018 -0.00156
O18 -0.00033 0.00092 0.00282
O19 0.00110 0.00017 0.00094
O20 -0.00257 -0.00417 -0.00207
O21 0.00006 0.00057 -0.00232
O22 -0.00077 -0.00002 0.00515
O23 -0.00510 0.00376 -0.00518
O24 -0.00177 -0.00073 0.00055
O25 -0.00186 -0.00063 -0.00095
O26 0.01981 -0.03519 -0.03582
O27 0.00548 -0.00322 0.00269
O28 -0.00141 -0.00228 -0.00147
O29 -0.00032 0.00174 -0.00503
O30 0.01126 -0.00263 0.00592
O31 -0.00661 -0.00190 0.00011
O32 -0.00218 -0.00084 -0.00454
O33 0.00035 0.00082 -0.00342
O34 -0.27776 0.09493 0.55765
O35 0.00179 -0.00131 -0.00711
O36 0.00067 0.00097 0.00058

O35 moved by 0.01500 -0.00001 0.00000; energy -94700.644539
Rb1 -0.00053 -0.00061 0.00127
Rb2 -0.00739 -0.00069 -0.00003
Rb3 0.00045 -0.00148 -0.00058
Rb4 0.00487 0.00351 -0.00029
Tl1 0.00252 0.00015 0.00067
Tl2 -0.00119 -0.00110 0.00002
Tl3 0.00250 -0.00141 0.00107
Tl4 -0.00050 0.00060 -0.00001
K1 0.00029 -0.00042 0.00015
K2 0.00040 0.00027 -0.00011
K3 -0.00071 0.00045 0.00002
K4 -0.00031 0.00042 -0.00037
P1 0.00047 -0.00506 0.00544
P2 -0.00307 0.01196 -0.01040
P3 -0.00231 0.00183 -0.00108
P4 -0.00116 -0.00006 -0.00319
P5 -0.00042 0.00010 -0.00024
P6 -0.00018 0.00353 0.00386
P7 -0.00448 0.00123 -0.00267
P8 -0.00007 0.00027 -0.00150
P9 0.00343 0.00291 0.00181
P10 0.00900 0.00993 0.00457
P11 0.08790 0.02829 -0.03495
P12 0.00157 -0.00267 -0.00258
O1 -0.00167 0.00350 0.00010
O2 -0.00245 -0.00444 -0.00087
O3 0.00189 -0.00196 -0.00103
O4 0.00043 0.00072 -0.00188
O5 -0.00059 0.00129 0.00125
O6 0.00540 -0.00133 0.00204
O7 -0.01168 0.02434 -0.01856
O8 0.00007 0.00120 0.00009
O9 0.00331 0.00157 -0.00367
O10 -0.00086 -0.00093 0.00480
O11 0.00037 0.00005 0.00035
O12 0.00075 -0.00027 0.00062
O13 0.00099 -0.00093 0.00050
O14 0.00087 -0.00198 -0.00089
O15 0.00028 -0.00055 -0.00031
O16 0.00008 0.00053 0.00004
O17 -0.00083 -0.00131 -0.00028
O18 0.00000 -0.00039 -0.00064
O19 0.00072 -0.00081 0.00087
O20 0.00020 -0.00031 -0.00080
O21 0.00030 0.00015 0.00083
O22 0.00018 -0.00061 -0.00042
O23 0.00103 -0.00051 0.00000
O24 -0.00102 -0.00013 -0.00001
O25 -0.00089 -0.00121 0.00089
O26 -0.01155 -0.00472 -0.02380
O27 0.01590 -0.03113 0.04729
O28 -0.00173 -0.00108 0.00051
O29 0.00163 0.00127 -0.00059
O30 -0.00374 -0.00121 0.00117
O31 0.00312 -0.00145 -0.00039
O32 -0.00135 -0.00004 0.00223
O33 -0.00136 -0.00082 -0.00037
O34 0.00061 -0.00172 -0.00148
O35 -0.08951 -0.02710 0.03143
O36 0.00000 0.00040 0.00011

O35 moved by -0.01500 0.00001 0.00000; energy -94700.644528
Rb1 0.00001 -0.00001 -0.00132
Rb2 0.00737 0.00048 0.00027
Rb3 -0.00023 0.00086 0.00064
Rb4 -0.00449 -0.00352 -0.00016
Tl1 -0.00276 -0.00074 -0.00094
Tl2 0.00117 0.00072 0.00006
Tl3 -0.00288 0.00137 -0.00067
Tl4 0.00025 0.00005 -0.00019
K1 -0.00060 0.00069 -0.00004
K2 -0.00014 -0.00015 0.00028
K3 0.00046 -0.00020 -0.00016
K4 0.00003 -0.00045 -0.00031
P1 0.00169 0.00339 -0.00257
P2 0.00710 -0.01262 0.01477
P3 0.00104 -0.00140 -0.00341
P4 0.00229 0.00017 -0.00397
P5 0.00147 0.00098 0.00234
P6 0.00244 0.00109 0.00409
P7 0.00114 -0.00551 -0.00377
P8 -0.00026 -0.00056 -0.00131
P9 0.00077 -0.00064 0.00214
P10 -0.00520 -0.01132 -0.00047
P11 -0.08906 -0.03459 0.03524
P12 -0.00395 -0.00297 -0.00401
O1 0.00022 0.00163 0.00181
O2 -0.00196 0.00565 -0.00022
O3 -0.00079 -0.00062 -0.00191
O4 -0.00041 -0.00017 0.00030
O5 0.00066 -0.00123 -0.00037
O6 -0.00431 0.00133 -0.00221
O7 0.01157 -0.02373 0.01865
O8 -0.00203 0.00008 0.00206
O9 -0.00289 -0.00135 0.00439
O10 0.00179 0.00136 -0.00585
O11 -0.00066 0.00102 0.00071
O12 -0.00061 -0.00015 0.00147
O13 -0.00096 -0.00054 0.00036
O14 -0.00025 0.00010 0.00066
O15 -0.00046 0.00468 0.00206
O16 0.00028 0.00039 -0.00058
O17 0.00047 0.00286 0.00009
O18 -0.00102 -0.00027 -0.00027
O19 0.00083 -0.00145 0.00050
O20 0.00012 0.00013 -0.00067
O21 -0.00005 -0.00026 -0.00071
O22 -0.00078 0.00038 -0.00032
O23 -0.00072 0.00084 0.00018
O24 -0.00058 0.00020 -0.00005
O25 0.00004 -0.00056 0.00085
O26 0.00907 0.00544 0.02354
O27 -0.01750 0.03356 -0.04626
O28 -0.00099 0.00050 0.00143
O29 -0.00294 -0.00144 0.00020
O30 0.00283 0.00035 -0.00153
O31 -0.00281 0.00176 0.00105
O32 0.00247 0.00071 -0.00157
O33 0.00181 0.00094 -0.00002
O34 0.00004 0.00249 0.00180
O35 0.09150 0.03010 -0.03607
O36 0.00137 0.00017 -0.00001

O35 moved by 0.00086 0.01498 0.00000; energy -94700.642686
Rb1 -0.00089 -0.00057 0.00313
Rb2 -0.00233 0.00341 -0.00187
Rb3 -0.00022 -0.00536 -0.00162
Rb4 0.00484 0.00581 -0.00066
Tl1 -0.00112 0.00673 0.00101
Tl2 0.00007 0.00225 -0.00041
Tl3 0.00022 0.00030 0.00330
Tl4 0.00018 -0.00060 0.00108
K1 -0.00039 0.00155 0.00044
K2 0.00011 -0.00135 0.00021
K3 -0.00001 -0.00197 -0.00008
K4 -0.00005 -0.00083 0.00020
P1 0.00167 0.00366 0.00518
P2 0.00710 -0.00935 0.01212
P3 0.00091 -0.00752 -0.00374
P4 0.00276 0.00446 -0.00260
P5 0.00117 0.00216 -0.00085
P6 0.00013 -0.00349 0.00444
P7 0.00459 -0.00689 -0.00611
P8 -0.00020 -0.00247 0.00051
P9 0.00149 -0.00410 0.00411
P10 0.00330 0.00492 -0.00862
P11 0.03645 0.30872 -0.31079
P12 -0.00357 -0.00442 -0.00139
O1 -0.00097 0.00213 -0.00033
O2 -0.00417 0.00446 0.00019
O3 -0.00014 0.00126 -0.00248
O4 0.00002 -0.00319 -0.00338
O5 0.00057 -0.00272 0.00063
O6 -0.00190 0.00032 -0.00213
O7 0.01440 0.03017 -0.04240
O8 -0.00272 -0.00111 0.00272
O9 0.00113 -0.00277 -0.00152
O10 0.00070 0.00044 -0.00454
O11 -0.00083 0.00282 0.00084
O12 -0.00013 -0.00157 0.00057
O13 -0.00058 -0.00172 0.00118
O14 -0.00073 0.00284 0.00252
O15 -0.00357 0.00505 0.00773
O16 0.00011 0.00097 -0.00003
O17 0.00074 0.00414 -0.00034
O18 0.00019 0.00208 -0.00085
O19 0.00118 0.00330 0.00145
O20 0.00018 0.00082 -0.00123
O21 0.00034 -0.00015 0.00181
O22 -0.00036 0.00146 -0.00082
O23 -0.00001 0.00214 0.00118
O24 -0.00073 0.00104 -0.00112
O25 -0.00107 0.00091 -0.00066
O26 -0.00661 -0.01856 0.01205
O27 -0.01462 0.00448 -0.02275
O28 -0.00113 0.00152 0.00093
O29 -0.00399 -0.00071 -0.00224
O30 -0.00057 -0.00156 0.00306
O31 -0.00087 -0.00036 0.00219
O32 0.00256 0.00101 -0.00288
O33 0.00051 0.00326 -0.00165
O34 -0.00061 -0.00102 0.00147
O35 -0.03439 -0.33646 0.35503
O36 0.00185 0.00024 -0.00117

O35 moved by -0.00086 -0.01498 0.00000; energy -94700.642725
Rb1 0.00037 -0.00004 -0.00314
Rb2 0.00229 -0.00355 0.00210
Rb3 0.00044 0.00471 0.00165
Rb4 -0.00475 -0.00601 0.00019
Tl1 0.00077 -0.00714 -0.00106
Tl2 -0.00009 -0.00263 0.00049
Tl3 -0.00060 -0.00029 -0.00294
Tl4 -0.00043 0.00124 -0.00127
K1 0.00007 -0.00128 -0.00033
K2 0.00015 0.00147 -0.00003
K3 -0.00023 0.00222 -0.00007
K4 -0.00023 0.00080 -0.00089
P1 0.00051 -0.00536 -0.00229
P2 -0.00309 0.00869 -0.00775
P3 -0.00217 0.00797 -0.00077
P4 -0.00163 -0.00434 -0.00454
P5 -0.00010 -0.00104 0.00296
P6 0.00210 0.00810 0.00352
P7 -0.00801 0.00253 -0.00035
P8 -0.00012 0.00219 -0.00331
P9 0.00272 0.00638 -0.00016
P10 0.00048 -0.00653 0.01279
P11 -0.03549 -0.30474 0.28669
P12 0.00118 -0.00123 -0.00519
O1 -0.00048 0.00300 0.00224
O2 -0.00025 -0.00332 -0.00129
O3 0.00125 -0.00385 -0.00045
O4 0.00000 0.00373 0.00178
O5 -0.00052 0.00276 0.00022
O6 0.00302 -0.00033 0.00197
O7 -0.01356 -0.02872 0.04117
O8 0.00076 0.00239 -0.00056
O9 -0.00068 0.00303 0.00217
O10 0.00023 -0.00003 0.00353
O11 0.00053 -0.00178 0.00023
O12 0.00027 0.00114 0.00152
O13 0.00061 0.00025 -0.00032
O14 0.00137 -0.00471 -0.00275
O15 0.00349 -0.00100 -0.00610
O16 0.00024 -0.00006 -0.00052
O17 -0.00110 -0.00260 0.00015
O18 -0.00119 -0.00273 -0.00007
O19 0.00035 -0.00558 -0.00008
O20 0.00015 -0.00099 -0.00025
O21 -0.00009 0.00002 -0.00168
O22 -0.00023 -0.00169 0.00007
O23 0.00033 -0.00179 -0.00099
O24 -0.00087 -0.00097 0.00105
O25 0.00023 -0.00268 0.00241
O26 0.00425 0.01935 -0.01169
O27 0.01317 -0.00271 0.02435
O28 -0.00160 -0.00210 0.00101
O29 0.00268 0.00056 0.00184
O30 -0.00034 0.00072 -0.00344
O31 0.00117 0.00073 -0.00151
O32 -0.00143 -0.00034 0.00353
O33 -0.00005 -0.00312 0.00127
O34 0.00125 0.00182 -0.00116
O35 0.03344 0.32915 -0.33518
O36 -0.00048 0.00033 0.00128

O35 moved by 0.00156 0.00092 0.01489; energy -94700.641284
Rb1 0.00058 0.00197 -0.00311
Rb2 -0.00067 -0.00094 0.00560
Rb3 0.00014 0.00065 0.00286
Rb4 0.00079 0.00104 0.00425
Tl1 0.00133 -0.00338 -0.00120
Tl2 0.00022 -0.00173 -0.00302
Tl3 -0.00024 0.00199 -0.00037
Tl4 -0.00001 -0.00011 -0.00407
K1 -0.00051 -0.00014 -0.00419
K2 -0.00010 -0.00040 -0.00134
K3 0.00018 0.00011 0.00097
K4 -0.00020 0.00010 -0.00316
P1 0.00030 -0.00126 -0.00353
P2 -0.00559 0.01592 -0.01603
P3 -0.00324 0.00378 0.00643
P4 0.00356 -0.00039 -0.01143
P5 -0.00184 -0.00560 -0.00028
P6 0.00213 0.00231 0.00292
P7 0.00466 -0.00611 0.00494
P8 -0.00113 -0.00110 -0.00673
P9 0.00005 -0.00021 0.00025
P10 -0.00098 -0.03848 -0.00743
P11 -0.02374 -0.25434 0.46555
P12 0.00072 -0.00193 -0.00971
O1 0.00041 0.00188 0.00375
O2 -0.00060 -0.00778 -0.00301
O3 0.00051 -0.00175 -0.00262
O4 -0.00046 0.00181 0.00230
O5 0.00228 0.00267 0.00258
O6 0.00568 -0.00172 0.00292
O7 -0.00264 -0.01050 -0.00657
O8 -0.00267 -0.00025 0.00613
O9 -0.00223 -0.00123 0.00219
O10 0.00101 -0.00219 0.00579
O11 -0.00001 0.00125 -0.00511
O12 -0.00180 0.00001 0.00587
O13 -0.00063 -0.00076 0.00334
O14 -0.00048 -0.00010 -0.00118
O15 -0.00582 0.00935 -0.00375
O16 0.00041 0.00302 0.00211
O17 0.00096 0.00472 0.00137
O18 -0.00110 -0.00052 -0.00011
O19 0.00083 -0.00224 -0.00146
O20 0.00071 0.00055 0.00091
O21 0.00089 0.00138 -0.00120
O22 -0.00029 -0.00070 0.00104
O23 -0.00018 0.00087 -0.00551
O24 -0.00128 -0.00003 0.00297
O25 0.00089 -0.00144 0.00292
O26 -0.01379 0.00580 0.05315
O27 0.02342 -0.03225 0.03640
O28 -0.00134 0.00092 0.00299
O29 0.00283 -0.00105 0.00267
O30 0.00344 0.00591 0.00166
O31 -0.00134 0.00122 -0.00256
O32 -0.00093 0.00001 0.00497
O33 -0.00058 -0.00097 -0.00108
O34 -0.00221 0.00797 0.00667
O35 0.02067 0.30332 -0.54293
O36 -0.00096 0.00104 0.00424

O35 moved by -0.00156 -0.00092 -0.01489; energy -94700.641132
Rb1 -0.00110 -0.00263 0.00306
Rb2 0.00068 0.00079 -0.00535
Rb3 0.00008 -0.00126 -0.00279
Rb4 -0.00025 -0.00078 -0.00469
Tl1 -0.00164 0.00293 0.00108
Tl2 -0.00026 0.00136 0.00309
Tl3 -0.00008 -0.00207 0.00080
Tl4 -0.00024 0.00077 0.00389
K1 0.00020 0.00041 0.00432
K2 0.00037 0.00053 0.00150
K3 -0.00043 0.00012 -0.00109
K4 -0.00008 -0.00014 0.00247
P1 0.00187 -0.00042 0.00646
P2 0.00961 -0.01669 0.02056
P3 0.00197 -0.00338 -0.01096
P4 -0.00243 0.00053 0.00429
P5 0.00290 0.00666 0.00243
P6 0.00012 0.00230 0.00501
P7 -0.00805 0.00174 -0.01145
P8 0.00081 0.00080 0.00392
P9 0.00414 0.00244 0.00374
P10 0.00491 0.03776 0.01149
P11 0.02756 0.28021 -0.50292
P12 -0.00312 -0.00371 0.00315
O1 -0.00187 0.00325 -0.00186
O2 -0.00379 0.00904 0.00193
O3 0.00058 -0.00083 -0.00030
O4 0.00048 -0.00129 -0.00391
O5 -0.00220 -0.00259 -0.00170
O6 -0.00463 0.00174 -0.00311
O7 0.00261 0.01049 0.00726
O8 0.00071 0.00151 -0.00397
O9 0.00266 0.00147 -0.00155
O10 -0.00009 0.00263 -0.00682
O11 -0.00029 -0.00019 0.00616
O12 0.00195 -0.00044 -0.00378
O13 0.00064 -0.00072 -0.00248
O14 0.00111 -0.00176 0.00099
O15 0.00569 -0.00527 0.00564
O16 -0.00006 -0.00209 -0.00266
O17 -0.00131 -0.00313 -0.00155
O18 0.00009 -0.00015 -0.00079
O19 0.00072 0.00000 0.00284
O20 -0.00039 -0.00072 -0.00238
O21 -0.00064 -0.00150 0.00130
O22 -0.00031 0.00048 -0.00177
O23 0.00051 -0.00053 0.00570
O24 -0.00032 0.00011 -0.00303
O25 -0.00173 -0.00033 -0.00118
O26 0.01223 -0.00503 -0.05527
O27 -0.02537 0.03509 -0.03528
O28 -0.00138 -0.00149 -0.00106
O29 -0.00412 0.00089 -0.00308
O30 -0.00442 -0.00686 -0.00199
O31 0.00164 -0.00086 0.00329
O32 0.00206 0.00067 -0.00434
O33 0.00103 0.00112 0.00065
O34 0.00288 -0.00734 -0.00643
O35 -0.02451 -0.33317 0.57673
O36 0.00234 -0.00047 -0.00414

O36 moved by 0.01500 -0.00001 0.00000; energy -94700.643306
Rb1 -0.00080 -0.00027 -0.00006
Rb2 -0.00027 -0.00026 0.00091
Rb3 -0.00001 -0.00009 0.00055
Rb4 0.00070 0.00001 0.00036
Tl1 0.00037 -0.00038 -0.00006
Tl2 0.00031 -0.00094 0.00058
Tl3 -0.00169 -0.00088 0.00649
Tl4 -0.00778 0.00202 -0.00344
K1 -0.00115 -0.00429 -0.00127
K2 0.00217 -0.00043 0.00039
K3 -0.00007 0.00029 -0.00015
K4 0.00046 -0.00007 -0.00098
P1 0.00430 -0.00197 -0.00611
P2 0.00538 0.00011 0.00283
P3 0.00033 0.00078 -0.00090
P4 0.00043 0.00477 -0.00471
P5 -0.00171 -0.00073 0.00027
P6 0.00072 0.00230 0.00703
P7 -0.00339 -0.00323 -0.00025
P8 -0.00496 0.00063 -0.00409
P9 -0.00116 0.00712 0.00565
P10 -0.00018 -0.00110 0.00210
P11 0.00031 -0.00240 -0.00001
P12 0.24339 -0.05942 -0.27248
O1 -0.01693 0.00076 0.00912
O2 -0.00293 -0.00008 -0.00109
O3 -0.00004 -0.00109 -0.00269
O4 0.00156 -0.00226 0.00413
O5 0.00081 0.00155 0.00032
O6 -0.00118 -0.00239 -0.00090
O7 0.00007 0.00039 -0.00055
O8 -0.00197 -0.00031 0.00174
O9 -0.00036 0.00030 0.00103
O10 -0.00040 0.00028 -0.00010
O11 -0.00033 0.00057 -0.00008
O12 0.00077 -0.00070 0.00180
O13 0.00107 -0.00164 0.00155
O14 0.00077 -0.00135 -0.00151
O15 0.00040 0.00209 0.00047
O16 0.00114 0.00099 0.00034
O17 -0.00031 -0.00122 -0.00046
O18 0.00007 -0.00014 -0.00161
O19 0.00031 -0.00152 0.00055
O20 0.00186 0.00233 0.00068
O21 0.00060 0.00018 0.00002
O22 0.00043 0.00083 -0.00191
O23 0.00091 0.00018 -0.00191
O24 0.00059 -0.00028 0.00078
O25 0.00047 -0.00278 0.00198
O26 -0.00065 0.00039 -0.00089
O27 -0.00180 0.00150 -0.00021
O28 -0.01101 -0.00312 -0.00385
O29 -0.00062 -0.00007 0.00160
O30 -0.00042 0.00042 0.00078
O31 0.00132 0.00135 -0.00244
O32 0.04351 -0.00635 -0.05050
O33 0.00018 -0.00091 -0.00143
O34 0.00226 -0.00019 0.00001
O35 -0.00063 0.00112 -0.00191
O36 -0.25522 0.06962 0.31449

O36 moved by -0.01500 0.00001 0.00000; energy -94700.643299
Rb1 0.00028 -0.00036 0.00005
Rb2 0.00023 0.00009 -0.00070
Rb3 0.00023 -0.00056 -0.00052
Rb4 -0.00017 0.00026 -0.00085
Tl1 -0.00063 -0.00016 -0.00021
Tl2 -0.00031 0.00052 -0.00052
Tl3 0.00134 0.00087 -0.00607
Tl4 0.00735 -0.00140 0.00325
K1 0.00088 0.00457 0.00140
K2 -0.00187 0.00049 -0.00013
K3 -0.00019 -0.00005 0.00001
K4 -0.00075 0.00003 0.00032
P1 -0.00261 0.00036 0.00901
P2 -0.00134 -0.00088 0.00167
P3 -0.00160 -0.00037 -0.00366
P4 0.00064 -0.00466 -0.00239
P5 0.00278 0.00185 0.00185
P6 0.00151 0.00231 0.00087
P7 -0.00002 -0.00109 -0.00628
P8 0.00472 -0.00090 0.00138
P9 0.00554 -0.00503 -0.00190
P10 0.00406 -0.00003 0.00202
P11 -0.00037 -0.00061 -0.00449
P12 -0.24373 0.05075 0.25206
O1 0.01555 0.00429 -0.00662
O2 -0.00148 0.00130 0.00002
O3 0.00116 -0.00150 -0.00022
O4 -0.00154 0.00285 -0.00587
O5 -0.00076 -0.00151 0.00053
O6 0.00228 0.00241 0.00072
O7 0.00002 -0.00005 0.00061
O8 0.00003 0.00156 0.00040
O9 0.00091 -0.00008 -0.00035
O10 0.00133 0.00014 -0.00094
O11 0.00003 0.00049 0.00117
O12 -0.00061 0.00027 0.00026
O13 -0.00104 0.00017 -0.00071
O14 -0.00015 -0.00051 0.00132
O15 -0.00054 0.00201 0.00135
O16 -0.00080 -0.00008 -0.00090
O17 -0.00004 0.00285 0.00030
O18 -0.00107 -0.00053 0.00072
O19 0.00124 -0.00073 0.00084
O20 -0.00156 -0.00256 -0.00219
O21 -0.00036 -0.00030 0.00010
O22 -0.00102 -0.00108 0.00119
O23 -0.00058 0.00014 0.00212
O24 -0.00223 0.00034 -0.00088
O25 -0.00142 0.00104 -0.00028
O26 -0.00165 0.00034 0.00061
O27 0.00041 0.00063 0.00181
O28 0.00799 0.00298 0.00632
O29 -0.00062 -0.00004 -0.00205
O30 -0.00053 -0.00131 -0.00113
O31 -0.00101 -0.00102 0.00315
O32 -0.04104 0.00702 0.04962
O33 0.00024 0.00106 0.00110
O34 -0.00161 0.00093 0.00030
O35 0.00075 -0.00130 0.00143
O36 0.25378 -0.06623 -0.30005

O36 moved by 0.00086 0.01498 0.00000; energy -94700.644410
Rb1 0.00008 -0.00193 0.00025
Rb2 0.00008 -0.00067 -0.00035
Rb3 0.00031 -0.00079 -0.00041
Rb4 -0.00012 0.00118 -0.00073
Tl1 -0.00049 -0.00211 0.00035
Tl2 -0.00097 0.00390 0.00149
Tl3 0.00005 0.00126 0.00007
Tl4 -0.00136 0.00470 -0.00035
K1 -0.00362 -0.00258 0.00034
K2 -0.00020 0.00314 0.00075
K3 -0.00065 0.00002 -0.00094
K4 -0.00077 -0.00338 0.00036
P1 0.01023 0.00346 0.00642
P2 -0.00058 -0.00354 0.00128
P3 -0.00021 -0.00170 -0.00251
P4 0.00518 -0.00457 -0.00081
P5 0.00273 -0.00309 0.00075
P6 0.00026 0.00487 0.00874
P7 -0.00086 0.00264 -0.00305
P8 0.00238 -0.00581 -0.00102
P9 0.01286 -0.01134 -0.01599
P10 0.00078 0.00034 0.00035
P11 -0.00031 -0.00248 -0.00368
P12 -0.04305 0.09857 0.07767
O1 -0.00372 -0.00665 -0.02315
O2 -0.00170 0.00290 0.00029
O3 0.00005 -0.00087 -0.00279
O4 -0.00278 0.00101 -0.00418
O5 -0.00009 0.00099 -0.00013
O6 0.00206 0.00318 0.00060
O7 0.00021 0.00089 0.00026
O8 -0.00270 0.00444 -0.00081
O9 -0.00094 0.00061 -0.00109
O10 0.00090 0.00168 -0.00025
O11 -0.00020 0.00139 0.00061
O12 -0.00065 0.00097 0.00036
O13 -0.00225 0.00123 -0.00149
O14 0.00029 -0.00387 -0.00146
O15 0.00047 0.00095 0.00161
O16 -0.00033 0.00395 0.00099
O17 0.00041 0.00710 0.00333
O18 -0.00055 -0.00059 -0.00169
O19 0.00114 -0.00063 0.00025
O20 -0.00076 0.00103 -0.00082
O21 -0.00030 0.00134 0.00001
O22 0.00230 0.00079 -0.00351
O23 -0.00013 -0.00150 0.00084
O24 -0.00230 0.00236 -0.00011
O25 -0.00573 0.00233 0.00077
O26 -0.00138 0.00061 0.00044
O27 -0.00021 0.00154 0.00122
O28 -0.02009 0.03465 0.05721
O29 -0.00211 -0.00354 0.00021
O30 0.00072 -0.00143 0.00120
O31 -0.00123 -0.00264 0.00326
O32 0.00705 -0.02056 -0.00254
O33 -0.00190 -0.00130 0.00728
O34 -0.00032 -0.00159 -0.00036
O35 0.00015 -0.00009 0.00042
O36 0.05490 -0.11077 -0.10576

O36 moved by -0.00086 -0.01498 0.00000; energy -94700.644409
Rb1 -0.00060 0.00129 -0.00027
Rb2 -0.00012 0.00050 0.00056
Rb3 -0.00010 0.00014 0.00045
Rb4 0.00065 -0.00091 0.00025
Tl1 0.00022 0.00159 -0.00060
Tl2 0.00089 -0.00423 -0.00130
Tl3 -0.00041 -0.00126 0.00021
Tl4 0.00114 -0.00407 0.00024
K1 0.00329 0.00289 -0.00019
K2 0.00054 -0.00309 -0.00044
K3 0.00041 0.00021 0.00080
K4 0.00050 0.00335 -0.00103
P1 -0.00835 -0.00503 -0.00355
P2 0.00463 0.00276 0.00320
P3 -0.00105 0.00210 -0.00204
P4 -0.00396 0.00475 -0.00624
P5 -0.00165 0.00423 0.00137
P6 0.00199 -0.00027 -0.00080
P7 -0.00253 -0.00693 -0.00350
P8 -0.00271 0.00550 -0.00174
P9 -0.00869 0.01356 0.01991
P10 0.00304 -0.00146 0.00379
P11 0.00024 -0.00052 -0.00085
P12 0.03876 -0.10168 -0.08068
O1 0.00227 0.01162 0.02515
O2 -0.00272 -0.00167 -0.00136
O3 0.00106 -0.00171 -0.00013
O4 0.00279 -0.00055 0.00246
O5 0.00014 -0.00097 0.00098
O6 -0.00096 -0.00316 -0.00077
O7 -0.00012 -0.00055 -0.00019
O8 0.00069 -0.00312 0.00290
O9 0.00144 -0.00041 0.00177
O10 0.00002 -0.00124 -0.00078
O11 -0.00010 -0.00033 0.00048
O12 0.00079 -0.00141 0.00169
O13 0.00226 -0.00271 0.00232
O14 0.00033 0.00200 0.00126
O15 -0.00059 0.00315 0.00021
O16 0.00068 -0.00304 -0.00155
O17 -0.00076 -0.00558 -0.00354
O18 -0.00046 -0.00007 0.00078
O19 0.00040 -0.00161 0.00114
O20 0.00109 -0.00119 -0.00067
O21 0.00054 -0.00147 0.00011
O22 -0.00294 -0.00103 0.00279
O23 0.00045 0.00183 -0.00060
O24 0.00071 -0.00228 0.00002
O25 0.00492 -0.00410 0.00095
O26 -0.00091 0.00011 -0.00072
O27 -0.00118 0.00058 0.00039
O28 0.01756 -0.03594 -0.05647
O29 0.00082 0.00339 -0.00062
O30 -0.00163 0.00054 -0.00153
O31 0.00152 0.00296 -0.00251
O32 -0.00606 0.02128 0.00347
O33 0.00239 0.00147 -0.00775
O34 0.00097 0.00229 0.00062
O35 -0.00001 -0.00011 -0.00089
O36 -0.05152 0.10961 0.10301

O36 moved by 0.00156 0.00092 0.01489; energy -94700.640918
Rb1 0.00017 -0.00079 0.00076
Rb2 -0.00014 0.00010 -0.00240
Rb3 0.00026 -0.00046 -0.00206
Rb4 -0.00016 -0.00009 -0.00436
Tl1 0.00011 0.00098 -0.00158
Tl2 0.00196 -0.00119 -0.00024
Tl3 0.00184 0.00053 -0.00432
Tl4 0.00484 0.00111 0.00780
K1 -0.00125 -0.00057 0.00419
K2 0.00025 0.00081 0.00255
K3 -0.00074 -0.00070 -0.00147
K4 -0.00041 -0.00056 0.00238
P1 -0.03396 0.00763 -0.00533
P2 -0.00264 -0.00134 0.00077
P3 -0.00063 0.00125 -0.00710
P4 -0.00008 0.00650 0.00507
P5 0.00114 0.00164 0.00156
P6 0.00264 0.00367 0.00114
P7 -0.00103 0.00062 -0.00980
P8 0.00239 -0.00331 0.00620
P9 0.01185 -0.01228 -0.01517
P10 -0.00476 -0.00281 -0.00233
P11 -0.00040 -0.00220 -0.00936
P12 -0.23297 0.08755 0.50974
O1 0.00265 -0.00793 0.05175
O2 -0.00154 0.00156 0.00124
O3 0.00144 -0.00205 0.00064
O4 0.00433 -0.00689 -0.00597
O5 -0.00015 -0.00114 0.00002
O6 0.00306 0.00413 0.00149
O7 0.00031 0.00055 0.00181
O8 -0.00113 -0.00065 -0.00192
O9 0.00569 -0.00412 0.00521
O10 0.00138 0.00105 -0.00098
O11 -0.00006 -0.00048 0.00341
O12 0.00064 -0.00038 -0.00438
O13 -0.00015 -0.00147 -0.00118
O14 -0.00048 -0.00127 0.00212
O15 0.00191 0.00097 0.00365
O16 -0.00013 0.00063 -0.00163
O17 0.00060 0.00651 0.00256
O18 -0.00044 -0.00083 0.00020
O19 0.00063 -0.00157 0.00322
O20 -0.00073 -0.00050 -0.00284
O21 -0.00023 -0.00002 0.00072
O22 -0.00319 -0.00208 0.00014
O23 -0.00034 -0.00116 0.00443
O24 -0.00059 -0.00001 -0.00411
O25 -0.00654 0.00361 -0.00132
O26 -0.00090 0.00297 0.00283
O27 0.00094 0.00076 0.00303
O28 -0.01931 0.03473 0.03529
O29 0.00609 0.00206 -0.00022
O30 0.00364 0.00149 0.00460
O31 -0.00075 -0.00168 0.00546
O32 -0.01330 0.00320 -0.00287
O33 -0.00149 0.00150 0.00533
O34 0.00059 -0.00044 -0.00042
O35 0.00007 -0.00119 0.00389
O36 0.26926 -0.11596 -0.59177

O36 moved by -0.00156 -0.00092 -0.01489; energy -94700.640727
Rb1 -0.00069 0.00014 -0.00077
Rb2 0.00011 -0.00027 0.00261
Rb3 -0.00005 -0.00019 0.00210
Rb4 0.00070 0.00037 0.00390
Tl1 -0.00038 -0.00154 0.00132
Tl2 -0.00205 0.00088 0.00038
Tl3 -0.00223 -0.00052 0.00462
Tl4 -0.00511 -0.00047 -0.00791
K1 0.00097 0.00091 -0.00403
K2 0.00017 -0.00091 -0.00213
K3 0.00050 0.00094 0.00133
K4 0.00013 0.00051 -0.00306
P1 0.03661 -0.00936 0.00817
P2 0.00668 0.00057 0.00374
P3 -0.00062 -0.00085 0.00257
P4 0.00117 -0.00633 -0.01219
P5 -0.00007 -0.00052 0.00053
P6 -0.00039 0.00095 0.00684
P7 -0.00236 -0.00492 0.00328
P8 -0.00272 0.00300 -0.00902
P9 -0.00768 0.01449 0.01920
P10 0.00855 0.00170 0.00652
P11 0.00033 -0.00081 0.00487
P12 0.25864 -0.10275 -0.55510
O1 -0.00394 0.01362 -0.05175
O2 -0.00287 -0.00034 -0.00232
O3 -0.00034 -0.00053 -0.00358
O4 -0.00434 0.00742 0.00444
O5 0.00021 0.00118 0.00085
O6 -0.00195 -0.00410 -0.00166
O7 -0.00022 -0.00021 -0.00175
O8 -0.00082 0.00189 0.00409
O9 -0.00531 0.00441 -0.00460
O10 -0.00046 -0.00062 -0.00007
O11 -0.00024 0.00155 -0.00233
O12 -0.00050 -0.00005 0.00645
O13 0.00018 -0.00001 0.00204
O14 0.00111 -0.00062 -0.00233
O15 -0.00203 0.00312 -0.00184
O16 0.00048 0.00029 0.00109
O17 -0.00097 -0.00499 -0.00277
O18 -0.00056 0.00018 -0.00113
O19 0.00091 -0.00068 -0.00184
O20 0.00106 0.00034 0.00138
O21 0.00048 -0.00011 -0.00059
O22 0.00258 0.00184 -0.00090
O23 0.00066 0.00149 -0.00421
O24 -0.00101 0.00010 0.00405
O25 0.00576 -0.00539 0.00306
O26 -0.00138 -0.00225 -0.00313
O27 -0.00234 0.00137 -0.00143
O28 0.01698 -0.03612 -0.03383
O29 -0.00750 -0.00224 -0.00018
O30 -0.00453 -0.00237 -0.00490
O31 0.00105 0.00201 -0.00474
O32 0.01422 -0.00253 0.00411
O33 0.00197 -0.00136 -0.00572
O34 0.00008 0.00113 0.00065
O35 0.00008 0.00100 -0.00437
O36 -0.29669 0.12656 0.63201
```

The force constants are Φ(iα, jβ) = −ΔF(jβ)/Δu(iα), with the forces at rest taken off. In the first cell the force on Rb1 changes by -0.04317 eV/Å along its shift, so its spring that way is 0.04317/0.015 = 2.878 eV/Å² from this one sense. The two senses are averaged, and symmetry supplies the other atoms.

An exact Φ is symmetric, and each row sums to zero over the atoms, since moving the whole crystal costs nothing. The raw one is asymmetric by 0.0021 eV/Å² in root mean square and 0.036 at most, and its sums miss zero by up to 0.00028. Both faults were taken out. That repair, weighted by the masses and applied to a mode's eigenvector, measures the mode's noise, which is taken as no less than the root-mean-square asymmetry divided by the mode's mean mass, weighted by the squared displacements. For the lowest mode its size is 0.000108 eV/Å²/amu, which is worth 521.47 × √0.000108 = 5.4 cm⁻¹. A mode whose frequency is under its own noise can't be told from zero.

Each site's own block of Φ gives the springs that hold it when all other atoms stand still, and the frequencies at which it would rattle alone:

| Site | Atoms | Principal springs (eV/Å²) | Lone frequencies (cm⁻¹) |
| --- | --- | --- | --- |
| Rb1 | 1 | 2.84 2.89 3.22 | 95 96 101 |
| Rb2 | 1 | 2.45 2.64 2.98 | 88 92 97 |
| Rb3 | 1 | 2.37 2.60 2.78 | 87 91 94 |
| Rb4 | 1 | 2.77 2.93 3.36 | 94 96 103 |
| Tl1 | 1 | 1.79 2.15 2.41 | 49 53 57 |
| Tl2 | 1 | 1.75 2.44 2.78 | 48 57 61 |
| Tl3 | 1 | 1.76 2.22 2.60 | 48 54 59 |
| Tl4 | 1 | 1.62 2.17 2.70 | 46 54 60 |
| K1 | 1 | 1.71 2.06 2.46 | 109 120 131 |
| K2 | 1 | 1.94 2.26 2.62 | 116 125 135 |
| K3 | 1 | 1.54 1.99 2.03 | 103 118 119 |
| K4 | 1 | 1.74 2.09 2.35 | 110 121 128 |
| P1 | 1 | 40.61 58.00 89.33 | 597 714 886 |
| P2 | 1 | 40.35 58.82 91.32 | 595 719 895 |
| P3 | 1 | 39.74 58.70 92.50 | 591 718 901 |
| P4 | 1 | 39.82 57.32 91.61 | 591 709 897 |
| P5 | 1 | 40.48 57.72 90.87 | 596 712 893 |
| P6 | 1 | 40.42 58.46 91.35 | 596 716 896 |
| P7 | 1 | 40.05 58.17 90.35 | 593 715 891 |
| P8 | 1 | 40.41 58.14 91.75 | 596 714 898 |
| P9 | 1 | 40.24 58.51 91.69 | 594 717 897 |
| P10 | 1 | 39.84 58.13 90.73 | 591 714 893 |
| P11 | 1 | 40.14 58.73 91.56 | 594 718 897 |
| P12 | 1 | 40.70 58.49 89.52 | 598 717 887 |
| O1 | 1 | 8.44 17.05 44.65 | 379 538 871 |
| O2 | 1 | 8.54 17.36 44.16 | 381 543 866 |
| O3 | 1 | 8.71 18.43 43.31 | 385 560 858 |
| O4 | 1 | 8.38 17.47 44.12 | 377 545 866 |
| O5 | 1 | 6.04 6.31 53.74 | 321 327 956 |
| O6 | 1 | 6.15 6.50 55.93 | 323 332 975 |
| O7 | 1 | 6.32 6.66 56.82 | 328 337 983 |
| O8 | 1 | 6.15 6.19 54.86 | 323 324 966 |
| O9 | 1 | 5.89 6.35 56.51 | 316 329 980 |
| O10 | 1 | 5.87 6.52 56.55 | 316 333 980 |
| O11 | 1 | 5.73 6.21 55.77 | 312 325 974 |
| O12 | 1 | 6.08 6.22 57.08 | 321 325 985 |
| O13 | 1 | 8.31 17.81 44.18 | 376 550 867 |
| O14 | 1 | 8.69 17.68 43.67 | 384 548 862 |
| O15 | 1 | 8.47 17.63 42.97 | 379 547 855 |
| O16 | 1 | 8.54 18.09 43.39 | 381 554 859 |
| O17 | 1 | 5.99 6.45 55.34 | 319 331 970 |
| O18 | 1 | 6.17 6.69 56.23 | 324 337 978 |
| O19 | 1 | 6.39 6.77 56.74 | 329 339 982 |
| O20 | 1 | 6.06 6.31 54.71 | 321 328 964 |
| O21 | 1 | 6.06 6.40 56.94 | 321 330 984 |
| O22 | 1 | 5.98 6.42 55.44 | 319 330 971 |
| O23 | 1 | 5.80 6.35 55.20 | 314 329 969 |
| O24 | 1 | 6.13 6.48 56.95 | 323 332 984 |
| O25 | 1 | 8.66 18.11 43.54 | 384 555 860 |
| O26 | 1 | 8.31 17.44 44.38 | 376 544 869 |
| O27 | 1 | 8.53 17.67 43.65 | 381 548 861 |
| O28 | 1 | 8.50 17.71 45.28 | 380 549 877 |
| O29 | 1 | 5.87 6.22 53.49 | 316 325 953 |
| O30 | 1 | 6.10 6.66 55.77 | 322 336 974 |
| O31 | 1 | 6.20 6.64 55.36 | 325 336 970 |
| O32 | 1 | 5.91 6.59 53.69 | 317 335 955 |
| O33 | 1 | 6.03 6.24 56.21 | 320 326 977 |
| O34 | 1 | 5.75 5.96 54.92 | 313 318 966 |
| O35 | 1 | 5.70 6.37 55.33 | 311 329 970 |
| O36 | 1 | 5.64 5.82 55.86 | 310 315 974 |

#### The modes

Dividing Φ by the square roots of the two masses gives the dynamical matrix, whose eigenvalues are the squared frequencies. Three are the crystal's rigid translations, which leaves 177 optical modes. The matrix was first split by the point group's representations, so that each mode has a label however close two frequencies lie. By symmetry the optical modes are 177A, allowed in both Raman and infrared spectra.

For the highest mode the eigenvalue is 6.0299 eV/Å²/amu, and 521.47 × √6.0299 = 1280.5 cm⁻¹. These are transverse frequencies, without the field of a long polar wave. The number of atoms that take part is the inverse of the sum of the squares of their shares of the kinetic energy.

| Mode | cm⁻¹ | THz | Symmetry | Allowed in | Atoms taking part | Kinetic energy and motion |
| --- | --- | --- | --- | --- | --- | --- |
| 1 | 31.2 | 0.94 | A | Raman and infrared | 9.6 | Tl 56%, O 23% |
| 2 | 36.9 | 1.11 | A | Raman and infrared | 5.9 | Tl 76% |
| 3 | 38.7 | 1.16 | A | Raman and infrared | 5.5 | Tl 74% |
| 4 | 39.0 | 1.17 | A | Raman and infrared | 3.3 | Tl 75% |
| 5 | 40.4 | 1.21 | A | Raman and infrared | 9.3 | Tl 56%, O 17%, Rb 17% |
| 6 | 42.2 | 1.27 | A | Raman and infrared | 4.1 | Tl 83% |
| 7 | 43.5 | 1.30 | A | Raman and infrared | 3.8 | Tl 73% |
| 8 | 44.5 | 1.34 | A | Raman and infrared | 11.4 | Tl 48%, O 23% |
| 9 | 47.5 | 1.42 | A | Raman and infrared | 6.9 | Tl 53%, O 18%, Rb 16% |
| 10 | 49.9 | 1.50 | A | Raman and infrared | 5.9 | Tl 67% |
| 11 | 53.4 | 1.60 | A | Raman and infrared | 5.5 | Tl 74% |
| 12 | 54.2 | 1.62 | A | Raman and infrared | 5.9 | Tl 61%, O 15% |
| 13 | 54.8 | 1.64 | A | Raman and infrared | 8.7 | Tl 55%, O 16% |
| 14 | 57.0 | 1.71 | A | Raman and infrared | 12.0 | Tl 45%, O 23% |
| 15 | 59.2 | 1.78 | A | Raman and infrared | 19.7 | O 29%, Rb 27%, Tl 23% |
| 16 | 61.8 | 1.85 | A | Raman and infrared | 18.2 | Rb 36%, O 32% |
| 17 | 62.6 | 1.88 | A | Raman and infrared | 18.5 | Rb 33%, O 31%, Tl 19% |
| 18 | 65.7 | 1.97 | A | Raman and infrared | 18.3 | Rb 40%, O 29% |
| 19 | 68.7 | 2.06 | A | Raman and infrared | 19.5 | O 35%, Rb 31% |
| 20 | 70.5 | 2.11 | A | Raman and infrared | 38.5 | O 54%, P 25% |
| 21 | 72.9 | 2.19 | A | Raman and infrared | 22.8 | O 35%, Rb 30% |
| 22 | 73.7 | 2.21 | A | Raman and infrared | 18.6 | O 36%, Rb 31% |
| 23 | 76.4 | 2.29 | A | Raman and infrared | 26.0 | O 45%, P 18%, Rb 16% |
| 24 | 77.9 | 2.34 | A | Raman and infrared | 37.7 | O 48%, P 24%, Rb 17% |
| 25 | 80.4 | 2.41 | A | Raman and infrared | 20.6 | Rb 38%, O 37% |
| 26 | 83.1 | 2.49 | A | Raman and infrared | 26.8 | O 45%, Rb 29%, P 16% |
| 27 | 84.2 | 2.52 | A | Raman and infrared | 13.6 | Rb 51%, O 27% |
| 28 | 85.5 | 2.56 | A | Raman and infrared | 16.6 | Rb 38%, O 30% |
| 29 | 87.5 | 2.62 | A | Raman and infrared | 21.0 | O 31%, Rb 29%, K 19% |
| 30 | 89.2 | 2.67 | A | Raman and infrared | 19.6 | O 39%, Rb 30%, K 18% |
| 31 | 91.5 | 2.74 | A | Raman and infrared | 13.9 | Rb 32%, K 27%, O 27% |
| 32 | 93.6 | 2.81 | A | Raman and infrared | 11.8 | Rb 52%, O 22%, K 17% |
| 33 | 95.5 | 2.86 | A | Raman and infrared | 16.7 | O 35%, Rb 25%, K 23% |
| 34 | 97.3 | 2.92 | A | Raman and infrared | 23.8 | O 40%, K 27%, Rb 15% |
| 35 | 97.4 | 2.92 | A | Raman and infrared | 18.4 | O 36%, K 26%, Rb 22% |
| 36 | 98.5 | 2.95 | A | Raman and infrared | 17.5 | O 34%, Rb 31%, K 19% |
| 37 | 101.9 | 3.05 | A | Raman and infrared | 11.9 | Rb 45%, O 30% |
| 38 | 105.3 | 3.16 | A | Raman and infrared | 20.0 | O 35%, Rb 24%, K 23% |
| 39 | 105.5 | 3.16 | A | Raman and infrared | 12.0 | K 39%, O 31% |
| 40 | 107.4 | 3.22 | A | Raman and infrared | 20.9 | O 33%, K 26%, Rb 24% |
| 41 | 110.5 | 3.31 | A | Raman and infrared | 23.6 | O 41%, Rb 28%, P 16% |
| 42 | 111.9 | 3.35 | A | Raman and infrared | 16.0 | K 34%, O 31%, Rb 20% |
| 43 | 112.7 | 3.38 | A | Raman and infrared | 8.1 | K 49%, O 25% |
| 44 | 119.0 | 3.57 | A | Raman and infrared | 19.5 | O 41%, Rb 27%, P 15% |
| 45 | 121.7 | 3.65 | A | Raman and infrared | 12.2 | K 44%, O 29%, Rb 16% |
| 46 | 122.6 | 3.67 | A | Raman and infrared | 10.8 | K 37%, O 34%, Rb 15% |
| 47 | 123.6 | 3.70 | A | Raman and infrared | 13.0 | K 48%, O 33% |
| 48 | 123.9 | 3.71 | A | Raman and infrared | 20.6 | O 39%, K 36%, P 16% |
| 49 | 127.0 | 3.81 | A | Raman and infrared | 12.0 | K 50%, O 27% |
| 50 | 128.1 | 3.84 | A | Raman and infrared | 13.7 | K 39%, O 31%, Rb 16% |
| 51 | 130.8 | 3.92 | A | Raman and infrared | 14.4 | K 44%, O 32% |
| 52 | 133.4 | 4.00 | A | Raman and infrared | 7.9 | K 55%, O 30% |
| 53 | 135.6 | 4.06 | A | Raman and infrared | 19.3 | O 40%, K 37% |
| 54 | 137.2 | 4.11 | A | Raman and infrared | 9.7 | K 47%, O 37% |
| 55 | 139.4 | 4.18 | A | Raman and infrared | 14.4 | K 40%, O 39% |
| 56 | 142.7 | 4.28 | A | Raman and infrared | 6.6 | K 53%, O 31% |
| 57 | 144.0 | 4.32 | A | Raman and infrared | 17.5 | O 52%, K 24% |
| 58 | 154.4 | 4.63 | A | Raman and infrared | 17.6 | O 68%, K 20% |
| 59 | 158.4 | 4.75 | A | Raman and infrared | 21.9 | O 83% |
| 60 | 161.4 | 4.84 | A | Raman and infrared | 31.1 | O 79% |
| 61 | 163.2 | 4.89 | A | Raman and infrared | 27.9 | O 86% |
| 62 | 165.5 | 4.96 | A | Raman and infrared | 30.4 | O 81% |
| 63 | 170.6 | 5.11 | A | Raman and infrared | 22.5 | O 83% |
| 64 | 178.0 | 5.34 | A | Raman and infrared | 24.0 | O 91% |
| 65 | 183.7 | 5.51 | A | Raman and infrared | 29.8 | O 89% |
| 66 | 183.8 | 5.51 | A | Raman and infrared | 20.6 | O 91% |
| 67 | 186.4 | 5.59 | A | Raman and infrared | 26.4 | O 90% |
| 68 | 190.3 | 5.70 | A | Raman and infrared | 12.9 | O 94% |
| 69 | 195.6 | 5.87 | A | Raman and infrared | 12.3 | O 96% |
| 70 | 230.2 | 6.90 | A | Raman and infrared | 16.8 | O 92% |
| 71 | 230.6 | 6.91 | A | Raman and infrared | 17.6 | O 92% |
| 72 | 260.3 | 7.80 | A | Raman and infrared | 20.1 | O 86% |
| 73 | 260.7 | 7.82 | A | Raman and infrared | 26.2 | O 89% |
| 74 | 263.6 | 7.90 | A | Raman and infrared | 27.0 | O 87% |
| 75 | 265.6 | 7.96 | A | Raman and infrared | 27.4 | O 95% |
| 76 | 266.1 | 7.98 | A | Raman and infrared | 16.5 | O 87% |
| 77 | 267.7 | 8.03 | A | Raman and infrared | 25.7 | O 97% |
| 78 | 275.0 | 8.24 | A | Raman and infrared | 23.2 | O 92% |
| 79 | 278.1 | 8.34 | A | Raman and infrared | 19.9 | O 92% |
| 80 | 282.6 | 8.47 | A | Raman and infrared | 20.4 | O 93% |
| 81 | 284.1 | 8.52 | A | Raman and infrared | 23.5 | O 93% |
| 82 | 309.9 | 9.29 | A | Raman and infrared | 14.4 | O 88% |
| 83 | 311.3 | 9.33 | A | Raman and infrared | 19.6 | O 87% |
| 84 | 314.0 | 9.41 | A | Raman and infrared | 17.5 | O 87% |
| 85 | 315.8 | 9.47 | A | Raman and infrared | 19.0 | O 88% |
| 86 | 322.2 | 9.66 | A | Raman and infrared | 13.4 | O 87% |
| 87 | 325.8 | 9.77 | A | Raman and infrared | 12.6 | O 86% |
| 88 | 330.5 | 9.91 | A | Raman and infrared | 29.6 | O 89% |
| 89 | 333.9 | 10.01 | A | Raman and infrared | 29.3 | O 89% |
| 90 | 348.2 | 10.44 | A | Raman and infrared | 25.1 | O 85% |
| 91 | 349.2 | 10.47 | A | Raman and infrared | 29.4 | O 85% |
| 92 | 352.9 | 10.58 | A | Raman and infrared | 30.8 | O 84%, P 16% |
| 93 | 355.2 | 10.65 | A | Raman and infrared | 29.6 | O 84%, P 15% |
| 94 | 382.5 | 11.47 | A | Raman and infrared | 24.4 | O 77%, P 23% |
| 95 | 383.2 | 11.49 | A | Raman and infrared | 32.0 | O 77%, P 22% |
| 96 | 384.3 | 11.52 | A | Raman and infrared | 34.5 | O 77%, P 22% |
| 97 | 385.1 | 11.55 | A | Raman and infrared | 21.0 | O 77%, P 22% |
| 98 | 398.2 | 11.94 | A | Raman and infrared | 11.4 | O 88% |
| 99 | 398.8 | 11.96 | A | Raman and infrared | 12.0 | O 88% |
| 100 | 402.7 | 12.07 | A | Raman and infrared | 10.2 | O 90% |
| 101 | 403.8 | 12.10 | A | Raman and infrared | 11.5 | O 90% |
| 102 | 415.6 | 12.46 | A | Raman and infrared | 22.1 | O 65%, P 35% |
| 103 | 416.0 | 12.47 | A | Raman and infrared | 21.8 | O 65%, P 35% |
| 104 | 429.5 | 12.88 | A | Raman and infrared | 36.5 | O 93% |
| 105 | 440.1 | 13.19 | A | Raman and infrared | 33.4 | O 97% |
| 106 | 464.8 | 13.94 | A | Raman and infrared | 33.6 | O 50%, P 50% |
| 107 | 466.5 | 13.98 | A | Raman and infrared | 33.9 | P 50%, O 50% |
| 108 | 474.2 | 14.22 | A | Raman and infrared | 33.1 | O 66%, P 34% |
| 109 | 475.1 | 14.24 | A | Raman and infrared | 36.9 | O 66%, P 34% |
| 110 | 478.8 | 14.36 | A | Raman and infrared | 36.2 | O 67%, P 33% |
| 111 | 479.8 | 14.38 | A | Raman and infrared | 28.6 | O 67%, P 33% |
| 112 | 491.6 | 14.74 | A | Raman and infrared | 33.6 | O 61%, P 39% |
| 113 | 492.7 | 14.77 | A | Raman and infrared | 34.4 | O 61%, P 39% |
| 114 | 500.1 | 14.99 | A | Raman and infrared | 38.7 | O 62%, P 38% |
| 115 | 502.3 | 15.06 | A | Raman and infrared | 38.8 | O 62%, P 37% |
| 116 | 533.5 | 15.99 | A | Raman and infrared | 30.1 | O 78%, P 22% |
| 117 | 535.6 | 16.06 | A | Raman and infrared | 17.1 | O 86% |
| 118 | 537.0 | 16.10 | A | Raman and infrared | 16.7 | O 87% |
| 119 | 548.6 | 16.45 | A | Raman and infrared | 38.4 | O 76%, P 24% |
| 120 | 556.9 | 16.70 | A | Raman and infrared | 40.2 | O 63%, P 37% |
| 121 | 558.6 | 16.75 | A | Raman and infrared | 41.1 | O 66%, P 34% |
| 122 | 566.1 | 16.97 | A | Raman and infrared | 14.5 | O 84%, P 15% |
| 123 | 566.7 | 16.99 | A | Raman and infrared | 14.7 | O 85% |
| 124 | 567.8 | 17.02 | A | Raman and infrared | 17.7 | O 85%, P 15% |
| 125 | 569.2 | 17.06 | A | Raman and infrared | 15.6 | O 85%, P 15% |
| 126 | 588.7 | 17.65 | A | Raman and infrared | 20.9 | O 77%, P 23% |
| 127 | 589.6 | 17.68 | A | Raman and infrared | 23.7 | O 77%, P 23% |
| 128 | 591.7 | 17.74 | A | Raman and infrared | 24.4 | O 77%, P 23% |
| 129 | 592.3 | 17.76 | A | Raman and infrared | 21.5 | O 77%, P 23% |
| 130 | 640.3 | 19.20 | A | Raman and infrared | 19.3 | O 62%, P 38% |
| 131 | 641.2 | 19.22 | A | Raman and infrared | 19.9 | O 62%, P 38% |
| 132 | 678.3 | 20.33 | A | Raman and infrared | 30.7 | O 53%, P 47% |
| 133 | 679.1 | 20.36 | A | Raman and infrared | 31.2 | O 53%, P 47% |
| 134 | 682.0 | 20.45 | A | Raman and infrared | 19.2 | O 54%, P 46% |
| 135 | 682.4 | 20.46 | A | Raman and infrared | 20.8 | O 54%, P 46% |
| 136 | 755.0 | 22.63 | A | Raman and infrared | 17.8 | P 55%, O 45%; stretches P–O |
| 137 | 756.0 | 22.66 | A | Raman and infrared | 19.6 | P 55%, O 45%; stretches P–O |
| 138 | 757.5 | 22.71 | A | Raman and infrared | 15.0 | P 55%, O 45%; stretches P–O |
| 139 | 758.6 | 22.74 | A | Raman and infrared | 12.5 | P 55%, O 45%; stretches P–O |
| 140 | 791.1 | 23.72 | A | Raman and infrared | 22.1 | P 61%, O 39%; stretches P–O |
| 141 | 795.8 | 23.86 | A | Raman and infrared | 22.4 | P 60%, O 40%; stretches P–O |
| 142 | 851.8 | 25.54 | A | Raman and infrared | 8.0 | O 89%; stretches P–O |
| 143 | 858.2 | 25.73 | A | Raman and infrared | 7.8 | O 89%; stretches P–O |
| 144 | 908.9 | 27.25 | A | Raman and infrared | 11.2 | O 83%, P 17%; stretches P–O |
| 145 | 910.1 | 27.28 | A | Raman and infrared | 7.8 | O 83%, P 17%; stretches P–O |
| 146 | 918.2 | 27.53 | A | Raman and infrared | 11.6 | O 82%, P 18%; stretches P–O |
| 147 | 922.9 | 27.67 | A | Raman and infrared | 8.6 | O 82%, P 17%; stretches P–O |
| 148 | 962.1 | 28.84 | A | Raman and infrared | 9.5 | O 84%, P 16%; stretches P–O |
| 149 | 962.9 | 28.87 | A | Raman and infrared | 9.0 | O 85%, P 15%; stretches P–O |
| 150 | 967.2 | 28.99 | A | Raman and infrared | 10.0 | O 85%, P 15%; stretches P–O |
| 151 | 971.4 | 29.12 | A | Raman and infrared | 5.7 | O 85%, P 15%; stretches P–O |
| 152 | 980.4 | 29.39 | A | Raman and infrared | 11.7 | O 89%; stretches P–O |
| 153 | 995.5 | 29.85 | A | Raman and infrared | 15.2 | O 95%; stretches P–O |
| 154 | 1067.1 | 31.99 | A | Raman and infrared | 32.7 | O 77%, P 23%; stretches P–O |
| 155 | 1084.9 | 32.52 | A | Raman and infrared | 13.2 | O 76%, P 24%; stretches P–O |
| 156 | 1087.0 | 32.59 | A | Raman and infrared | 18.6 | O 77%, P 23%; stretches P–O |
| 157 | 1091.6 | 32.73 | A | Raman and infrared | 14.2 | O 76%, P 24%; stretches P–O |
| 158 | 1093.8 | 32.79 | A | Raman and infrared | 17.6 | O 75%, P 25%; stretches P–O |
| 159 | 1102.3 | 33.05 | A | Raman and infrared | 27.4 | O 70%, P 30%; stretches P–O |
| 160 | 1116.9 | 33.48 | A | Raman and infrared | 13.1 | O 73%, P 27%; stretches P–O |
| 161 | 1120.8 | 33.60 | A | Raman and infrared | 12.1 | O 73%, P 27%; stretches P–O |
| 162 | 1123.0 | 33.67 | A | Raman and infrared | 13.4 | O 73%, P 27%; stretches P–O |
| 163 | 1123.7 | 33.69 | A | Raman and infrared | 12.4 | O 73%, P 27%; stretches P–O |
| 164 | 1137.1 | 34.09 | A | Raman and infrared | 16.7 | O 70%, P 30%; stretches P–O |
| 165 | 1142.2 | 34.24 | A | Raman and infrared | 16.7 | O 70%, P 30%; stretches P–O |
| 166 | 1242.2 | 37.24 | A | Raman and infrared | 9.3 | O 54%, P 46%; stretches P–O |
| 167 | 1249.9 | 37.47 | A | Raman and infrared | 9.4 | O 54%, P 46%; stretches P–O |
| 168 | 1253.1 | 37.57 | A | Raman and infrared | 12.2 | O 54%, P 46%; stretches P–O |
| 169 | 1256.1 | 37.66 | A | Raman and infrared | 13.8 | O 54%, P 46%; stretches P–O |
| 170 | 1257.1 | 37.69 | A | Raman and infrared | 10.5 | O 54%, P 46%; stretches P–O |
| 171 | 1260.1 | 37.78 | A | Raman and infrared | 15.1 | O 54%, P 46%; stretches P–O |
| 172 | 1264.6 | 37.91 | A | Raman and infrared | 14.5 | O 54%, P 46%; stretches P–O |
| 173 | 1269.3 | 38.05 | A | Raman and infrared | 19.4 | O 53%, P 47%; stretches P–O |
| 174 | 1270.6 | 38.09 | A | Raman and infrared | 13.6 | O 53%, P 47%; stretches P–O |
| 175 | 1273.5 | 38.18 | A | Raman and infrared | 10.2 | O 53%, P 47%; stretches P–O |
| 176 | 1273.8 | 38.19 | A | Raman and infrared | 9.1 | O 54%, P 46%; stretches P–O |
| 177 | 1280.5 | 38.39 | A | Raman and infrared | 7.8 | O 53%, P 47%; stretches P–O |

The eigenvectors of the lowest and highest modes follow, weighted by mass and of unit length, with one partner of any degenerate set:

| Atom | 31 cm⁻¹ (A) | 37 cm⁻¹ (A) | 39 cm⁻¹ (A) | 1274 cm⁻¹ (A) | 1281 cm⁻¹ (A) |
| --- | --- | --- | --- | --- | --- |
| Rb1 | -0.090 -0.084 0.009 | 0.051 -0.011 0.016 | -0.014 -0.015 0.080 | 0.000 0.000 0.003 | 0.001 -0.001 0.001 |
| Rb2 | -0.075 -0.026 0.011 | 0.042 0.017 -0.099 | 0.127 0.110 -0.022 | -0.002 0.003 -0.002 | 0.001 0.003 0.000 |
| Rb3 | -0.094 -0.082 0.003 | 0.113 0.009 -0.020 | 0.036 -0.042 -0.023 | 0.001 0.000 -0.002 | 0.001 -0.004 0.002 |
| Rb4 | -0.154 -0.101 0.113 | 0.054 -0.041 0.086 | -0.137 -0.046 0.076 | -0.001 -0.003 0.000 | 0.000 0.002 0.001 |
| Tl1 | 0.049 0.152 0.025 | -0.445 0.034 0.257 | 0.320 0.004 0.368 | 0.000 0.003 -0.002 | -0.002 0.003 -0.001 |
| Tl2 | -0.326 -0.233 0.154 | 0.285 -0.191 -0.007 | 0.088 -0.069 0.145 | -0.003 0.001 -0.001 | -0.001 0.001 0.001 |
| Tl3 | 0.289 0.224 -0.193 | 0.114 0.458 -0.224 | -0.221 -0.247 -0.451 | 0.001 -0.003 0.001 | 0.001 0.002 0.000 |
| Tl4 | 0.341 0.143 -0.199 | -0.292 -0.105 -0.056 | -0.293 0.209 -0.144 | 0.000 0.000 0.000 | 0.000 -0.001 0.000 |
| K1 | -0.030 -0.019 0.042 | -0.055 -0.044 0.058 | 0.084 0.002 -0.032 | 0.004 0.000 0.003 | -0.001 0.001 -0.001 |
| K2 | -0.015 -0.006 -0.001 | 0.035 -0.008 0.003 | 0.037 0.046 -0.067 | 0.002 -0.001 0.001 | 0.001 0.000 -0.004 |
| K3 | -0.023 -0.014 0.015 | -0.006 -0.007 0.010 | 0.033 -0.012 0.013 | -0.002 0.000 -0.001 | 0.000 -0.007 0.001 |
| K4 | 0.020 0.021 0.007 | 0.044 0.005 -0.036 | -0.046 0.005 0.078 | -0.001 0.001 0.002 | -0.002 -0.001 -0.004 |
| P1 | 0.117 0.055 -0.027 | -0.053 -0.050 0.031 | -0.055 0.031 -0.014 | -0.038 -0.116 0.072 | 0.022 0.085 -0.050 |
| P2 | -0.052 -0.058 0.005 | 0.030 0.009 -0.032 | 0.028 0.007 -0.018 | -0.035 0.011 0.021 | -0.133 0.008 0.090 |
| P3 | -0.057 -0.040 -0.013 | 0.034 -0.005 -0.011 | 0.064 0.037 -0.052 | 0.006 0.018 -0.025 | -0.174 -0.411 0.256 |
| P4 | 0.021 0.006 0.023 | -0.086 -0.063 0.059 | 0.068 0.007 0.035 | -0.292 0.008 0.176 | 0.130 0.008 -0.079 |
| P5 | 0.002 0.002 0.040 | -0.065 -0.043 0.018 | 0.102 0.010 0.002 | 0.050 0.146 -0.088 | 0.050 0.135 -0.099 |
| P6 | -0.048 -0.023 -0.015 | 0.048 0.006 -0.028 | 0.030 0.026 -0.027 | -0.183 0.001 0.085 | -0.013 -0.011 0.007 |
| P7 | -0.085 -0.063 0.035 | 0.084 -0.009 0.002 | -0.031 -0.004 0.004 | -0.019 -0.062 0.018 | 0.021 0.060 -0.025 |
| P8 | 0.007 0.020 0.028 | 0.020 -0.030 0.000 | -0.006 -0.006 0.010 | 0.016 0.002 0.000 | 0.111 -0.018 -0.080 |
| P9 | 0.048 0.061 0.000 | 0.072 0.014 -0.036 | -0.040 -0.039 0.037 | 0.030 0.052 -0.027 | -0.090 -0.218 0.121 |
| P10 | -0.119 -0.079 0.055 | 0.051 -0.018 0.054 | -0.056 -0.002 0.038 | 0.126 -0.001 -0.077 | 0.074 0.012 -0.035 |
| P11 | -0.062 -0.056 0.018 | -0.011 0.013 0.022 | -0.029 -0.015 0.046 | 0.161 0.386 -0.212 | 0.033 0.095 -0.032 |
| P12 | 0.158 0.082 -0.050 | 0.039 0.015 -0.054 | -0.022 0.030 -0.049 | -0.032 -0.006 0.030 | -0.030 0.001 0.016 |
| O1 | 0.088 0.064 -0.022 | -0.020 0.003 -0.023 | -0.030 -0.010 -0.049 | -0.001 0.010 -0.008 | 0.004 -0.006 0.002 |
| O2 | -0.043 -0.038 -0.003 | 0.025 0.001 -0.011 | 0.034 0.008 -0.034 | -0.004 -0.003 -0.001 | 0.012 0.010 -0.017 |
| O3 | -0.038 -0.029 -0.019 | 0.029 0.002 -0.019 | 0.040 0.017 -0.026 | 0.008 0.002 -0.002 | 0.007 0.018 -0.013 |
| O4 | 0.060 0.001 -0.007 | -0.029 -0.052 0.038 | 0.009 0.018 0.018 | 0.010 0.002 -0.012 | -0.005 -0.011 0.001 |
| O5 | 0.003 0.001 0.040 | -0.082 -0.009 0.023 | 0.091 -0.004 -0.027 | -0.062 -0.105 0.002 | -0.053 -0.102 0.008 |
| O6 | -0.037 -0.049 -0.005 | 0.022 0.009 -0.040 | 0.018 0.025 -0.028 | 0.037 0.001 0.000 | 0.110 0.008 -0.008 |
| O7 | -0.036 -0.044 0.000 | -0.002 0.005 0.011 | 0.005 -0.026 0.053 | -0.185 -0.320 0.005 | -0.043 -0.074 -0.004 |
| O8 | 0.008 0.041 0.025 | -0.065 -0.021 0.056 | 0.055 -0.025 0.017 | 0.230 0.033 0.000 | -0.101 -0.017 0.004 |
| O9 | 0.062 0.068 -0.001 | -0.097 -0.035 0.021 | -0.048 0.033 0.000 | 0.006 0.065 -0.091 | -0.003 -0.055 0.068 |
| O10 | -0.028 -0.041 0.010 | 0.034 0.007 -0.015 | 0.028 -0.028 0.000 | 0.016 -0.009 -0.032 | 0.069 -0.022 -0.102 |
| O11 | -0.047 -0.022 -0.005 | 0.007 -0.011 -0.013 | 0.068 0.046 -0.024 | -0.001 -0.021 0.034 | 0.031 0.208 -0.315 |
| O12 | -0.003 -0.039 0.013 | -0.078 -0.059 0.031 | 0.062 0.021 0.030 | 0.166 -0.047 -0.227 | -0.073 0.018 0.098 |
| O13 | 0.003 0.009 0.024 | -0.057 -0.062 0.029 | 0.067 0.029 0.034 | 0.007 -0.001 -0.008 | 0.000 -0.011 0.014 |
| O14 | -0.055 -0.019 0.012 | 0.039 0.002 -0.014 | -0.007 0.024 -0.002 | 0.005 0.013 0.005 | 0.004 0.003 0.003 |
| O15 | -0.065 -0.056 0.034 | 0.050 -0.008 0.037 | -0.025 -0.018 0.010 | -0.001 0.002 0.008 | -0.004 -0.005 0.004 |
| O16 | 0.009 0.011 0.026 | -0.031 -0.010 0.007 | 0.034 -0.012 -0.003 | -0.004 -0.010 -0.003 | -0.005 0.006 0.017 |
| O17 | 0.001 0.065 0.005 | 0.036 0.019 -0.044 | -0.022 -0.033 0.077 | -0.032 -0.051 0.001 | 0.107 0.170 -0.003 |
| O18 | -0.031 -0.035 -0.023 | 0.034 0.010 -0.021 | 0.024 -0.005 -0.015 | 0.156 0.019 0.002 | 0.004 0.004 -0.001 |
| O19 | -0.037 -0.032 -0.010 | 0.033 -0.009 0.005 | 0.043 0.027 -0.069 | -0.008 -0.007 0.002 | 0.200 0.341 -0.020 |
| O20 | 0.006 0.016 0.036 | 0.018 -0.061 0.001 | -0.009 0.032 0.011 | -0.011 -0.001 -0.001 | -0.089 -0.005 0.005 |
| O21 | -0.008 -0.008 0.021 | -0.013 -0.043 0.008 | 0.080 0.022 0.011 | -0.007 -0.089 0.124 | -0.011 -0.082 0.117 |
| O22 | -0.017 0.015 -0.007 | 0.035 0.005 -0.019 | 0.026 0.052 -0.022 | 0.088 -0.027 -0.116 | 0.007 0.002 -0.005 |
| O23 | -0.040 -0.064 0.011 | 0.090 -0.007 -0.001 | -0.009 -0.020 -0.007 | 0.001 0.031 -0.031 | 0.000 -0.024 0.031 |
| O24 | -0.009 0.016 0.010 | 0.026 0.012 -0.001 | -0.016 -0.027 0.005 | -0.006 0.001 0.000 | -0.065 0.026 0.096 |
| O25 | 0.024 0.004 0.009 | 0.041 -0.013 -0.003 | -0.022 -0.008 0.010 | -0.008 0.002 -0.002 | 0.002 0.007 0.003 |
| O26 | -0.053 -0.057 0.019 | 0.019 -0.011 0.043 | -0.018 -0.011 0.035 | -0.011 -0.009 0.012 | -0.002 -0.019 -0.010 |
| O27 | -0.043 -0.032 0.012 | 0.004 0.001 -0.021 | -0.007 0.019 0.007 | -0.007 -0.014 0.009 | 0.000 -0.001 -0.011 |
| O28 | 0.059 0.066 -0.003 | 0.043 0.006 -0.028 | -0.019 0.010 0.003 | 0.000 0.003 0.002 | 0.004 0.012 0.001 |
| O29 | 0.114 0.025 -0.055 | -0.007 -0.052 0.040 | -0.059 0.032 -0.007 | 0.041 0.086 -0.003 | -0.029 -0.056 0.000 |
| O30 | -0.088 -0.035 0.082 | 0.038 -0.027 0.042 | -0.042 0.007 0.055 | -0.105 -0.016 0.007 | -0.064 -0.014 0.003 |
| O31 | -0.077 -0.036 0.046 | 0.054 -0.002 -0.013 | -0.042 0.008 0.032 | 0.025 0.047 0.003 | -0.027 -0.055 0.000 |
| O32 | 0.116 0.021 -0.095 | 0.023 0.036 -0.081 | -0.016 0.015 -0.061 | 0.025 0.006 -0.006 | 0.025 0.003 -0.003 |
| O33 | 0.065 0.035 -0.003 | 0.083 0.016 -0.018 | -0.057 -0.069 -0.004 | -0.003 -0.021 0.036 | 0.012 0.116 -0.164 |
| O34 | -0.121 -0.083 0.022 | 0.033 -0.008 0.036 | -0.067 -0.002 0.011 | -0.058 0.015 0.089 | -0.031 0.008 0.046 |
| O35 | -0.050 -0.026 0.021 | -0.043 0.030 0.028 | -0.063 -0.020 0.023 | -0.028 -0.198 0.275 | -0.004 -0.048 0.053 |
| O36 | 0.172 0.100 -0.012 | 0.062 0.002 -0.019 | 0.005 0.050 -0.031 | 0.020 -0.005 -0.034 | 0.013 -0.006 -0.019 |

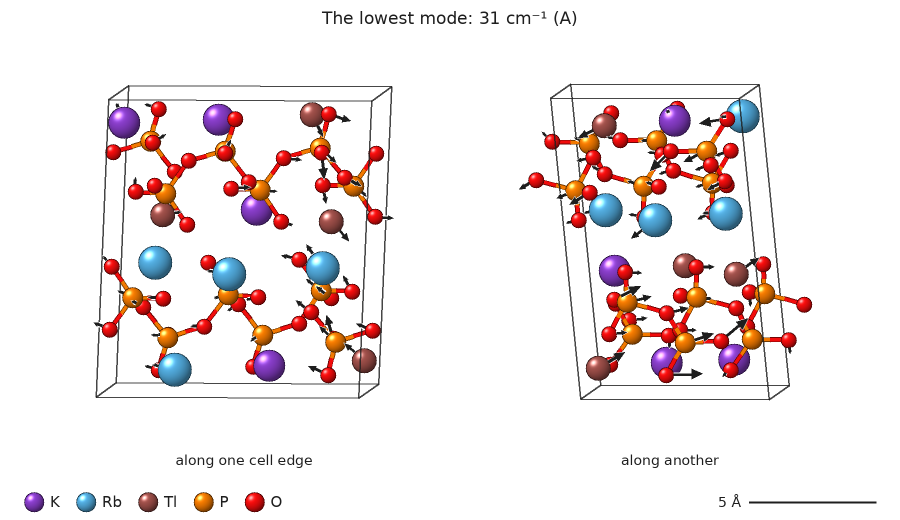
The lowest mode of ordering F1-2576 (P1), at 31 cm⁻¹ (A). Its kinetic energy and motion: Tl 56%, O 23%. The arrows give the atoms' displacements, much enlarged and seen along two edges of the cell. Those under 15% of the largest are left out.

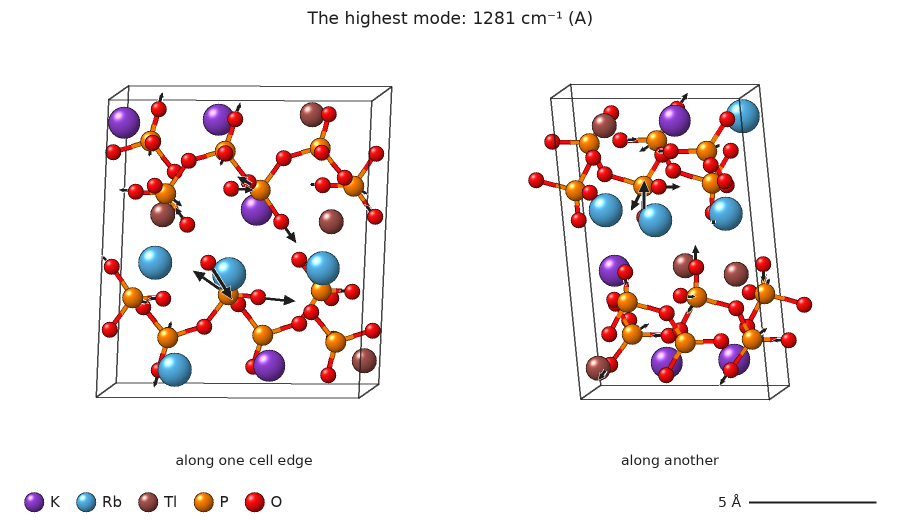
The highest mode of ordering F1-2576 (P1), at 1281 cm⁻¹ (A). Its kinetic energy and motion: O 53%, P 47%; stretches P–O. The arrows give the atoms' displacements, much enlarged and seen along two edges of the cell. Those under 15% of the largest are left out.

#### Convergence and error bars

To test the settings, a mode was frozen in, by 0.03 Å for the atom that moves most, in both senses. The table has its normal coordinate Q in Å √amu, and the returned forces projected on it, in eV/(Å √amu). The frequency is 521.47 times the root of (F₋ − F₊)/2Q.

| Mode | k-mesh | Cutoff (eV) | Q | F₊ | F₋ | cm⁻¹ |
| --- | --- | --- | --- | --- | --- | --- |
| 466 cm⁻¹ (A) | 3×3×2 | 500 | 0.70998 | -0.568671 | 0.569422 | 466.85 |
| 466 cm⁻¹ (A) | 5×4×3 | 500 | 0.70998 | -0.568671 | 0.569423 | 466.85 |
| 466 cm⁻¹ (A) | 3×3×2 | 650 | 0.70998 | -0.568836 | 0.569604 | 466.92 |
| 1281 cm⁻¹ (A) | 3×3×2 | 500 | 0.30307 | -1.852024 | 1.837436 | 1286.54 |
| 1281 cm⁻¹ (A) | 5×4×3 | 500 | 0.30307 | -1.852023 | 1.837439 | 1286.54 |
| 1281 cm⁻¹ (A) | 3×3×2 | 650 | 0.30307 | -1.852200 | 1.837729 | 1286.62 |

So the mode at 466 cm⁻¹ (A) moves by 0.00 for the finer mesh, 0.07 for the higher cutoff, 0.37 for freezing the mode in place of single atoms and 0.25 for the noise in the force constants, which add in quadrature to ±0.5 cm⁻¹.

So the mode at 1281 cm⁻¹ (A) moves by 0.00 for the finer mesh, 0.08 for the higher cutoff, 6.03 for freezing the mode in place of single atoms and 0.15 for the noise in the force constants, which add in quadrature to ±6.1 cm⁻¹.

A frozen mode moves its atoms further than the force constants' step does, so in a stiff bond the change from freezing it is largely that longer step's anharmonicity, and overstates the error.

The error bars are numerical, and rounded up. They leave out the functional's own error, which is usually the larger, and all effects of temperature.

#### Against the learned potential

The search kept no frequencies for this cell, so they can't be compared.

```
Our DFT code, r²SCAN+rVV10, a relaxation of the cell and the atoms: 60 atoms (P1 at rest), 3×3×2 k-points, 500 eV, 8 s on one NVIDIA H100 GPU
Our DFT code, r²SCAN+rVV10, the forces and stress at rest: 60 atoms (P1 at rest), 3×3×2 k-points, 500 eV, 4 s on one NVIDIA H100 GPU
Our DFT code, r²SCAN+rVV10, the forces of a displaced cell: 60 atoms (P1 at rest), 3×3×2 k-points, 500 eV, 4 s (median of 360 runs) on one NVIDIA H100 GPU
Our DFT code, r²SCAN+rVV10, the forces of a frozen mode: 60 atoms (P1 at rest), 3×3×2 k-points, 500 eV, 4 s (median of 4 runs) on one NVIDIA H100 GPU
Our DFT code, r²SCAN+rVV10, the forces of a frozen mode: 60 atoms (P1 at rest), 5×4×3 k-points, 500 eV, 6 s (median of 4 runs) on one NVIDIA H100 GPU
Our DFT code, r²SCAN+rVV10, the forces of a frozen mode: 60 atoms (P1 at rest), 3×3×2 k-points, 650 eV, 5 s (median of 4 runs) on one NVIDIA H100 GPU
Our DFT code, r²SCAN+rVV10, a relaxation of the cell and the atoms: 60 atoms (P1 at rest), 3×3×2 k-points, 500 eV, 21 s on one NVIDIA GB200 GPU
Our DFT code, r²SCAN+rVV10, the forces and stress at rest: 60 atoms (P1 at rest), 3×3×2 k-points, 500 eV, 4 s on one NVIDIA GB200 GPU
Our DFT code, r²SCAN+rVV10, the forces of a displaced cell: 60 atoms (P1 at rest), 3×3×2 k-points, 500 eV, 4 s (median of 360 runs) on one NVIDIA GB200 GPU
Our DFT code, r²SCAN+rVV10, the forces of a frozen mode: 60 atoms (P1 at rest), 3×3×2 k-points, 500 eV, 4 s (median of 4 runs) on one NVIDIA GB200 GPU
Our DFT code, r²SCAN+rVV10, the forces of a frozen mode: 60 atoms (P1 at rest), 5×4×3 k-points, 500 eV, 7 s (median of 4 runs) on one NVIDIA GB200 GPU
Our DFT code, r²SCAN+rVV10, the forces of a frozen mode: 60 atoms (P1 at rest), 3×3×2 k-points, 650 eV, 5 s (median of 4 runs) on one NVIDIA GB200 GPU
Our DFT code, r²SCAN+rVV10, a relaxation of the cell and the atoms: 60 atoms (P1 at rest), 3×3×2 k-points, 500 eV, 20 s on one NVIDIA GB200 GPU
Our DFT code, r²SCAN+rVV10, the forces and stress at rest: 60 atoms (P1 at rest), 3×3×2 k-points, 500 eV, 4 s on one NVIDIA GB200 GPU
Our DFT code, r²SCAN+rVV10, the forces of a displaced cell: 60 atoms (P1 at rest), 3×3×2 k-points, 500 eV, 4 s (median of 360 runs) on one NVIDIA GB200 GPU
Our DFT code, r²SCAN+rVV10, the forces of a frozen mode: 60 atoms (P1 at rest), 3×3×2 k-points, 500 eV, 4 s (median of 4 runs) on one NVIDIA GB200 GPU
Our DFT code, r²SCAN+rVV10, the forces of a frozen mode: 60 atoms (P1 at rest), 5×4×3 k-points, 500 eV, 7 s (median of 4 runs) on one NVIDIA GB200 GPU
Our DFT code, r²SCAN+rVV10, the forces of a frozen mode: 60 atoms (P1 at rest), 3×3×2 k-points, 650 eV, 5 s (median of 4 runs) on one NVIDIA GB200 GPU
```

### Limits

Only Γ was calculated, so these modes say nothing of distortions that enlarge the cell. They are harmonic, at 0 K.

## Permittivity and Born charges: polymorph F1 of KRbTlP3O9

Polymorph F1 of KRbTlP3O9 has several orderings, and each that is calculated stands for those nearest to it. At 300 K, ordering F1-1250 (P1) stands for 39%, ordering F1-287 (P1) stands for 36% and ordering F1-2576 (P1) stands for 14% of the polymorph. Orderings that stand for the other 11% weren't taken further.

### Ordering F1-1250 (P1)

#### The electrons' response

A steady field polarises the electrons while the nuclei stay where they are. Density-functional perturbation theory gives that response, local fields included, here in r²SCAN in our DFT code, starting from a mesh of 3×2×2 k-points. The cell is the one that was relaxed for the vibrations, in r²SCAN+rVV10, and the axes are its Cartesian ones. The gap in this run is 5.40 eV.

It returned the following, as our script lays it out, with the sites numbered from 0 in the order K1, K2, K3, K4, Tl1, Tl2, Tl3, Tl4, Rb1, Rb2, Rb3, Rb4, P1, P2, P3, P4, P5, P6, P7, P8, P9, P10, P11, P12, O1, O2, O3, O4, O5, O6, O7, O8, O9, O10, O11, O12, O13, O14, O15, O16, O17, O18, O19, O20, O21, O22, O23, O24, O25, O26, O27, O28, O29, O30, O31, O32, O33, O34, O35, O36.

```
  ε∞ (high-frequency dielectric tensor):
        2.637024     0.002760     0.006491
        0.002760     2.642957     0.008860
        0.006491     0.008860     2.659339
  Born effective charges Z* (e; rows j = field, columns β = displacement):
    site 0:
          1.312247     0.036127    -0.027615
          0.031691     1.190692    -0.066890
         -0.050848    -0.014728     1.287307
    site 1:
          1.279062     0.000014    -0.009188
          0.036517     1.239405     0.037545
          0.012228    -0.007027     1.260279
    site 2:
          1.202754     0.047719    -0.041903
          0.016047     1.257097     0.004654
          0.003352    -0.043471     1.295291
    site 3:
          1.272603     0.003324     0.006072
          0.035950     1.226882     0.028200
          0.034417    -0.011575     1.268060
    site 4:
          1.648363    -0.021928    -0.022003
          0.017284     1.762020     0.159883
          0.012366     0.078873     1.786592
    site 5:
          1.717537    -0.004766     0.100209
         -0.041828     1.683030     0.008000
          0.062379     0.077405     1.798790
    site 6:
          1.679427     0.000928     0.064064
         -0.053106     1.695317    -0.126472
          0.027473    -0.029223     1.847268
    site 7:
          1.639813     0.006196    -0.030177
          0.040716     1.759941     0.114760
          0.049168     0.059204     1.857861
    site 8:
          1.302508    -0.029324     0.033402
         -0.045189     1.304338    -0.051564
          0.008849    -0.030994     1.282102
    site 9:
          1.360893     0.028412     0.037743
          0.046990     1.185580     0.024971
         -0.000495     0.078431     1.311167
    site 10:
          1.246438     0.042797    -0.053348
          0.014450     1.322023    -0.005570
         -0.018925    -0.048541     1.290622
    site 11:
          1.250037     0.044383     0.050881
          0.031833     1.265262    -0.035270
          0.021779    -0.007789     1.362192
    site 12:
          3.066721     0.184510    -0.255521
         -0.618798     3.502878     0.237444
          0.124389    -0.434583     3.238236
    site 13:
          2.863989    -0.574586     0.455472
         -0.004085     3.487351    -0.258689
          0.153316     0.289083     3.579384
    site 14:
          3.130930     0.003873     0.256620
         -0.486803     3.680748     0.100946
          0.437962    -0.064531     3.502146
    site 15:
          3.252852    -0.500870     0.432902
          0.457664     3.646125     0.140269
         -0.064175     0.240967     2.980477
    site 16:
          3.607062     0.199959     0.318885
         -0.632091     3.270420     0.418874
          0.325404     0.170975     3.062577
    site 17:
          3.083296    -0.587660     0.378099
         -0.041851     3.312828    -0.014601
         -0.093515     0.377653     3.758635
    site 18:
          3.556252     0.217710     0.252186
         -0.632568     3.182635     0.367103
          0.300400     0.240557     3.189388
    site 19:
          3.647026    -0.547413     0.079207
          0.379656     3.415508     0.046799
          0.310743     0.407807     3.005844
    site 20:
          3.253013    -0.006263     0.161263
         -0.310288     3.668466     0.117450
          0.151260    -0.391962     3.259875
    site 21:
          3.339134    -0.685930     0.212366
          0.012505     3.418953     0.127945
         -0.369786     0.343714     3.311466
    site 22:
          3.050471     0.052545    -0.246541
         -0.708537     3.429941     0.281212
          0.395336    -0.128980     3.421883
    site 23:
          3.457428    -0.522043     0.022930
         -0.048572     3.577178    -0.167177
          0.194387     0.253018     3.064460
    site 24:
         -2.112375     0.524419    -0.751387
          0.785686    -1.469578     0.666049
         -0.665564     0.464988    -1.567929
    site 25:
         -0.992658     0.253008     0.199419
          0.140720    -2.569368    -0.972240
          0.134414    -0.841519    -1.715018
    site 26:
         -2.092414     0.556151    -0.890412
          0.683734    -1.403111     0.670011
         -0.799272     0.491582    -1.836876
    site 27:
         -1.033125     0.199057     0.294347
         -0.044586    -2.672989    -0.971515
          0.133600    -0.623170    -1.565660
    site 28:
         -1.746785    -0.391840    -0.173662
         -0.147803    -1.623613    -0.022812
         -0.281703    -0.127251    -1.075940
    site 29:
         -1.754170    -0.065155    -0.005327
         -0.189042    -1.242586     0.035446
         -0.173644    -0.064694    -1.246354
    site 30:
         -1.370468    -0.426659     0.107492
         -0.263101    -1.748661     0.044308
         -0.111754    -0.092886    -1.208855
    site 31:
         -1.882948    -0.115824     0.057861
         -0.427011    -1.518874    -0.160145
          0.038211    -0.184495    -1.396874
    site 32:
         -1.173741    -0.193468     0.159207
         -0.076831    -1.726202     0.120715
          0.112814     0.385153    -1.839896
    site 33:
         -1.279583     0.225422     0.026230
          0.205777    -1.182885     0.090187
          0.308022    -0.010625    -2.014243
    site 34:
         -1.048245     0.120962    -0.196035
          0.085136    -1.537440     0.465912
         -0.124909     0.616614    -1.964195
    site 35:
         -1.424483     0.075498     0.161847
          0.021885    -1.222871    -0.125726
          0.446149    -0.122043    -1.668569
    site 36:
         -2.382363     0.501546    -0.894390
          0.666801    -1.333093     0.530117
         -0.633097     0.339744    -1.577177
    site 37:
         -1.066467     0.288194     0.253352
          0.157685    -2.395511    -1.033929
          0.162106    -0.979473    -1.789246
    site 38:
         -2.401548     0.524246    -0.806656
          0.714988    -1.287979     0.519870
         -0.572847     0.332349    -1.603457
    site 39:
         -1.183411     0.244935     0.273039
          0.068921    -2.448953    -1.034205
          0.105686    -0.851859    -1.574677
    site 40:
         -1.278649    -0.450947     0.056529
         -0.406990    -2.028348     0.003744
          0.050733     0.031684    -1.438892
    site 41:
         -1.894575    -0.068734    -0.014652
         -0.130167    -1.153391     0.021395
         -0.101842    -0.063042    -1.300347
    site 42:
         -1.280337    -0.398054    -0.074088
         -0.331622    -2.115178    -0.090532
         -0.183689    -0.223052    -1.180882
    site 43:
         -2.293382    -0.094307    -0.058263
         -0.327957    -1.484416    -0.148053
         -0.347948    -0.270189    -1.044221
    site 44:
         -1.188244    -0.014583    -0.078678
          0.004057    -1.363895     0.181859
          0.023254     0.391494    -1.637505
    site 45:
         -1.372513     0.290384     0.113801
          0.294992    -1.189131    -0.109748
          0.470939    -0.163614    -2.188286
    site 46:
         -1.213828    -0.049374    -0.071935
         -0.021147    -1.359824     0.189198
          0.017580     0.376809    -1.681201
    site 47:
         -1.813437    -0.017346     0.324664
         -0.087503    -1.106216    -0.110672
          0.343958    -0.138387    -1.595936
    site 48:
         -2.284505     0.654802    -0.893897
          0.661354    -1.408677     0.600944
         -0.743094     0.456612    -1.557135
    site 49:
         -1.050513     0.328243     0.335039
          0.113014    -2.504678    -1.044970
          0.149828    -0.790856    -1.681289
    site 50:
         -1.973721     0.549889    -0.776693
          0.783032    -1.464955     0.726456
         -0.744520     0.498129    -1.758190
    site 51:
         -1.077756     0.196469     0.282716
          0.032284    -2.672451    -0.865736
          0.165003    -0.676291    -1.553083
    site 52:
         -1.336218    -0.508220     0.221917
         -0.310326    -1.741148     0.180794
          0.112851     0.179080    -1.519350
    site 53:
         -1.968532    -0.024829     0.162671
         -0.154899    -1.131340     0.001266
          0.234204    -0.012478    -1.539310
    site 54:
         -1.743760    -0.401990    -0.162260
         -0.137773    -1.594887     0.009284
         -0.297887    -0.144506    -1.140187
    site 55:
         -2.237929     0.032178    -0.002055
         -0.112672    -1.205841     0.026956
         -0.229993    -0.064065    -1.080946
    site 56:
         -1.055121     0.116696    -0.161505
          0.066905    -1.533320     0.442808
         -0.055494     0.677494    -1.944639
    site 57:
         -1.399443     0.241370     0.314069
          0.205184    -1.197008    -0.296829
          0.625201    -0.318780    -1.983500
    site 58:
         -1.152893    -0.144511     0.167555
         -0.048778    -1.671314     0.066517
          0.086453     0.269510    -1.889265
    site 59:
         -1.659717     0.054659     0.324138
          0.028467    -1.174884    -0.096544
          0.318788    -0.152248    -1.662773
  Z* charge neutrality: 0.02698575 e pre-enforcement
  ε∞ is read to err by 0.003674, Z* by 0.007751 e
```

This build chooses its own k-points for the field. Its relative estimates, times the values, put the error of ε∞ at 0.00367 and that of the charges at 0.00775 e.

The principal values of the electronic permittivity ε∞ are 2.635, 2.639 and 2.665, with a mean of 2.646. Their square roots, 1.623, 1.625 and 1.632, are the refractive indices well below the gap and above the vibrations.

#### Born charges

A Born charge Z*(αβ) is the dipole along α that appears for each Å that the atom moves along β, which is also the force along β in a field along α. The charges have to sum to zero over the cell. Our DFT code's raw ones missed that by 0.027 e, which it took off itself. The printed tensors come to the following in e, for one atom of each site:

| Site | Atoms | Mean | Principal values of the symmetric part |
| --- | --- | --- | --- |
| K1 | 1 | 1.263 | 1.17 1.26 1.36 |
| K2 | 1 | 1.260 | 1.23 1.26 1.29 |
| K3 | 1 | 1.252 | 1.19 1.26 1.31 |
| K4 | 1 | 1.256 | 1.22 1.25 1.30 |
| Tl1 | 1 | 1.732 | 1.65 1.65 1.89 |
| Tl2 | 1 | 1.733 | 1.63 1.72 1.85 |
| Tl3 | 1 | 1.741 | 1.66 1.67 1.89 |
| Tl4 | 1 | 1.753 | 1.64 1.71 1.91 |
| Rb1 | 1 | 1.296 | 1.25 1.27 1.36 |
| Rb2 | 1 | 1.286 | 1.16 1.31 1.38 |
| Rb3 | 1 | 1.286 | 1.22 1.28 1.36 |
| Rb4 | 1 | 1.292 | 1.21 1.30 1.37 |
| P1 | 1 | 3.269 | 2.94 3.26 3.60 |
| P2 | 1 | 3.310 | 2.66 3.54 3.73 |
| P3 | 1 | 3.438 | 2.86 3.62 3.83 |
| P4 | 1 | 3.293 | 2.85 3.33 3.70 |
| P5 | 1 | 3.313 | 2.69 3.48 3.77 |
| P6 | 1 | 3.385 | 2.81 3.52 3.82 |
| P7 | 1 | 3.309 | 2.74 3.48 3.71 |
| P8 | 1 | 3.356 | 2.85 3.52 3.70 |
| P9 | 1 | 3.394 | 3.10 3.30 3.79 |
| P10 | 1 | 3.357 | 3.00 3.25 3.82 |
| P11 | 1 | 3.301 | 2.84 3.44 3.62 |
| P12 | 1 | 3.366 | 3.01 3.28 3.81 |
| O1 | 1 | -1.717 | -3.06 -1.13 -0.95 |
| O2 | 1 | -1.759 | -3.17 -1.15 -0.96 |
| O3 | 1 | -1.777 | -3.22 -1.12 -1.00 |
| O4 | 1 | -1.757 | -3.10 -1.25 -0.92 |
| O5 | 1 | -1.482 | -2.02 -1.42 -1.01 |
| O6 | 1 | -1.414 | -1.80 -1.23 -1.21 |
| O7 | 1 | -1.443 | -1.95 -1.21 -1.16 |
| O8 | 1 | -1.600 | -2.03 -1.56 -1.21 |
| O9 | 1 | -1.580 | -2.08 -1.52 -1.13 |
| O10 | 1 | -1.492 | -2.05 -1.43 -0.99 |
| O11 | 1 | -1.517 | -2.36 -1.17 -1.02 |
| O12 | 1 | -1.439 | -1.90 -1.24 -1.18 |
| O13 | 1 | -1.764 | -3.14 -1.15 -1.00 |
| O14 | 1 | -1.750 | -3.19 -1.07 -1.00 |
| O15 | 1 | -1.764 | -3.11 -1.22 -0.97 |
| O16 | 1 | -1.736 | -3.08 -1.18 -0.95 |
| O17 | 1 | -1.582 | -2.23 -1.44 -1.08 |
| O18 | 1 | -1.449 | -1.91 -1.30 -1.14 |
| O19 | 1 | -1.525 | -2.29 -1.21 -1.08 |
| O20 | 1 | -1.607 | -2.39 -1.48 -0.95 |
| O21 | 1 | -1.397 | -1.82 -1.20 -1.17 |
| O22 | 1 | -1.583 | -2.33 -1.45 -0.97 |
| O23 | 1 | -1.418 | -1.85 -1.25 -1.16 |
| O24 | 1 | -1.505 | -2.06 -1.41 -1.05 |
| O25 | 1 | -1.750 | -3.21 -1.10 -0.94 |
| O26 | 1 | -1.745 | -3.15 -1.14 -0.95 |
| O27 | 1 | -1.732 | -3.13 -1.10 -0.97 |
| O28 | 1 | -1.768 | -3.09 -1.26 -0.95 |
| O29 | 1 | -1.532 | -2.10 -1.42 -1.08 |
| O30 | 1 | -1.546 | -2.05 -1.47 -1.12 |
| O31 | 1 | -1.493 | -2.01 -1.41 -1.06 |
| O32 | 1 | -1.508 | -2.25 -1.21 -1.07 |
| O33 | 1 | -1.511 | -2.35 -1.14 -1.04 |
| O34 | 1 | -1.527 | -2.37 -1.16 -1.05 |
| O35 | 1 | -1.571 | -2.01 -1.58 -1.12 |
| O36 | 1 | -1.499 | -2.00 -1.36 -1.14 |

The mean Born charges are +1.26 on K (nominally +1), +1.74 on Tl (nominally +1), +1.29 on Rb (nominally +1), +3.34 on P (nominally +5) and -1.59 on O (nominally -2). A Born charge differs from the ion's own charge because electrons shift along the bonds as their lengths change. The nominal charges are only those assumed for the formula, and needn't be the ions' own.

#### The lattice's part

In a slow field the ions move too, along the modes that were calculated for the vibrations at Γ. A mode with the mass-weighted eigenvector e has the dipole p(α) = Σ Z*(αβ) e(β)/√m, summed over the atoms, and adds 4π(e²/4πε₀) p(α) p(β)/(V ω²) to the permittivity, where e²/4πε₀ = 14.400 eV Å.

For the mode that adds most, at 467 cm⁻¹ (A), |p|² is 4.30758 e²/amu, ω² is 0.80103 eV/Å²/amu and V is 929.85 Å³. So it adds 4π × 14.400 × 4.30758/(929.85 × 0.80103) = 1.046 to the trace, or 0.349 to the mean. All the real modes that carry a dipole follow.

| cm⁻¹ | Symmetry | Dipole p (e/√amu) | Δε xx | yy | zz | yz | xz | xy | Mean |
| --- | --- | --- | --- | --- | --- | --- | --- | --- | --- |
| 32.8 | A | -0.0047 0.0271 0.0117 | 0.001 | 0.036 | 0.007 | 0.016 | -0.003 | -0.006 | 0.015 |
| 35.2 | A | -0.0151 -0.0541 -0.0341 | 0.010 | 0.125 | 0.050 | 0.079 | 0.022 | 0.035 | 0.061 |
| 37.9 | A | -0.1109 0.0426 -0.0139 | 0.454 | 0.067 | 0.007 | -0.022 | 0.057 | -0.174 | 0.176 |
| 39.3 | A | 0.0175 0.0116 0.0097 | 0.010 | 0.005 | 0.003 | 0.004 | 0.006 | 0.007 | 0.006 |
| 40.4 | A | -0.0551 0.0222 0.0128 | 0.098 | 0.016 | 0.005 | 0.009 | -0.023 | -0.040 | 0.040 |
| 41.7 | A | -0.0227 0.0084 -0.0013 | 0.016 | 0.002 | 0.000 | 0.000 | 0.001 | -0.006 | 0.006 |
| 42.3 | A | -0.0020 -0.0346 -0.0111 | 0.000 | 0.035 | 0.004 | 0.011 | 0.001 | 0.002 | 0.013 |
| 45.0 | A | 0.0187 -0.1280 -0.0416 | 0.009 | 0.429 | 0.045 | 0.139 | -0.020 | -0.063 | 0.161 |
| 46.6 | A | 0.0032 0.0216 0.0329 | 0.000 | 0.011 | 0.026 | 0.017 | 0.003 | 0.002 | 0.013 |
| 49.1 | A | 0.0269 0.0249 0.0295 | 0.016 | 0.014 | 0.019 | 0.016 | 0.017 | 0.015 | 0.016 |
| 52.4 | A | -0.0019 0.0106 0.0151 | 0.000 | 0.002 | 0.004 | 0.003 | -0.001 | 0.000 | 0.002 |
| 53.7 | A | 0.0511 0.1440 0.1316 | 0.048 | 0.381 | 0.318 | 0.348 | 0.124 | 0.135 | 0.249 |
| 54.9 | A | -0.0660 0.0407 -0.0237 | 0.077 | 0.029 | 0.010 | -0.017 | 0.027 | -0.047 | 0.038 |
| 55.7 | A | 0.1383 -0.0677 0.1452 | 0.326 | 0.078 | 0.360 | -0.168 | 0.343 | -0.160 | 0.255 |
| 61.1 | A | -0.1110 0.0425 -0.0113 | 0.175 | 0.026 | 0.002 | -0.007 | 0.018 | -0.067 | 0.067 |
| 62.2 | A | 0.1009 0.0784 -0.0739 | 0.139 | 0.084 | 0.075 | -0.079 | -0.102 | 0.108 | 0.099 |
| 64.9 | A | -0.0500 0.0065 -0.0169 | 0.031 | 0.001 | 0.004 | -0.001 | 0.011 | -0.004 | 0.012 |
| 65.9 | A | 0.0514 0.0696 -0.0239 | 0.032 | 0.059 | 0.007 | -0.020 | -0.015 | 0.044 | 0.033 |
| 70.0 | A | -0.0102 0.1136 -0.0154 | 0.001 | 0.140 | 0.003 | -0.019 | 0.002 | -0.013 | 0.048 |
| 71.2 | A | 0.0142 0.0805 0.0562 | 0.002 | 0.068 | 0.033 | 0.047 | 0.008 | 0.012 | 0.034 |
| 71.6 | A | 0.0430 -0.0362 0.0201 | 0.019 | 0.014 | 0.004 | -0.008 | 0.009 | -0.016 | 0.012 |
| 73.3 | A | 0.0643 0.0342 0.0817 | 0.041 | 0.011 | 0.066 | 0.027 | 0.052 | 0.022 | 0.039 |
| 76.4 | A | -0.0354 0.0168 -0.0593 | 0.011 | 0.003 | 0.032 | -0.009 | 0.019 | -0.005 | 0.015 |
| 78.3 | A | -0.0086 -0.0544 -0.0764 | 0.001 | 0.026 | 0.050 | 0.036 | 0.006 | 0.004 | 0.026 |
| 80.5 | A | 0.0417 -0.0688 0.0569 | 0.014 | 0.039 | 0.026 | -0.032 | 0.019 | -0.023 | 0.026 |
| 81.5 | A | 0.1841 -0.0156 -0.0812 | 0.270 | 0.002 | 0.053 | 0.010 | -0.119 | -0.023 | 0.108 |
| 81.6 | A | 0.0168 0.0215 0.0209 | 0.002 | 0.004 | 0.003 | 0.004 | 0.003 | 0.003 | 0.003 |
| 83.3 | A | -0.0157 -0.1772 -0.0226 | 0.002 | 0.240 | 0.004 | 0.031 | 0.003 | 0.021 | 0.082 |
| 85.9 | A | -0.0150 -0.0605 0.0089 | 0.002 | 0.026 | 0.001 | -0.004 | -0.001 | 0.007 | 0.009 |
| 86.8 | A | -0.1153 -0.0489 -0.0266 | 0.093 | 0.017 | 0.005 | 0.009 | 0.021 | 0.040 | 0.038 |
| 91.1 | A | -0.1441 -0.0054 0.1844 | 0.132 | 0.000 | 0.217 | -0.006 | -0.170 | 0.005 | 0.117 |
| 93.6 | A | -0.0344 -0.0698 -0.1093 | 0.007 | 0.029 | 0.072 | 0.046 | 0.023 | 0.014 | 0.036 |
| 95.6 | A | 0.0114 -0.0446 -0.2801 | 0.001 | 0.012 | 0.454 | 0.072 | -0.018 | -0.003 | 0.155 |
| 98.4 | A | -0.0460 0.0543 -0.0562 | 0.012 | 0.016 | 0.017 | -0.017 | 0.014 | -0.014 | 0.015 |
| 100.1 | A | 0.0455 -0.2414 -0.0820 | 0.011 | 0.308 | 0.036 | 0.105 | -0.020 | -0.058 | 0.118 |
| 102.7 | A | -0.2489 0.2377 -0.1915 | 0.310 | 0.283 | 0.184 | -0.228 | 0.239 | -0.297 | 0.259 |
| 104.0 | A | 0.0416 0.1506 -0.0835 | 0.008 | 0.111 | 0.034 | -0.061 | -0.017 | 0.031 | 0.051 |
| 107.0 | A | 0.2351 0.1433 0.0041 | 0.255 | 0.095 | 0.000 | 0.003 | 0.004 | 0.156 | 0.117 |
| 108.1 | A | 0.1461 -0.0558 -0.2829 | 0.097 | 0.014 | 0.363 | 0.072 | -0.187 | -0.037 | 0.158 |
| 109.2 | A | -0.1200 -0.1381 -0.2149 | 0.064 | 0.085 | 0.205 | 0.132 | 0.114 | 0.074 | 0.118 |
| 112.1 | A | -0.0145 0.1864 0.1370 | 0.001 | 0.146 | 0.079 | 0.108 | -0.008 | -0.011 | 0.075 |
| 114.0 | A | -0.2016 0.1959 -0.1330 | 0.166 | 0.156 | 0.072 | -0.106 | 0.109 | -0.161 | 0.131 |
| 115.8 | A | -0.1088 -0.0185 0.0764 | 0.047 | 0.001 | 0.023 | -0.006 | -0.033 | 0.008 | 0.024 |
| 117.1 | A | -0.1234 -0.1369 0.1147 | 0.059 | 0.072 | 0.051 | -0.061 | -0.055 | 0.065 | 0.061 |
| 119.6 | A | 0.0161 -0.1181 0.0425 | 0.001 | 0.052 | 0.007 | -0.019 | 0.003 | -0.007 | 0.020 |
| 121.3 | A | 0.2948 0.2571 0.0847 | 0.312 | 0.238 | 0.026 | 0.078 | 0.090 | 0.272 | 0.192 |
| 122.2 | A | 0.0592 0.0339 -0.0953 | 0.012 | 0.004 | 0.032 | -0.011 | -0.020 | 0.007 | 0.016 |
| 125.5 | A | -0.2065 0.0248 -0.1168 | 0.143 | 0.002 | 0.046 | -0.010 | 0.081 | -0.017 | 0.064 |
| 126.7 | A | 0.1393 0.0480 -0.0009 | 0.064 | 0.008 | 0.000 | 0.000 | 0.000 | 0.022 | 0.024 |
| 129.0 | A | 0.3010 0.2771 -0.0168 | 0.288 | 0.244 | 0.001 | -0.015 | -0.016 | 0.265 | 0.178 |
| 132.2 | A | 0.1218 0.0346 -0.2901 | 0.045 | 0.004 | 0.255 | -0.030 | -0.107 | 0.013 | 0.101 |
| 133.1 | A | -0.1744 -0.0474 0.1436 | 0.091 | 0.007 | 0.062 | -0.020 | -0.075 | 0.025 | 0.053 |
| 136.4 | A | -0.0700 -0.0443 0.1831 | 0.014 | 0.006 | 0.095 | -0.023 | -0.036 | 0.009 | 0.038 |
| 138.4 | A | -0.0054 0.0253 0.0443 | 0.000 | 0.002 | 0.005 | 0.003 | -0.001 | 0.000 | 0.002 |
| 139.9 | A | -0.0705 -0.0308 0.0019 | 0.013 | 0.003 | 0.000 | 0.000 | 0.000 | 0.006 | 0.005 |
| 147.1 | A | 0.0110 -0.0220 0.2486 | 0.000 | 0.001 | 0.151 | -0.013 | 0.007 | -0.001 | 0.051 |
| 148.6 | A | -0.0241 -0.0070 -0.2067 | 0.001 | 0.000 | 0.102 | 0.003 | 0.012 | 0.000 | 0.035 |
| 157.1 | A | 0.0213 0.0251 -0.0840 | 0.001 | 0.001 | 0.015 | -0.005 | -0.004 | 0.001 | 0.006 |
| 159.1 | A | -0.0322 -0.0115 0.0822 | 0.002 | 0.000 | 0.014 | -0.002 | -0.006 | 0.001 | 0.006 |
| 162.6 | A | -0.0912 -0.0743 0.0963 | 0.017 | 0.011 | 0.019 | -0.014 | -0.018 | 0.014 | 0.015 |
| 163.6 | A | 0.0172 0.0060 -0.1223 | 0.001 | 0.000 | 0.030 | -0.001 | -0.004 | 0.000 | 0.010 |
| 166.1 | A | -0.0246 -0.0621 0.2414 | 0.001 | 0.007 | 0.112 | -0.029 | -0.011 | 0.003 | 0.040 |
| 168.7 | A | 0.0623 -0.0302 0.0047 | 0.007 | 0.002 | 0.000 | 0.000 | 0.001 | -0.004 | 0.003 |
| 175.8 | A | -0.1122 0.0943 0.0204 | 0.022 | 0.015 | 0.001 | 0.003 | -0.004 | -0.018 | 0.012 |
| 179.9 | A | 0.1195 -0.0887 -0.0404 | 0.023 | 0.013 | 0.003 | 0.006 | -0.008 | -0.017 | 0.013 |
| 184.3 | A | -0.0124 0.0301 -0.0050 | 0.000 | 0.001 | 0.000 | 0.000 | 0.000 | -0.001 | 0.001 |
| 187.6 | A | -0.0323 0.0614 0.0292 | 0.002 | 0.006 | 0.001 | 0.003 | -0.001 | -0.003 | 0.003 |
| 192.1 | A | 0.1135 -0.1684 -0.0009 | 0.018 | 0.041 | 0.000 | 0.000 | 0.000 | -0.027 | 0.020 |
| 197.8 | A | 0.1817 -0.2850 -0.0031 | 0.045 | 0.110 | 0.000 | 0.001 | -0.001 | -0.070 | 0.052 |
| 229.8 | A | 0.0110 0.0191 -0.0100 | 0.000 | 0.000 | 0.000 | 0.000 | 0.000 | 0.000 | 0.000 |
| 230.9 | A | -0.0056 0.0163 0.0054 | 0.000 | 0.000 | 0.000 | 0.000 | 0.000 | 0.000 | 0.000 |
| 262.0 | A | 0.0336 0.0182 0.0033 | 0.001 | 0.000 | 0.000 | 0.000 | 0.000 | 0.000 | 0.000 |
| 262.4 | A | 0.0023 0.0094 0.0046 | 0.000 | 0.000 | 0.000 | 0.000 | 0.000 | 0.000 | 0.000 |
| 263.1 | A | -0.0067 -0.0008 -0.0151 | 0.000 | 0.000 | 0.000 | 0.000 | 0.000 | 0.000 | 0.000 |
| 264.5 | A | 0.0050 -0.0044 -0.0018 | 0.000 | 0.000 | 0.000 | 0.000 | 0.000 | 0.000 | 0.000 |
| 265.2 | A | -0.0755 -0.0560 -0.0871 | 0.004 | 0.002 | 0.006 | 0.004 | 0.005 | 0.003 | 0.004 |
| 268.0 | A | 0.0182 -0.0626 0.0093 | 0.000 | 0.003 | 0.000 | 0.000 | 0.000 | -0.001 | 0.001 |
| 276.1 | A | -0.0494 -0.0285 -0.0205 | 0.002 | 0.001 | 0.000 | 0.000 | 0.001 | 0.001 | 0.001 |
| 277.5 | A | 0.0318 0.0105 0.0656 | 0.001 | 0.000 | 0.003 | 0.000 | 0.001 | 0.000 | 0.001 |
| 283.0 | A | -0.0236 -0.0073 -0.0300 | 0.000 | 0.000 | 0.001 | 0.000 | 0.000 | 0.000 | 0.000 |
| 283.8 | A | 0.0029 -0.0056 -0.0228 | 0.000 | 0.000 | 0.000 | 0.000 | 0.000 | 0.000 | 0.000 |
| 309.3 | A | -0.0096 -0.0288 0.0084 | 0.000 | 0.000 | 0.000 | 0.000 | 0.000 | 0.000 | 0.000 |
| 312.3 | A | -0.0540 -0.0009 0.0305 | 0.002 | 0.000 | 0.001 | 0.000 | -0.001 | 0.000 | 0.001 |
| 313.9 | A | -0.0159 -0.0087 0.0631 | 0.000 | 0.000 | 0.002 | 0.000 | -0.001 | 0.000 | 0.001 |
| 317.1 | A | 0.0260 0.0145 -0.0234 | 0.000 | 0.000 | 0.000 | 0.000 | 0.000 | 0.000 | 0.000 |
| 322.2 | A | 0.0833 0.0715 -0.0570 | 0.004 | 0.003 | 0.002 | -0.002 | -0.002 | 0.003 | 0.003 |
| 324.7 | A | -0.0400 0.0039 0.0194 | 0.001 | 0.000 | 0.000 | 0.000 | 0.000 | 0.000 | 0.000 |
| 330.6 | A | 0.2621 0.1703 -0.1801 | 0.033 | 0.014 | 0.016 | -0.015 | -0.023 | 0.022 | 0.021 |
| 334.3 | A | -0.0438 -0.0126 0.0413 | 0.001 | 0.000 | 0.001 | 0.000 | -0.001 | 0.000 | 0.001 |
| 348.2 | A | 0.0179 0.0216 -0.0055 | 0.000 | 0.000 | 0.000 | 0.000 | 0.000 | 0.000 | 0.000 |
| 350.0 | A | -0.0304 -0.0177 -0.0240 | 0.000 | 0.000 | 0.000 | 0.000 | 0.000 | 0.000 | 0.000 |
| 353.3 | A | 0.0251 0.0282 0.0018 | 0.000 | 0.000 | 0.000 | 0.000 | 0.000 | 0.000 | 0.000 |
| 354.8 | A | -0.0068 -0.0136 0.0436 | 0.000 | 0.000 | 0.001 | 0.000 | 0.000 | 0.000 | 0.000 |
| 382.5 | A | 0.0108 0.0164 0.0493 | 0.000 | 0.000 | 0.001 | 0.000 | 0.000 | 0.000 | 0.000 |
| 383.4 | A | 0.0061 -0.0360 -0.0173 | 0.000 | 0.000 | 0.000 | 0.000 | 0.000 | 0.000 | 0.000 |
| 384.1 | A | -0.0172 0.0258 0.0186 | 0.000 | 0.000 | 0.000 | 0.000 | 0.000 | 0.000 | 0.000 |
| 385.8 | A | 0.0091 -0.0211 0.0054 | 0.000 | 0.000 | 0.000 | 0.000 | 0.000 | 0.000 | 0.000 |
| 399.5 | A | 0.0478 0.0046 0.0319 | 0.001 | 0.000 | 0.000 | 0.000 | 0.001 | 0.000 | 0.000 |
| 400.1 | A | 0.0167 0.0239 0.0250 | 0.000 | 0.000 | 0.000 | 0.000 | 0.000 | 0.000 | 0.000 |
| 401.0 | A | -0.0340 0.0156 0.0306 | 0.000 | 0.000 | 0.000 | 0.000 | 0.000 | 0.000 | 0.000 |
| 401.7 | A | 0.0123 -0.0333 -0.0310 | 0.000 | 0.000 | 0.000 | 0.000 | 0.000 | 0.000 | 0.000 |
| 415.3 | A | -0.0150 -0.0439 -0.0337 | 0.000 | 0.001 | 0.000 | 0.000 | 0.000 | 0.000 | 0.000 |
| 416.0 | A | -0.0229 -0.0109 -0.0287 | 0.000 | 0.000 | 0.000 | 0.000 | 0.000 | 0.000 | 0.000 |
| 430.2 | A | -0.4020 -0.2635 -0.7109 | 0.046 | 0.020 | 0.144 | 0.054 | 0.082 | 0.030 | 0.070 |
| 440.2 | A | 0.0132 0.0251 -0.0289 | 0.000 | 0.000 | 0.000 | 0.000 | 0.000 | 0.000 | 0.000 |
| 464.6 | A | -0.3979 0.6422 0.0542 | 0.039 | 0.101 | 0.001 | 0.009 | -0.005 | -0.063 | 0.047 |
| 466.7 | A | 1.1703 -1.7140 0.0096 | 0.333 | 0.714 | 0.000 | -0.004 | 0.003 | -0.487 | 0.349 |
| 474.5 | A | -0.0633 -0.0055 -0.0739 | 0.001 | 0.000 | 0.001 | 0.000 | 0.001 | 0.000 | 0.001 |
| 475.0 | A | -0.0507 0.0560 -0.0127 | 0.001 | 0.001 | 0.000 | 0.000 | 0.000 | -0.001 | 0.000 |
| 478.3 | A | -0.0264 0.0586 -0.0209 | 0.000 | 0.001 | 0.000 | 0.000 | 0.000 | 0.000 | 0.000 |
| 480.1 | A | -0.0786 0.0379 -0.0290 | 0.001 | 0.000 | 0.000 | 0.000 | 0.001 | -0.001 | 0.001 |
| 491.6 | A | -0.0017 -0.0340 -0.0505 | 0.000 | 0.000 | 0.001 | 0.000 | 0.000 | 0.000 | 0.000 |
| 493.7 | A | 0.0296 0.0926 -0.0134 | 0.000 | 0.002 | 0.000 | 0.000 | 0.000 | 0.001 | 0.001 |
| 499.9 | A | 0.0051 0.0325 -0.0637 | 0.000 | 0.000 | 0.001 | 0.000 | 0.000 | 0.000 | 0.000 |
| 501.6 | A | 0.0297 0.0259 0.0106 | 0.000 | 0.000 | 0.000 | 0.000 | 0.000 | 0.000 | 0.000 |
| 533.5 | A | -0.4848 -0.3488 -0.9297 | 0.044 | 0.023 | 0.161 | 0.060 | 0.084 | 0.031 | 0.076 |
| 535.2 | A | 0.2555 0.1040 0.2990 | 0.012 | 0.002 | 0.017 | 0.006 | 0.014 | 0.005 | 0.010 |
| 537.2 | A | 0.0373 -0.0289 0.0952 | 0.000 | 0.000 | 0.002 | -0.001 | 0.001 | 0.000 | 0.001 |
| 548.3 | A | -0.0298 -0.0102 0.0709 | 0.000 | 0.000 | 0.001 | 0.000 | 0.000 | 0.000 | 0.000 |
| 556.9 | A | 0.0560 0.0339 -0.1612 | 0.001 | 0.000 | 0.004 | -0.001 | -0.002 | 0.000 | 0.002 |
| 558.8 | A | -0.0207 -0.0055 0.0467 | 0.000 | 0.000 | 0.000 | 0.000 | 0.000 | 0.000 | 0.000 |
| 565.2 | A | -0.0090 0.0288 -0.0059 | 0.000 | 0.000 | 0.000 | 0.000 | 0.000 | 0.000 | 0.000 |
| 566.9 | A | -0.0017 0.0104 -0.0005 | 0.000 | 0.000 | 0.000 | 0.000 | 0.000 | 0.000 | 0.000 |
| 568.7 | A | -0.0060 0.0154 0.0131 | 0.000 | 0.000 | 0.000 | 0.000 | 0.000 | 0.000 | 0.000 |
| 569.3 | A | 0.0087 0.0207 -0.0007 | 0.000 | 0.000 | 0.000 | 0.000 | 0.000 | 0.000 | 0.000 |
| 588.8 | A | -0.0224 -0.0080 0.0077 | 0.000 | 0.000 | 0.000 | 0.000 | 0.000 | 0.000 | 0.000 |
| 590.1 | A | -0.0083 -0.0160 -0.0245 | 0.000 | 0.000 | 0.000 | 0.000 | 0.000 | 0.000 | 0.000 |
| 591.2 | A | -0.0342 -0.0216 -0.0003 | 0.000 | 0.000 | 0.000 | 0.000 | 0.000 | 0.000 | 0.000 |
| 592.6 | A | -0.0052 0.0120 -0.0243 | 0.000 | 0.000 | 0.000 | 0.000 | 0.000 | 0.000 | 0.000 |
| 640.3 | A | -0.0437 -0.0078 0.0330 | 0.000 | 0.000 | 0.000 | 0.000 | 0.000 | 0.000 | 0.000 |
| 641.9 | A | 0.0086 0.0619 -0.0316 | 0.000 | 0.000 | 0.000 | 0.000 | 0.000 | 0.000 | 0.000 |
| 677.2 | A | -0.0405 -0.0056 -0.0065 | 0.000 | 0.000 | 0.000 | 0.000 | 0.000 | 0.000 | 0.000 |
| 679.9 | A | 0.0322 -0.0031 0.0288 | 0.000 | 0.000 | 0.000 | 0.000 | 0.000 | 0.000 | 0.000 |
| 681.6 | A | 0.0033 0.0268 -0.0240 | 0.000 | 0.000 | 0.000 | 0.000 | 0.000 | 0.000 | 0.000 |
| 682.9 | A | 0.0614 0.0392 0.0126 | 0.000 | 0.000 | 0.000 | 0.000 | 0.000 | 0.000 | 0.000 |
| 753.8 | A | -0.0577 -0.0288 -0.0069 | 0.000 | 0.000 | 0.000 | 0.000 | 0.000 | 0.000 | 0.000 |
| 755.5 | A | -0.0443 0.0410 -0.0964 | 0.000 | 0.000 | 0.001 | 0.000 | 0.000 | 0.000 | 0.000 |
| 757.5 | A | 0.0804 -0.0296 0.0167 | 0.001 | 0.000 | 0.000 | 0.000 | 0.000 | 0.000 | 0.000 |
| 761.2 | A | 0.0237 -0.0355 -0.0366 | 0.000 | 0.000 | 0.000 | 0.000 | 0.000 | 0.000 | 0.000 |
| 790.8 | A | 0.8308 0.5001 -0.6888 | 0.058 | 0.021 | 0.040 | -0.029 | -0.048 | 0.035 | 0.040 |
| 795.8 | A | 0.1007 0.0879 -0.1544 | 0.001 | 0.001 | 0.002 | -0.001 | -0.001 | 0.001 | 0.001 |
| 852.9 | A | 0.9247 -1.3534 0.0150 | 0.062 | 0.133 | 0.000 | -0.001 | 0.001 | -0.091 | 0.065 |
| 856.6 | A | -0.9274 1.4998 0.0132 | 0.062 | 0.162 | 0.000 | 0.001 | -0.001 | -0.100 | 0.075 |
| 906.3 | A | -0.1073 -0.0279 0.1061 | 0.001 | 0.000 | 0.001 | 0.000 | -0.001 | 0.000 | 0.001 |
| 912.1 | A | 0.0610 -0.0141 -0.0061 | 0.000 | 0.000 | 0.000 | 0.000 | 0.000 | 0.000 | 0.000 |
| 916.0 | A | -0.0270 -0.0417 -0.0460 | 0.000 | 0.000 | 0.000 | 0.000 | 0.000 | 0.000 | 0.000 |
| 923.8 | A | -0.0398 0.0519 0.0335 | 0.000 | 0.000 | 0.000 | 0.000 | 0.000 | 0.000 | 0.000 |
| 961.9 | A | 0.0029 -0.0068 0.0539 | 0.000 | 0.000 | 0.000 | 0.000 | 0.000 | 0.000 | 0.000 |
| 964.1 | A | -0.1053 -0.1738 -0.2526 | 0.001 | 0.002 | 0.004 | 0.002 | 0.002 | 0.001 | 0.002 |
| 967.3 | A | -0.0160 0.0331 -0.0645 | 0.000 | 0.000 | 0.000 | 0.000 | 0.000 | 0.000 | 0.000 |
| 971.2 | A | -0.0503 -0.0734 -0.1647 | 0.000 | 0.000 | 0.002 | 0.001 | 0.000 | 0.000 | 0.001 |
| 979.7 | A | -0.9001 -0.5474 -1.4993 | 0.045 | 0.017 | 0.124 | 0.045 | 0.074 | 0.027 | 0.062 |
| 995.2 | A | -0.1683 -0.0248 -0.1108 | 0.002 | 0.000 | 0.001 | 0.000 | 0.001 | 0.000 | 0.001 |
| 1067.5 | A | -1.1062 -0.7456 -1.8685 | 0.057 | 0.026 | 0.162 | 0.065 | 0.096 | 0.038 | 0.082 |
| 1084.3 | A | 0.0098 0.0128 0.0221 | 0.000 | 0.000 | 0.000 | 0.000 | 0.000 | 0.000 | 0.000 |
| 1090.3 | A | 0.0073 0.0049 -0.0278 | 0.000 | 0.000 | 0.000 | 0.000 | 0.000 | 0.000 | 0.000 |
| 1091.0 | A | 0.0143 0.0108 0.0245 | 0.000 | 0.000 | 0.000 | 0.000 | 0.000 | 0.000 | 0.000 |
| 1094.1 | A | -0.1178 -0.0747 -0.0287 | 0.001 | 0.000 | 0.000 | 0.000 | 0.000 | 0.000 | 0.000 |
| 1100.9 | A | -0.0387 -0.0229 0.3117 | 0.000 | 0.000 | 0.004 | 0.000 | -0.001 | 0.000 | 0.001 |
| 1117.1 | A | -0.0341 -0.0686 0.0074 | 0.000 | 0.000 | 0.000 | 0.000 | 0.000 | 0.000 | 0.000 |
| 1121.7 | A | 0.0284 0.0333 -0.0058 | 0.000 | 0.000 | 0.000 | 0.000 | 0.000 | 0.000 | 0.000 |
| 1122.9 | A | -0.0194 -0.0309 0.1090 | 0.000 | 0.000 | 0.000 | 0.000 | 0.000 | 0.000 | 0.000 |
| 1124.0 | A | 0.1035 0.0260 0.0200 | 0.000 | 0.000 | 0.000 | 0.000 | 0.000 | 0.000 | 0.000 |
| 1138.2 | A | 0.0492 -0.0070 -0.0153 | 0.000 | 0.000 | 0.000 | 0.000 | 0.000 | 0.000 | 0.000 |
| 1141.3 | A | 0.0311 0.0142 -0.0212 | 0.000 | 0.000 | 0.000 | 0.000 | 0.000 | 0.000 | 0.000 |
| 1245.3 | A | -0.2717 0.1619 -0.0686 | 0.003 | 0.001 | 0.000 | 0.000 | 0.001 | -0.002 | 0.001 |
| 1246.3 | A | 0.3281 0.2646 -0.1637 | 0.004 | 0.002 | 0.001 | -0.001 | -0.002 | 0.003 | 0.002 |
| 1251.3 | A | -0.8463 -0.4229 0.7921 | 0.024 | 0.006 | 0.021 | -0.011 | -0.023 | 0.012 | 0.017 |
| 1254.2 | A | 0.0929 -0.0042 -0.0903 | 0.000 | 0.000 | 0.000 | 0.000 | 0.000 | 0.000 | 0.000 |
| 1257.1 | A | 0.2955 0.4875 -0.3097 | 0.003 | 0.008 | 0.003 | -0.005 | -0.003 | 0.005 | 0.005 |
| 1264.5 | A | 0.5052 0.8757 -0.6208 | 0.008 | 0.025 | 0.013 | -0.018 | -0.010 | 0.015 | 0.016 |
| 1265.1 | A | 1.5042 0.0713 -0.8718 | 0.075 | 0.000 | 0.025 | -0.002 | -0.043 | 0.004 | 0.033 |
| 1267.0 | A | 0.0483 0.9337 -0.4178 | 0.000 | 0.029 | 0.006 | -0.013 | -0.001 | 0.001 | 0.012 |
| 1270.6 | A | 0.2152 0.4624 -0.3124 | 0.002 | 0.007 | 0.003 | -0.005 | -0.002 | 0.003 | 0.004 |
| 1272.1 | A | 0.2379 -0.3822 -0.0539 | 0.002 | 0.005 | 0.000 | 0.001 | 0.000 | -0.003 | 0.002 |
| 1276.5 | A | -0.0652 -0.2865 0.1389 | 0.000 | 0.003 | 0.001 | -0.001 | 0.000 | 0.001 | 0.001 |
| 1283.5 | A | 0.1082 0.3162 -0.1175 | 0.000 | 0.003 | 0.000 | -0.001 | 0.000 | 0.001 | 0.001 |

With ε∞, the static permittivity is:

```
 7.775  -0.446   0.565
-0.446   8.081   0.520
 0.565   0.520   7.452
```

Its principal values are 6.69, 8.19 and 8.42, with a mean of 7.77, of which the lattice gives 66%. It is the value at fixed cell shape, harmonic and at 0 K.

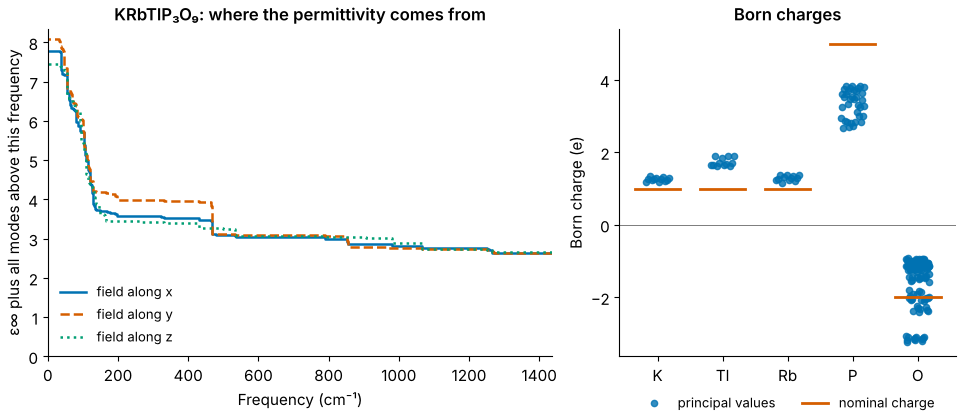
Left: the diagonal entries of the permittivity of ordering F1-1250 (P1), as ε∞ plus what each real polar mode adds, summed from the highest mode down, so that they reach the static values at zero frequency. Right: the three principal values of the Born charge of each site, by element.

#### Longitudinal modes

A long longitudinal wave of polarisation carries its own field, which stiffens it. For a wave along the unit vector q, the dynamical matrix gains 4π(e²/4πε₀) (q·p)(q·p)′/(V q·ε∞·q) between any two polar modes. The table has the polar modes' frequencies in cm⁻¹, in order, without that field and for waves along each axis. A row needn't be one mode throughout, since the field mixes them.

| No field | q along x | q along y | q along z |
| --- | --- | --- | --- |
| 32.8 | 32.8 | 32.9 | 32.8 |
| 35.2 | 35.2 | 35.4 | 35.3 |
| 37.9 | 38.7 | 38.0 | 37.9 |
| 39.3 | 39.4 | 39.4 | 39.4 |
| 40.4 | 40.8 | 40.5 | 40.4 |
| 41.7 | 41.8 | 41.7 | 41.7 |
| 42.3 | 42.3 | 42.4 | 42.3 |
| 45.0 | 45.0 | 46.0 | 45.1 |
| 46.6 | 46.7 | 46.7 | 46.7 |
| 49.1 | 49.2 | 49.2 | 49.2 |
| 52.4 | 52.4 | 52.4 | 52.4 |
| 53.7 | 53.8 | 54.5 | 54.2 |
| 54.9 | 55.0 | 55.1 | 54.9 |
| 55.7 | 56.8 | 56.3 | 57.3 |
| 61.1 | 61.5 | 61.2 | 61.1 |
| 62.2 | 63.1 | 62.5 | 62.5 |
| 64.9 | 65.1 | 64.9 | 64.9 |
| 65.9 | 66.1 | 66.2 | 65.9 |
| 70.0 | 70.0 | 70.4 | 70.0 |
| 71.2 | 71.2 | 71.4 | 71.3 |
| 71.6 | 71.6 | 71.9 | 71.6 |
| 73.3 | 73.5 | 73.4 | 73.6 |
| 76.4 | 76.4 | 76.4 | 76.5 |
| 78.3 | 78.3 | 78.4 | 78.5 |
| 80.5 | 80.5 | 80.6 | 80.6 |
| 81.5 | 81.6 | 81.5 | 81.6 |
| 81.6 | 82.8 | 81.6 | 81.8 |
| 83.3 | 83.3 | 84.5 | 83.3 |
| 85.9 | 86.0 | 86.1 | 85.9 |
| 86.8 | 87.3 | 87.0 | 86.8 |
| 91.1 | 91.9 | 91.1 | 91.7 |
| 93.6 | 93.7 | 93.7 | 93.8 |
| 95.6 | 95.6 | 95.7 | 97.7 |
| 98.4 | 98.5 | 98.5 | 98.7 |
| 100.1 | 100.1 | 100.9 | 100.3 |
| 102.7 | 103.8 | 103.6 | 103.5 |
| 104.0 | 104.2 | 105.4 | 104.4 |
| 107.0 | 107.7 | 107.7 | 107.0 |
| 108.1 | 108.8 | 108.2 | 108.8 |
| 109.2 | 110.5 | 110.0 | 111.4 |
| 112.1 | 112.1 | 112.9 | 113.2 |
| 114.0 | 114.9 | 115.6 | 115.3 |
| 115.8 | 116.2 | 115.9 | 116.4 |
| 117.1 | 117.7 | 118.0 | 118.9 |
| 119.6 | 119.6 | 120.0 | 119.9 |
| 121.3 | 122.1 | 122.1 | 121.6 |
| 122.2 | 123.5 | 125.0 | 123.0 |
| 125.5 | 126.2 | 125.6 | 126.3 |
| 126.7 | 127.4 | 126.8 | 126.7 |
| 129.0 | 131.7 | 132.2 | 129.1 |
| 132.2 | 132.7 | 133.0 | 132.9 |
| 133.1 | 136.3 | 136.2 | 135.2 |
| 136.4 | 138.4 | 138.2 | 138.3 |
| 138.4 | 139.6 | 139.5 | 139.9 |
| 139.9 | 147.0 | 141.4 | 140.7 |
| 147.1 | 148.3 | 147.2 | 148.0 |
| 148.6 | 150.4 | 148.6 | 154.9 |
| 157.1 | 157.2 | 157.2 | 157.8 |
| 159.1 | 159.2 | 159.1 | 159.8 |
| 162.6 | 163.4 | 162.9 | 162.9 |
| 163.6 | 163.7 | 163.6 | 164.3 |
| 166.1 | 166.2 | 166.4 | 168.7 |
| 168.7 | 169.1 | 168.8 | 175.5 |
| 175.8 | 176.5 | 176.2 | 176.9 |
| 179.9 | 181.1 | 180.3 | 180.5 |
| 184.3 | 184.4 | 184.4 | 184.3 |
| 187.6 | 187.6 | 187.7 | 187.7 |
| 192.1 | 192.7 | 192.9 | 192.1 |
| 197.8 | 200.0 | 201.9 | 197.8 |
| 229.8 | 229.8 | 229.8 | 229.8 |
| 230.9 | 230.9 | 231.0 | 230.9 |
| 262.0 | 262.1 | 262.1 | 262.0 |
| 262.4 | 262.4 | 262.4 | 262.4 |
| 263.1 | 263.1 | 263.1 | 263.1 |
| 264.5 | 264.5 | 264.5 | 264.5 |
| 265.2 | 265.4 | 265.3 | 265.5 |
| 268.0 | 268.0 | 268.1 | 268.0 |
| 276.1 | 276.2 | 276.1 | 276.1 |
| 277.5 | 277.6 | 277.5 | 277.7 |
| 283.0 | 283.0 | 283.0 | 283.0 |
| 283.8 | 283.8 | 283.8 | 283.9 |
| 309.3 | 309.3 | 309.3 | 309.3 |
| 312.3 | 312.4 | 312.3 | 312.4 |
| 313.9 | 313.9 | 313.9 | 314.0 |
| 317.1 | 317.1 | 317.1 | 317.1 |
| 322.2 | 322.3 | 322.3 | 322.3 |
| 324.7 | 324.7 | 324.7 | 324.7 |
| 330.6 | 332.2 | 331.2 | 331.4 |
| 334.3 | 334.4 | 334.3 | 334.4 |
| 348.2 | 348.2 | 348.2 | 348.2 |
| 350.0 | 350.0 | 350.0 | 350.0 |
| 353.3 | 353.3 | 353.3 | 353.3 |
| 354.8 | 354.8 | 354.8 | 354.9 |
| 382.5 | 382.5 | 382.5 | 382.5 |
| 383.4 | 383.4 | 383.4 | 383.4 |
| 384.1 | 384.1 | 384.1 | 384.1 |
| 385.8 | 385.8 | 385.8 | 385.8 |
| 399.5 | 399.6 | 399.5 | 399.5 |
| 400.1 | 400.1 | 400.1 | 400.1 |
| 401.0 | 401.0 | 401.0 | 401.0 |
| 401.7 | 401.7 | 401.7 | 401.7 |
| 415.3 | 415.3 | 415.3 | 415.3 |
| 416.0 | 416.0 | 416.0 | 416.0 |
| 430.2 | 432.0 | 430.7 | 439.0 |
| 440.2 | 440.2 | 440.2 | 440.3 |
| 464.6 | 464.8 | 464.9 | 464.7 |
| 466.7 | 474.4 | 474.5 | 466.7 |
| 474.5 | 475.0 | 475.0 | 474.5 |
| 475.0 | 478.3 | 478.3 | 475.0 |
| 478.3 | 480.0 | 480.1 | 478.3 |
| 480.1 | 491.6 | 491.6 | 480.1 |
| 491.6 | 492.7 | 493.6 | 491.6 |
| 493.7 | 494.0 | 499.9 | 493.7 |
| 499.9 | 499.9 | 501.6 | 500.0 |
| 501.6 | 501.6 | 517.9 | 501.6 |
| 533.5 | 534.7 | 535.0 | 535.0 |
| 535.2 | 537.2 | 537.1 | 537.1 |
| 537.2 | 541.6 | 541.7 | 547.7 |
| 548.3 | 548.3 | 548.3 | 550.0 |
| 556.9 | 557.0 | 557.0 | 558.1 |
| 558.8 | 558.8 | 558.8 | 559.0 |
| 565.2 | 565.2 | 565.2 | 565.2 |
| 566.9 | 566.9 | 566.9 | 566.9 |
| 568.7 | 568.7 | 568.7 | 568.7 |
| 569.3 | 569.3 | 569.3 | 569.3 |
| 588.8 | 588.8 | 588.8 | 588.8 |
| 590.1 | 590.1 | 590.1 | 590.1 |
| 591.2 | 591.3 | 591.3 | 591.2 |
| 592.6 | 592.6 | 592.6 | 592.6 |
| 640.3 | 640.3 | 640.3 | 640.3 |
| 641.9 | 641.9 | 642.0 | 641.9 |
| 677.2 | 677.2 | 677.2 | 677.2 |
| 679.9 | 679.9 | 679.9 | 679.9 |
| 681.6 | 681.6 | 681.6 | 681.6 |
| 682.9 | 683.0 | 683.0 | 682.9 |
| 753.8 | 753.8 | 753.8 | 753.8 |
| 755.5 | 755.6 | 755.5 | 755.6 |
| 757.5 | 757.6 | 757.5 | 757.5 |
| 761.2 | 761.2 | 761.2 | 761.2 |
| 790.8 | 795.5 | 792.7 | 794.8 |
| 795.8 | 797.4 | 795.9 | 797.0 |
| 852.9 | 854.6 | 854.5 | 852.9 |
| 856.6 | 874.0 | 902.1 | 856.6 |
| 906.3 | 906.4 | 906.3 | 906.3 |
| 912.1 | 912.1 | 912.1 | 912.1 |
| 916.0 | 916.0 | 916.1 | 916.0 |
| 923.8 | 923.9 | 923.9 | 923.8 |
| 961.9 | 961.9 | 961.9 | 961.9 |
| 964.1 | 964.1 | 964.5 | 964.3 |
| 967.3 | 967.3 | 967.4 | 967.4 |
| 971.2 | 971.2 | 971.2 | 971.3 |
| 979.7 | 987.6 | 984.4 | 994.3 |
| 995.2 | 995.7 | 995.2 | 996.6 |
| 1067.5 | 1079.7 | 1074.0 | 1084.3 |
| 1084.3 | 1084.3 | 1084.3 | 1090.3 |
| 1090.3 | 1090.3 | 1090.3 | 1091.0 |
| 1091.0 | 1091.0 | 1091.0 | 1094.1 |
| 1094.1 | 1094.4 | 1094.2 | 1097.0 |
| 1100.9 | 1100.9 | 1100.9 | 1108.6 |
| 1117.1 | 1117.1 | 1117.1 | 1117.1 |
| 1121.7 | 1121.7 | 1121.7 | 1121.7 |
| 1122.9 | 1122.9 | 1122.9 | 1123.2 |
| 1124.0 | 1124.1 | 1124.0 | 1124.0 |
| 1138.2 | 1138.2 | 1138.2 | 1138.2 |
| 1141.3 | 1141.3 | 1141.3 | 1141.3 |
| 1245.3 | 1245.4 | 1245.3 | 1245.3 |
| 1246.3 | 1246.6 | 1246.5 | 1246.3 |
| 1251.3 | 1253.5 | 1252.0 | 1253.8 |
| 1254.2 | 1254.3 | 1254.2 | 1254.4 |
| 1257.1 | 1257.3 | 1257.8 | 1257.6 |
| 1264.5 | 1264.6 | 1265.1 | 1264.7 |
| 1265.1 | 1267.0 | 1265.6 | 1266.7 |
| 1267.0 | 1270.5 | 1269.9 | 1270.2 |
| 1270.6 | 1271.9 | 1271.7 | 1272.0 |
| 1272.1 | 1276.5 | 1276.0 | 1276.2 |
| 1276.5 | 1283.3 | 1282.0 | 1282.7 |
| 1283.5 | 1296.5 | 1293.2 | 1286.7 |

The Lyddane–Sachs–Teller relation checks the bookkeeping: the product of the squared frequencies with the field, over that without it, has to equal ε(0)/ε∞ along q. Along x the product is 2.948, and 7.775/2.637 = 2.948. Along y the product is 3.057, and 8.081/2.643 = 3.057. Along z the product is 2.802, and 7.452/2.659 = 2.802.

Over all directions the highest polar vibration reaches 1316 cm⁻¹, against 1284 without the field.

#### Error bars

The mean of ε∞ is 2.65 ± 0.01. Worked out again, it changes by 0.004 with ε∞ raised by the program's estimate of its error.

The mean static permittivity is 7.77 ± 0.05. Worked out again, it changes by 0.037 with every frequency raised by 0.08%, as the tests moved the first frozen mode, with its noise added in quadrature; by 0.021 with the Born charges raised by the program's estimate of their error; by 0.004 with ε∞ raised by the program's estimate of its error. In quadrature those give 0.043.

The error bars are numerical, and rounded up. They leave out the functional's own error, which is usually the larger, and all effects of temperature.

### Ordering F1-287 (P1)

#### The electrons' response

A steady field polarises the electrons while the nuclei stay where they are. Density-functional perturbation theory gives that response, local fields included, here in r²SCAN in our DFT code, starting from a mesh of 3×2×2 k-points. The cell is the one that was relaxed for the vibrations, in r²SCAN+rVV10, and the axes are its Cartesian ones. The gap in this run is 5.26 eV.

It printed the following, with the sites numbered from 0 in the order Tl1, Tl2, Tl3, Tl4, K1, K2, K3, K4, Rb1, Rb2, Rb3, Rb4, P1, P2, P3, P4, P5, P6, P7, P8, P9, P10, P11, P12, O1, O2, O3, O4, O5, O6, O7, O8, O9, O10, O11, O12, O13, O14, O15, O16, O17, O18, O19, O20, O21, O22, O23, O24, O25, O26, O27, O28, O29, O30, O31, O32, O33, O34, O35, O36.

```
  ε∞ (high-frequency dielectric tensor):
        2.652675     0.003832     0.009553
        0.003832     2.628422     0.007318
        0.009553     0.007318     2.668277
  Born effective charges Z* (e; rows j = field, columns β = displacement):
    site 0:
         1.70252   -0.01312    0.06590
        -0.05632    1.66617   -0.09964
         0.03098   -0.00841    1.86966
    site 1:
         1.76414    0.01703    0.11283
        -0.01980    1.64891   -0.08044
         0.05062   -0.03838    1.81316
    site 2:
         1.77858    0.02099    0.00621
         0.07891    1.66109    0.05790
         0.04387    0.01116    1.79055
    site 3:
         1.74496   -0.05192    0.05777
        -0.00101    1.60713    0.11644
         0.11068    0.06001    1.87061
    site 4:
         1.21894    0.04426   -0.07591
         0.06253    1.28305   -0.01595
        -0.03911   -0.06021    1.28058
    site 5:
         1.19177    0.02224   -0.00818
        -0.00022    1.30947    0.04118
         0.03628   -0.00791    1.26574
    site 6:
         1.28871   -0.00052    0.00795
        -0.02077    1.29564   -0.04948
        -0.01910   -0.01250    1.20811
    site 7:
         1.20567    0.02807   -0.02547
         0.01803    1.31572    0.04551
         0.00875   -0.00248    1.26643
    site 8:
         1.25671    0.04363    0.04796
         0.03175    1.31262   -0.03284
         0.01558    0.01000    1.30673
    site 9:
         1.34589    0.03348    0.06162
         0.04463    1.17300   -0.00714
         0.01807    0.03156    1.34765
    site 10:
         1.33882    0.00631   -0.00914
         0.01105    1.20696   -0.02946
        -0.03372    0.02544    1.33178
    site 11:
         1.24470    0.01663   -0.05360
         0.03660    1.32422    0.02082
        -0.03510   -0.03143    1.29019
    site 12:
         3.17615   -0.00714    0.12073
        -0.55503    3.76166    0.38956
         0.43322    0.00526    3.23656
    site 13:
         3.54785   -0.55543    0.03737
        -0.03391    3.51216   -0.06642
         0.11665    0.43138    3.00198
    site 14:
         3.63377    0.24823    0.07894
        -0.49068    3.00001    0.51641
         0.15061   -0.12526    3.23664
    site 15:
         3.15303   -0.63738    0.22191
        -0.08360    3.66936    0.07133
         0.10441    0.27313    3.39299
    site 16:
         3.03582    0.03526   -0.07396
        -0.64069    3.57113   -0.15851
         0.25830   -0.17100    3.44827
    site 17:
         3.70146   -0.59160    0.00907
         0.38436    3.18084   -0.00455
        -0.04776    0.27284    3.04437
    site 18:
         3.13403    0.01120   -0.01675
        -0.65374    3.58851   -0.07684
         0.32665   -0.14379    3.25851
    site 19:
         3.18818   -0.61734    0.30726
         0.03428    3.15146   -0.02660
        -0.43171    0.22344    3.72460
    site 20:
         3.50521    0.25435    0.16578
        -0.65675    2.93790    0.53394
         0.39980    0.15893    3.51704
    site 21:
         3.08025   -0.45768    0.46206
         0.39287    3.89175    0.07201
         0.27405    0.18093    3.07428
    site 22:
         3.19440    0.15373    0.10797
        -0.47140    3.83942    0.30055
         0.18617   -0.31380    3.00724
    site 23:
         2.97020   -0.58770    0.48854
         0.05702    3.40271   -0.17774
         0.13325    0.48566    3.51061
    site 24:
        -2.05661    0.60847   -0.88212
         0.74810   -1.45074    0.67355
        -0.73441    0.41425   -1.71737
    site 25:
        -1.12271    0.23112    0.31673
         0.06687   -2.50154   -0.93059
         0.16528   -0.78325   -1.60390
    site 26:
        -2.51254    0.59551   -0.78094
         0.62785   -1.22710    0.48531
        -0.58805    0.39276   -1.54828
    site 27:
        -1.03548    0.26057    0.27573
         0.08817   -2.67451   -1.13019
         0.09881   -0.80333   -1.69335
    site 28:
        -1.30416   -0.39390    0.02890
        -0.26978   -1.83471    0.07361
        -0.10395   -0.04638   -1.20516
    site 29:
        -2.29588    0.02500   -0.01075
        -0.11472   -1.17281    0.02221
        -0.22268   -0.08200   -1.06883
    site 30:
        -1.27772   -0.51567    0.08695
        -0.38758   -2.08102    0.01682
         0.04701    0.01572   -1.42679
    site 31:
        -1.91406   -0.01428    0.02030
        -0.10212   -1.25477   -0.04012
        -0.10044   -0.08255   -1.17227
    site 32:
        -1.04396    0.01005   -0.00883
         0.01590   -1.58252    0.25188
         0.02630    0.40810   -1.71683
    site 33:
        -1.72956    0.06407    0.33697
         0.03571   -1.16196   -0.11397
         0.33657   -0.16767   -1.62563
    site 34:
        -1.18962    0.03606    0.08438
         0.06275   -1.33861   -0.03182
         0.15721    0.29794   -1.87439
    site 35:
        -1.32700    0.19337    0.28837
         0.21106   -1.24926   -0.29838
         0.49320   -0.29114   -1.93859
    site 36:
        -2.06683    0.55858   -0.83400
         0.81986   -1.48634    0.72386
        -0.78979    0.48701   -1.71369
    site 37:
        -1.14648    0.32077    0.31425
         0.10659   -2.40061   -0.91219
         0.14498   -0.75599   -1.50937
    site 38:
        -2.05682    0.49239   -0.83607
         0.70824   -1.50694    0.72707
        -0.75797    0.47733   -1.66124
    site 39:
        -1.05673    0.31970    0.31831
         0.13977   -2.33559   -0.88443
         0.21955   -0.80987   -1.73615
    site 40:
        -1.80081   -0.40057   -0.14230
        -0.13710   -1.44372    0.01459
        -0.30109   -0.12941   -1.25459
    site 41:
        -2.27551   -0.06804    0.04620
        -0.33157   -1.35088   -0.09173
        -0.08105   -0.15484   -1.41013
    site 42:
        -1.80277   -0.46646   -0.04516
        -0.21968   -1.48299    0.11176
        -0.10558    0.11177   -1.50306
    site 43:
        -1.89969   -0.08203    0.14507
        -0.17723   -1.09435    0.05319
         0.21335    0.05053   -1.61374
    site 44:
        -1.17381   -0.14706   -0.09650
        -0.09807   -1.72505    0.52706
        -0.10158    0.65637   -1.89687
    site 45:
        -1.89582   -0.00283    0.37436
        -0.10028   -1.05703   -0.08191
         0.46053   -0.13108   -1.67043
    site 46:
        -1.17508   -0.13334   -0.08818
        -0.09392   -1.66168    0.45840
        -0.09391    0.58167   -1.81075
    site 47:
        -1.37516    0.28694    0.13488
         0.24536   -1.14765   -0.08855
         0.55497   -0.15623   -2.26468
    site 48:
        -2.36246    0.56547   -0.81625
         0.72310   -1.25660    0.54817
        -0.68724    0.44850   -1.77128
    site 49:
        -0.99435    0.15919    0.20124
        -0.03758   -2.91649   -1.11001
         0.08256   -0.69001   -1.57197
    site 50:
        -2.20265    0.52574   -0.80715
         0.72308   -1.44428    0.60823
        -0.61482    0.37062   -1.49348
    site 51:
        -1.05741    0.22021    0.22619
         0.10275   -2.36236   -0.97023
         0.13306   -0.91080   -1.77372
    site 52:
        -1.32151   -0.44339   -0.03497
        -0.34433   -2.05226   -0.12770
        -0.18363   -0.26268   -1.14883
    site 53:
        -1.79561   -0.13241   -0.07611
        -0.40612   -1.62400   -0.16225
        -0.23463   -0.21329   -1.09927
    site 54:
        -1.36443   -0.37730    0.00387
        -0.25446   -1.83573    0.09334
        -0.13309   -0.02050   -1.10579
    site 55:
        -1.85200   -0.03749   -0.00930
        -0.17680   -1.22364    0.02255
        -0.17367   -0.09844   -1.23314
    site 56:
        -1.16806    0.05712    0.06469
         0.09960   -1.35080   -0.04108
         0.11909    0.24829   -1.95510
    site 57:
        -1.34554    0.08832    0.14866
         0.07032   -1.26484   -0.10181
         0.36582   -0.09356   -1.65441
    site 58:
        -1.06743   -0.03828   -0.05155
         0.00986   -1.57199    0.29899
         0.00851    0.51335   -1.69628
    site 59:
        -1.33552    0.21886    0.00726
         0.17825   -1.18554    0.06629
         0.28933   -0.04572   -1.95490
  Z* charge neutrality: 9.117e-2 e pre-enforcement
  solved inside a basis spanned on kpoints, on 6×4×4 k-points, taken by the longest dipole's decay: ε∞ is read to err by 1.3e-2, Z* by 1.0e-1 e
```

From the change between its meshes, our DFT code puts the error of ε∞ at 0.013 and that of the charges at 0.1 e.

The principal values of the electronic permittivity ε∞ are 2.627, 2.648 and 2.674, with a mean of 2.650. Their square roots, 1.621, 1.627 and 1.635, are the refractive indices well below the gap and above the vibrations.

#### Born charges

A Born charge Z*(αβ) is the dipole along α that appears for each Å that the atom moves along β, which is also the force along β in a field along α. The charges have to sum to zero over the cell. Our DFT code's raw ones missed that by 0.091 e, which it took off itself. The printed tensors come to the following in e, for one atom of each site:

| Site | Atoms | Mean | Principal values of the symmetric part |
| --- | --- | --- | --- |
| Tl1 | 1 | 1.746 | 1.64 1.70 1.90 |
| Tl2 | 1 | 1.742 | 1.62 1.72 1.88 |
| Tl3 | 1 | 1.743 | 1.64 1.76 1.83 |
| Tl4 | 1 | 1.741 | 1.57 1.73 1.93 |
| K1 | 1 | 1.261 | 1.18 1.24 1.36 |
| K2 | 1 | 1.256 | 1.19 1.26 1.32 |
| K3 | 1 | 1.264 | 1.20 1.29 1.31 |
| K4 | 1 | 1.263 | 1.20 1.26 1.33 |
| Rb1 | 1 | 1.292 | 1.22 1.32 1.33 |
| Rb2 | 1 | 1.289 | 1.16 1.31 1.39 |
| Rb3 | 1 | 1.293 | 1.21 1.31 1.36 |
| Rb4 | 1 | 1.286 | 1.21 1.30 1.34 |
| P1 | 1 | 3.391 | 2.81 3.48 3.89 |
| P2 | 1 | 3.354 | 2.90 3.34 3.83 |
| P3 | 1 | 3.290 | 2.86 3.34 3.67 |
| P4 | 1 | 3.405 | 2.87 3.48 3.87 |
| P5 | 1 | 3.352 | 2.90 3.35 3.81 |
| P6 | 1 | 3.309 | 2.96 3.24 3.72 |
| P7 | 1 | 3.327 | 2.94 3.23 3.81 |
| P8 | 1 | 3.355 | 2.88 3.42 3.77 |
| P9 | 1 | 3.320 | 2.66 3.48 3.81 |
| P10 | 1 | 3.349 | 2.70 3.44 3.91 |
| P11 | 1 | 3.347 | 2.92 3.24 3.88 |
| P12 | 1 | 3.295 | 2.70 3.53 3.66 |
| O1 | 1 | -1.742 | -3.16 -1.06 -1.01 |
| O2 | 1 | -1.743 | -3.05 -1.22 -0.96 |
| O3 | 1 | -1.763 | -3.16 -1.23 -0.90 |
| O4 | 1 | -1.801 | -3.29 -1.14 -0.97 |
| O5 | 1 | -1.448 | -1.99 -1.22 -1.12 |
| O6 | 1 | -1.513 | -2.31 -1.18 -1.05 |
| O7 | 1 | -1.595 | -2.29 -1.43 -1.07 |
| O8 | 1 | -1.447 | -1.92 -1.28 -1.14 |
| O9 | 1 | -1.448 | -1.99 -1.31 -1.04 |
| O10 | 1 | -1.506 | -2.04 -1.36 -1.12 |
| O11 | 1 | -1.468 | -1.92 -1.34 -1.14 |
| O12 | 1 | -1.505 | -2.25 -1.18 -1.08 |
| O13 | 1 | -1.756 | -3.21 -1.07 -0.98 |
| O14 | 1 | -1.685 | -2.95 -1.15 -0.96 |
| O15 | 1 | -1.742 | -3.12 -1.14 -0.96 |
| O16 | 1 | -1.709 | -3.00 -1.18 -0.96 |
| O17 | 1 | -1.500 | -2.01 -1.32 -1.17 |
| O18 | 1 | -1.679 | -2.32 -1.49 -1.23 |
| O19 | 1 | -1.596 | -2.02 -1.56 -1.20 |
| O20 | 1 | -1.536 | -2.01 -1.53 -1.07 |
| O21 | 1 | -1.599 | -2.41 -1.35 -1.03 |
| O22 | 1 | -1.541 | -2.22 -1.39 -1.02 |
| O23 | 1 | -1.549 | -2.26 -1.34 -1.05 |
| O24 | 1 | -1.596 | -2.42 -1.41 -0.96 |
| O25 | 1 | -1.797 | -3.21 -1.26 -0.91 |
| O26 | 1 | -1.828 | -3.37 -1.17 -0.94 |
| O27 | 1 | -1.713 | -3.03 -1.13 -0.97 |
| O28 | 1 | -1.731 | -3.08 -1.11 -1.00 |
| O29 | 1 | -1.508 | -2.27 -1.16 -1.10 |
| O30 | 1 | -1.506 | -2.05 -1.44 -1.03 |
| O31 | 1 | -1.435 | -1.99 -1.25 -1.07 |
| O32 | 1 | -1.436 | -1.88 -1.24 -1.19 |
| O33 | 1 | -1.491 | -1.98 -1.37 -1.12 |
| O34 | 1 | -1.422 | -1.83 -1.25 -1.19 |
| O35 | 1 | -1.445 | -2.05 -1.23 -1.06 |
| O36 | 1 | -1.492 | -1.99 -1.45 -1.04 |

The mean Born charges are +1.74 on Tl (nominally +1), +1.26 on K (nominally +1), +1.29 on Rb (nominally +1), +3.34 on P (nominally +5) and -1.59 on O (nominally -2). A Born charge differs from the ion's own charge because electrons shift along the bonds as their lengths change. The nominal charges are only those assumed for the formula, and needn't be the ions' own.

#### The lattice's part

In a slow field the ions move too, along the modes that were calculated for the vibrations at Γ. A mode with the mass-weighted eigenvector e has the dipole p(α) = Σ Z*(αβ) e(β)/√m, summed over the atoms, and adds 4π(e²/4πε₀) p(α) p(β)/(V ω²) to the permittivity, where e²/4πε₀ = 14.400 eV Å.

For the mode that adds most, at 467 cm⁻¹ (A), |p|² is 4.44700 e²/amu, ω² is 0.80077 eV/Å²/amu and V is 929.61 Å³. So it adds 4π × 14.400 × 4.44700/(929.61 × 0.80077) = 1.081 to the trace, or 0.360 to the mean. All the real modes that carry a dipole follow.

| cm⁻¹ | Symmetry | Dipole p (e/√amu) | Δε xx | yy | zz | yz | xz | xy | Mean |
| --- | --- | --- | --- | --- | --- | --- | --- | --- | --- |
| 33.0 | A | -0.0207 0.0052 0.0021 | 0.021 | 0.001 | 0.000 | 0.001 | -0.002 | -0.005 | 0.007 |
| 33.5 | A | 0.0066 0.0352 0.0436 | 0.002 | 0.059 | 0.090 | 0.073 | 0.014 | 0.011 | 0.050 |
| 38.5 | A | -0.0751 0.0369 -0.0144 | 0.201 | 0.049 | 0.007 | -0.019 | 0.039 | -0.099 | 0.086 |
| 39.5 | A | 0.0587 -0.0220 0.0510 | 0.117 | 0.016 | 0.088 | -0.038 | 0.101 | -0.044 | 0.074 |
| 40.7 | A | 0.0063 -0.0160 -0.0107 | 0.001 | 0.008 | 0.004 | 0.005 | -0.002 | -0.003 | 0.004 |
| 42.0 | A | 0.0143 0.0365 0.0415 | 0.006 | 0.040 | 0.052 | 0.045 | 0.018 | 0.016 | 0.033 |
| 43.2 | A | -0.0283 0.0067 -0.0212 | 0.023 | 0.001 | 0.013 | -0.004 | 0.017 | -0.005 | 0.012 |
| 44.6 | A | 0.0639 -0.0590 -0.0087 | 0.109 | 0.093 | 0.002 | 0.014 | -0.015 | -0.100 | 0.068 |
| 48.2 | A | 0.0666 -0.0014 0.0532 | 0.101 | 0.000 | 0.065 | -0.002 | 0.081 | -0.002 | 0.055 |
| 49.6 | A | 0.0444 -0.0075 0.0124 | 0.043 | 0.001 | 0.003 | -0.002 | 0.012 | -0.007 | 0.016 |
| 51.7 | A | 0.0713 0.0033 0.1404 | 0.101 | 0.000 | 0.390 | 0.009 | 0.198 | 0.005 | 0.164 |
| 52.9 | A | -0.0635 0.0109 -0.1056 | 0.076 | 0.002 | 0.211 | -0.022 | 0.127 | -0.013 | 0.097 |
| 55.2 | A | 0.0288 0.0768 0.0495 | 0.014 | 0.103 | 0.043 | 0.066 | 0.025 | 0.038 | 0.053 |
| 58.5 | A | -0.0756 0.1477 0.0619 | 0.089 | 0.338 | 0.059 | 0.142 | -0.072 | -0.173 | 0.162 |
| 59.3 | A | -0.0374 0.1327 0.0054 | 0.021 | 0.265 | 0.000 | 0.011 | -0.003 | -0.075 | 0.096 |
| 62.4 | A | -0.0208 -0.0265 0.0082 | 0.006 | 0.010 | 0.001 | -0.003 | -0.002 | 0.007 | 0.005 |
| 64.8 | A | -0.1365 -0.0707 0.0235 | 0.235 | 0.063 | 0.007 | -0.021 | -0.040 | 0.122 | 0.102 |
| 67.9 | A | -0.0252 -0.0193 -0.0896 | 0.007 | 0.004 | 0.092 | 0.020 | 0.026 | 0.006 | 0.035 |
| 69.6 | A | -0.0322 0.0290 0.0083 | 0.011 | 0.009 | 0.001 | 0.003 | -0.003 | -0.010 | 0.007 |
| 71.5 | A | 0.0044 0.0011 -0.0196 | 0.000 | 0.000 | 0.004 | 0.000 | -0.001 | 0.000 | 0.001 |
| 73.1 | A | -0.0422 -0.0646 -0.0716 | 0.018 | 0.041 | 0.051 | 0.046 | 0.030 | 0.027 | 0.037 |
| 74.6 | A | -0.0116 0.1174 -0.0334 | 0.001 | 0.131 | 0.011 | -0.037 | 0.004 | -0.013 | 0.048 |
| 77.8 | A | 0.0183 -0.0107 -0.0011 | 0.003 | 0.001 | 0.000 | 0.000 | 0.000 | -0.002 | 0.001 |
| 80.1 | A | 0.0652 -0.0542 0.0073 | 0.035 | 0.024 | 0.000 | -0.003 | 0.004 | -0.029 | 0.020 |
| 80.7 | A | -0.1295 0.0626 0.0309 | 0.136 | 0.032 | 0.008 | 0.016 | -0.033 | -0.066 | 0.059 |
| 81.3 | A | -0.0055 -0.0043 0.0556 | 0.000 | 0.000 | 0.025 | -0.002 | -0.002 | 0.000 | 0.008 |
| 84.3 | A | 0.1301 0.0693 0.0683 | 0.126 | 0.036 | 0.035 | 0.035 | 0.066 | 0.067 | 0.066 |
| 85.6 | A | -0.0521 0.1133 -0.1049 | 0.020 | 0.093 | 0.079 | -0.086 | 0.039 | -0.043 | 0.064 |
| 88.0 | A | -0.0548 0.1071 0.1057 | 0.021 | 0.078 | 0.076 | 0.077 | -0.040 | -0.040 | 0.058 |
| 89.9 | A | -0.1334 0.0631 0.0908 | 0.116 | 0.026 | 0.054 | 0.038 | -0.079 | -0.055 | 0.065 |
| 92.2 | A | 0.0855 0.1121 0.0565 | 0.046 | 0.078 | 0.020 | 0.039 | 0.030 | 0.060 | 0.048 |
| 94.3 | A | -0.1411 0.0700 -0.0081 | 0.119 | 0.029 | 0.000 | -0.003 | 0.007 | -0.059 | 0.049 |
| 97.9 | A | -0.1401 0.0617 -0.0761 | 0.108 | 0.021 | 0.032 | -0.026 | 0.059 | -0.048 | 0.054 |
| 98.5 | A | -0.0243 -0.1391 0.0008 | 0.003 | 0.106 | 0.000 | -0.001 | 0.000 | 0.018 | 0.036 |
| 101.4 | A | -0.0821 -0.1934 0.2411 | 0.035 | 0.192 | 0.299 | -0.240 | -0.102 | 0.082 | 0.175 |
| 103.6 | A | -0.0695 0.2187 0.1826 | 0.024 | 0.236 | 0.164 | 0.197 | -0.062 | -0.075 | 0.141 |
| 104.5 | A | -0.0254 -0.2434 -0.0856 | 0.003 | 0.287 | 0.035 | 0.101 | 0.011 | 0.030 | 0.109 |
| 104.7 | A | 0.0464 -0.0226 0.0402 | 0.010 | 0.002 | 0.008 | -0.004 | 0.009 | -0.005 | 0.007 |
| 106.6 | A | 0.2857 0.0051 -0.0492 | 0.380 | 0.000 | 0.011 | -0.001 | -0.066 | 0.007 | 0.131 |
| 108.7 | A | 0.0179 -0.1710 0.0522 | 0.001 | 0.131 | 0.012 | -0.040 | 0.004 | -0.014 | 0.048 |
| 110.7 | A | -0.0655 0.1392 -0.2771 | 0.019 | 0.084 | 0.332 | -0.167 | 0.078 | -0.039 | 0.145 |
| 114.5 | A | 0.1576 0.0540 0.1680 | 0.100 | 0.012 | 0.114 | 0.037 | 0.107 | 0.034 | 0.075 |
| 114.8 | A | 0.3029 0.0834 -0.0827 | 0.369 | 0.028 | 0.028 | -0.028 | -0.101 | 0.101 | 0.141 |
| 116.0 | A | 0.0679 0.2098 0.1744 | 0.018 | 0.173 | 0.120 | 0.144 | 0.047 | 0.056 | 0.104 |
| 116.7 | A | 0.2643 -0.0294 -0.0241 | 0.272 | 0.003 | 0.002 | 0.003 | -0.025 | -0.030 | 0.092 |
| 119.3 | A | -0.0132 0.2254 -0.0920 | 0.001 | 0.189 | 0.031 | -0.077 | 0.005 | -0.011 | 0.074 |
| 122.7 | A | -0.2472 -0.2058 0.0080 | 0.215 | 0.149 | 0.000 | -0.006 | -0.007 | 0.179 | 0.121 |
| 124.2 | A | 0.0604 0.0487 0.2101 | 0.013 | 0.008 | 0.151 | 0.035 | 0.044 | 0.010 | 0.057 |
| 125.5 | A | -0.0760 -0.1639 -0.1751 | 0.019 | 0.090 | 0.103 | 0.096 | 0.045 | 0.042 | 0.071 |
| 128.6 | A | -0.0935 -0.0711 0.2657 | 0.028 | 0.016 | 0.226 | -0.060 | -0.080 | 0.021 | 0.090 |
| 130.5 | A | 0.3145 0.1131 0.1014 | 0.308 | 0.040 | 0.032 | 0.036 | 0.099 | 0.111 | 0.126 |
| 134.7 | A | 0.0616 0.1475 -0.0923 | 0.011 | 0.063 | 0.025 | -0.040 | -0.017 | 0.027 | 0.033 |
| 135.5 | A | 0.0129 0.0231 -0.2489 | 0.000 | 0.002 | 0.179 | -0.017 | -0.009 | 0.001 | 0.060 |
| 139.3 | A | 0.0053 -0.0176 0.1666 | 0.000 | 0.001 | 0.076 | -0.008 | 0.002 | 0.000 | 0.026 |
| 142.0 | A | 0.1957 0.1149 -0.2466 | 0.100 | 0.035 | 0.160 | -0.074 | -0.127 | 0.059 | 0.098 |
| 145.7 | A | -0.0138 -0.0070 -0.1125 | 0.000 | 0.000 | 0.032 | 0.002 | 0.004 | 0.000 | 0.011 |
| 149.4 | A | -0.0167 0.0311 -0.1959 | 0.001 | 0.002 | 0.091 | -0.014 | 0.008 | -0.001 | 0.031 |
| 158.0 | A | 0.0338 0.0447 0.0111 | 0.002 | 0.004 | 0.000 | 0.001 | 0.001 | 0.003 | 0.002 |
| 158.5 | A | 0.0799 0.0586 -0.0634 | 0.013 | 0.007 | 0.008 | -0.008 | -0.011 | 0.010 | 0.010 |
| 161.4 | A | -0.0617 -0.0443 0.2214 | 0.008 | 0.004 | 0.100 | -0.020 | -0.028 | 0.006 | 0.037 |
| 162.5 | A | 0.0161 0.0507 0.0784 | 0.001 | 0.005 | 0.012 | 0.008 | 0.003 | 0.002 | 0.006 |
| 164.9 | A | 0.0460 -0.0076 -0.0830 | 0.004 | 0.000 | 0.013 | 0.001 | -0.007 | -0.001 | 0.006 |
| 169.0 | A | 0.0030 -0.0753 0.1021 | 0.000 | 0.011 | 0.019 | -0.014 | 0.001 | 0.000 | 0.010 |
| 176.6 | A | 0.0072 -0.0262 0.0248 | 0.000 | 0.001 | 0.001 | -0.001 | 0.000 | 0.000 | 0.001 |
| 179.4 | A | 0.1744 -0.2086 -0.0056 | 0.050 | 0.072 | 0.000 | 0.002 | -0.002 | -0.060 | 0.041 |
| 182.4 | A | 0.0074 -0.0026 0.0140 | 0.000 | 0.000 | 0.000 | 0.000 | 0.000 | 0.000 | 0.000 |
| 188.6 | A | 0.0085 -0.0255 0.0056 | 0.000 | 0.001 | 0.000 | 0.000 | 0.000 | 0.000 | 0.000 |
| 194.8 | A | -0.0673 0.0733 -0.0147 | 0.006 | 0.008 | 0.000 | -0.002 | 0.001 | -0.007 | 0.005 |
| 198.3 | A | 0.1958 -0.2783 -0.0366 | 0.052 | 0.104 | 0.002 | 0.014 | -0.010 | -0.073 | 0.053 |
| 229.1 | A | 0.0049 0.0231 -0.0178 | 0.000 | 0.001 | 0.000 | 0.000 | 0.000 | 0.000 | 0.000 |
| 231.0 | A | -0.0035 -0.0258 -0.0118 | 0.000 | 0.001 | 0.000 | 0.000 | 0.000 | 0.000 | 0.000 |
| 260.9 | A | 0.0465 0.0057 -0.0187 | 0.002 | 0.000 | 0.000 | 0.000 | -0.001 | 0.000 | 0.001 |
| 262.5 | A | 0.0529 -0.0149 -0.0159 | 0.002 | 0.000 | 0.000 | 0.000 | -0.001 | -0.001 | 0.001 |
| 263.4 | A | 0.0092 0.0119 -0.0001 | 0.000 | 0.000 | 0.000 | 0.000 | 0.000 | 0.000 | 0.000 |
| 264.2 | A | -0.0404 -0.0117 -0.0318 | 0.001 | 0.000 | 0.001 | 0.000 | 0.001 | 0.000 | 0.001 |
| 265.9 | A | 0.0544 0.0653 0.0906 | 0.002 | 0.003 | 0.006 | 0.004 | 0.004 | 0.003 | 0.004 |
| 267.8 | A | 0.0080 -0.0090 0.0169 | 0.000 | 0.000 | 0.000 | 0.000 | 0.000 | 0.000 | 0.000 |
| 275.5 | A | -0.0181 -0.0041 0.0113 | 0.000 | 0.000 | 0.000 | 0.000 | 0.000 | 0.000 | 0.000 |
| 279.0 | A | 0.0195 -0.0144 0.0487 | 0.000 | 0.000 | 0.002 | 0.000 | 0.001 | 0.000 | 0.001 |
| 282.9 | A | -0.0188 0.0234 0.0486 | 0.000 | 0.000 | 0.002 | 0.001 | -0.001 | 0.000 | 0.001 |
| 284.7 | A | -0.0439 -0.0144 -0.0024 | 0.001 | 0.000 | 0.000 | 0.000 | 0.000 | 0.000 | 0.000 |
| 310.1 | A | -0.0029 0.0002 0.0406 | 0.000 | 0.000 | 0.001 | 0.000 | 0.000 | 0.000 | 0.000 |
| 311.6 | A | -0.0083 -0.0282 -0.0030 | 0.000 | 0.000 | 0.000 | 0.000 | 0.000 | 0.000 | 0.000 |
| 314.0 | A | -0.0105 -0.0205 -0.0101 | 0.000 | 0.000 | 0.000 | 0.000 | 0.000 | 0.000 | 0.000 |
| 315.2 | A | 0.0743 0.0344 -0.0395 | 0.003 | 0.001 | 0.001 | -0.001 | -0.002 | 0.001 | 0.001 |
| 322.9 | A | 0.0049 0.0253 -0.0359 | 0.000 | 0.000 | 0.001 | 0.000 | 0.000 | 0.000 | 0.000 |
| 325.5 | A | 0.0399 0.0454 -0.0404 | 0.001 | 0.001 | 0.001 | -0.001 | -0.001 | 0.001 | 0.001 |
| 330.5 | A | -0.2619 -0.1726 0.1783 | 0.033 | 0.014 | 0.015 | -0.015 | -0.023 | 0.022 | 0.021 |
| 334.3 | A | -0.0500 -0.0113 0.0395 | 0.001 | 0.000 | 0.001 | 0.000 | -0.001 | 0.000 | 0.001 |
| 348.4 | A | -0.0062 -0.0146 -0.0271 | 0.000 | 0.000 | 0.000 | 0.000 | 0.000 | 0.000 | 0.000 |
| 350.0 | A | 0.0396 0.0244 0.0977 | 0.001 | 0.000 | 0.004 | 0.001 | 0.002 | 0.000 | 0.002 |
| 353.0 | A | -0.0090 0.0103 0.0030 | 0.000 | 0.000 | 0.000 | 0.000 | 0.000 | 0.000 | 0.000 |
| 354.0 | A | 0.0360 0.0152 0.0096 | 0.001 | 0.000 | 0.000 | 0.000 | 0.000 | 0.000 | 0.000 |
| 381.7 | A | 0.0017 0.0024 0.0030 | 0.000 | 0.000 | 0.000 | 0.000 | 0.000 | 0.000 | 0.000 |
| 383.2 | A | -0.0030 -0.0075 0.0038 | 0.000 | 0.000 | 0.000 | 0.000 | 0.000 | 0.000 | 0.000 |
| 384.4 | A | -0.0067 -0.0098 0.0000 | 0.000 | 0.000 | 0.000 | 0.000 | 0.000 | 0.000 | 0.000 |
| 385.8 | A | -0.0030 0.0076 -0.0067 | 0.000 | 0.000 | 0.000 | 0.000 | 0.000 | 0.000 | 0.000 |
| 398.8 | A | -0.0590 -0.0420 -0.0303 | 0.001 | 0.001 | 0.000 | 0.000 | 0.001 | 0.001 | 0.001 |
| 401.0 | A | -0.0405 -0.0211 -0.0366 | 0.001 | 0.000 | 0.000 | 0.000 | 0.000 | 0.000 | 0.000 |
| 401.5 | A | -0.0214 0.0082 -0.0813 | 0.000 | 0.000 | 0.002 | 0.000 | 0.001 | 0.000 | 0.001 |
| 402.0 | A | -0.0353 -0.0004 -0.0608 | 0.000 | 0.000 | 0.001 | 0.000 | 0.001 | 0.000 | 0.001 |
| 415.4 | A | 0.0327 -0.0100 0.0461 | 0.000 | 0.000 | 0.001 | 0.000 | 0.000 | 0.000 | 0.000 |
| 415.8 | A | -0.0420 -0.0230 -0.0823 | 0.001 | 0.000 | 0.002 | 0.001 | 0.001 | 0.000 | 0.001 |
| 430.2 | A | 0.4013 0.2682 0.6994 | 0.046 | 0.021 | 0.140 | 0.054 | 0.080 | 0.031 | 0.069 |
| 439.9 | A | 0.0605 -0.0906 0.0649 | 0.001 | 0.002 | 0.001 | -0.002 | 0.001 | -0.001 | 0.001 |
| 464.9 | A | -0.3525 0.5144 0.0003 | 0.030 | 0.065 | 0.000 | 0.000 | 0.000 | -0.044 | 0.032 |
| 466.6 | A | -1.1735 1.7521 0.0062 | 0.335 | 0.746 | 0.000 | 0.003 | -0.002 | -0.500 | 0.360 |
| 473.7 | A | -0.1118 0.1526 -0.0074 | 0.003 | 0.005 | 0.000 | 0.000 | 0.000 | -0.004 | 0.003 |
| 476.3 | A | 0.0441 -0.0458 -0.0023 | 0.000 | 0.000 | 0.000 | 0.000 | 0.000 | 0.000 | 0.000 |
| 478.7 | A | -0.0404 0.0368 -0.0123 | 0.000 | 0.000 | 0.000 | 0.000 | 0.000 | 0.000 | 0.000 |
| 480.1 | A | 0.0014 -0.0068 -0.0631 | 0.000 | 0.000 | 0.001 | 0.000 | 0.000 | 0.000 | 0.000 |
| 491.9 | A | 0.0120 0.0033 -0.0223 | 0.000 | 0.000 | 0.000 | 0.000 | 0.000 | 0.000 | 0.000 |
| 494.1 | A | -0.0014 -0.0390 -0.0497 | 0.000 | 0.000 | 0.001 | 0.000 | 0.000 | 0.000 | 0.000 |
| 499.9 | A | 0.0029 0.0045 -0.0456 | 0.000 | 0.000 | 0.000 | 0.000 | 0.000 | 0.000 | 0.000 |
| 501.8 | A | -0.0540 -0.1336 -0.0277 | 0.001 | 0.004 | 0.000 | 0.001 | 0.000 | 0.002 | 0.002 |
| 533.5 | A | -0.5231 -0.3533 -0.9668 | 0.051 | 0.023 | 0.174 | 0.064 | 0.094 | 0.034 | 0.083 |
| 535.0 | A | 0.1404 0.0133 0.2039 | 0.004 | 0.000 | 0.008 | 0.001 | 0.005 | 0.000 | 0.004 |
| 536.2 | A | -0.0467 0.0032 -0.0211 | 0.000 | 0.000 | 0.000 | 0.000 | 0.000 | 0.000 | 0.000 |
| 548.4 | A | -0.0139 -0.0387 0.0853 | 0.000 | 0.000 | 0.001 | -0.001 | 0.000 | 0.000 | 0.001 |
| 556.8 | A | 0.0843 0.0337 -0.1514 | 0.001 | 0.000 | 0.004 | -0.001 | -0.002 | 0.000 | 0.002 |
| 558.6 | A | 0.0030 0.0353 -0.0574 | 0.000 | 0.000 | 0.001 | 0.000 | 0.000 | 0.000 | 0.000 |
| 565.7 | A | -0.0350 -0.0003 -0.0338 | 0.000 | 0.000 | 0.000 | 0.000 | 0.000 | 0.000 | 0.000 |
| 566.5 | A | -0.0248 0.0166 0.0245 | 0.000 | 0.000 | 0.000 | 0.000 | 0.000 | 0.000 | 0.000 |
| 568.8 | A | 0.0162 0.0025 -0.0138 | 0.000 | 0.000 | 0.000 | 0.000 | 0.000 | 0.000 | 0.000 |
| 569.0 | A | 0.0154 0.0018 0.0193 | 0.000 | 0.000 | 0.000 | 0.000 | 0.000 | 0.000 | 0.000 |
| 588.8 | A | -0.0309 -0.0277 -0.0174 | 0.000 | 0.000 | 0.000 | 0.000 | 0.000 | 0.000 | 0.000 |
| 590.6 | A | -0.0072 0.0011 -0.0178 | 0.000 | 0.000 | 0.000 | 0.000 | 0.000 | 0.000 | 0.000 |
| 591.5 | A | -0.0376 -0.0330 0.0123 | 0.000 | 0.000 | 0.000 | 0.000 | 0.000 | 0.000 | 0.000 |
| 592.7 | A | 0.0126 0.0200 0.0088 | 0.000 | 0.000 | 0.000 | 0.000 | 0.000 | 0.000 | 0.000 |
| 640.3 | A | -0.0312 0.0010 0.0176 | 0.000 | 0.000 | 0.000 | 0.000 | 0.000 | 0.000 | 0.000 |
| 641.9 | A | -0.0083 0.0539 -0.0167 | 0.000 | 0.000 | 0.000 | 0.000 | 0.000 | 0.000 | 0.000 |
| 677.3 | A | 0.0466 0.0574 -0.0296 | 0.000 | 0.000 | 0.000 | 0.000 | 0.000 | 0.000 | 0.000 |
| 679.1 | A | -0.0027 0.0401 0.0089 | 0.000 | 0.000 | 0.000 | 0.000 | 0.000 | 0.000 | 0.000 |
| 682.2 | A | -0.0011 -0.0505 -0.0075 | 0.000 | 0.000 | 0.000 | 0.000 | 0.000 | 0.000 | 0.000 |
| 683.1 | A | -0.0296 0.0838 -0.0049 | 0.000 | 0.001 | 0.000 | 0.000 | 0.000 | 0.000 | 0.000 |
| 754.9 | A | -0.0925 0.0505 0.0297 | 0.001 | 0.000 | 0.000 | 0.000 | 0.000 | 0.000 | 0.000 |
| 756.0 | A | 0.0190 -0.0078 0.0398 | 0.000 | 0.000 | 0.000 | 0.000 | 0.000 | 0.000 | 0.000 |
| 758.3 | A | 0.0228 0.0395 -0.0839 | 0.000 | 0.000 | 0.001 | 0.000 | 0.000 | 0.000 | 0.000 |
| 759.5 | A | -0.1025 -0.0154 0.0498 | 0.001 | 0.000 | 0.000 | 0.000 | 0.000 | 0.000 | 0.000 |
| 791.2 | A | 0.8268 0.5074 -0.6844 | 0.058 | 0.022 | 0.040 | -0.029 | -0.048 | 0.035 | 0.040 |
| 795.8 | A | 0.0536 0.0544 -0.1099 | 0.000 | 0.000 | 0.001 | 0.000 | 0.000 | 0.000 | 0.000 |
| 851.9 | A | -0.8464 1.3800 0.0936 | 0.052 | 0.139 | 0.001 | 0.009 | -0.006 | -0.085 | 0.064 |
| 856.6 | A | 0.9994 -1.4515 0.0597 | 0.072 | 0.152 | 0.000 | -0.006 | 0.004 | -0.105 | 0.075 |
| 907.3 | A | 0.1225 -0.1565 0.1053 | 0.001 | 0.002 | 0.001 | -0.001 | 0.001 | -0.001 | 0.001 |
| 911.4 | A | -0.0605 0.0024 0.0304 | 0.000 | 0.000 | 0.000 | 0.000 | 0.000 | 0.000 | 0.000 |
| 917.3 | A | 0.0971 -0.1063 0.0103 | 0.001 | 0.001 | 0.000 | 0.000 | 0.000 | -0.001 | 0.000 |
| 920.6 | A | 0.0735 0.1916 -0.0869 | 0.000 | 0.002 | 0.000 | -0.001 | 0.000 | 0.001 | 0.001 |
| 961.2 | A | 0.2773 0.1110 0.4274 | 0.004 | 0.001 | 0.010 | 0.003 | 0.007 | 0.002 | 0.005 |
| 965.9 | A | -0.1927 -0.0057 -0.2674 | 0.002 | 0.000 | 0.004 | 0.000 | 0.003 | 0.000 | 0.002 |
| 967.6 | A | 0.1052 0.0668 0.1128 | 0.001 | 0.000 | 0.001 | 0.000 | 0.001 | 0.000 | 0.001 |
| 969.9 | A | -0.2241 -0.1100 -0.3630 | 0.003 | 0.001 | 0.007 | 0.002 | 0.005 | 0.001 | 0.004 |
| 981.8 | A | -0.8171 -0.5411 -1.3955 | 0.037 | 0.016 | 0.107 | 0.041 | 0.063 | 0.024 | 0.053 |
| 995.8 | A | -0.0165 0.1697 0.0047 | 0.000 | 0.002 | 0.000 | 0.000 | 0.000 | 0.000 | 0.001 |
| 1066.9 | A | -1.0827 -0.7127 -1.8475 | 0.055 | 0.024 | 0.159 | 0.061 | 0.093 | 0.036 | 0.079 |
| 1085.3 | A | -0.1406 -0.1349 -0.3040 | 0.001 | 0.001 | 0.004 | 0.002 | 0.002 | 0.001 | 0.002 |
| 1088.2 | A | -0.0185 -0.0207 0.0153 | 0.000 | 0.000 | 0.000 | 0.000 | 0.000 | 0.000 | 0.000 |
| 1089.7 | A | 0.1017 0.1572 0.0638 | 0.000 | 0.001 | 0.000 | 0.000 | 0.000 | 0.001 | 0.001 |
| 1094.2 | A | -0.0322 -0.0339 0.1246 | 0.000 | 0.000 | 0.001 | 0.000 | 0.000 | 0.000 | 0.000 |
| 1102.2 | A | -0.0083 0.0662 -0.3175 | 0.000 | 0.000 | 0.004 | -0.001 | 0.000 | 0.000 | 0.002 |
| 1117.0 | A | 0.0040 0.0207 -0.0101 | 0.000 | 0.000 | 0.000 | 0.000 | 0.000 | 0.000 | 0.000 |
| 1121.4 | A | 0.0052 -0.0239 0.0469 | 0.000 | 0.000 | 0.000 | 0.000 | 0.000 | 0.000 | 0.000 |
| 1122.5 | A | -0.0070 -0.0224 0.0677 | 0.000 | 0.000 | 0.000 | 0.000 | 0.000 | 0.000 | 0.000 |
| 1124.0 | A | 0.0448 0.1036 -0.0775 | 0.000 | 0.000 | 0.000 | 0.000 | 0.000 | 0.000 | 0.000 |
| 1138.5 | A | 0.0185 -0.0245 0.0265 | 0.000 | 0.000 | 0.000 | 0.000 | 0.000 | 0.000 | 0.000 |
| 1141.6 | A | 0.0244 0.0409 -0.0079 | 0.000 | 0.000 | 0.000 | 0.000 | 0.000 | 0.000 | 0.000 |
| 1240.3 | A | -0.5579 -0.0318 0.1701 | 0.011 | 0.000 | 0.001 | 0.000 | -0.003 | 0.001 | 0.004 |
| 1249.2 | A | 0.5634 0.1619 -0.5619 | 0.011 | 0.001 | 0.011 | -0.003 | -0.011 | 0.003 | 0.007 |
| 1253.0 | A | -0.0141 0.1638 -0.0502 | 0.000 | 0.001 | 0.000 | 0.000 | 0.000 | 0.000 | 0.000 |
| 1256.5 | A | -0.5930 -0.1642 0.3178 | 0.012 | 0.001 | 0.003 | -0.002 | -0.006 | 0.003 | 0.005 |
| 1258.0 | A | -0.2161 -0.0859 0.1776 | 0.002 | 0.000 | 0.001 | -0.001 | -0.001 | 0.001 | 0.001 |
| 1262.2 | A | 1.1430 0.5751 -0.9370 | 0.043 | 0.011 | 0.029 | -0.018 | -0.036 | 0.022 | 0.028 |
| 1264.7 | A | 0.3860 1.3848 -0.7175 | 0.005 | 0.063 | 0.017 | -0.033 | -0.009 | 0.018 | 0.028 |
| 1267.4 | A | -0.9894 -0.0168 0.5061 | 0.032 | 0.000 | 0.008 | 0.000 | -0.017 | 0.001 | 0.014 |
| 1269.8 | A | -0.1915 -0.0834 0.1793 | 0.001 | 0.000 | 0.001 | 0.000 | -0.001 | 0.001 | 0.001 |
| 1273.8 | A | 0.2602 -0.3235 -0.0738 | 0.002 | 0.003 | 0.000 | 0.001 | -0.001 | -0.003 | 0.002 |
| 1275.5 | A | 0.3511 -0.4603 -0.0830 | 0.004 | 0.007 | 0.000 | 0.001 | -0.001 | -0.005 | 0.004 |
| 1284.2 | A | -0.1738 -0.1718 0.0901 | 0.001 | 0.001 | 0.000 | 0.000 | -0.001 | 0.001 | 0.001 |

With ε∞, the static permittivity is:

```
 7.592  -0.550   0.623
-0.550   7.695   0.363
 0.623   0.363   7.367
```

Its principal values are 6.51, 7.90 and 8.25, with a mean of 7.55, of which the lattice gives 65%. It is the value at fixed cell shape, harmonic and at 0 K.

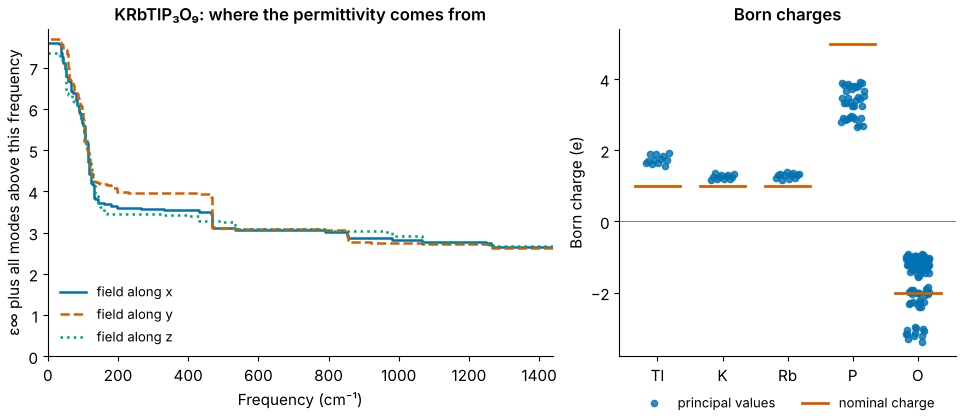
Left: the diagonal entries of the permittivity of ordering F1-287 (P1), as ε∞ plus what each real polar mode adds, summed from the highest mode down, so that they reach the static values at zero frequency. Right: the three principal values of the Born charge of each site, by element.

#### Longitudinal modes

A long longitudinal wave of polarisation carries its own field, which stiffens it. For a wave along the unit vector q, the dynamical matrix gains 4π(e²/4πε₀) (q·p)(q·p)′/(V q·ε∞·q) between any two polar modes. The table has the polar modes' frequencies in cm⁻¹, in order, without that field and for waves along each axis. A row needn't be one mode throughout, since the field mixes them.

| No field | q along x | q along y | q along z |
| --- | --- | --- | --- |
| 33.0 | 33.1 | 33.0 | 33.0 |
| 33.5 | 33.5 | 33.6 | 33.7 |
| 38.5 | 38.8 | 38.6 | 38.5 |
| 39.5 | 39.9 | 39.6 | 39.7 |
| 40.7 | 40.8 | 40.8 | 40.8 |
| 42.0 | 42.1 | 42.1 | 42.2 |
| 43.2 | 43.3 | 43.2 | 43.3 |
| 44.6 | 44.9 | 44.9 | 44.6 |
| 48.2 | 48.4 | 48.2 | 48.3 |
| 49.6 | 49.7 | 49.6 | 49.6 |
| 51.7 | 52.0 | 51.7 | 52.3 |
| 52.9 | 53.2 | 52.9 | 54.1 |
| 55.2 | 55.2 | 55.4 | 55.6 |
| 58.5 | 58.8 | 58.9 | 58.8 |
| 59.3 | 59.4 | 61.0 | 59.3 |
| 62.4 | 62.4 | 62.5 | 62.4 |
| 64.8 | 65.8 | 65.1 | 64.8 |
| 67.9 | 67.9 | 67.9 | 68.3 |
| 69.6 | 69.7 | 69.7 | 69.7 |
| 71.5 | 71.5 | 71.5 | 71.5 |
| 73.1 | 73.2 | 73.3 | 73.4 |
| 74.6 | 74.6 | 75.2 | 74.6 |
| 77.8 | 77.8 | 77.8 | 77.8 |
| 80.1 | 80.2 | 80.2 | 80.1 |
| 80.7 | 81.3 | 80.8 | 80.7 |
| 81.3 | 81.3 | 81.3 | 81.4 |
| 84.3 | 84.9 | 84.4 | 84.4 |
| 85.6 | 85.8 | 86.0 | 86.0 |
| 88.0 | 88.1 | 88.4 | 88.4 |
| 89.9 | 90.5 | 90.1 | 90.3 |
| 92.2 | 92.4 | 92.5 | 92.3 |
| 94.3 | 94.9 | 94.4 | 94.3 |
| 97.9 | 98.4 | 98.0 | 98.0 |
| 98.5 | 98.6 | 98.8 | 98.5 |
| 101.4 | 101.6 | 101.9 | 102.3 |
| 103.6 | 103.7 | 104.0 | 104.3 |
| 104.5 | 104.5 | 104.7 | 104.7 |
| 104.7 | 104.7 | 106.6 | 105.4 |
| 106.6 | 108.4 | 107.0 | 106.7 |
| 108.7 | 108.7 | 109.8 | 108.8 |
| 110.7 | 110.8 | 112.0 | 112.5 |
| 114.5 | 114.6 | 114.5 | 114.7 |
| 114.8 | 115.8 | 114.9 | 115.3 |
| 116.0 | 116.1 | 116.7 | 116.7 |
| 116.7 | 119.3 | 117.4 | 117.9 |
| 119.3 | 120.2 | 121.1 | 119.8 |
| 122.7 | 124.1 | 124.1 | 122.7 |
| 124.2 | 125.2 | 124.6 | 124.8 |
| 125.5 | 126.6 | 128.2 | 126.5 |
| 128.6 | 128.8 | 129.5 | 130.2 |
| 130.5 | 134.6 | 132.7 | 132.1 |
| 134.7 | 135.5 | 135.5 | 134.8 |
| 135.5 | 139.1 | 138.7 | 137.8 |
| 139.3 | 139.3 | 139.4 | 140.4 |
| 142.0 | 145.7 | 144.6 | 145.1 |
| 145.7 | 149.3 | 145.7 | 147.6 |
| 149.4 | 151.6 | 149.5 | 155.5 |
| 158.0 | 158.0 | 158.0 | 158.0 |
| 158.5 | 159.4 | 158.8 | 158.8 |
| 161.4 | 162.0 | 161.5 | 162.4 |
| 162.5 | 162.6 | 162.7 | 164.5 |
| 164.9 | 165.2 | 164.9 | 167.8 |
| 169.0 | 169.0 | 169.2 | 175.2 |
| 176.6 | 176.6 | 176.7 | 177.0 |
| 179.4 | 181.5 | 181.4 | 179.5 |
| 182.4 | 182.4 | 182.4 | 182.5 |
| 188.6 | 188.7 | 188.7 | 188.6 |
| 194.8 | 195.0 | 194.9 | 194.8 |
| 198.3 | 200.8 | 202.1 | 198.4 |
| 229.1 | 229.1 | 229.1 | 229.1 |
| 231.0 | 231.0 | 231.0 | 231.0 |
| 260.9 | 261.0 | 260.9 | 260.9 |
| 262.5 | 262.6 | 262.5 | 262.5 |
| 263.4 | 263.4 | 263.4 | 263.4 |
| 264.2 | 264.2 | 264.2 | 264.2 |
| 265.9 | 266.0 | 266.0 | 266.2 |
| 267.8 | 267.8 | 267.8 | 267.9 |
| 275.5 | 275.5 | 275.5 | 275.5 |
| 279.0 | 279.0 | 279.0 | 279.1 |
| 282.9 | 282.9 | 282.9 | 283.0 |
| 284.7 | 284.7 | 284.7 | 284.7 |
| 310.1 | 310.1 | 310.1 | 310.1 |
| 311.6 | 311.6 | 311.6 | 311.6 |
| 314.0 | 314.0 | 314.0 | 314.0 |
| 315.2 | 315.3 | 315.2 | 315.2 |
| 322.9 | 322.9 | 322.9 | 322.9 |
| 325.5 | 325.5 | 325.5 | 325.5 |
| 330.5 | 332.0 | 331.0 | 331.3 |
| 334.3 | 334.4 | 334.3 | 334.3 |
| 348.4 | 348.4 | 348.4 | 348.4 |
| 350.0 | 350.1 | 350.0 | 350.2 |
| 353.0 | 353.0 | 353.0 | 353.0 |
| 354.0 | 354.0 | 354.0 | 354.0 |
| 381.7 | 381.7 | 381.7 | 381.7 |
| 383.2 | 383.2 | 383.2 | 383.2 |
| 384.4 | 384.4 | 384.4 | 384.4 |
| 385.8 | 385.8 | 385.8 | 385.8 |
| 398.8 | 398.9 | 398.8 | 398.8 |
| 401.0 | 401.0 | 401.0 | 401.0 |
| 401.5 | 401.5 | 401.5 | 401.6 |
| 402.0 | 402.0 | 402.0 | 402.1 |
| 415.4 | 415.4 | 415.4 | 415.4 |
| 415.8 | 415.8 | 415.8 | 415.9 |
| 430.2 | 431.9 | 430.7 | 438.4 |
| 439.9 | 439.9 | 439.9 | 440.4 |
| 464.9 | 465.0 | 465.0 | 464.9 |
| 466.6 | 473.6 | 473.7 | 466.6 |
| 473.7 | 476.3 | 476.3 | 473.7 |
| 476.3 | 478.7 | 478.7 | 476.3 |
| 478.7 | 480.1 | 480.1 | 478.7 |
| 480.1 | 491.8 | 491.9 | 480.1 |
| 491.9 | 492.5 | 494.1 | 491.9 |
| 494.1 | 494.1 | 499.9 | 494.1 |
| 499.9 | 499.9 | 501.4 | 499.9 |
| 501.8 | 502.0 | 518.7 | 501.8 |
| 533.5 | 534.9 | 535.0 | 535.0 |
| 535.0 | 536.2 | 536.2 | 536.2 |
| 536.2 | 541.0 | 541.3 | 547.6 |
| 548.4 | 548.4 | 548.5 | 550.2 |
| 556.8 | 557.0 | 556.8 | 557.8 |
| 558.6 | 558.6 | 558.6 | 558.9 |
| 565.7 | 565.8 | 565.7 | 565.8 |
| 566.5 | 566.6 | 566.6 | 566.6 |
| 568.8 | 568.8 | 568.8 | 568.8 |
| 569.0 | 569.0 | 569.0 | 569.0 |
| 588.8 | 588.9 | 588.9 | 588.8 |
| 590.6 | 590.6 | 590.6 | 590.6 |
| 591.5 | 591.6 | 591.6 | 591.5 |
| 592.7 | 592.7 | 592.7 | 592.7 |
| 640.3 | 640.3 | 640.3 | 640.3 |
| 641.9 | 641.9 | 641.9 | 641.9 |
| 677.3 | 677.3 | 677.4 | 677.3 |
| 679.1 | 679.1 | 679.1 | 679.1 |
| 682.2 | 682.2 | 682.3 | 682.2 |
| 683.1 | 683.1 | 683.2 | 683.1 |
| 754.9 | 755.0 | 754.9 | 754.9 |
| 756.0 | 756.0 | 756.0 | 756.0 |
| 758.3 | 758.3 | 758.3 | 758.3 |
| 759.5 | 759.6 | 759.5 | 759.5 |
| 791.2 | 795.8 | 793.1 | 795.2 |
| 795.8 | 797.4 | 795.9 | 796.7 |
| 851.9 | 853.6 | 854.1 | 852.0 |
| 856.6 | 873.8 | 899.1 | 856.7 |
| 907.3 | 907.5 | 908.7 | 907.4 |
| 911.4 | 911.5 | 911.4 | 911.5 |
| 917.3 | 917.4 | 917.6 | 917.3 |
| 920.6 | 920.7 | 921.9 | 920.6 |
| 961.2 | 961.7 | 961.4 | 961.9 |
| 965.9 | 966.2 | 965.9 | 966.2 |
| 967.6 | 967.7 | 967.7 | 967.7 |
| 969.9 | 970.2 | 970.0 | 970.4 |
| 981.8 | 989.0 | 986.1 | 995.8 |
| 995.8 | 995.8 | 996.3 | 996.3 |
| 1066.9 | 1078.2 | 1072.7 | 1084.4 |
| 1085.3 | 1085.8 | 1085.6 | 1088.2 |
| 1088.2 | 1088.2 | 1088.2 | 1089.7 |
| 1089.7 | 1090.0 | 1090.1 | 1093.8 |
| 1094.2 | 1094.3 | 1094.3 | 1098.3 |
| 1102.2 | 1102.2 | 1102.3 | 1109.6 |
| 1117.0 | 1117.0 | 1117.0 | 1117.0 |
| 1121.4 | 1121.4 | 1121.4 | 1121.4 |
| 1122.5 | 1122.5 | 1122.5 | 1122.6 |
| 1124.0 | 1124.0 | 1124.1 | 1124.1 |
| 1138.5 | 1138.5 | 1138.5 | 1138.5 |
| 1141.6 | 1141.6 | 1141.6 | 1141.6 |
| 1240.3 | 1241.4 | 1240.3 | 1240.4 |
| 1249.2 | 1250.2 | 1249.3 | 1250.5 |
| 1253.0 | 1253.0 | 1253.1 | 1253.0 |
| 1256.5 | 1257.2 | 1256.5 | 1256.8 |
| 1258.0 | 1258.2 | 1258.0 | 1258.1 |
| 1262.2 | 1264.2 | 1262.5 | 1263.6 |
| 1264.7 | 1265.5 | 1267.4 | 1266.7 |
| 1267.4 | 1269.7 | 1269.8 | 1269.7 |
| 1269.8 | 1273.4 | 1272.7 | 1273.7 |
| 1273.8 | 1275.0 | 1274.6 | 1275.4 |
| 1275.5 | 1283.9 | 1283.7 | 1283.3 |
| 1284.2 | 1297.3 | 1292.6 | 1286.0 |

The Lyddane–Sachs–Teller relation checks the bookkeeping: the product of the squared frequencies with the field, over that without it, has to equal ε(0)/ε∞ along q. Along x the product is 2.862, and 7.592/2.653 = 2.862. Along y the product is 2.928, and 7.695/2.628 = 2.928. Along z the product is 2.761, and 7.367/2.668 = 2.761.

Over all directions the highest polar vibration reaches 1316 cm⁻¹, against 1284 without the field.

#### Error bars

The mean of ε∞ is 2.65 ± 0.02. Worked out again, it changes by 0.013 with ε∞ raised by the program's estimate of its error.

The mean static permittivity is 7.55 ± 0.26. Worked out again, it changes by 0.035 with every frequency raised by 0.08%, as the tests moved the first frozen mode, with its noise added in quadrature; by 0.255 with the Born charges raised by the program's estimate of their error; by 0.013 with ε∞ raised by the program's estimate of its error. In quadrature those give 0.258.

The error bars are numerical, and rounded up. They leave out the functional's own error, which is usually the larger, and all effects of temperature.

### Ordering F1-2576 (P1)

#### The electrons' response

A steady field polarises the electrons while the nuclei stay where they are. Density-functional perturbation theory gives that response, local fields included, here in r²SCAN in our DFT code, starting from a mesh of 3×2×2 k-points. The cell is the one that was relaxed for the vibrations, in r²SCAN+rVV10, and the axes are its Cartesian ones. The gap in this run is 5.35 eV.

It printed the following, with the sites numbered from 0 in the order Rb1, Rb2, Rb3, Rb4, Tl1, Tl2, Tl3, Tl4, K1, K2, K3, K4, P1, P2, P3, P4, P5, P6, P7, P8, P9, P10, P11, P12, O1, O2, O3, O4, O5, O6, O7, O8, O9, O10, O11, O12, O13, O14, O15, O16, O17, O18, O19, O20, O21, O22, O23, O24, O25, O26, O27, O28, O29, O30, O31, O32, O33, O34, O35, O36.

```
  ε∞ (high-frequency dielectric tensor):
        2.640027     0.007890     0.011944
        0.007890     2.638571     0.004333
        0.011944     0.004333     2.667709
  Born effective charges Z* (e; rows j = field, columns β = displacement):
    site 0:
         1.28215   -0.00957    0.01211
        -0.01913    1.30101   -0.05852
        -0.01143   -0.01517    1.27722
    site 1:
         1.28922    0.04825   -0.02101
         0.04349    1.23760    0.03683
         0.00638   -0.01339    1.34158
    site 2:
         1.22093    0.07611   -0.03478
         0.07340    1.37625    0.01257
        -0.01782   -0.04339    1.29789
    site 3:
         1.27507    0.02862    0.03410
         0.02869    1.23945    0.06428
         0.07000    0.02884    1.35122
    site 4:
         1.72123   -0.00392   -0.03326
         0.01587    1.76662    0.09611
        -0.00403    0.01313    1.74055
    site 5:
         1.74444    0.01416    0.06408
        -0.02354    1.64499   -0.05356
         0.02550    0.01973    1.89277
    site 6:
         1.66755   -0.04842   -0.04810
         0.02703    1.67293    0.03467
         0.01273   -0.00649    1.89202
    site 7:
         1.65263   -0.01460    0.14173
        -0.05064    1.70050   -0.09638
         0.09080   -0.03282    1.88732
    site 8:
         1.31682   -0.00584    0.01378
         0.00762    1.15404   -0.02812
        -0.02313    0.02706    1.29114
    site 9:
         1.33076    0.00680   -0.01830
         0.00320    1.19544   -0.05592
        -0.03607   -0.00360    1.25646
    site 10:
         1.23987   -0.01300   -0.03126
         0.00677    1.31542    0.06058
        -0.01680    0.01386    1.25407
    site 11:
         1.24692    0.00793   -0.02035
        -0.00991    1.27224   -0.03591
        -0.02761    0.00974    1.24666
    site 12:
         3.53451    0.39078    0.02629
        -0.54725    3.20933   -0.01397
         0.13738   -0.18280    3.02051
    site 13:
         3.17516   -0.53426    0.42662
         0.39874    3.53023    0.08079
         0.35292    0.27371    3.21586
    site 14:
         3.13484   -0.02780    0.25535
        -0.75244    3.69665    0.14987
         0.40491   -0.14240    3.37341
    site 15:
         3.07133   -0.51122    0.47138
         0.05833    3.41609   -0.13748
        -0.29410    0.16231    3.34945
    site 16:
         3.54569    0.30504    0.35192
        -0.58482    3.60040    0.47136
         0.49094    0.21716    3.04663
    site 17:
         2.84845   -0.57967    0.50272
         0.04134    3.61923   -0.22456
         0.11125    0.26549    3.47402
    site 18:
         3.14033    0.09626   -0.01996
        -0.56097    3.18362    0.42383
         0.12942   -0.31597    3.46917
    site 19:
         3.08614   -0.46067    0.49171
         0.37496    3.69610    0.04893
         0.35639    0.39685    3.07647
    site 20:
         3.15379    0.05940   -0.14155
        -0.42873    3.82559    0.07948
         0.38668   -0.02046    3.11143
    site 21:
         3.60475   -0.65449   -0.15728
        -0.08197    3.23093    0.07521
         0.03109    0.46368    3.40766
    site 22:
         3.17284   -0.11125    0.05567
        -0.57348    3.21449    0.37837
         0.28603   -0.14450    3.75754
    site 23:
         3.71568   -0.59888   -0.14899
        -0.01914    3.30289   -0.01769
        -0.32357    0.26564    3.19465
    site 24:
        -2.47610    0.52746   -0.76366
         0.75383   -1.31407    0.60106
        -0.56344    0.40181   -1.52834
    site 25:
        -1.03680    0.22993    0.17155
         0.05639   -2.61917   -1.04686
         0.05238   -0.77445   -1.59134
    site 26:
        -2.04172    0.55547   -0.86570
         0.83223   -1.55070    0.81168
        -0.76553    0.50221   -1.78172
    site 27:
        -1.06727    0.19895    0.26194
         0.04252   -2.42756   -0.78855
         0.19329   -0.67211   -1.58556
    site 28:
        -1.76231   -0.47194   -0.24093
        -0.22206   -1.92783   -0.08045
        -0.38089   -0.24222   -1.06809
    site 29:
        -1.86546   -0.08518   -0.06239
        -0.33542   -1.52067   -0.14403
        -0.27407   -0.24891   -1.15073
    site 30:
        -1.36809   -0.32372    0.01777
        -0.26280   -1.68600    0.00228
        -0.09397   -0.06590   -1.29533
    site 31:
        -1.84706   -0.10782    0.11434
        -0.22012   -1.14418    0.08974
         0.14831    0.06288   -1.48547
    site 32:
        -1.33413   -0.29796    0.01611
        -0.20277   -1.58321    0.32388
         0.04484    0.49076   -1.64810
    site 33:
        -1.40052    0.05350    0.17195
         0.01304   -1.18870   -0.13435
         0.36209   -0.14155   -1.71365
    site 34:
        -1.06088    0.08556   -0.17126
         0.09164   -1.53019    0.41056
        -0.06590    0.59530   -1.92844
    site 35:
        -1.33669    0.23851    0.02725
         0.19639   -1.16953    0.06190
         0.40470   -0.00300   -1.94024
    site 36:
        -2.35017    0.54016   -0.81468
         0.78417   -1.41382    0.63687
        -0.64127    0.42319   -1.63352
    site 37:
        -0.99114    0.21832    0.27382
         0.04641   -2.52766   -0.95630
         0.15314   -0.75831   -1.76276
    site 38:
        -2.19469    0.57219   -0.75391
         0.68692   -1.30399    0.52041
        -0.62667    0.41925   -1.63030
    site 39:
        -1.04376    0.12875    0.11750
         0.01229   -2.73522   -1.13757
         0.03905   -0.86460   -1.58741
    site 40:
        -1.35492   -0.48604    0.03397
        -0.40829   -2.12462   -0.03548
        -0.16776   -0.19896   -1.07348
    site 41:
        -1.76166   -0.04820   -0.00966
        -0.18123   -1.27510    0.06160
        -0.16112   -0.02520   -1.25398
    site 42:
        -1.37298   -0.36483   -0.06073
        -0.25279   -1.82386    0.03579
        -0.14851   -0.04101   -1.16090
    site 43:
        -1.82018   -0.12147   -0.07402
        -0.36453   -1.56191   -0.15742
        -0.27167   -0.26418   -1.08167
    site 44:
        -1.17303   -0.02040   -0.08456
        -0.00148   -1.47355    0.19356
         0.00435    0.34790   -1.64798
    site 45:
        -1.30166    0.25221   -0.00506
         0.21146   -1.24132    0.11779
         0.30122    0.02105   -1.91807
    site 46:
        -1.06091    0.03198    0.08410
         0.09108   -1.46114    0.02832
         0.11770    0.39377   -2.00339
    site 47:
        -1.33878    0.08185    0.12933
         0.07563   -1.23626   -0.12070
         0.33212   -0.13057   -1.64659
    site 48:
        -2.01674    0.54459   -0.78912
         0.65465   -1.47446    0.64319
        -0.69502    0.40891   -1.57525
    site 49:
        -1.11578    0.37688    0.39039
         0.17479   -2.38006   -1.03975
         0.19486   -0.96042   -1.81420
    site 50:
        -2.13084    0.59443   -0.88123
         0.64744   -1.36101    0.59924
        -0.80434    0.48188   -1.76478
    site 51:
        -1.11633    0.29387    0.34209
         0.09924   -2.54571   -1.03370
         0.14649   -0.79821   -1.57145
    site 52:
        -1.72017   -0.51967   -0.04226
        -0.18144   -1.60948    0.18425
        -0.11203    0.12591   -1.43050
    site 53:
        -2.31109    0.04222    0.00517
        -0.07290   -1.07841   -0.00337
        -0.21421   -0.08003   -1.18866
    site 54:
        -1.34989   -0.43293    0.13134
        -0.26781   -1.61740    0.07968
         0.09006    0.11663   -1.60369
    site 55:
        -2.36098    0.02593    0.15918
        -0.08655   -1.03902    0.09841
         0.10623    0.07383   -1.49979
    site 56:
        -1.16126   -0.22603    0.07470
        -0.19380   -1.72835    0.36075
         0.01345    0.38947   -1.67128
    site 57:
        -1.76192    0.12437    0.48727
         0.10515   -1.11419   -0.30496
         0.51937   -0.33330   -1.90388
    site 58:
        -1.05705    0.17188   -0.03567
         0.15447   -1.47678    0.11201
         0.02338    0.45337   -2.19010
    site 59:
        -1.70813    0.15744    0.47246
         0.09687   -1.13690   -0.28024
         0.60152   -0.34137   -1.89507
  Z* charge neutrality: 8.831e-2 e pre-enforcement
  solved inside a basis spanned on kpoints, on 6×4×4 k-points, taken by the longest dipole's decay: ε∞ is read to err by 1.3e-2, Z* by 1.1e-1 e
```

From the change between its meshes, our DFT code puts the error of ε∞ at 0.013 and that of the charges at 0.11 e.

The principal values of the electronic permittivity ε∞ are 2.631, 2.642 and 2.674, with a mean of 2.649. Their square roots, 1.622, 1.625 and 1.635, are the refractive indices well below the gap and above the vibrations.

#### Born charges

A Born charge Z*(αβ) is the dipole along α that appears for each Å that the atom moves along β, which is also the force along β in a field along α. The charges have to sum to zero over the cell. Our DFT code's raw ones missed that by 0.088 e, which it took off itself. The printed tensors come to the following in e, for one atom of each site:

| Site | Atoms | Mean | Principal values of the symmetric part |
| --- | --- | --- | --- |
| Rb1 | 1 | 1.287 | 1.25 1.28 1.33 |
| Rb2 | 1 | 1.289 | 1.21 1.32 1.34 |
| Rb3 | 1 | 1.298 | 1.19 1.30 1.41 |
| Rb4 | 1 | 1.289 | 1.22 1.25 1.40 |
| Tl1 | 1 | 1.743 | 1.69 1.73 1.81 |
| Tl2 | 1 | 1.761 | 1.64 1.73 1.91 |
| Tl3 | 1 | 1.744 | 1.66 1.68 1.89 |
| Tl4 | 1 | 1.747 | 1.60 1.68 1.96 |
| K1 | 1 | 1.254 | 1.15 1.29 1.32 |
| K2 | 1 | 1.261 | 1.18 1.26 1.34 |
| K3 | 1 | 1.270 | 1.22 1.26 1.33 |
| K4 | 1 | 1.255 | 1.22 1.26 1.28 |
| P1 | 1 | 3.255 | 2.97 3.22 3.57 |
| P2 | 1 | 3.307 | 2.77 3.50 3.66 |
| P3 | 1 | 3.402 | 2.78 3.48 3.94 |
| P4 | 1 | 3.279 | 2.94 3.36 3.53 |
| P5 | 1 | 3.398 | 2.66 3.72 3.82 |
| P6 | 1 | 3.314 | 2.65 3.55 3.74 |
| P7 | 1 | 3.264 | 2.92 3.40 3.48 |
| P8 | 1 | 3.286 | 2.62 3.45 3.78 |
| P9 | 1 | 3.364 | 2.98 3.23 3.87 |
| P10 | 1 | 3.414 | 2.92 3.41 3.91 |
| P11 | 1 | 3.382 | 2.81 3.53 3.81 |
| P12 | 1 | 3.404 | 3.10 3.14 3.97 |
| O1 | 1 | -1.773 | -3.16 -1.25 -0.90 |
| O2 | 1 | -1.749 | -3.17 -1.07 -1.01 |
| O3 | 1 | -1.791 | -3.27 -1.11 -1.00 |
| O4 | 1 | -1.693 | -2.88 -1.25 -0.95 |
| O5 | 1 | -1.586 | -2.29 -1.52 -0.95 |
| O6 | 1 | -1.512 | -2.03 -1.45 -1.06 |
| O7 | 1 | -1.450 | -1.86 -1.29 -1.19 |
| O8 | 1 | -1.492 | -1.93 -1.44 -1.10 |
| O9 | 1 | -1.522 | -2.08 -1.41 -1.08 |
| O10 | 1 | -1.434 | -1.89 -1.26 -1.15 |
| O11 | 1 | -1.507 | -2.29 -1.19 -1.04 |
| O12 | 1 | -1.482 | -2.01 -1.44 -1.00 |
| O13 | 1 | -1.799 | -3.20 -1.22 -0.98 |
| O14 | 1 | -1.761 | -3.11 -1.25 -0.93 |
| O15 | 1 | -1.710 | -3.02 -1.17 -0.94 |
| O16 | 1 | -1.789 | -3.32 -1.06 -0.99 |
| O17 | 1 | -1.518 | -2.34 -1.15 -1.06 |
| O18 | 1 | -1.430 | -1.80 -1.28 -1.21 |
| O19 | 1 | -1.453 | -1.98 -1.28 -1.09 |
| O20 | 1 | -1.488 | -2.04 -1.43 -0.99 |
| O21 | 1 | -1.432 | -1.85 -1.29 -1.16 |
| O22 | 1 | -1.487 | -1.95 -1.50 -1.01 |
| O23 | 1 | -1.508 | -2.08 -1.41 -1.03 |
| O24 | 1 | -1.407 | -1.81 -1.22 -1.19 |
| O25 | 1 | -1.689 | -2.99 -1.10 -0.98 |
| O26 | 1 | -1.770 | -3.21 -1.12 -0.98 |
| O27 | 1 | -1.752 | -3.18 -1.09 -0.98 |
| O28 | 1 | -1.744 | -3.14 -1.16 -0.94 |
| O29 | 1 | -1.587 | -2.02 -1.55 -1.19 |
| O30 | 1 | -1.526 | -2.32 -1.19 -1.06 |
| O31 | 1 | -1.524 | -1.92 -1.54 -1.11 |
| O32 | 1 | -1.633 | -2.38 -1.49 -1.02 |
| O33 | 1 | -1.520 | -2.11 -1.37 -1.08 |
| O34 | 1 | -1.593 | -2.42 -1.37 -0.99 |
| O35 | 1 | -1.575 | -2.29 -1.44 -0.99 |
| O36 | 1 | -1.580 | -2.43 -1.30 -1.02 |

The mean Born charges are +1.29 on Rb (nominally +1), +1.75 on Tl (nominally +1), +1.26 on K (nominally +1), +3.34 on P (nominally +5) and -1.59 on O (nominally -2). A Born charge differs from the ion's own charge because electrons shift along the bonds as their lengths change. The nominal charges are only those assumed for the formula, and needn't be the ions' own.

#### The lattice's part

In a slow field the ions move too, along the modes that were calculated for the vibrations at Γ. A mode with the mass-weighted eigenvector e has the dipole p(α) = Σ Z*(αβ) e(β)/√m, summed over the atoms, and adds 4π(e²/4πε₀) p(α) p(β)/(V ω²) to the permittivity, where e²/4πε₀ = 14.400 eV Å.

For the mode that adds most, at 466 cm⁻¹ (A), |p|² is 4.81078 e²/amu, ω² is 0.80021 eV/Å²/amu and V is 930.76 Å³. So it adds 4π × 14.400 × 4.81078/(930.76 × 0.80021) = 1.169 to the trace, or 0.390 to the mean. All the real modes that carry a dipole follow.

| cm⁻¹ | Symmetry | Dipole p (e/√amu) | Δε xx | yy | zz | yz | xz | xy | Mean |
| --- | --- | --- | --- | --- | --- | --- | --- | --- | --- |
| 31.2 | A | -0.0451 -0.0075 -0.0081 | 0.110 | 0.003 | 0.004 | 0.003 | 0.020 | 0.018 | 0.039 |
| 36.9 | A | -0.0381 0.0451 -0.0030 | 0.056 | 0.079 | 0.000 | -0.005 | 0.004 | -0.067 | 0.045 |
| 38.7 | A | 0.0177 -0.0120 -0.0124 | 0.011 | 0.005 | 0.005 | 0.005 | -0.008 | -0.008 | 0.007 |
| 39.0 | A | -0.0032 0.0983 -0.0079 | 0.000 | 0.335 | 0.002 | -0.027 | 0.001 | -0.011 | 0.113 |
| 40.4 | A | 0.0151 0.0179 0.0084 | 0.007 | 0.010 | 0.002 | 0.005 | 0.004 | 0.009 | 0.007 |
| 42.2 | A | 0.0707 -0.0121 0.0381 | 0.148 | 0.004 | 0.043 | -0.014 | 0.080 | -0.025 | 0.065 |
| 43.5 | A | -0.0485 -0.0048 -0.0481 | 0.066 | 0.001 | 0.065 | 0.006 | 0.065 | 0.007 | 0.044 |
| 44.5 | A | -0.0150 -0.0146 0.0068 | 0.006 | 0.006 | 0.001 | -0.003 | -0.003 | 0.006 | 0.004 |
| 47.5 | A | -0.0121 0.0128 -0.0243 | 0.003 | 0.004 | 0.014 | -0.007 | 0.007 | -0.004 | 0.007 |
| 49.9 | A | 0.0311 -0.1019 -0.0778 | 0.020 | 0.220 | 0.128 | 0.168 | -0.051 | -0.067 | 0.123 |
| 53.4 | A | 0.0508 -0.0119 0.0127 | 0.048 | 0.003 | 0.003 | -0.003 | 0.012 | -0.011 | 0.018 |
| 54.2 | A | -0.1016 0.1362 -0.0215 | 0.186 | 0.334 | 0.008 | -0.053 | 0.039 | -0.249 | 0.176 |
| 54.8 | A | -0.0878 -0.1282 -0.1537 | 0.136 | 0.289 | 0.416 | 0.347 | 0.237 | 0.198 | 0.280 |
| 57.0 | A | -0.0417 -0.0540 0.0213 | 0.028 | 0.048 | 0.007 | -0.019 | -0.014 | 0.037 | 0.028 |
| 59.2 | A | -0.0323 0.0232 -0.0130 | 0.016 | 0.008 | 0.003 | -0.005 | 0.006 | -0.011 | 0.009 |
| 61.8 | A | 0.0774 -0.0373 0.0586 | 0.083 | 0.019 | 0.048 | -0.030 | 0.063 | -0.040 | 0.050 |
| 62.6 | A | 0.0831 -0.0297 0.0755 | 0.093 | 0.012 | 0.077 | -0.030 | 0.085 | -0.033 | 0.061 |
| 65.7 | A | -0.0526 0.0354 -0.0476 | 0.034 | 0.015 | 0.028 | -0.021 | 0.031 | -0.023 | 0.026 |
| 68.7 | A | -0.0869 -0.0068 0.0953 | 0.084 | 0.001 | 0.102 | -0.007 | -0.093 | 0.007 | 0.062 |
| 70.5 | A | -0.0046 -0.0765 -0.0457 | 0.000 | 0.062 | 0.022 | 0.037 | 0.002 | 0.004 | 0.028 |
| 72.9 | A | 0.0595 0.0078 0.0071 | 0.035 | 0.001 | 0.001 | 0.001 | 0.004 | 0.005 | 0.012 |
| 73.7 | A | 0.0286 0.0348 -0.0341 | 0.008 | 0.012 | 0.011 | -0.012 | -0.009 | 0.010 | 0.010 |
| 76.4 | A | -0.0659 -0.1574 0.0620 | 0.039 | 0.225 | 0.035 | -0.089 | -0.037 | 0.094 | 0.100 |
| 77.9 | A | 0.0462 0.0002 0.0132 | 0.019 | 0.000 | 0.002 | 0.000 | 0.005 | 0.000 | 0.007 |
| 80.4 | A | 0.1473 0.0301 0.0359 | 0.177 | 0.007 | 0.011 | 0.009 | 0.043 | 0.036 | 0.065 |
| 83.1 | A | -0.0210 0.0280 -0.0832 | 0.003 | 0.006 | 0.053 | -0.018 | 0.013 | -0.005 | 0.021 |
| 84.2 | A | -0.1054 0.1453 0.0645 | 0.083 | 0.158 | 0.031 | 0.070 | -0.051 | -0.114 | 0.090 |
| 85.5 | A | -0.2437 0.0109 -0.0088 | 0.430 | 0.001 | 0.001 | -0.001 | 0.015 | -0.019 | 0.144 |
| 87.5 | A | 0.1071 0.1674 -0.1025 | 0.079 | 0.193 | 0.072 | -0.118 | -0.076 | 0.124 | 0.115 |
| 89.2 | A | -0.1481 0.0826 -0.0498 | 0.146 | 0.045 | 0.016 | -0.027 | 0.049 | -0.081 | 0.069 |
| 91.5 | A | 0.0572 -0.0846 -0.0355 | 0.021 | 0.045 | 0.008 | 0.019 | -0.013 | -0.031 | 0.025 |
| 93.6 | A | -0.0128 0.0704 0.2097 | 0.001 | 0.030 | 0.265 | 0.089 | -0.016 | -0.005 | 0.099 |
| 95.5 | A | -0.0291 0.0272 0.1751 | 0.005 | 0.004 | 0.178 | 0.028 | -0.030 | -0.005 | 0.062 |
| 97.3 | A | 0.1202 -0.1165 0.0815 | 0.081 | 0.076 | 0.037 | -0.053 | 0.055 | -0.078 | 0.065 |
| 97.4 | A | 0.0650 -0.0526 0.0289 | 0.024 | 0.015 | 0.005 | -0.008 | 0.010 | -0.019 | 0.015 |
| 98.5 | A | -0.0594 0.0110 -0.1649 | 0.019 | 0.001 | 0.148 | -0.010 | 0.053 | -0.004 | 0.056 |
| 101.9 | A | -0.0655 -0.0017 -0.0823 | 0.022 | 0.000 | 0.034 | 0.001 | 0.027 | 0.001 | 0.019 |
| 105.3 | A | -0.2304 0.2312 0.1807 | 0.253 | 0.255 | 0.156 | 0.199 | -0.198 | -0.254 | 0.221 |
| 105.5 | A | 0.2570 0.0763 0.1070 | 0.314 | 0.028 | 0.054 | 0.039 | 0.131 | 0.093 | 0.132 |
| 107.4 | A | -0.0302 0.1866 -0.1836 | 0.004 | 0.160 | 0.155 | -0.157 | 0.025 | -0.026 | 0.106 |
| 110.5 | A | 0.2211 0.3094 -0.1341 | 0.212 | 0.415 | 0.078 | -0.180 | -0.128 | 0.296 | 0.235 |
| 111.9 | A | 0.1088 -0.1806 -0.0501 | 0.050 | 0.138 | 0.011 | 0.038 | -0.023 | -0.083 | 0.066 |
| 112.7 | A | 0.0566 -0.2174 0.1761 | 0.013 | 0.197 | 0.129 | -0.159 | 0.041 | -0.051 | 0.113 |
| 119.0 | A | 0.0067 0.0618 0.1627 | 0.000 | 0.014 | 0.099 | 0.038 | 0.004 | 0.002 | 0.038 |
| 121.7 | A | 0.1598 0.1214 0.2270 | 0.091 | 0.053 | 0.184 | 0.098 | 0.129 | 0.069 | 0.109 |
| 122.6 | A | 0.0593 0.0526 -0.2604 | 0.012 | 0.010 | 0.239 | -0.048 | -0.054 | 0.011 | 0.087 |
| 123.6 | A | -0.0941 -0.1361 0.0824 | 0.031 | 0.064 | 0.024 | -0.039 | -0.027 | 0.044 | 0.039 |
| 123.9 | A | -0.1973 -0.0154 -0.0019 | 0.134 | 0.001 | 0.000 | 0.000 | 0.001 | 0.010 | 0.045 |
| 127.0 | A | 0.0288 -0.0066 -0.1636 | 0.003 | 0.000 | 0.088 | 0.004 | -0.015 | -0.001 | 0.030 |
| 128.1 | A | 0.3056 0.2480 0.1438 | 0.301 | 0.198 | 0.067 | 0.115 | 0.142 | 0.244 | 0.189 |
| 130.8 | A | 0.0201 -0.0030 0.1452 | 0.001 | 0.000 | 0.065 | -0.001 | 0.009 | 0.000 | 0.022 |
| 133.4 | A | -0.1722 -0.0614 0.1927 | 0.088 | 0.011 | 0.110 | -0.035 | -0.099 | 0.031 | 0.070 |
| 135.6 | A | 0.2114 0.1477 0.0508 | 0.129 | 0.063 | 0.007 | 0.022 | 0.031 | 0.090 | 0.066 |
| 137.2 | A | -0.1409 -0.0288 0.0890 | 0.056 | 0.002 | 0.022 | -0.007 | -0.035 | 0.011 | 0.027 |
| 139.4 | A | 0.0107 -0.0048 -0.2900 | 0.000 | 0.000 | 0.229 | 0.004 | -0.008 | 0.000 | 0.076 |
| 142.7 | A | -0.1056 0.0094 0.2691 | 0.029 | 0.000 | 0.188 | 0.007 | -0.074 | -0.003 | 0.072 |
| 144.0 | A | -0.0626 -0.0232 0.0741 | 0.010 | 0.001 | 0.014 | -0.004 | -0.012 | 0.004 | 0.008 |
| 154.4 | A | 0.0500 0.0093 -0.0754 | 0.006 | 0.000 | 0.013 | -0.002 | -0.008 | 0.001 | 0.006 |
| 158.4 | A | 0.0434 0.0116 -0.0495 | 0.004 | 0.000 | 0.005 | -0.001 | -0.005 | 0.001 | 0.003 |
| 161.4 | A | 0.0399 0.0405 0.0231 | 0.003 | 0.003 | 0.001 | 0.002 | 0.002 | 0.003 | 0.003 |
| 163.2 | A | 0.1047 0.0732 -0.2027 | 0.022 | 0.011 | 0.082 | -0.029 | -0.042 | 0.015 | 0.038 |
| 165.5 | A | 0.0328 -0.0471 -0.0188 | 0.002 | 0.004 | 0.001 | 0.002 | -0.001 | -0.003 | 0.002 |
| 170.6 | A | -0.0137 -0.0373 0.0516 | 0.000 | 0.003 | 0.005 | -0.003 | -0.001 | 0.001 | 0.003 |
| 178.0 | A | -0.0178 0.0354 -0.0033 | 0.001 | 0.002 | 0.000 | 0.000 | 0.000 | -0.001 | 0.001 |
| 183.7 | A | -0.0458 0.0722 -0.0494 | 0.003 | 0.008 | 0.004 | -0.006 | 0.004 | -0.005 | 0.005 |
| 183.8 | A | 0.1106 -0.1739 0.0005 | 0.019 | 0.047 | 0.000 | 0.000 | 0.000 | -0.030 | 0.022 |
| 186.4 | A | 0.0404 -0.0897 0.0125 | 0.002 | 0.012 | 0.000 | -0.002 | 0.001 | -0.006 | 0.005 |
| 190.3 | A | -0.0986 0.1322 -0.0183 | 0.014 | 0.026 | 0.000 | -0.004 | 0.003 | -0.019 | 0.013 |
| 195.6 | A | -0.1673 0.2839 -0.0022 | 0.039 | 0.111 | 0.000 | -0.001 | 0.001 | -0.066 | 0.050 |
| 230.2 | A | -0.0036 -0.0233 0.0126 | 0.000 | 0.001 | 0.000 | 0.000 | 0.000 | 0.000 | 0.000 |
| 230.6 | A | -0.0038 0.0194 0.0096 | 0.000 | 0.000 | 0.000 | 0.000 | 0.000 | 0.000 | 0.000 |
| 260.3 | A | -0.0056 0.0172 0.0144 | 0.000 | 0.000 | 0.000 | 0.000 | 0.000 | 0.000 | 0.000 |
| 260.7 | A | -0.0161 -0.0294 0.0030 | 0.000 | 0.001 | 0.000 | 0.000 | 0.000 | 0.000 | 0.000 |
| 263.6 | A | 0.0020 -0.0065 -0.0143 | 0.000 | 0.000 | 0.000 | 0.000 | 0.000 | 0.000 | 0.000 |
| 265.6 | A | 0.0785 0.0426 0.0918 | 0.005 | 0.001 | 0.006 | 0.003 | 0.005 | 0.003 | 0.004 |
| 266.1 | A | -0.0203 0.0057 0.0335 | 0.000 | 0.000 | 0.001 | 0.000 | -0.001 | 0.000 | 0.000 |
| 267.7 | A | 0.0507 -0.0152 -0.0043 | 0.002 | 0.000 | 0.000 | 0.000 | 0.000 | -0.001 | 0.001 |
| 275.0 | A | 0.0039 -0.0087 0.0860 | 0.000 | 0.000 | 0.005 | -0.001 | 0.000 | 0.000 | 0.002 |
| 278.1 | A | 0.0099 -0.0009 0.0300 | 0.000 | 0.000 | 0.001 | 0.000 | 0.000 | 0.000 | 0.000 |
| 282.6 | A | 0.0630 0.0206 0.0277 | 0.003 | 0.000 | 0.001 | 0.000 | 0.001 | 0.001 | 0.001 |
| 284.1 | A | 0.0073 -0.0123 -0.0119 | 0.000 | 0.000 | 0.000 | 0.000 | 0.000 | 0.000 | 0.000 |
| 309.9 | A | 0.0185 -0.0187 -0.0131 | 0.000 | 0.000 | 0.000 | 0.000 | 0.000 | 0.000 | 0.000 |
| 311.3 | A | 0.0111 0.0124 -0.0173 | 0.000 | 0.000 | 0.000 | 0.000 | 0.000 | 0.000 | 0.000 |
| 314.0 | A | -0.0223 -0.0267 0.0102 | 0.000 | 0.000 | 0.000 | 0.000 | 0.000 | 0.000 | 0.000 |
| 315.8 | A | 0.0354 -0.0055 -0.0113 | 0.001 | 0.000 | 0.000 | 0.000 | 0.000 | 0.000 | 0.000 |
| 322.2 | A | -0.0474 -0.0166 0.0414 | 0.001 | 0.000 | 0.001 | 0.000 | -0.001 | 0.000 | 0.001 |
| 325.8 | A | 0.0344 0.0064 -0.0256 | 0.001 | 0.000 | 0.000 | 0.000 | 0.000 | 0.000 | 0.000 |
| 330.5 | A | -0.2680 -0.1823 0.1924 | 0.035 | 0.016 | 0.018 | -0.017 | -0.025 | 0.024 | 0.023 |
| 333.9 | A | 0.0003 -0.0144 0.0285 | 0.000 | 0.000 | 0.000 | 0.000 | 0.000 | 0.000 | 0.000 |
| 348.2 | A | 0.0077 -0.0027 -0.0124 | 0.000 | 0.000 | 0.000 | 0.000 | 0.000 | 0.000 | 0.000 |
| 349.2 | A | 0.0057 0.0122 0.0504 | 0.000 | 0.000 | 0.001 | 0.000 | 0.000 | 0.000 | 0.000 |
| 352.9 | A | -0.0144 0.0149 -0.0187 | 0.000 | 0.000 | 0.000 | 0.000 | 0.000 | 0.000 | 0.000 |
| 355.2 | A | -0.0161 -0.0320 -0.0232 | 0.000 | 0.000 | 0.000 | 0.000 | 0.000 | 0.000 | 0.000 |
| 382.5 | A | -0.0113 0.0317 0.0173 | 0.000 | 0.000 | 0.000 | 0.000 | 0.000 | 0.000 | 0.000 |
| 383.2 | A | -0.0038 -0.0185 0.0035 | 0.000 | 0.000 | 0.000 | 0.000 | 0.000 | 0.000 | 0.000 |
| 384.3 | A | 0.0046 0.0092 0.0078 | 0.000 | 0.000 | 0.000 | 0.000 | 0.000 | 0.000 | 0.000 |
| 385.1 | A | -0.0002 0.0287 0.0013 | 0.000 | 0.000 | 0.000 | 0.000 | 0.000 | 0.000 | 0.000 |
| 398.2 | A | 0.0029 -0.0162 0.0432 | 0.000 | 0.000 | 0.001 | 0.000 | 0.000 | 0.000 | 0.000 |
| 398.8 | A | 0.0017 -0.0034 -0.0370 | 0.000 | 0.000 | 0.000 | 0.000 | 0.000 | 0.000 | 0.000 |
| 402.7 | A | -0.0309 0.0319 -0.0194 | 0.000 | 0.000 | 0.000 | 0.000 | 0.000 | 0.000 | 0.000 |
| 403.8 | A | 0.0270 0.0212 0.0053 | 0.000 | 0.000 | 0.000 | 0.000 | 0.000 | 0.000 | 0.000 |
| 415.6 | A | -0.0203 0.0249 0.0144 | 0.000 | 0.000 | 0.000 | 0.000 | 0.000 | 0.000 | 0.000 |
| 416.0 | A | 0.0095 0.0079 0.0249 | 0.000 | 0.000 | 0.000 | 0.000 | 0.000 | 0.000 | 0.000 |
| 429.5 | A | 0.4172 0.2563 0.7153 | 0.050 | 0.019 | 0.147 | 0.053 | 0.086 | 0.031 | 0.072 |
| 440.1 | A | 0.0122 0.0772 0.1115 | 0.000 | 0.002 | 0.003 | 0.002 | 0.000 | 0.000 | 0.002 |
| 464.8 | A | 0.1374 -0.1787 0.0274 | 0.005 | 0.008 | 0.000 | -0.001 | 0.001 | -0.006 | 0.004 |
| 466.5 | A | -1.2078 1.8308 -0.0066 | 0.354 | 0.814 | 0.000 | -0.003 | 0.002 | -0.537 | 0.390 |
| 474.2 | A | 0.0193 -0.0167 -0.0005 | 0.000 | 0.000 | 0.000 | 0.000 | 0.000 | 0.000 | 0.000 |
| 475.1 | A | 0.0635 -0.0748 0.0261 | 0.001 | 0.001 | 0.000 | 0.000 | 0.000 | -0.001 | 0.001 |
| 478.8 | A | 0.0517 -0.0798 -0.0462 | 0.001 | 0.001 | 0.000 | 0.001 | -0.001 | -0.001 | 0.001 |
| 479.8 | A | 0.0576 -0.0673 -0.0325 | 0.001 | 0.001 | 0.000 | 0.001 | 0.000 | -0.001 | 0.001 |
| 491.6 | A | -0.0183 -0.0305 0.0086 | 0.000 | 0.000 | 0.000 | 0.000 | 0.000 | 0.000 | 0.000 |
| 492.7 | A | 0.0006 0.0324 0.0922 | 0.000 | 0.000 | 0.002 | 0.001 | 0.000 | 0.000 | 0.001 |
| 500.1 | A | -0.0899 -0.1274 0.0737 | 0.002 | 0.003 | 0.001 | -0.002 | -0.001 | 0.002 | 0.002 |
| 502.3 | A | 0.0139 0.0631 0.0355 | 0.000 | 0.001 | 0.000 | 0.000 | 0.000 | 0.000 | 0.000 |
| 533.5 | A | -0.5326 -0.3277 -0.9595 | 0.053 | 0.020 | 0.171 | 0.058 | 0.095 | 0.032 | 0.081 |
| 535.6 | A | 0.0929 0.1601 0.2160 | 0.002 | 0.005 | 0.009 | 0.006 | 0.004 | 0.003 | 0.005 |
| 537.0 | A | -0.0447 -0.0383 -0.1165 | 0.000 | 0.000 | 0.002 | 0.001 | 0.001 | 0.000 | 0.001 |
| 548.6 | A | -0.0162 -0.0014 0.0887 | 0.000 | 0.000 | 0.001 | 0.000 | 0.000 | 0.000 | 0.000 |
| 556.9 | A | 0.0629 0.0543 -0.1645 | 0.001 | 0.001 | 0.005 | -0.002 | -0.002 | 0.001 | 0.002 |
| 558.6 | A | -0.0046 0.0160 0.0137 | 0.000 | 0.000 | 0.000 | 0.000 | 0.000 | 0.000 | 0.000 |
| 566.1 | A | 0.0231 -0.0028 -0.0015 | 0.000 | 0.000 | 0.000 | 0.000 | 0.000 | 0.000 | 0.000 |
| 566.7 | A | -0.0077 0.0080 -0.0049 | 0.000 | 0.000 | 0.000 | 0.000 | 0.000 | 0.000 | 0.000 |
| 567.8 | A | 0.0143 -0.0111 0.0034 | 0.000 | 0.000 | 0.000 | 0.000 | 0.000 | 0.000 | 0.000 |
| 569.2 | A | 0.0158 0.0014 0.0215 | 0.000 | 0.000 | 0.000 | 0.000 | 0.000 | 0.000 | 0.000 |
| 588.7 | A | 0.0586 0.0670 -0.0115 | 0.001 | 0.001 | 0.000 | 0.000 | 0.000 | 0.001 | 0.000 |
| 589.6 | A | -0.0070 -0.0318 0.0142 | 0.000 | 0.000 | 0.000 | 0.000 | 0.000 | 0.000 | 0.000 |
| 591.7 | A | -0.0046 0.0307 -0.0197 | 0.000 | 0.000 | 0.000 | 0.000 | 0.000 | 0.000 | 0.000 |
| 592.3 | A | -0.0091 -0.0057 -0.0052 | 0.000 | 0.000 | 0.000 | 0.000 | 0.000 | 0.000 | 0.000 |
| 640.3 | A | 0.0286 0.0173 -0.0238 | 0.000 | 0.000 | 0.000 | 0.000 | 0.000 | 0.000 | 0.000 |
| 641.2 | A | -0.0657 0.0387 0.0232 | 0.001 | 0.000 | 0.000 | 0.000 | 0.000 | 0.000 | 0.000 |
| 678.3 | A | -0.0098 0.0031 -0.0427 | 0.000 | 0.000 | 0.000 | 0.000 | 0.000 | 0.000 | 0.000 |
| 679.1 | A | 0.0157 0.0402 -0.0167 | 0.000 | 0.000 | 0.000 | 0.000 | 0.000 | 0.000 | 0.000 |
| 682.0 | A | 0.0000 0.1117 0.0094 | 0.000 | 0.001 | 0.000 | 0.000 | 0.000 | 0.000 | 0.000 |
| 682.4 | A | 0.0095 -0.0132 0.0224 | 0.000 | 0.000 | 0.000 | 0.000 | 0.000 | 0.000 | 0.000 |
| 755.0 | A | 0.0069 0.1316 -0.1019 | 0.000 | 0.002 | 0.001 | -0.001 | 0.000 | 0.000 | 0.001 |
| 756.0 | A | 0.0796 0.0700 -0.0284 | 0.001 | 0.000 | 0.000 | 0.000 | 0.000 | 0.001 | 0.000 |
| 757.5 | A | -0.0420 -0.0548 0.0358 | 0.000 | 0.000 | 0.000 | 0.000 | 0.000 | 0.000 | 0.000 |
| 758.6 | A | -0.0057 -0.0010 0.0166 | 0.000 | 0.000 | 0.000 | 0.000 | 0.000 | 0.000 | 0.000 |
| 791.1 | A | -0.7752 -0.5369 0.6842 | 0.051 | 0.024 | 0.040 | -0.031 | -0.045 | 0.035 | 0.038 |
| 795.8 | A | -0.1539 -0.1216 0.1007 | 0.002 | 0.001 | 0.001 | -0.001 | -0.001 | 0.002 | 0.001 |
| 851.8 | A | -0.9371 1.3762 -0.0278 | 0.064 | 0.138 | 0.000 | -0.003 | 0.002 | -0.094 | 0.067 |
| 858.2 | A | -0.9584 1.4430 0.0291 | 0.066 | 0.149 | 0.000 | 0.003 | -0.002 | -0.099 | 0.072 |
| 908.9 | A | -0.0372 0.0850 -0.0495 | 0.000 | 0.000 | 0.000 | 0.000 | 0.000 | 0.000 | 0.000 |
| 910.1 | A | 0.0733 -0.0738 0.0639 | 0.000 | 0.000 | 0.000 | 0.000 | 0.000 | 0.000 | 0.000 |
| 918.2 | A | 0.1996 0.0857 -0.0534 | 0.002 | 0.000 | 0.000 | 0.000 | -0.001 | 0.001 | 0.001 |
| 922.9 | A | -0.1018 0.0175 -0.0525 | 0.001 | 0.000 | 0.000 | 0.000 | 0.000 | 0.000 | 0.000 |
| 962.1 | A | 0.1197 0.1254 0.2614 | 0.001 | 0.001 | 0.004 | 0.002 | 0.002 | 0.001 | 0.002 |
| 962.9 | A | -0.1035 -0.0563 -0.1014 | 0.001 | 0.000 | 0.001 | 0.000 | 0.001 | 0.000 | 0.000 |
| 967.2 | A | -0.0795 -0.1604 -0.2868 | 0.000 | 0.001 | 0.005 | 0.003 | 0.001 | 0.001 | 0.002 |
| 971.4 | A | 0.3542 0.0910 0.4781 | 0.007 | 0.000 | 0.013 | 0.002 | 0.009 | 0.002 | 0.007 |
| 980.4 | A | -0.7743 -0.5708 -1.3955 | 0.033 | 0.018 | 0.107 | 0.044 | 0.059 | 0.024 | 0.053 |
| 995.5 | A | 0.1735 0.0774 0.2116 | 0.002 | 0.000 | 0.002 | 0.001 | 0.002 | 0.001 | 0.001 |
| 1067.1 | A | 1.1047 0.7236 1.8708 | 0.057 | 0.024 | 0.162 | 0.063 | 0.096 | 0.037 | 0.081 |
| 1084.9 | A | -0.0276 -0.0661 -0.0632 | 0.000 | 0.000 | 0.000 | 0.000 | 0.000 | 0.000 | 0.000 |
| 1087.0 | A | 0.0617 0.0085 -0.0708 | 0.000 | 0.000 | 0.000 | 0.000 | 0.000 | 0.000 | 0.000 |
| 1091.6 | A | -0.1154 -0.0436 -0.0311 | 0.001 | 0.000 | 0.000 | 0.000 | 0.000 | 0.000 | 0.000 |
| 1093.8 | A | -0.0057 0.0583 0.1113 | 0.000 | 0.000 | 0.001 | 0.000 | 0.000 | 0.000 | 0.000 |
| 1102.3 | A | -0.0127 0.0152 0.3632 | 0.000 | 0.000 | 0.006 | 0.000 | 0.000 | 0.000 | 0.002 |
| 1116.9 | A | 0.0180 -0.0030 -0.0268 | 0.000 | 0.000 | 0.000 | 0.000 | 0.000 | 0.000 | 0.000 |
| 1120.8 | A | 0.0221 0.0142 -0.0221 | 0.000 | 0.000 | 0.000 | 0.000 | 0.000 | 0.000 | 0.000 |
| 1123.0 | A | -0.0396 -0.0313 0.0429 | 0.000 | 0.000 | 0.000 | 0.000 | 0.000 | 0.000 | 0.000 |
| 1123.7 | A | -0.0217 -0.0297 0.0323 | 0.000 | 0.000 | 0.000 | 0.000 | 0.000 | 0.000 | 0.000 |
| 1137.1 | A | -0.0298 0.0315 0.0117 | 0.000 | 0.000 | 0.000 | 0.000 | 0.000 | 0.000 | 0.000 |
| 1142.2 | A | 0.0133 -0.0184 0.0077 | 0.000 | 0.000 | 0.000 | 0.000 | 0.000 | 0.000 | 0.000 |
| 1242.2 | A | -0.1916 0.1467 0.2282 | 0.001 | 0.001 | 0.002 | 0.001 | -0.001 | -0.001 | 0.001 |
| 1249.9 | A | 0.6491 0.3208 -0.5008 | 0.014 | 0.003 | 0.008 | -0.005 | -0.011 | 0.007 | 0.009 |
| 1253.1 | A | 0.4786 0.2587 -0.3068 | 0.008 | 0.002 | 0.003 | -0.003 | -0.005 | 0.004 | 0.004 |
| 1256.1 | A | 0.2947 -0.3009 -0.1129 | 0.003 | 0.003 | 0.000 | 0.001 | -0.001 | -0.003 | 0.002 |
| 1257.1 | A | -0.5762 -0.8910 0.7193 | 0.011 | 0.027 | 0.017 | -0.021 | -0.014 | 0.017 | 0.018 |
| 1260.1 | A | 0.6914 0.7067 -0.6764 | 0.016 | 0.017 | 0.015 | -0.016 | -0.016 | 0.016 | 0.016 |
| 1264.6 | A | -0.8681 0.6021 0.1944 | 0.025 | 0.012 | 0.001 | 0.004 | -0.006 | -0.017 | 0.013 |
| 1269.3 | A | 1.1189 0.5428 -0.8531 | 0.041 | 0.010 | 0.024 | -0.015 | -0.031 | 0.020 | 0.025 |
| 1270.6 | A | 0.1999 0.0771 -0.0942 | 0.001 | 0.000 | 0.000 | 0.000 | -0.001 | 0.001 | 0.001 |
| 1273.5 | A | -0.1492 -0.0476 0.0056 | 0.001 | 0.000 | 0.000 | 0.000 | 0.000 | 0.000 | 0.000 |
| 1273.8 | A | -0.2051 0.4814 0.0025 | 0.001 | 0.008 | 0.000 | 0.000 | 0.000 | -0.003 | 0.003 |
| 1280.5 | A | 0.0327 -0.4121 0.0965 | 0.000 | 0.005 | 0.000 | -0.001 | 0.000 | 0.000 | 0.002 |

With ε∞, the static permittivity is:

```
 7.743  -0.465   0.538
-0.465   8.105   0.245
 0.538   0.245   7.377
```

Its principal values are 6.81, 7.97 and 8.44, with a mean of 7.74, of which the lattice gives 66%. It is the value at fixed cell shape, harmonic and at 0 K.

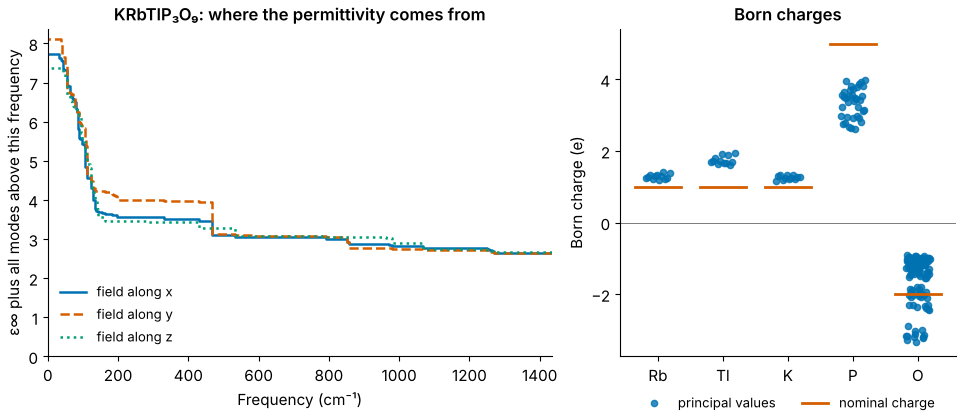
Left: the diagonal entries of the permittivity of ordering F1-2576 (P1), as ε∞ plus what each real polar mode adds, summed from the highest mode down, so that they reach the static values at zero frequency. Right: the three principal values of the Born charge of each site, by element.

#### Longitudinal modes

A long longitudinal wave of polarisation carries its own field, which stiffens it. For a wave along the unit vector q, the dynamical matrix gains 4π(e²/4πε₀) (q·p)(q·p)′/(V q·ε∞·q) between any two polar modes. The table has the polar modes' frequencies in cm⁻¹, in order, without that field and for waves along each axis. A row needn't be one mode throughout, since the field mixes them.

| No field | q along x | q along y | q along z |
| --- | --- | --- | --- |
| 31.2 | 31.4 | 31.2 | 31.2 |
| 36.9 | 37.0 | 37.0 | 36.9 |
| 38.7 | 38.8 | 38.7 | 38.8 |
| 39.0 | 39.0 | 39.7 | 39.0 |
| 40.4 | 40.4 | 40.4 | 40.4 |
| 42.2 | 42.5 | 42.2 | 42.3 |
| 43.5 | 43.7 | 43.5 | 43.7 |
| 44.5 | 44.6 | 44.6 | 44.5 |
| 47.5 | 47.5 | 47.5 | 47.5 |
| 49.9 | 50.0 | 50.4 | 50.3 |
| 53.4 | 53.5 | 53.4 | 53.5 |
| 54.2 | 54.5 | 54.5 | 54.2 |
| 54.8 | 55.5 | 56.3 | 56.2 |
| 57.0 | 57.1 | 57.6 | 57.0 |
| 59.2 | 59.3 | 59.3 | 59.3 |
| 61.8 | 62.0 | 61.9 | 61.9 |
| 62.6 | 63.1 | 62.7 | 63.0 |
| 65.7 | 65.9 | 65.8 | 65.8 |
| 68.7 | 69.1 | 68.7 | 69.2 |
| 70.5 | 70.5 | 70.7 | 70.6 |
| 72.9 | 73.1 | 72.9 | 72.9 |
| 73.7 | 73.8 | 73.8 | 73.8 |
| 76.4 | 76.5 | 77.4 | 76.5 |
| 77.9 | 78.0 | 77.9 | 77.9 |
| 80.4 | 81.0 | 80.5 | 80.5 |
| 83.1 | 83.1 | 83.1 | 83.3 |
| 84.2 | 84.3 | 84.8 | 84.3 |
| 85.5 | 86.9 | 85.5 | 85.5 |
| 87.5 | 88.1 | 88.4 | 87.8 |
| 89.2 | 90.7 | 89.7 | 89.3 |
| 91.5 | 91.9 | 91.9 | 91.6 |
| 93.6 | 93.6 | 93.8 | 94.3 |
| 95.5 | 95.5 | 95.5 | 96.4 |
| 97.3 | 97.4 | 97.4 | 97.4 |
| 97.4 | 97.9 | 97.8 | 97.5 |
| 98.5 | 98.7 | 98.6 | 99.7 |
| 101.9 | 102.0 | 101.9 | 102.1 |
| 105.3 | 105.4 | 105.5 | 105.5 |
| 105.5 | 107.3 | 106.1 | 106.2 |
| 107.4 | 108.3 | 108.0 | 108.6 |
| 110.5 | 111.6 | 111.4 | 111.1 |
| 111.9 | 112.6 | 112.3 | 111.9 |
| 112.7 | 115.1 | 118.2 | 114.1 |
| 119.0 | 119.0 | 119.6 | 119.4 |
| 121.7 | 122.2 | 122.3 | 122.1 |
| 122.6 | 122.7 | 122.8 | 123.5 |
| 123.6 | 123.6 | 123.9 | 123.9 |
| 123.9 | 125.2 | 125.0 | 125.4 |
| 127.0 | 127.0 | 127.0 | 127.6 |
| 128.1 | 130.8 | 130.8 | 129.5 |
| 130.8 | 131.6 | 132.6 | 131.8 |
| 133.4 | 134.4 | 134.0 | 135.1 |
| 135.6 | 136.8 | 137.1 | 135.8 |
| 137.2 | 139.4 | 139.4 | 137.4 |
| 139.4 | 141.9 | 141.3 | 141.3 |
| 142.7 | 143.8 | 142.8 | 143.9 |
| 144.0 | 151.6 | 144.1 | 153.6 |
| 154.4 | 155.1 | 154.4 | 157.0 |
| 158.4 | 158.7 | 158.5 | 159.0 |
| 161.4 | 161.5 | 161.5 | 161.4 |
| 163.2 | 164.6 | 163.5 | 165.5 |
| 165.5 | 165.8 | 165.7 | 169.8 |
| 170.6 | 170.6 | 170.7 | 173.3 |
| 178.0 | 178.1 | 178.1 | 178.0 |
| 183.7 | 183.7 | 183.7 | 183.8 |
| 183.8 | 184.6 | 184.9 | 184.0 |
| 186.4 | 186.6 | 186.8 | 186.5 |
| 190.3 | 190.8 | 190.9 | 190.3 |
| 195.6 | 197.6 | 200.0 | 195.6 |
| 230.2 | 230.2 | 230.3 | 230.2 |
| 230.6 | 230.6 | 230.7 | 230.6 |
| 260.3 | 260.3 | 260.3 | 260.3 |
| 260.7 | 260.7 | 260.7 | 260.7 |
| 263.6 | 263.6 | 263.6 | 263.6 |
| 265.6 | 265.8 | 265.6 | 265.8 |
| 266.1 | 266.1 | 266.1 | 266.1 |
| 267.7 | 267.8 | 267.7 | 267.7 |
| 275.0 | 275.0 | 275.0 | 275.3 |
| 278.1 | 278.1 | 278.1 | 278.1 |
| 282.6 | 282.7 | 282.6 | 282.6 |
| 284.1 | 284.1 | 284.1 | 284.1 |
| 309.9 | 309.9 | 309.9 | 309.9 |
| 311.3 | 311.3 | 311.3 | 311.3 |
| 314.0 | 314.1 | 314.1 | 314.1 |
| 315.8 | 315.8 | 315.8 | 315.8 |
| 322.2 | 322.2 | 322.2 | 322.2 |
| 325.8 | 325.8 | 325.8 | 325.8 |
| 330.5 | 332.1 | 331.0 | 331.3 |
| 333.9 | 333.9 | 333.9 | 333.9 |
| 348.2 | 348.2 | 348.2 | 348.2 |
| 349.2 | 349.2 | 349.2 | 349.2 |
| 352.9 | 352.9 | 352.9 | 352.9 |
| 355.2 | 355.2 | 355.2 | 355.2 |
| 382.5 | 382.5 | 382.5 | 382.5 |
| 383.2 | 383.2 | 383.2 | 383.2 |
| 384.3 | 384.3 | 384.3 | 384.3 |
| 385.1 | 385.1 | 385.1 | 385.1 |
| 398.2 | 398.2 | 398.2 | 398.2 |
| 398.8 | 398.8 | 398.8 | 398.8 |
| 402.7 | 402.8 | 402.8 | 402.7 |
| 403.8 | 403.8 | 403.8 | 403.8 |
| 415.6 | 415.6 | 415.6 | 415.6 |
| 416.0 | 416.0 | 416.0 | 416.0 |
| 429.5 | 431.5 | 430.0 | 437.7 |
| 440.1 | 440.1 | 440.1 | 441.0 |
| 464.8 | 464.8 | 464.8 | 464.8 |
| 466.5 | 474.2 | 474.2 | 466.5 |
| 474.2 | 475.1 | 475.1 | 474.2 |
| 475.1 | 478.8 | 478.8 | 475.1 |
| 478.8 | 479.8 | 479.8 | 478.9 |
| 479.8 | 491.4 | 491.6 | 479.8 |
| 491.6 | 492.1 | 492.7 | 491.6 |
| 492.7 | 492.7 | 499.7 | 492.8 |
| 500.1 | 500.6 | 502.2 | 500.2 |
| 502.3 | 502.3 | 518.8 | 502.3 |
| 533.5 | 535.6 | 535.2 | 535.5 |
| 535.6 | 536.9 | 536.9 | 536.9 |
| 537.0 | 541.0 | 542.3 | 547.8 |
| 548.6 | 548.7 | 548.6 | 550.5 |
| 556.9 | 557.0 | 557.1 | 558.3 |
| 558.6 | 558.6 | 558.6 | 558.7 |
| 566.1 | 566.1 | 566.1 | 566.1 |
| 566.7 | 566.7 | 566.7 | 566.7 |
| 567.8 | 567.9 | 567.9 | 567.8 |
| 569.2 | 569.2 | 569.2 | 569.2 |
| 588.7 | 588.8 | 588.8 | 588.7 |
| 589.6 | 589.6 | 589.7 | 589.6 |
| 591.7 | 591.7 | 591.7 | 591.7 |
| 592.3 | 592.3 | 592.3 | 592.3 |
| 640.3 | 640.3 | 640.3 | 640.3 |
| 641.2 | 641.3 | 641.2 | 641.2 |
| 678.3 | 678.3 | 678.3 | 678.3 |
| 679.1 | 679.1 | 679.1 | 679.1 |
| 682.0 | 682.0 | 682.1 | 682.0 |
| 682.4 | 682.4 | 682.4 | 682.4 |
| 755.0 | 755.0 | 755.1 | 755.1 |
| 756.0 | 756.0 | 756.0 | 756.0 |
| 757.5 | 757.5 | 757.5 | 757.5 |
| 758.6 | 758.6 | 758.6 | 758.6 |
| 791.1 | 795.2 | 793.2 | 795.2 |
| 795.8 | 797.3 | 796.0 | 796.6 |
| 851.8 | 854.5 | 854.7 | 851.8 |
| 858.2 | 875.1 | 900.9 | 858.2 |
| 908.9 | 908.9 | 909.2 | 908.9 |
| 910.1 | 910.1 | 910.5 | 910.1 |
| 918.2 | 918.7 | 918.5 | 918.3 |
| 922.9 | 923.0 | 922.9 | 922.9 |
| 962.1 | 962.2 | 962.2 | 962.3 |
| 962.9 | 963.0 | 963.0 | 963.0 |
| 967.2 | 967.2 | 967.5 | 967.4 |
| 971.4 | 972.2 | 971.5 | 972.1 |
| 980.4 | 986.9 | 985.4 | 993.4 |
| 995.5 | 996.1 | 995.7 | 997.6 |
| 1067.1 | 1079.2 | 1073.3 | 1084.8 |
| 1084.9 | 1084.9 | 1085.0 | 1087.0 |
| 1087.0 | 1087.1 | 1087.0 | 1091.6 |
| 1091.6 | 1091.9 | 1091.6 | 1093.4 |
| 1093.8 | 1093.8 | 1093.9 | 1097.4 |
| 1102.3 | 1102.3 | 1102.3 | 1110.5 |
| 1116.9 | 1116.9 | 1116.9 | 1116.9 |
| 1120.8 | 1120.8 | 1120.8 | 1120.8 |
| 1123.0 | 1123.1 | 1123.1 | 1123.1 |
| 1123.7 | 1123.7 | 1123.7 | 1123.7 |
| 1137.1 | 1137.1 | 1137.1 | 1137.1 |
| 1142.2 | 1142.2 | 1142.2 | 1142.2 |
| 1242.2 | 1242.3 | 1242.3 | 1242.5 |
| 1249.9 | 1250.8 | 1250.2 | 1250.7 |
| 1253.1 | 1253.8 | 1253.3 | 1253.5 |
| 1256.1 | 1256.2 | 1256.2 | 1256.1 |
| 1257.1 | 1257.9 | 1258.7 | 1258.5 |
| 1260.1 | 1261.5 | 1262.7 | 1263.5 |
| 1264.6 | 1266.5 | 1267.3 | 1265.1 |
| 1269.3 | 1270.6 | 1270.6 | 1270.6 |
| 1270.6 | 1273.4 | 1272.1 | 1273.5 |
| 1273.5 | 1273.7 | 1273.5 | 1273.8 |
| 1273.8 | 1280.5 | 1278.5 | 1280.2 |
| 1280.5 | 1297.9 | 1291.0 | 1285.7 |

The Lyddane–Sachs–Teller relation checks the bookkeeping: the product of the squared frequencies with the field, over that without it, has to equal ε(0)/ε∞ along q. Along x the product is 2.933, and 7.743/2.640 = 2.933. Along y the product is 3.072, and 8.105/2.639 = 3.072. Along z the product is 2.765, and 7.377/2.668 = 2.765.

Over all directions the highest polar vibration reaches 1316 cm⁻¹, against 1281 without the field.

#### Error bars

The mean of ε∞ is 2.65 ± 0.02. Worked out again, it changes by 0.013 with ε∞ raised by the program's estimate of its error.

The mean static permittivity is 7.74 ± 0.30. Worked out again, it changes by 0.037 with every frequency raised by 0.08%, as the tests moved the first frozen mode, with its noise added in quadrature; by 0.297 with the Born charges raised by the program's estimate of their error; by 0.013 with ε∞ raised by the program's estimate of its error. In quadrature those give 0.300.

The error bars are numerical, and rounded up. They leave out the functional's own error, which is usually the larger, and all effects of temperature.

Weighted over these orderings, which stand for 89% of the polymorph, the mean of ε∞ is 2.65 ± 0.01, with a spread among them of 0.00, and that of the static permittivity is 7.7 ± 0.2, with a spread among them of 0.1.

```
Our DFT code, r²SCAN, ε∞ and the Born charges: 60 atoms (P1 at rest), 3×2×2 k-points, 500 eV, 5 s on one NVIDIA H100 GPU
Our DFT code, r²SCAN, ε∞ and the Born charges: 60 atoms (P1 at rest), 3×2×2 k-points, 500 eV, 131 s on one NVIDIA GB200 GPU
Our DFT code, r²SCAN, ε∞ and the Born charges: 60 atoms (P1 at rest), 3×2×2 k-points, 500 eV, 130 s on one NVIDIA GB200 GPU
```

### Limits

The static value is harmonic, at 0 K and fixed cell shape, and leaves out any conduction by ions or electrons.

## Piezoelectricity, polarisation and second harmonics: polymorph F1 of KRbTlP3O9

Polymorph F1 of KRbTlP3O9 has several orderings, and each that is calculated stands for those nearest to it. At 300 K, ordering F1-1250 (P1) stands for 39%, ordering F1-287 (P1) stands for 36% and ordering F1-2576 (P1) stands for 14% of the polymorph. Orderings that stand for the other 11% weren't taken further.

### Ordering F1-1250 (P1)

#### Strained cells

The point group 1 has no inversion centre, so a strain can polarise the crystal. The relaxed cell was strained in each of the six ways, in both senses, with the atoms held at their fractional places. Each cell gave its polarisation as a Berry phase, its stress and its forces, in r²SCAN+rVV10 in our DFT code, on a mesh of 4×3×3 k-points. Shears are engineering strains, and a positive stress is a tension. The phases are along the cell's three vectors, in cycles, and only their changes mean anything. For each cell our DFT code printed the axis, the mesh, and the electronic, ionic and total phases, and returned the stress in GPa, as xx, yy, zz, yz, xz and xy, and the forces in eV/Å:

```
strain xx +1%
b1 4×3×3 -0.13865316 198.16423145 198.02557830
b2 4×3×3 0.37204384 199.59019529 199.96223913
b3 4×3×3 0.82386564 203.14181335 203.96567899
stress 2.5973 0.4559 0.5686 -0.0432 0.0912 0.0846
K1 -0.00134 -0.00234 -0.00097
K2 -0.00584 0.00862 -0.01354
K3 0.00458 -0.00989 0.01300
K4 0.00502 -0.00800 0.01479
Tl1 -0.00326 -0.00815 0.02306
Tl2 0.00305 -0.00424 -0.00286
Tl3 -0.00187 -0.00880 -0.00029
Tl4 0.00071 0.00677 -0.02596
Rb1 0.00151 0.00980 -0.00410
Rb2 -0.00338 -0.01339 0.00290
Rb3 -0.00651 0.01415 -0.01518
Rb4 0.00399 -0.01204 0.00151
P1 0.14042 -0.17145 0.09886
P2 -0.40740 -0.19026 -0.10839
P3 -0.12161 0.15150 -0.12148
P4 0.39601 0.16597 0.09005
P5 0.11283 -0.15606 0.12236
P6 -0.40719 -0.19488 -0.13590
P7 -0.12905 0.15860 -0.11484
P8 0.40074 0.18566 0.08619
P9 0.11276 -0.17353 0.11695
P10 -0.42231 -0.16762 -0.06951
P11 -0.11039 0.18393 -0.10020
P12 0.42873 0.18585 0.06122
O1 -0.28840 0.01356 -0.04269
O2 -0.12897 0.04216 0.04444
O3 0.28643 -0.01028 0.05999
O4 0.11973 -0.02760 -0.03244
O5 0.14878 0.15640 0.00889
O6 0.77292 0.09238 0.00860
O7 -0.17980 -0.17174 0.00007
O8 -0.74431 -0.06317 -0.00171
O9 0.03853 -0.01098 0.02025
O10 -0.19826 0.04795 0.16115
O11 -0.03217 0.00944 -0.01669
O12 0.17626 -0.05183 -0.15567
O13 -0.26671 0.00678 -0.06038
O14 -0.11961 0.04166 0.04150
O15 0.27496 -0.00556 0.05325
O16 0.13880 -0.04231 -0.05004
O17 0.17513 0.16227 0.00133
O18 0.76182 0.11072 0.02121
O19 -0.14943 -0.15302 -0.00093
O20 -0.74748 -0.08528 0.02018
O21 0.02989 -0.00832 0.01600
O22 -0.19682 0.04297 0.16695
O23 -0.03786 0.00492 -0.01863
O24 0.16704 -0.03344 -0.15355
O25 -0.27461 0.01530 -0.05154
O26 -0.11778 0.02914 0.03361
O27 0.28414 -0.01732 0.04093
O28 0.12202 -0.03836 -0.04633
O29 0.16336 0.15853 0.00493
O30 0.76188 0.07409 -0.00863
O31 -0.14418 -0.15310 -0.00556
O32 -0.77712 -0.08983 0.02967
O33 0.02948 -0.01367 0.01219
O34 -0.16596 0.04830 0.14824
O35 -0.03726 0.01326 -0.01953
O36 0.16541 -0.04419 -0.14674

strain xx -1%
b1 4×3×3 -0.13597359 198.16423145 198.02825786
b2 4×3×3 0.37513900 199.59019529 199.96533429
b3 4×3×3 0.82267637 203.14181335 203.96448972
stress -2.8043 -0.4795 -0.6014 0.0481 -0.1129 -0.0929
K1 0.00285 0.00406 0.00062
K2 0.00803 -0.00943 0.01490
K3 -0.00575 0.01060 -0.01517
K4 -0.00661 0.00983 -0.01630
Tl1 0.00229 0.00986 -0.02434
Tl2 -0.00542 0.00210 0.00464
Tl3 0.00067 0.00714 0.00200
Tl4 0.00087 -0.00700 0.02705
Rb1 -0.00205 -0.01204 0.00636
Rb2 0.00520 0.01590 -0.00360
Rb3 0.00885 -0.01540 0.01672
Rb4 -0.00315 0.01443 -0.00364
P1 -0.17074 0.18134 -0.11078
P2 0.47169 0.20176 0.11380
P3 0.15161 -0.15749 0.13158
P4 -0.45889 -0.17520 -0.08992
P5 -0.14327 0.16449 -0.13531
P6 0.46932 0.20793 0.14220
P7 0.16092 -0.16518 0.12449
P8 -0.46196 -0.19928 -0.08510
P9 -0.14429 0.18344 -0.12653
P10 0.48693 0.17952 0.06820
P11 0.14072 -0.19054 0.11058
P12 -0.49248 -0.19681 -0.05971
O1 0.32148 -0.01941 0.05037
O2 0.13193 -0.04361 -0.04394
O3 -0.31607 0.01233 -0.06760
O4 -0.12084 0.03035 0.03363
O5 -0.15011 -0.16005 -0.00878
O6 -0.84299 -0.10418 -0.00774
O7 0.18248 0.17767 0.00087
O8 0.81292 0.07274 -0.00099
O9 -0.04059 0.00947 -0.01730
O10 0.20293 -0.04894 -0.16705
O11 0.03114 -0.00768 0.01371
O12 -0.17828 0.05194 0.15817
O13 0.29575 -0.01140 0.07155
O14 0.12093 -0.04117 -0.04022
O15 -0.30502 0.00978 -0.06188
O16 -0.14238 0.04320 0.05123
O17 -0.17753 -0.16838 -0.00192
O18 -0.83197 -0.12401 -0.02204
O19 0.14967 0.15500 0.00056
O20 0.81775 0.09809 -0.02413
O21 -0.02906 0.00695 -0.01453
O22 0.20003 -0.04502 -0.17463
O23 0.03696 -0.00487 0.01626
O24 -0.16926 0.03415 0.15727
O25 0.30634 -0.01882 0.05866
O26 0.11848 -0.03575 -0.03670
O27 -0.32005 0.02270 -0.05014
O28 -0.12301 0.04151 0.04769
O29 -0.16538 -0.16165 -0.00586
O30 -0.83255 -0.08420 0.01175
O31 0.14551 0.15334 0.00626
O32 0.84752 0.10035 -0.03437
O33 -0.02844 0.01192 -0.01108
O34 0.16692 -0.04804 -0.15034
O35 0.03710 -0.01281 0.02005
O36 -0.16763 0.04445 0.15043

strain yy +1%
b1 4×3×3 -0.13621091 198.16423145 198.02802055
b2 4×3×3 0.37555593 199.59019529 199.96575122
b3 4×3×3 0.82289061 203.14181335 203.96470396
stress 0.4542 2.2306 0.7697 0.1114 0.0182 0.3927
K1 -0.00049 0.01043 0.00913
K2 0.00214 -0.00525 0.00839
K3 -0.00221 0.00173 -0.00826
K4 -0.00261 0.00928 -0.00967
Tl1 0.00350 0.00098 -0.00510
Tl2 0.00157 -0.00818 -0.02032
Tl3 0.00356 -0.00394 -0.02051
Tl4 -0.00412 -0.00652 0.00362
Rb1 -0.00106 -0.01396 -0.00860
Rb2 0.00091 0.01390 0.00989
Rb3 0.00620 -0.01211 0.00708
Rb4 -0.00121 0.01339 0.00706
P1 -0.24343 -0.14756 -0.07906
P2 0.06395 0.19848 0.13535
P3 0.25960 0.19591 0.06857
P4 -0.05654 -0.18541 -0.13135
P5 -0.24520 -0.17855 -0.09367
P6 0.05529 0.17570 0.14756
P7 0.24640 0.18919 0.07207
P8 -0.04672 -0.18168 -0.15441
P9 -0.24442 -0.14340 -0.06712
P10 0.07964 0.19868 0.12932
P11 0.25124 0.15626 0.05873
P12 -0.06848 -0.20372 -0.12543
O1 0.03214 -0.10984 0.06389
O2 -0.07052 -0.22852 -0.02436
O3 -0.03706 0.12873 -0.07802
O4 0.06840 0.22812 0.02174
O5 0.23571 0.57019 0.01466
O6 0.02931 0.02549 0.01057
O7 -0.25903 -0.51960 0.00634
O8 -0.03238 -0.02482 -0.01104
O9 -0.00192 -0.21567 0.18818
O10 -0.00376 0.04983 0.03800
O11 0.01826 0.18558 -0.17644
O12 0.00649 -0.05893 -0.04706
O13 0.02972 -0.12721 0.07294
O14 -0.06488 -0.21872 -0.02855
O15 -0.03045 0.12708 -0.07053
O16 0.06791 0.22398 0.03124
O17 0.25353 0.50998 0.01146
O18 0.03190 0.03509 0.01314
O19 -0.25409 -0.55883 0.00030
O20 -0.03537 -0.02866 -0.00890
O21 -0.02305 -0.20829 0.18703
O22 -0.00095 0.04244 0.02987
O23 0.00705 0.19664 -0.18197
O24 -0.01120 -0.04067 -0.03181
O25 0.03575 -0.12396 0.07393
O26 -0.08097 -0.23130 -0.01415
O27 -0.03201 0.11044 -0.06731
O28 0.07432 0.22969 0.01652
O29 0.24603 0.53739 0.01470
O30 0.02329 0.02195 0.00815
O31 -0.23167 -0.57685 -0.00015
O32 -0.02623 -0.02339 -0.00387
O33 -0.02023 -0.19387 0.18153
O34 -0.00521 0.05746 0.04454
O35 0.00498 0.19505 -0.17589
O36 -0.00126 -0.05964 -0.04195

strain yy -1%
b1 4×3×3 -0.13848762 198.16423145 198.02574384
b2 4×3×3 0.37150774 199.59019529 199.96170304
b3 4×3×3 0.82363905 203.14181335 203.96545240
stress -0.4814 -2.3770 -0.8198 -0.1324 -0.0226 -0.4395
K1 0.00058 -0.01252 -0.00961
K2 -0.00252 0.00649 -0.00814
K3 0.00371 -0.00282 0.00714
K4 0.00348 -0.00980 0.00917
Tl1 -0.00218 -0.00128 0.00483
Tl2 -0.00193 0.00945 0.02194
Tl3 -0.00354 0.00518 0.02255
Tl4 0.00324 0.00862 -0.00346
Rb1 0.00227 0.01605 0.01090
Rb2 -0.00110 -0.01599 -0.01044
Rb3 -0.00722 0.01379 -0.00662
Rb4 0.00081 -0.01546 -0.00921
P1 0.26893 0.17548 0.08070
P2 -0.07372 -0.22970 -0.14917
P3 -0.28361 -0.22504 -0.07190
P4 0.06724 0.21497 0.14867
P5 0.26690 0.21105 0.09703
P6 -0.06536 -0.20452 -0.16457
P7 -0.26900 -0.22079 -0.07622
P8 0.05813 0.20802 0.17217
P9 0.26546 0.16812 0.07066
P10 -0.09172 -0.22664 -0.14509
P11 -0.27470 -0.17758 -0.05940
P12 0.08059 0.23578 0.13931
O1 -0.03753 0.11384 -0.06845
O2 0.07727 0.25955 0.03241
O3 0.04402 -0.13696 0.08601
O4 -0.07367 -0.25689 -0.02770
O5 -0.25878 -0.60735 -0.01479
O6 -0.02569 -0.02397 -0.00902
O7 0.28207 0.55072 -0.00674
O8 0.02893 0.02347 0.00897
O9 0.00070 0.21894 -0.19267
O10 0.00507 -0.04920 -0.03758
O11 -0.02037 -0.18698 0.18050
O12 -0.00665 0.05769 0.04412
O13 -0.03457 0.13224 -0.07729
O14 0.06933 0.25043 0.03831
O15 0.03636 -0.13241 0.07625
O16 -0.07493 -0.25427 -0.03832
O17 -0.27615 -0.54180 -0.01150
O18 -0.03059 -0.03297 -0.01185
O19 0.27668 0.59257 -0.00141
O20 0.03421 0.02837 0.00734
O21 0.02524 0.21118 -0.19344
O22 0.00152 -0.04253 -0.03011
O23 -0.00862 -0.20042 0.18661
O24 0.01105 0.04024 0.02991
O25 -0.04052 0.13200 -0.08107
O26 0.08738 0.25655 0.01686
O27 0.03366 -0.11568 0.07071
O28 -0.08045 -0.25951 -0.02173
O29 -0.26898 -0.57038 -0.01537
O30 -0.02029 -0.02084 -0.00732
O31 0.25469 0.61189 0.00023
O32 0.02246 0.02116 0.00256
O33 0.02259 0.19549 -0.18785
O34 0.00455 -0.05583 -0.04159
O35 -0.00609 -0.19830 0.18285
O36 0.00140 0.05909 0.04090

strain zz +1%
b1 4×3×3 -0.13763214 198.16423145 198.02659932
b2 4×3×3 0.37310819 199.59019529 199.96330349
b3 4×3×3 0.82387264 203.14181335 203.96568599
stress 0.5688 0.7675 2.2823 -0.2248 -0.3358 -0.2449
K1 -0.00745 -0.00675 0.00748
K2 0.00930 0.00356 -0.00148
K3 -0.00733 -0.00554 0.00535
K4 -0.00955 -0.00326 0.00736
Tl1 -0.01215 -0.00666 0.00146
Tl2 0.01136 0.00342 -0.00306
Tl3 0.01511 0.00451 -0.00284
Tl4 0.01238 0.00713 -0.00549
Rb1 0.00610 0.00412 0.00056
Rb2 -0.00476 -0.00466 0.00464
Rb3 0.01058 0.00443 -0.00209
Rb4 -0.00598 -0.00880 0.00369
P1 0.00470 0.27414 -0.18529
P2 0.26896 -0.07670 -0.19980
P3 -0.03946 -0.27198 0.22497
P4 -0.26103 0.09329 0.20013
P5 0.04687 0.28031 -0.20294
P6 0.27482 -0.06141 -0.18347
P7 -0.02325 -0.28384 0.20940
P8 -0.26832 0.06201 0.23390
P9 0.02826 0.26860 -0.22373
P10 0.25026 -0.09390 -0.23347
P11 -0.02511 -0.28400 0.20128
P12 -0.26575 0.08990 0.24059
O1 0.01590 -0.05024 0.18374
O2 -0.05125 0.02154 0.16234
O3 0.00076 0.05720 -0.16490
O4 0.04468 -0.03045 -0.19069
O5 -0.02698 0.02740 0.01501
O6 0.01878 -0.02958 0.01498
O7 0.02007 -0.02846 -0.00862
O8 -0.02242 0.03698 -0.01505
O9 -0.00359 -0.26046 0.45815
O10 -0.25359 0.08024 0.46670
O11 0.03078 0.25854 -0.49986
O12 0.24909 -0.08921 -0.48645
O13 0.00052 -0.06076 0.17616
O14 -0.05091 0.02345 0.17028
O15 -0.00206 0.05482 -0.17144
O16 0.05336 -0.01654 -0.15330
O17 -0.01651 0.03189 0.01519
O18 0.01742 -0.02894 0.01975
O19 0.02261 -0.02725 -0.01312
O20 -0.01758 0.03356 -0.00726
O21 -0.03506 -0.26478 0.48263
O22 -0.26168 0.06159 0.45791
O23 0.01463 0.26554 -0.49450
O24 0.24365 -0.06544 -0.51923
O25 0.00940 -0.05261 0.16324
O26 -0.04302 0.03389 0.18780
O27 -0.00817 0.05372 -0.18028
O28 0.04758 -0.02940 -0.17975
O29 -0.01763 0.03524 0.01546
O30 0.02304 -0.03271 0.01643
O31 0.03044 -0.02811 -0.01676
O32 -0.01551 0.03292 -0.01247
O33 -0.03443 -0.26142 0.49074
O34 -0.24304 0.09208 0.50204
O35 0.01443 0.26142 -0.47490
O36 0.23778 -0.09359 -0.50716

strain zz -1%
b1 4×3×3 -0.13701450 198.16423145 198.02721695
b2 4×3×3 0.37406370 199.59019529 199.96425900
b3 4×3×3 0.82262669 203.14181335 203.96444004
stress -0.6014 -0.8223 -2.4265 0.2510 0.3720 0.2679
K1 0.00913 0.00783 -0.00860
K2 -0.01018 -0.00415 0.00250
K3 0.00907 0.00618 -0.00778
K4 0.01107 0.00499 -0.00935
Tl1 0.01339 0.00831 -0.00220
Tl2 -0.01358 -0.00441 0.00470
Tl3 -0.01693 -0.00534 0.00474
Tl4 -0.01354 -0.00756 0.00628
Rb1 -0.00666 -0.00473 0.00130
Rb2 0.00638 0.00530 -0.00536
Rb3 -0.01172 -0.00552 0.00318
Rb4 0.00713 0.00984 -0.00590
P1 0.00296 -0.30135 0.19466
P2 -0.29512 0.08866 0.21306
P3 0.03761 0.30092 -0.24481
P4 0.28804 -0.10770 -0.21071
P5 -0.04645 -0.30604 0.21727
P6 -0.30129 0.07222 0.19420
P7 0.02041 0.31307 -0.22665
P8 0.29786 -0.07495 -0.25215
P9 -0.02770 -0.29635 0.24154
P10 -0.27711 0.11064 0.24860
P11 0.02139 0.31668 -0.21520
P12 0.29485 -0.10360 -0.25810
O1 -0.02371 0.05728 -0.19973
O2 0.05763 -0.02728 -0.17366
O3 0.00669 -0.06774 0.18254
O4 -0.04936 0.03968 0.20788
O5 0.02931 -0.02570 -0.01645
O6 -0.01464 0.03053 -0.01619
O7 -0.02185 0.02742 0.01151
O8 0.01827 -0.03837 0.01574
O9 0.00386 0.28092 -0.48258
O10 0.27611 -0.08479 -0.49374
O11 -0.03581 -0.27975 0.52885
O12 -0.27031 0.09395 0.51304
O13 -0.00700 0.06866 -0.19242
O14 0.05589 -0.02775 -0.18277
O15 0.00947 -0.06255 0.18826
O16 -0.06040 0.02103 0.16658
O17 0.01852 -0.03137 -0.01777
O18 -0.01539 0.03087 -0.02110
O19 -0.02579 0.02355 0.01497
O20 0.01544 -0.03428 0.00877
O21 0.04005 0.28585 -0.51031
O22 0.28400 -0.06585 -0.48527
O23 -0.01800 -0.28838 0.52289
O24 -0.26703 0.07002 0.55165
O25 -0.01513 0.06204 -0.17894
O26 0.04721 -0.04702 -0.20581
O27 0.01129 -0.06221 0.19476
O28 -0.05255 0.03797 0.19442
O29 0.01935 -0.03255 -0.01828
O30 -0.01943 0.03360 -0.01910
O31 -0.03299 0.02304 0.01979
O32 0.01077 -0.03479 0.01503
O33 0.03994 0.28233 -0.52066
O34 0.26372 -0.09711 -0.53094
O35 -0.01785 -0.28364 0.50502
O36 -0.25926 0.09943 0.53876

strain yz +2%
b1 4×3×3 -0.13450215 198.16423145 198.02972930
b2 4×3×3 0.37465471 199.59019529 199.96485000
b3 4×3×3 0.82311507 203.14181335 203.96492842
stress -0.1029 0.1940 -0.5402 2.0252 -0.5183 0.0344
K1 0.01398 0.00581 -0.02158
K2 -0.01929 0.00589 -0.00833
K3 0.01657 -0.00621 0.00456
K4 0.02195 -0.00476 0.00707
Tl1 0.01459 -0.00062 0.01536
Tl2 -0.01418 -0.01404 0.02336
Tl3 -0.01511 -0.01464 0.02264
Tl4 -0.01681 -0.00038 -0.01753
Rb1 -0.02236 -0.01266 0.01559
Rb2 0.02213 0.00673 -0.02014
Rb3 -0.02292 0.00520 -0.00998
Rb4 0.02478 0.00604 -0.02423
P1 -0.15834 -0.14295 0.70439
P2 0.00058 0.29034 -0.27470
P3 0.21145 0.14284 -0.70179
P4 -0.01442 -0.28710 0.32624
P5 -0.22392 -0.18715 0.70337
P6 -0.02492 0.32020 -0.25680
P7 0.17826 0.15145 -0.71447
P8 0.03843 -0.32513 0.26331
P9 -0.20170 -0.13647 0.71557
P10 0.04298 0.27984 -0.32596
P11 0.16861 0.10241 -0.69967
P12 -0.01632 -0.24748 0.32493
O1 -0.09967 0.16890 -0.22271
O2 -0.12161 0.07753 0.07814
O3 0.09255 -0.19202 0.25017
O4 0.10896 -0.09373 -0.08372
O5 0.02026 0.05289 0.12282
O6 -0.02052 0.02198 -0.00570
O7 0.00401 0.00149 -0.12164
O8 0.01880 -0.01477 0.00488
O9 0.00241 0.51907 -0.63249
O10 -0.12231 0.14949 0.17998
O11 -0.04070 -0.49992 0.64763
O12 0.13550 -0.16463 -0.22569
O13 -0.09609 0.18741 -0.25952
O14 -0.12312 0.06541 0.08053
O15 0.09726 -0.18401 0.24464
O16 0.11950 -0.05986 -0.06586
O17 0.00631 0.02367 0.11940
O18 -0.00943 0.02962 -0.00101
O19 -0.00645 -0.02265 -0.12012
O20 0.01781 -0.02289 0.00034
O21 0.05032 0.51926 -0.65262
O22 -0.09942 0.13772 0.15638
O23 -0.01511 -0.51138 0.65387
O24 0.08921 -0.14038 -0.16427
O25 -0.10489 0.19226 -0.23539
O26 -0.11047 0.10286 0.09005
O27 0.08296 -0.17757 0.22272
O28 0.10982 -0.11577 -0.09654
O29 0.01193 0.02705 0.11950
O30 -0.03367 0.01115 -0.00635
O31 -0.00983 -0.02585 -0.12367
O32 0.02459 -0.00920 0.00947
O33 0.04988 0.50646 -0.65693
O34 -0.13834 0.16985 0.24102
O35 -0.02092 -0.50036 0.62982
O36 0.12652 -0.16627 -0.22837

strain yz -2%
b1 4×3×3 -0.14026835 198.16423145 198.02396310
b2 4×3×3 0.37251217 199.59019529 199.96270746
b3 4×3×3 0.82353306 203.14181335 203.96534641
stress 0.0796 -0.2927 0.4116 -2.0029 0.5215 -0.0172
K1 -0.01283 -0.00516 0.02380
K2 0.01941 -0.00435 0.00458
K3 -0.01570 0.00464 -0.00205
K4 -0.02153 0.00402 -0.00340
Tl1 -0.01372 0.00004 -0.01223
Tl2 0.01266 0.01375 -0.02393
Tl3 0.01386 0.01445 -0.02241
Tl4 0.01624 0.00271 0.01455
Rb1 0.02228 0.01271 -0.01764
Rb2 -0.02124 -0.00632 0.02350
Rb3 0.02293 -0.00334 0.00579
Rb4 -0.02408 -0.00521 0.02636
P1 0.16686 0.08279 -0.67302
P2 -0.01939 -0.29573 0.25122
P3 -0.21534 -0.08676 0.66651
P4 0.03587 0.29016 -0.29851
P5 0.22523 0.13095 -0.66852
P6 0.00539 -0.32594 0.22666
P7 -0.18372 -0.09413 0.67987
P8 -0.01777 0.32840 -0.23242
P9 0.20229 0.07877 -0.68067
P10 -0.06449 -0.27943 0.30379
P11 -0.17365 -0.04025 0.66850
P12 0.03729 0.25065 -0.30533
O1 0.08646 -0.15564 0.20298
O2 0.13268 -0.07829 -0.08589
O3 -0.07817 0.17275 -0.22543
O4 -0.11789 0.09751 0.09704
O5 -0.01839 -0.05423 -0.12212
O6 0.02567 -0.02107 0.00697
O7 -0.00560 0.00037 0.12260
O8 -0.02440 0.01331 -0.00649
O9 -0.00232 -0.48123 0.58011
O10 0.12584 -0.15112 -0.18320
O11 0.03441 0.46605 -0.59598
O12 -0.13955 0.16633 0.22820
O13 0.08271 -0.17091 0.23793
O14 0.13285 -0.06314 -0.08763
O15 -0.08306 0.16796 -0.22275
O16 -0.13138 0.05825 0.07237
O17 -0.00427 -0.02608 -0.12062
O18 0.01257 -0.02837 0.00219
O19 0.00348 0.02166 0.11922
O20 -0.02090 0.02269 -0.00140
O21 -0.04330 -0.48195 0.59846
O22 0.10211 -0.14055 -0.16098
O23 0.01149 0.47433 -0.60182
O24 -0.08972 0.14209 0.16545
O25 0.09204 -0.17379 0.21238
O26 0.11965 -0.11313 -0.10661
O27 -0.07413 0.16257 -0.20328
O28 -0.11862 0.12222 0.10985
O29 -0.00969 -0.02746 -0.12150
O30 0.03861 -0.00990 0.00651
O31 0.00786 0.02413 0.12385
O32 -0.03028 0.00690 -0.01006
O33 -0.04300 -0.47047 0.60248
O34 0.14190 -0.17218 -0.24504
O35 0.01683 0.46430 -0.57518
O36 -0.12928 0.16866 0.23237

strain xz +2%
b1 4×3×3 -0.13533053 198.16423145 198.02890092
b2 4×3×3 0.37577634 199.59019529 199.96597164
b3 4×3×3 0.82158235 203.14181335 203.96339570
stress 0.1784 0.0278 -0.7478 -0.5213 1.5888 -0.0895
K1 0.00912 0.01739 -0.00392
K2 -0.01870 -0.01307 0.02134
K3 0.01564 0.01269 -0.02611
K4 0.01746 0.01753 -0.02726
Tl1 0.01902 0.00955 -0.02198
Tl2 -0.01484 -0.01466 -0.00283
Tl3 -0.01018 -0.02181 -0.00066
Tl4 -0.02433 -0.01286 0.02229
Rb1 -0.01496 -0.02607 0.00445
Rb2 0.01911 0.02379 0.00079
Rb3 -0.02399 -0.01932 0.02837
Rb4 0.01234 0.03402 -0.00403
P1 0.21805 -0.11488 -0.06053
P2 -0.22892 -0.01915 0.63180
P3 -0.23868 0.15209 0.01999
P4 0.18985 0.01666 -0.65659
P5 0.22432 -0.17643 -0.00647
P6 -0.27463 -0.06466 0.64962
P7 -0.21575 0.13643 0.05533
P8 0.15727 0.04882 -0.65084
P9 0.22588 -0.14949 -0.01932
P10 -0.13271 -0.00019 0.65076
P11 -0.21251 0.13904 0.03269
P12 0.11421 0.00085 -0.64172
O1 0.02911 -0.08796 0.02062
O2 0.09537 -0.13129 -0.22008
O3 0.00801 0.08627 0.00850
O4 -0.09179 0.11275 0.20501
O5 0.02998 -0.00859 0.03910
O6 0.04284 0.00565 0.13125
O7 -0.00394 0.02754 -0.04616
O8 -0.01352 -0.01468 -0.13319
O9 0.10964 -0.00795 -0.00804
O10 0.47947 -0.12013 -0.60234
O11 -0.11463 -0.01350 0.04457
O12 -0.45161 0.12492 0.60858
O13 -0.00743 -0.09281 0.00178
O14 0.09054 -0.12155 -0.21528
O15 -0.01373 0.09403 -0.00932
O16 -0.10393 0.12881 0.23233
O17 0.00845 -0.02645 0.05596
O18 0.06538 0.01884 0.12947
O19 -0.01145 0.02471 -0.04196
O20 0.01145 0.00035 -0.13116
O21 0.11162 0.02810 -0.06307
O22 0.49873 -0.09022 -0.62579
O23 -0.11138 0.00429 0.01566
O24 -0.44310 0.08775 0.60581
O25 0.00547 -0.08836 0.00948
O26 0.08862 -0.12441 -0.20408
O27 -0.02457 0.07412 0.00141
O28 -0.10383 0.12417 0.21142
O29 0.00643 -0.02231 0.04838
O30 -0.02681 0.00490 0.12598
O31 -0.01836 0.01638 -0.03269
O32 0.04167 0.00072 -0.12706
O33 0.11333 0.02216 -0.05303
O34 0.43551 -0.12291 -0.60311
O35 -0.11358 -0.01404 0.03606
O36 -0.42999 0.12443 0.58981

strain xz -2%
b1 4×3×3 -0.13938669 198.16423145 198.02484477
b2 4×3×3 0.37133142 199.59019529 199.96152671
b3 4×3×3 0.82498497 203.14181335 203.96679832
stress -0.2285 -0.0536 0.6670 0.5184 -1.5736 0.1238
K1 -0.00954 -0.01620 0.00463
K2 0.01822 0.01228 -0.02094
K3 -0.01440 -0.01219 0.02506
K4 -0.01661 -0.01592 0.02677
Tl1 -0.01778 -0.00798 0.02162
Tl2 0.01477 0.01293 0.00284
Tl3 0.01073 0.02032 0.00066
Tl4 0.02382 0.01261 -0.02197
Rb1 0.01678 0.02512 -0.00395
Rb2 -0.02056 -0.02262 0.00004
Rb3 0.02281 0.01887 -0.02869
Rb4 -0.01389 -0.03245 0.00363
P1 -0.22526 0.11406 0.04268
P2 0.18433 0.03738 -0.59254
P3 0.25128 -0.14691 -0.00115
P4 -0.14892 -0.03752 0.62447
P5 -0.23950 0.17432 -0.01772
P6 0.22788 0.08124 -0.61108
P7 0.22910 -0.13304 -0.03595
P8 -0.11801 -0.06683 0.61697
P9 -0.23889 0.14700 0.00443
P10 0.09388 0.02280 -0.61794
P11 0.22200 -0.13395 -0.01573
P12 -0.07600 -0.02072 0.60911
O1 -0.02752 0.09030 -0.02658
O2 -0.08917 0.12287 0.20979
O3 -0.01233 -0.09104 -0.00475
O4 0.08849 -0.10318 -0.19494
O5 -0.02767 0.01168 -0.03762
O6 -0.04139 -0.00216 -0.12980
O7 0.00027 -0.02921 0.04615
O8 0.01167 0.01159 0.13159
O9 -0.11526 0.00712 0.01256
O10 -0.44423 0.10881 0.55267
O11 0.11818 0.01353 -0.04598
O12 0.42134 -0.11319 -0.56456
O13 0.01571 0.09498 -0.00166
O14 -0.08605 0.11549 0.20658
O15 0.00897 -0.09678 0.01214
O16 0.09708 -0.12090 -0.21967
O17 -0.00459 0.02768 -0.05505
O18 -0.06609 -0.01518 -0.12808
O19 0.00707 -0.02936 0.04106
O20 -0.01005 -0.00261 0.12914
O21 -0.11510 -0.02876 0.06393
O22 -0.46160 0.07975 0.57284
O23 0.11457 -0.00508 -0.01908
O24 0.41392 -0.07934 -0.55975
O25 -0.00048 0.09301 -0.01425
O26 -0.08619 0.11123 0.19236
O27 0.01915 -0.07613 0.00127
O28 0.10107 -0.11445 -0.20092
O29 -0.00288 0.02607 -0.04772
O30 0.02836 -0.00167 -0.12596
O31 0.01531 -0.02272 0.03264
O32 -0.04228 -0.00498 0.12653
O33 -0.11644 -0.02205 0.05290
O34 -0.40817 0.11193 0.55992
O35 0.11713 0.01354 -0.03694
O36 0.40301 -0.11336 -0.54607

strain xy +2%
b1 4×3×3 -0.13973845 198.16423145 198.02449300
b2 4×3×3 0.37423872 199.59019529 199.96443401
b3 4×3×3 0.82436365 203.14181335 203.96617700
stress 0.1596 0.7972 -0.5251 0.0251 -0.1151 1.3420
K1 -0.01655 0.00178 0.01710
K2 0.01362 0.00577 -0.01007
K3 -0.01289 -0.01236 0.01390
K4 -0.01063 -0.00554 0.01435
Tl1 -0.00325 -0.00462 0.01063
Tl2 0.00325 0.00130 -0.02828
Tl3 0.00310 0.00537 -0.03099
Tl4 0.00139 0.00543 -0.00790
Rb1 0.02957 -0.00280 -0.03019
Rb2 -0.03358 0.00657 0.02585
Rb3 0.02406 0.01993 -0.01900
Rb4 -0.02683 0.00173 0.02981
P1 -0.40012 -0.41684 -0.14640
P2 -0.31132 0.09554 0.01638
P3 0.36261 0.44727 0.16831
P4 0.29111 -0.13399 -0.02553
P5 -0.32427 -0.43135 -0.18206
P6 -0.33564 0.08309 -0.00642
P7 0.32494 0.43424 0.14756
P8 0.29938 -0.11727 0.02577
P9 -0.42142 -0.42108 -0.16536
P10 -0.28047 0.13809 0.03753
P11 0.42844 0.42605 0.15074
P12 0.27818 -0.11617 -0.01909
O1 0.02003 -0.07601 -0.04508
O2 -0.03626 -0.22214 -0.12225
O3 0.00519 0.06790 0.04609
O4 0.04614 0.21666 0.11615
O5 0.35897 0.54754 -0.00715
O6 0.22018 0.15440 -0.00989
O7 -0.41835 -0.56825 0.02396
O8 -0.19179 -0.14572 0.01455
O9 -0.06273 -0.04017 -0.01055
O10 0.09008 -0.04438 -0.11218
O11 0.05457 0.05548 -0.01091
O12 -0.10704 0.05478 0.12679
O13 -0.01978 -0.06578 -0.05231
O14 -0.02775 -0.20584 -0.12594
O15 0.02298 0.07008 0.05201
O16 0.02887 0.22893 0.12488
O17 0.41488 0.56092 -0.02139
O18 0.25813 0.15837 -0.00427
O19 -0.39370 -0.55577 0.01979
O20 -0.21850 -0.15405 0.01849
O21 -0.05773 -0.06473 0.02040
O22 0.08713 -0.04504 -0.09520
O23 0.05218 0.03033 0.00715
O24 -0.05113 0.03213 0.08200
O25 0.01596 -0.05806 -0.05146
O26 -0.05177 -0.23792 -0.11732
O27 -0.03090 0.08286 0.03085
O28 0.05071 0.22888 0.11279
O29 0.39042 0.55151 -0.01017
O30 0.18680 0.14646 -0.02221
O31 -0.35294 -0.54577 0.01535
O32 -0.19349 -0.15217 0.01809
O33 -0.06090 -0.05721 0.01808
O34 0.10197 -0.04992 -0.12852
O35 0.06251 0.05018 -0.00283
O36 -0.07564 0.04140 0.11554

strain xy -2%
b1 4×3×3 -0.13506648 198.16423145 198.02916498
b2 4×3×3 0.37289287 199.59019529 199.96308816
b3 4×3×3 0.82221829 203.14181335 203.96403165
stress -0.1952 -0.8663 0.4998 -0.0267 0.0980 -1.3755
K1 0.01779 -0.00114 -0.01628
K2 -0.01510 -0.00828 0.00889
K3 0.01567 0.01477 -0.01361
K4 0.01294 0.00902 -0.01326
Tl1 0.00542 0.00755 -0.00923
Tl2 -0.00470 -0.00166 0.02802
Tl3 -0.00380 -0.00613 0.03133
Tl4 -0.00316 -0.00681 0.00638
Rb1 -0.02944 0.00317 0.03055
Rb2 0.03395 -0.00686 -0.02465
Rb3 -0.02655 -0.02326 0.01714
Rb4 0.02724 -0.00130 -0.02990
P1 0.41839 0.46182 0.14047
P2 0.30624 -0.10330 -0.02093
P3 -0.37985 -0.48878 -0.16168
P4 -0.28270 0.14313 0.03274
P5 0.33916 0.47511 0.17464
P6 0.33340 -0.09069 -0.00060
P7 -0.33760 -0.47481 -0.14182
P8 -0.29388 0.12230 -0.01561
P9 0.43899 0.46797 0.15939
P10 0.27112 -0.14568 -0.04382
P11 -0.44855 -0.47032 -0.14388
P12 -0.27004 0.12339 0.02424
O1 -0.01452 0.07637 0.04147
O2 0.04709 0.22850 0.12319
O3 -0.00884 -0.07118 -0.04057
O4 -0.05473 -0.22330 -0.11708
O5 -0.38140 -0.59330 0.00603
O6 -0.22338 -0.15689 0.00738
O7 0.44672 0.61988 -0.02462
O8 0.19235 0.14813 -0.01247
O9 0.05925 0.03903 0.01271
O10 -0.09048 0.04595 0.11263
O11 -0.05375 -0.05348 0.00859
O12 0.10804 -0.05755 -0.12884
O13 0.02408 0.06548 0.05039
O14 0.03571 0.21424 0.12843
O15 -0.02630 -0.07076 -0.04804
O16 -0.03992 -0.23696 -0.12451
O17 -0.44276 -0.61239 0.02164
O18 -0.26479 -0.15932 0.00128
O19 0.41637 0.60131 -0.02074
O20 0.22546 0.15722 -0.01588
O21 0.05678 0.06235 -0.01889
O22 -0.08887 0.04537 0.09516
O23 -0.05099 -0.02844 -0.00989
O24 0.05235 -0.03348 -0.08462
O25 -0.00893 0.06048 0.04585
O26 0.06122 0.24143 0.11557
O27 0.02089 -0.08291 -0.02886
O28 -0.06072 -0.23468 -0.11167
O29 -0.41485 -0.59784 0.00874
O30 -0.18817 -0.14911 0.01900
O31 0.37408 0.58682 -0.01428
O32 0.19641 0.15468 -0.01572
O33 0.05996 0.05566 -0.01812
O34 -0.10363 0.05305 0.13069
O35 -0.06134 -0.05020 0.00400
O36 0.07674 -0.04337 -0.11650
```

A change of one cycle is a polarisation of one electron's charge times that vector over the volume. For the strain yy the phases change by 0.00228, 0.00405, -0.00075 over 2%. Multiplying by the unstrained vectors, dividing by 929.85 Å³ and by the strain, and taking 1 e/Å² as 16.022 C/m² gives 0.016, 0.036, -0.008 C/m² along x, y and z. Here and below a 3×6 matrix has the polarisation along x, y and z as rows and the strains xx, yy, zz, yz, xz and xy as columns. With the atoms held, and averaged over the symmetry, the piezoelectric tensor e in C/m² is:

```
-0.018   0.016  -0.003   0.019   0.013  -0.014
-0.027   0.036  -0.008   0.009   0.019   0.007
 0.012  -0.008   0.013  -0.002  -0.017   0.011
```

Real atoms don't stay put. The strain's forces on them, Λ, shift them by Φ⁻¹Λ, where Φ is the force constants, and the Born charges turn those shifts into a polarisation. The shifts, in Å for a strain of 1, are the following for one atom of each site, along x, y and z:

| Site | xx | yy | zz | yz | xz | xy |
| --- | --- | --- | --- | --- | --- | --- |
| K1 | 0.33 -1.19 0.17 | 0.08 0.53 0.18 | 0.06 -0.42 0.48 | 0.10 -0.22 -0.32 | 0.17 0.56 -0.20 | -0.79 0.63 0.05 |
| K2 | -0.77 0.16 -0.14 | 0.71 -1.26 0.08 | 0.85 0.17 0.28 | -1.25 0.20 -0.26 | -0.10 -0.25 0.60 | 0.06 0.07 -0.49 |
| K3 | 0.21 -0.38 0.39 | -0.77 0.69 -0.07 | -0.15 -0.22 -0.34 | 0.97 -0.32 -0.12 | 0.03 0.43 -0.45 | -0.42 -0.56 0.62 |
| K4 | 0.37 -0.38 0.80 | -0.71 1.40 -0.11 | -0.91 -0.21 -0.39 | 1.12 -0.09 0.33 | -0.05 0.22 -0.26 | 0.06 0.00 0.56 |
| Tl1 | -0.07 -0.46 0.47 | -0.70 1.05 -0.14 | -0.33 -0.19 -0.03 | 0.71 -0.17 -0.31 | 0.28 0.43 -0.28 | -0.32 -0.31 0.30 |
| Tl2 | 0.01 0.77 -0.34 | 0.06 -0.39 -0.57 | -0.01 -0.17 0.09 | -0.22 0.07 0.20 | -0.42 -0.64 0.59 | 0.69 -0.18 -0.85 |
| Tl3 | 0.30 0.38 0.08 | 0.15 -0.04 -0.54 | 0.44 -0.07 -0.60 | -0.09 -0.08 0.27 | 0.24 -0.70 0.47 | 0.33 -0.24 -0.24 |
| Tl4 | 0.06 0.48 -0.77 | 0.57 -1.83 0.06 | 0.13 -0.32 -0.45 | -0.73 -0.04 0.03 | -0.35 -0.46 0.28 | 0.40 0.46 -0.10 |
| Rb1 | -0.75 0.90 -0.72 | -0.15 -0.43 -0.04 | 0.29 0.09 0.48 | -0.26 0.19 0.33 | -0.51 -1.04 -0.13 | 0.55 -0.48 -0.53 |
| Rb2 | 1.17 -1.32 0.87 | 0.30 0.75 0.02 | 0.10 -0.08 -0.68 | 0.53 -0.33 -0.54 | 1.33 1.28 -0.18 | -1.18 0.38 1.05 |
| Rb3 | -0.06 0.49 -0.59 | 0.84 -1.64 -0.04 | 0.53 0.13 0.21 | -1.00 0.13 -0.09 | -0.20 -0.61 0.54 | 0.29 0.45 -0.51 |
| Rb4 | 1.23 -1.15 0.44 | 0.23 0.36 0.19 | -0.22 -0.69 -0.49 | 0.59 -0.40 -0.43 | 0.65 1.34 0.13 | -0.56 0.57 0.57 |
| P1 | 0.48 0.43 -0.12 | 0.24 0.98 0.09 | -0.38 -0.50 0.61 | 0.39 1.13 -0.05 | 0.03 0.04 0.11 | 0.08 0.34 -0.11 |
| P2 | 0.82 -0.36 0.19 | 0.05 0.09 -0.22 | -0.09 -0.26 0.69 | -0.62 0.00 0.02 | 0.96 -0.20 0.16 | -0.04 0.26 -0.43 |
| P3 | -0.28 -0.59 0.55 | 0.01 -1.02 -0.72 | 0.45 0.64 -1.45 | -0.13 -1.11 -0.02 | 0.33 0.11 -0.49 | -0.41 -0.60 0.62 |
| P4 | -1.14 0.48 0.16 | -0.03 -0.23 -0.16 | 0.54 0.03 -1.17 | 0.35 0.10 -0.28 | -0.76 0.04 -0.20 | -0.31 -0.20 0.47 |
| P5 | 0.47 0.34 -0.32 | -0.34 1.03 0.60 | -0.49 -0.18 0.93 | 0.35 0.96 -0.18 | 0.12 0.02 0.23 | -0.14 0.27 -0.01 |
| P6 | 1.55 -0.11 0.06 | 0.23 0.38 -0.46 | -0.36 0.26 0.42 | -0.15 0.22 0.46 | 1.29 0.03 -0.11 | -0.08 -0.18 -0.22 |
| P7 | -0.28 -0.04 0.30 | 0.23 -1.16 -0.27 | 0.47 0.41 -0.82 | -0.22 -0.82 0.31 | -0.17 0.01 -0.26 | 0.16 -0.51 0.08 |
| P8 | -1.71 0.45 -0.34 | -0.17 -0.11 0.41 | 0.31 0.15 -0.50 | 0.29 -0.17 -0.29 | -1.26 0.08 -0.09 | 0.06 0.01 0.33 |
| P9 | -0.15 0.29 -0.68 | 0.28 0.94 0.40 | -0.68 -0.89 1.43 | 0.28 0.97 -0.12 | -0.35 -0.14 0.28 | 0.55 0.79 -0.67 |
| P10 | 1.45 -0.15 -0.24 | 0.19 0.33 0.40 | -0.51 0.13 1.29 | -0.10 0.05 0.35 | 0.97 0.17 0.02 | 0.35 0.07 -0.46 |
| P11 | -0.33 -0.26 0.21 | -0.51 -0.81 0.10 | 0.24 0.43 -0.32 | -0.71 -0.97 0.12 | -0.09 -0.09 0.04 | -0.01 -0.27 -0.04 |
| P12 | -1.29 -0.04 0.10 | -0.21 -0.14 0.02 | 0.33 0.20 -0.93 | 0.17 -0.06 -0.14 | -1.25 -0.12 0.05 | -0.01 -0.18 0.43 |
| O1 | -1.22 0.20 0.49 | -0.02 -0.50 0.20 | -0.31 -0.47 0.08 | 0.53 1.01 -0.42 | -0.37 -0.31 0.08 | 0.19 0.17 0.23 |
| O2 | -0.47 -0.20 0.52 | -0.34 -1.21 -0.33 | -0.18 -0.12 -0.12 | -0.72 -0.39 -0.03 | 1.06 -0.07 -0.65 | -0.09 -0.24 0.14 |
| O3 | 1.38 -0.11 -0.05 | 0.27 0.51 -1.02 | 0.40 0.45 -0.93 | -0.38 -0.90 0.67 | 0.69 0.34 -0.17 | -0.42 -0.15 0.26 |
| O4 | 0.45 0.30 -0.32 | 0.50 1.10 -0.36 | 0.41 0.05 -0.58 | 0.75 0.40 -0.26 | -1.00 0.03 0.23 | -0.29 0.23 0.12 |
| O5 | 1.36 0.23 -0.76 | -1.33 2.77 0.65 | -1.20 0.16 1.39 | 0.73 0.77 0.54 | 0.22 -0.02 -0.02 | 0.49 0.62 -0.06 |
| O6 | 2.35 -1.21 0.45 | 0.04 0.07 -0.31 | -0.04 -0.75 1.02 | -0.62 -0.02 -0.30 | 0.91 0.15 0.96 | 0.03 1.24 -0.72 |
| O7 | -1.08 -0.21 0.68 | 0.42 -2.56 0.20 | 0.64 0.21 -0.63 | -1.02 -0.74 -0.30 | 0.06 -0.16 0.32 | -0.82 -0.52 0.00 |
| O8 | -2.62 1.31 0.58 | -0.04 0.03 -0.48 | 0.52 0.70 -2.17 | 0.32 0.35 0.23 | -0.69 -0.46 -1.14 | -0.39 -1.32 0.97 |
| O9 | 1.28 0.61 -0.04 | 1.29 -0.11 -0.10 | -0.67 -1.06 1.36 | 0.06 1.68 -0.52 | 1.28 0.19 0.20 | -0.21 0.31 -0.13 |
| O10 | -0.16 0.72 -0.19 | 0.28 0.33 -0.09 | -0.34 -0.44 1.68 | -0.42 0.87 0.21 | 1.34 -0.87 -0.24 | 0.22 0.03 -0.38 |
| O11 | -0.93 -1.11 0.19 | -1.14 -0.10 -0.69 | 0.55 1.48 -2.03 | 0.48 -1.90 0.34 | -0.54 0.19 -0.43 | -0.25 -1.01 0.30 |
| O12 | -0.79 -0.58 0.16 | 0.02 -1.02 0.00 | 1.35 -0.08 -1.77 | -0.06 -0.95 -0.58 | -1.00 0.36 0.35 | -0.77 0.33 0.23 |
| O13 | -1.11 0.54 0.33 | -0.43 -0.51 0.35 | -0.42 -0.38 0.11 | 0.58 1.06 -0.58 | -0.28 -0.06 0.03 | -0.06 -0.12 0.08 |
| O14 | -0.15 0.02 0.60 | -0.21 -1.01 -0.12 | -0.28 0.16 0.21 | -0.52 -0.22 0.58 | 0.87 0.18 -0.49 | 0.21 -0.54 -0.29 |
| O15 | 1.33 -0.12 -0.36 | 0.38 0.58 -0.08 | 0.41 0.50 -0.02 | -0.42 -0.88 0.72 | 0.22 0.15 -0.21 | 0.08 -0.01 -0.05 |
| O16 | 0.27 0.10 -0.63 | 0.23 1.17 0.35 | 0.42 0.12 0.06 | 0.55 0.25 -0.37 | -0.87 -0.13 0.45 | -0.22 0.45 0.24 |
| O17 | 0.53 0.29 -1.18 | -0.72 2.77 0.47 | -0.84 -0.86 3.07 | 0.46 0.86 0.52 | -0.40 -0.11 0.40 | 1.18 1.19 -1.69 |
| O18 | 3.10 -1.01 -0.65 | 0.22 0.44 -0.39 | -0.34 -0.17 1.16 | -0.10 0.04 0.00 | 1.32 0.00 0.31 | -0.04 1.15 -0.47 |
| O19 | -0.67 -0.73 1.34 | 1.02 -2.83 -0.58 | 0.90 0.43 -2.36 | -0.30 -1.02 -0.67 | 0.52 0.02 -0.67 | -1.19 -0.88 1.32 |
| O20 | -3.29 1.60 0.30 | -0.16 -0.19 0.54 | 0.24 0.85 -1.12 | 0.27 0.03 0.05 | -1.24 0.02 -0.50 | 0.06 -1.40 0.71 |
| O21 | 0.75 0.53 -0.20 | 0.41 -0.04 0.48 | -0.62 -0.47 1.83 | -0.13 1.58 -0.62 | 0.92 0.19 0.31 | -0.53 0.15 -0.06 |
| O22 | 1.32 1.14 0.22 | 0.27 1.05 -0.55 | -0.91 0.65 1.11 | 0.20 1.35 0.73 | 2.00 -0.04 -0.45 | 0.11 -1.22 -0.06 |
| O23 | -0.80 -0.17 0.23 | -0.61 -0.41 -0.32 | 0.63 0.79 -1.68 | 0.32 -1.32 0.81 | -1.15 -0.18 -0.39 | 0.49 -0.57 0.02 |
| O24 | -1.64 -0.65 -0.53 | -0.46 -0.51 0.31 | 0.82 -0.05 -1.34 | 0.01 -1.29 -0.46 | -2.11 0.29 0.14 | -0.22 0.92 0.13 |
| O25 | -1.74 0.11 -0.33 | -0.06 -0.46 0.74 | -0.50 -0.28 0.72 | 0.44 0.92 -0.45 | -0.67 -0.28 -0.09 | 0.55 0.15 -0.19 |
| O26 | -0.22 0.10 0.27 | -0.49 -1.00 0.76 | -0.25 0.06 0.91 | -0.73 -0.15 0.42 | 0.97 0.12 -0.21 | 0.27 -0.37 -0.18 |
| O27 | 1.27 -0.34 -0.26 | -0.13 0.48 -0.39 | 0.31 0.46 -0.14 | -0.83 -1.07 0.22 | 0.29 0.16 0.20 | -0.16 -0.10 -0.31 |
| O28 | -0.06 -0.10 -0.69 | 0.53 1.15 -0.10 | 0.08 0.12 -0.04 | 0.56 0.23 -0.30 | -1.22 -0.16 0.49 | 0.15 0.32 -0.18 |
| O29 | 0.91 0.57 -0.57 | -0.78 2.79 0.15 | -0.78 -0.31 1.48 | 0.52 1.03 0.66 | -0.19 0.17 -0.09 | 0.92 0.59 -0.43 |
| O30 | 2.95 -1.07 -0.68 | 0.20 -0.02 0.47 | -0.48 -0.33 2.23 | -0.07 -0.38 -0.32 | 0.89 0.48 0.55 | 0.40 1.14 -0.95 |
| O31 | -0.91 -0.06 0.57 | 1.26 -2.92 -0.07 | 1.12 0.11 -1.31 | -0.57 -0.63 -0.57 | -0.18 0.02 0.06 | -0.46 -0.86 0.26 |
| O32 | -2.82 0.72 0.31 | -0.22 0.19 0.41 | 0.29 0.46 -1.56 | 0.17 0.22 0.54 | -1.18 -0.38 -0.24 | -0.04 -1.11 0.78 |
| O33 | 0.17 0.65 -0.45 | 1.44 -0.22 0.24 | -1.37 -2.10 1.73 | -0.08 1.64 -0.53 | 0.41 -0.07 0.30 | 0.67 1.33 -0.25 |
| O34 | 1.23 0.89 -0.19 | 0.30 1.19 0.32 | -1.36 0.25 1.92 | 0.50 1.25 0.75 | 1.49 -0.03 -0.38 | 0.83 -0.46 -0.22 |
| O35 | -0.76 -0.51 0.07 | -1.75 0.31 0.31 | 0.21 0.82 -1.20 | -0.45 -1.66 0.51 | -1.15 -0.41 -0.16 | 0.36 -0.07 0.07 |
| O36 | -0.83 -1.20 0.23 | -0.76 -0.76 -0.17 | 0.94 0.56 -1.81 | -0.41 -1.25 -0.49 | -2.06 0.17 0.27 | -0.34 0.02 0.34 |

They add this to e, in C/m²:

```
 0.104   0.034   0.025   0.024   0.066  -0.033
-0.042  -0.031  -0.068  -0.031   0.040   0.027
 0.037  -0.029  -0.129  -0.039   0.059   0.054
```

So the whole tensor is:

```
 0.086   0.050   0.022   0.043   0.079  -0.047
-0.069   0.005  -0.075  -0.022   0.059   0.034
 0.049  -0.037  -0.116  -0.041   0.042   0.065
```

Its largest entry has a size of 0.12 ± 0.01 C/m². Worked out again, it changes by 0.001 with every frequency raised by 0.08%, as the tests moved the first frozen mode, with its noise added in quadrature.

The same shifts lower the elastic constants by ΛᵀΦ⁻¹Λ/V, from a mean of 245.3 GPa for C₁₁, C₂₂ and C₃₃ with the atoms held to 54.8. At zero field, in GPa, they are:

```
50.9  23.1  27.6  -8.0   9.8  -6.5
23.1  61.9  26.1  12.3  -1.9  -6.9
27.6  26.1  51.6   2.3   3.4   1.0
-8.0  12.3   2.3  20.8  -5.5   2.6
 9.8  -1.9   3.4  -5.5  16.3  -4.4
-6.5  -6.9   1.0   2.6  -4.4  17.6
```

The response to a stress is d = e C⁻¹, in pC/N:

```
 2.04  -0.55  -0.88   4.75   4.87  -1.57
-2.84   3.14  -1.90  -2.67   6.32   4.22
 2.99   1.41  -4.87  -1.10   3.36   6.66
```

Over all directions, the largest longitudinal coefficient, the charge on two faces for a force across them, is 6.2 ± 0.2 pC/N, along (0.34, -0.42, -0.84). Worked out again, it changes by 0.19 with every frequency raised by 0.08%, as the tests moved the first frozen mode, with its noise added in quadrature; by 0.01 with the Born charges raised by the program's estimate of their error. In quadrature those give 0.19. The strained cells' mesh, cutoff and step weren't tested, and aren't in these error bars. In Kelvin's form, which doubles the shear constants, the lowest eigenvalue of the elastic constants is 14.6 GPa.

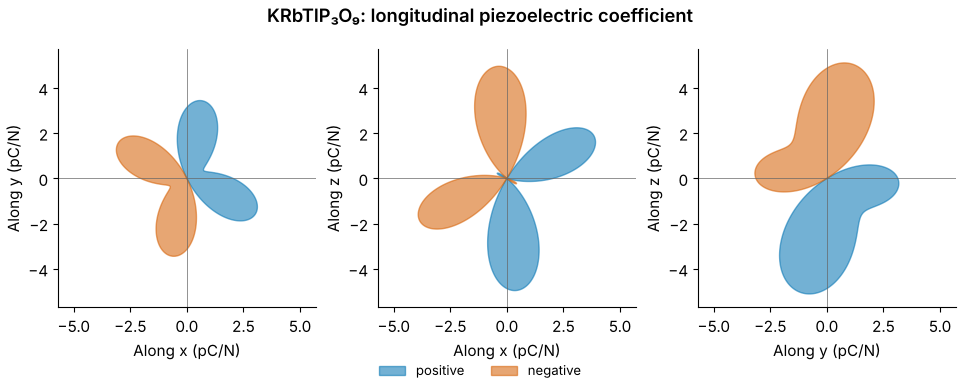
The longitudinal piezoelectric coefficient of ordering F1-1250 (P1) in the three Cartesian planes. The distance from the centre is its size along that direction, and the colour its sign. A plane that looks empty has almost none.

#### Polarisation

The point group 1 is polar. A polarisation has a meaning only against a non-polar reference, and the nearest centrosymmetric arrangement that was found in this cell needs an atom to move by 3.10 Å, so none is given.

#### Second harmonics

Third-order perturbation theory in r²SCAN gives the electrons' static second-order susceptibility, half of which is the second-harmonic tensor. In pm/V, with the harmonic's polarisation as rows and the pump's pairs xx, yy, zz, yz, xz and xy as columns, it returned the susceptibility:

```
 0.8900  -0.2619   0.4951  -0.6461  -0.5380   0.5332
 0.5332  -1.1934   0.0934  -0.3171  -0.6461  -0.2619
-0.5380  -0.3171  -0.2457   0.0934   0.4951  -0.6461
```

Halved and averaged over the symmetry, that is:

```
 0.445  -0.131   0.248  -0.323  -0.269   0.267
 0.267  -0.597   0.047  -0.159  -0.323  -0.131
-0.269  -0.159  -0.123   0.047   0.248  -0.323
```

The largest static second-harmonic coefficient is d₂₂ = -0.5967 ± 0.0004 pm/V, and the root mean square for a powder is 0.524. That error bar is the program's own estimate, and leaves out the cutoff and the relaxation's tolerance, which can matter more. These are the limits at long wavelength. The indices' dispersion, which decides whether the phases can be matched, isn't included.

### Ordering F1-287 (P1)

#### Strained cells

The point group 1 has no inversion centre, so a strain can polarise the crystal. The relaxed cell was strained in each of the six ways, in both senses, with the atoms held at their fractional places. Each cell gave its polarisation as a Berry phase, its stress and its forces, in r²SCAN+rVV10 in our DFT code, on a mesh of 4×3×3 k-points. Shears are engineering strains, and a positive stress is a tension. The phases are along the cell's three vectors, in cycles, and only their changes mean anything. For each cell our DFT code printed the axis, the mesh, and the electronic, ionic and total phases, and returned the stress in GPa, as xx, yy, zz, yz, xz and xy, and the forces in eV/Å:

```
strain xx +1%
b1 4×3×3 -0.35190954 202.27392353 201.92201399
b2 4×3×3 0.94642168 199.05495280 200.00137448
b3 4×3×3 -0.64422471 196.69906192 196.05483721
stress 2.5962 0.4550 0.5651 -0.0439 0.0933 0.0824
Tl1 -0.00069 0.00521 0.00108
Tl2 -0.00625 0.00267 0.00531
Tl3 0.00302 -0.00949 0.02427
Tl4 -0.00287 0.00622 -0.02509
K1 -0.00089 -0.00886 0.01167
K2 -0.00379 0.00955 -0.01550
K3 -0.00474 -0.00332 -0.00007
K4 0.00628 -0.01095 0.01373
Rb1 -0.00638 0.01137 -0.00097
Rb2 0.00437 0.01000 -0.00284
Rb3 0.00113 0.01223 -0.00220
Rb4 -0.00485 0.01112 -0.01562
P1 0.10113 -0.18067 0.10298
P2 -0.40967 -0.19322 -0.08706
P3 -0.11493 0.18113 -0.11227
P4 0.44467 0.16892 0.04924
P5 0.12876 -0.15243 0.11710
P6 -0.38218 -0.18442 -0.10814
P7 -0.11054 0.14747 -0.12303
P8 0.40567 0.18387 0.08723
P9 0.11768 -0.17886 0.10940
P10 -0.38851 -0.17159 -0.13546
P11 -0.14195 0.16725 -0.11291
P12 0.42977 0.16988 0.08352
O1 -0.27352 0.02129 -0.04889
O2 -0.11223 0.03709 0.04046
O3 0.27088 -0.01603 0.04861
O4 0.12602 -0.03703 -0.04426
O5 0.15803 0.15431 0.01283
O6 0.76597 0.10263 -0.01348
O7 -0.15658 -0.15094 0.00107
O8 -0.77667 -0.08040 0.03400
O9 0.02700 -0.01908 0.01860
O10 -0.17782 0.04510 0.15793
O11 -0.03443 0.01377 -0.01376
O12 0.15122 -0.03941 -0.13796
O13 -0.27849 0.00528 -0.06056
O14 -0.13389 0.04239 0.04452
O15 0.28012 -0.00600 0.06293
O16 0.13317 -0.04047 -0.04589
O17 0.15966 0.16671 0.00515
O18 0.73938 0.07981 0.00313
O19 -0.16476 -0.16604 0.00215
O20 -0.75370 -0.09254 0.00005
O21 0.03104 -0.00408 0.01658
O22 -0.18417 0.04167 0.16150
O23 -0.03224 0.00341 -0.01623
O24 0.17482 -0.04112 -0.14894
O25 -0.26774 0.01040 -0.05237
O26 -0.11638 0.03314 0.03451
O27 0.29030 -0.01511 0.04330
O28 0.12595 -0.03141 -0.03833
O29 0.17662 0.16739 0.01131
O30 0.76107 0.06435 0.02312
O31 -0.15367 -0.15513 -0.00023
O32 -0.77350 -0.07932 0.01111
O33 0.03215 -0.01056 0.01535
O34 -0.20960 0.04911 0.17222
O35 -0.04053 0.00982 -0.01532
O36 0.17233 -0.05607 -0.14858

strain xx -1%
b1 4×3×3 -0.35513606 202.27392353 201.91878747
b2 4×3×3 0.94263265 199.05495280 199.99758545
b3 4×3×3 -0.64349988 196.69906192 196.05556204
stress -2.8161 -0.4856 -0.6011 0.0494 -0.1105 -0.0908
Tl1 0.00168 -0.00388 -0.00138
Tl2 0.00758 -0.00114 -0.00605
Tl3 -0.00442 0.01051 -0.02668
Tl4 0.00433 -0.00663 0.02680
K1 -0.00047 0.00978 -0.01328
K2 0.00543 -0.01027 0.01676
K3 0.00569 0.00469 -0.00061
K4 -0.00826 0.01191 -0.01566
Rb1 0.00586 -0.01349 0.00251
Rb2 -0.00552 -0.01186 0.00426
Rb3 -0.00174 -0.01430 0.00364
Rb4 0.00681 -0.01217 0.01738
P1 -0.12872 0.19318 -0.11189
P2 0.47744 0.20819 0.08894
P3 0.14451 -0.19002 0.12210
P4 -0.51472 -0.17951 -0.04880
P5 -0.15896 0.16024 -0.12707
P6 0.44737 0.19842 0.11275
P7 0.13852 -0.15441 0.13265
P8 -0.47350 -0.19716 -0.09013
P9 -0.14885 0.18759 -0.11864
P10 0.45423 0.18190 0.14588
P11 0.17338 -0.17631 0.12217
P12 -0.49921 -0.18273 -0.08736
O1 0.30585 -0.02689 0.05791
O2 0.11509 -0.03987 -0.04072
O3 -0.30508 0.01958 -0.05747
O4 -0.12809 0.03757 0.04557
O5 -0.16125 -0.15914 -0.01372
O6 -0.83938 -0.11680 0.01600
O7 0.16020 0.15624 -0.00131
O8 0.85121 0.09137 -0.03852
O9 -0.02708 0.01825 -0.01889
O10 0.17957 -0.04636 -0.16502
O11 0.03430 -0.01359 0.01374
O12 -0.15213 0.04009 0.14282
O13 0.31286 -0.00919 0.06965
O14 0.13734 -0.04459 -0.04512
O15 -0.31266 0.01027 -0.07359
O16 -0.13560 0.04192 0.04765
O17 -0.16246 -0.17234 -0.00575
O18 -0.81147 -0.09185 -0.00235
O19 0.16829 0.17227 -0.00258
O20 0.82644 0.10523 -0.00181
O21 -0.03140 0.00282 -0.01665
O22 0.18666 -0.04328 -0.16819
O23 0.03233 -0.00271 0.01641
O24 -0.17645 0.04236 0.15443
O25 0.30245 -0.01420 0.06161
O26 0.11868 -0.03416 -0.03561
O27 -0.32650 0.02004 -0.05090
O28 -0.12856 0.03369 0.03974
O29 -0.18037 -0.17413 -0.01153
O30 -0.83443 -0.07454 -0.02615
O31 0.15627 0.16032 0.00038
O32 0.84817 0.09091 -0.01287
O33 -0.03166 0.00989 -0.01523
O34 0.21370 -0.05056 -0.18050
O35 0.04073 -0.00937 0.01586
O36 -0.17402 0.05823 0.15444

strain yy +1%
b1 4×3×3 -0.35442886 202.27392353 201.91949467
b2 4×3×3 0.94256547 199.05495280 199.99751827
b3 4×3×3 -0.64320190 196.69906192 196.05586002
stress 0.4504 2.2211 0.7704 0.1128 0.0231 0.3941
Tl1 -0.00479 0.00212 0.02397
Tl2 -0.00369 0.00734 0.01754
Tl3 -0.00180 -0.00422 -0.00465
Tl4 0.00134 0.00320 0.00625
K1 -0.00187 0.00490 -0.00501
K2 -0.00041 -0.00949 0.00899
K3 -0.00109 0.01013 0.00983
K4 0.00039 0.00942 -0.00894
Rb1 0.00041 -0.01447 -0.00899
Rb2 -0.00149 -0.01300 -0.00768
Rb3 -0.00070 -0.01307 -0.00903
Rb4 0.00258 -0.01133 0.00796
P1 -0.24819 -0.13828 -0.10067
P2 0.06041 0.20047 0.12971
P3 0.23192 0.14502 0.05163
P4 -0.08168 -0.18520 -0.14144
P5 -0.25494 -0.18422 -0.09764
P6 0.05255 0.19964 0.15106
P7 0.25513 0.19512 0.05824
P8 -0.06757 -0.18489 -0.14776
P9 -0.23765 -0.15784 -0.07770
P10 0.05558 0.18304 0.15004
P11 0.25304 0.16194 0.05896
P12 -0.07356 -0.18446 -0.11863
O1 0.03086 -0.10452 0.06230
O2 -0.06942 -0.22348 -0.01194
O3 -0.02459 0.11955 -0.07212
O4 0.08055 0.23504 0.02298
O5 0.25261 0.56135 0.02120
O6 0.02937 0.03173 0.00620
O7 -0.24748 -0.53452 -0.00154
O8 -0.02316 -0.02185 -0.00660
O9 -0.01905 -0.22339 0.19711
O10 0.00091 0.05854 0.03823
O11 0.01197 0.20093 -0.17734
O12 -0.00092 -0.05005 -0.03969
O13 0.04426 -0.12944 0.07577
O14 -0.07133 -0.22340 -0.02703
O15 -0.03450 0.13452 -0.08088
O16 0.06848 0.22657 0.03331
O17 0.23544 0.54673 0.00501
O18 0.03019 0.02540 0.01089
O19 -0.23061 -0.51839 0.00445
O20 -0.02556 -0.02385 -0.01164
O21 -0.01717 -0.19397 0.18098
O22 0.00731 0.04413 0.03190
O23 0.01565 0.17125 -0.16698
O24 -0.00040 -0.04248 -0.03295
O25 0.03304 -0.12434 0.07364
O26 -0.06699 -0.22053 -0.02940
O27 -0.03597 0.11624 -0.06665
O28 0.07279 0.22006 0.01144
O29 0.26338 0.51630 0.02286
O30 0.03313 0.02442 0.01098
O31 -0.24957 -0.56588 0.00070
O32 -0.02334 -0.02344 -0.00789
O33 -0.01626 -0.21114 0.18003
O34 -0.00227 0.04818 0.03344
O35 0.00526 0.19461 -0.18597
O36 0.00954 -0.06272 -0.05088

strain yy -1%
b1 4×3×3 -0.35253289 202.27392353 201.92139063
b2 4×3×3 0.94660579 199.05495280 200.00155859
b3 4×3×3 -0.64451641 196.69906192 196.05454551
stress -0.4905 -2.3734 -0.8240 -0.1332 -0.0232 -0.4415
Tl1 0.00442 -0.00377 -0.02464
Tl2 0.00285 -0.00960 -0.01785
Tl3 0.00364 0.00358 0.00353
Tl4 -0.00288 -0.00247 -0.00578
K1 0.00276 -0.00619 0.00408
K2 -0.00019 0.01103 -0.00869
K3 0.00031 -0.01243 -0.01073
K4 0.00026 -0.01127 0.00819
Rb1 0.00033 0.01680 0.01063
Rb2 0.00245 0.01528 0.00896
Rb3 0.00169 0.01572 0.01046
Rb4 -0.00338 0.01303 -0.00742
P1 0.27156 0.16413 0.10796
P2 -0.06645 -0.23053 -0.14328
P3 -0.25526 -0.17052 -0.05301
P4 0.08946 0.21263 0.15403
P5 0.27883 0.21463 0.10448
P6 -0.05959 -0.22685 -0.16627
P7 -0.28035 -0.22587 -0.06071
P8 0.07388 0.21168 0.16275
P9 0.26000 0.18510 0.08244
P10 -0.06265 -0.21045 -0.16309
P11 -0.27749 -0.19089 -0.06154
P12 0.08064 0.21199 0.13001
O1 -0.03326 0.10995 -0.06681
O2 0.07710 0.25375 0.01800
O3 0.02647 -0.12750 0.07727
O4 -0.08784 -0.26588 -0.02895
O5 -0.27745 -0.59781 -0.02265
O6 -0.02999 -0.03164 -0.00534
O7 0.27237 0.56996 -0.00009
O8 0.02356 0.02111 0.00653
O9 0.02047 0.22748 -0.20605
O10 -0.00185 -0.05872 -0.03982
O11 -0.01300 -0.20418 0.18415
O12 0.00112 0.04954 0.03993
O13 -0.04623 0.13518 -0.08188
O14 0.07891 0.25277 0.03364
O15 0.03763 -0.13990 0.08609
O16 -0.07434 -0.25652 -0.04002
O17 -0.25922 -0.58263 -0.00542
O18 -0.03057 -0.02491 -0.01042
O19 0.25418 0.55245 -0.00645
O20 0.02568 0.02285 0.01099
O21 0.01785 0.19681 -0.18872
O22 -0.00756 -0.04418 -0.03229
O23 -0.01627 -0.17332 0.17336
O24 0.00048 0.04202 0.03256
O25 -0.03446 0.13168 -0.07909
O26 0.07299 0.24978 0.03650
O27 0.03821 -0.12122 0.07159
O28 -0.08012 -0.24957 -0.01596
O29 -0.28811 -0.54773 -0.02380
O30 -0.03361 -0.02352 -0.01112
O31 0.27385 0.60362 -0.00157
O32 0.02350 0.02315 0.00756
O33 0.01779 0.21466 -0.18741
O34 0.00254 -0.04792 -0.03417
O35 -0.00607 -0.19752 0.19341
O36 -0.00952 0.06313 0.05191

strain zz +1%
b1 4×3×3 -0.35314692 202.27392353 201.92077661
b2 4×3×3 0.94517627 199.05495280 200.00012908
b3 4×3×3 -0.64506166 196.69906192 196.05400026
stress 0.5608 0.7664 2.2784 -0.2228 -0.3361 -0.2425
Tl1 -0.01619 -0.00542 0.00715
Tl2 -0.01164 -0.00555 0.00371
Tl3 -0.00858 -0.01023 0.00155
Tl4 0.00830 0.00843 -0.00107
K1 -0.01056 -0.00455 0.00898
K2 0.00837 0.00607 -0.00670
K3 -0.00663 -0.00196 0.00328
K4 -0.00959 -0.00455 0.00439
Rb1 0.00718 0.00819 -0.00009
Rb2 0.00546 0.00652 -0.00466
Rb3 0.00613 0.00859 -0.00163
Rb4 0.01139 0.00361 0.00182
P1 0.04258 0.28010 -0.17217
P2 0.27502 -0.08437 -0.21835
P3 -0.01234 -0.27682 0.21291
P4 -0.26825 0.07793 0.24852
P5 0.04010 0.27173 -0.19503
P6 0.25332 -0.07540 -0.21662
P7 -0.04954 -0.26783 0.23484
P8 -0.25682 0.06943 0.22471
P9 0.03123 0.28056 -0.20676
P10 0.27831 -0.06582 -0.17622
P11 -0.00318 -0.27648 0.21473
P12 -0.26927 0.10040 0.19669
O1 0.00948 -0.05424 0.18959
O2 -0.04490 0.03306 0.19229
O3 -0.01089 0.05650 -0.17360
O4 0.05157 -0.02929 -0.18195
O5 -0.02355 0.02799 0.01850
O6 0.01386 -0.03259 0.01467
O7 0.02113 -0.03263 -0.01819
O8 -0.01592 0.03312 -0.00758
O9 -0.03456 -0.26247 0.44923
O10 -0.24227 0.08547 0.48732
O11 0.01426 0.26867 -0.49027
O12 0.24269 -0.08323 -0.52860
O13 0.00022 -0.05111 0.15096
O14 -0.04757 0.01851 0.14923
O15 0.00479 0.06001 -0.16706
O16 0.05142 -0.02304 -0.15832
O17 -0.02507 0.02671 0.01243
O18 0.02218 -0.03302 0.01393
O19 0.02161 -0.03285 -0.00814
O20 -0.02375 0.02848 -0.01071
O21 -0.03065 -0.25063 0.47377
O22 -0.24325 0.07223 0.48887
O23 0.03083 0.25235 -0.51051
O24 0.25582 -0.07027 -0.49573
O25 0.00338 -0.05514 0.16299
O26 -0.04785 0.02431 0.17696
O27 -0.02005 0.05105 -0.19008
O28 0.04929 -0.02716 -0.18075
O29 -0.02301 0.02681 0.02270
O30 0.01418 -0.03673 0.01822
O31 0.02169 -0.02935 -0.00562
O32 -0.01523 0.03229 -0.01495
O33 -0.02464 -0.26857 0.46949
O34 -0.25725 0.07023 0.45799
O35 0.00731 0.26150 -0.49561
O36 0.24991 -0.09952 -0.47548

strain zz -1%
b1 4×3×3 -0.35387696 202.27392353 201.92004656
b2 4×3×3 0.94388752 199.05495280 199.99884032
b3 4×3×3 -0.64262164 196.69906192 196.05644028
stress -0.6056 -0.8283 -2.4257 0.2495 0.3771 0.2647
Tl1 0.01765 0.00567 -0.00803
Tl2 0.01252 0.00577 -0.00425
Tl3 0.00978 0.01149 -0.00331
Tl4 -0.00930 -0.00920 0.00203
K1 0.01191 0.00538 -0.01130
K2 -0.00968 -0.00680 0.00829
K3 0.00747 0.00211 -0.00437
K4 0.01084 0.00525 -0.00630
Rb1 -0.00813 -0.00898 0.00140
Rb2 -0.00633 -0.00709 0.00627
Rb3 -0.00689 -0.00919 0.00290
Rb4 -0.01251 -0.00445 -0.00108
P1 -0.03928 -0.30535 0.18341
P2 -0.29866 0.10006 0.23336
P3 0.00784 0.30688 -0.22858
P4 0.29203 -0.09178 -0.27153
P5 -0.03745 -0.29776 0.21314
P6 -0.27672 0.09014 0.23361
P7 0.04701 0.29489 -0.25838
P8 0.27889 -0.08259 -0.24287
P9 -0.02928 -0.30911 0.22236
P10 -0.30165 0.07841 0.18990
P11 -0.00309 0.30485 -0.23077
P12 0.29264 -0.11829 -0.21076
O1 -0.01422 0.06306 -0.20696
O2 0.05184 -0.04183 -0.20719
O3 0.01401 -0.06676 0.18803
O4 -0.05786 0.03564 0.19851
O5 0.02436 -0.02740 -0.02124
O6 -0.01340 0.03257 -0.01724
O7 -0.02150 0.03223 0.02057
O8 0.01558 -0.03395 0.01104
O9 0.03890 0.28267 -0.47533
O10 0.26281 -0.09118 -0.51934
O11 -0.01708 -0.29114 0.52103
O12 -0.26492 0.08940 0.56418
O13 -0.00307 0.05839 -0.16631
O14 0.05384 -0.02431 -0.16074
O15 -0.00109 -0.06792 0.18271
O16 -0.05722 0.02855 0.17198
O17 0.02612 -0.02597 -0.01465
O18 -0.02185 0.03366 -0.01627
O19 -0.02211 0.03271 0.00961
O20 0.02380 -0.02886 0.01273
O21 0.03455 0.27204 -0.50360
O22 0.26515 -0.07731 -0.52007
O23 -0.03487 -0.27546 0.54453
O24 -0.27830 0.07500 0.52689
O25 -0.00531 0.06427 -0.17680
O26 0.05375 -0.03146 -0.19365
O27 0.02491 -0.05893 0.20758
O28 -0.05571 0.03493 0.19568
O29 0.02356 -0.02653 -0.02441
O30 -0.01352 0.03773 -0.02103
O31 -0.02265 0.02916 0.00778
O32 0.01484 -0.03203 0.01772
O33 0.02855 0.29015 -0.49782
O34 0.27860 -0.07438 -0.48516
O35 -0.00936 -0.28363 0.52723
O36 -0.27071 0.10655 0.50488

strain yz +2%
b1 4×3×3 -0.35564009 202.27392353 201.91828343
b2 4×3×3 0.94445455 199.05495280 199.99940735
b3 4×3×3 -0.64352760 196.69906192 196.05553432
stress -0.1112 0.1927 -0.5382 2.0248 -0.5103 0.0356
Tl1 0.01325 0.01238 -0.02477
Tl2 0.00881 0.01304 -0.02023
Tl3 0.01917 0.00382 0.01445
Tl4 -0.01955 0.00205 -0.01506
K1 0.01550 0.00006 0.00538
K2 -0.01749 0.00587 -0.00362
K3 0.01359 0.00805 -0.01072
K4 0.01785 -0.00764 0.00499
Rb1 -0.02657 -0.00833 0.02342
Rb2 -0.02258 -0.00780 0.02248
Rb3 -0.02132 -0.00742 0.02886
Rb4 -0.02276 0.00722 -0.00720
P1 -0.23550 -0.20242 0.70628
P2 0.01253 0.26041 -0.30948
P3 0.16605 0.09395 -0.70299
P4 -0.01741 -0.29504 0.30267
P5 -0.22364 -0.17725 0.69403
P6 -0.00832 0.31608 -0.28010
P7 0.19778 0.09793 -0.69226
P8 -0.00242 -0.32308 0.26580
P9 -0.20436 -0.15783 0.68602
P10 -0.00075 0.30906 -0.27998
P11 0.14462 0.11619 -0.73264
P12 -0.02044 -0.26672 0.32526
O1 -0.08404 0.16816 -0.22491
O2 -0.10495 0.11702 0.09683
O3 0.09378 -0.19433 0.23885
O4 0.11441 -0.09211 -0.08775
O5 0.01795 0.05782 0.12003
O6 -0.02118 0.01444 -0.00699
O7 0.00396 0.00459 -0.12228
O8 0.03163 -0.01464 0.00872
O9 0.04889 0.54151 -0.65126
O10 -0.12290 0.15925 0.20897
O11 -0.01537 -0.50451 0.63594
O12 0.11935 -0.16028 -0.22185
O13 -0.10038 0.18044 -0.23832
O14 -0.12032 0.06895 0.06923
O15 0.08982 -0.19668 0.26205
O16 0.12889 -0.06214 -0.07190
O17 0.01672 0.03835 0.12365
O18 -0.01958 0.02121 0.00219
O19 0.00211 0.00561 -0.12420
O20 0.03451 -0.01507 -0.00620
O21 0.04646 0.50125 -0.64527
O22 -0.10557 0.14583 0.17725
O23 -0.04335 -0.47178 0.64583
O24 0.10738 -0.14543 -0.17653
O25 -0.08914 0.18764 -0.23493
O26 -0.11781 0.07835 0.08890
O27 0.09764 -0.17492 0.22917
O28 0.10787 -0.10247 -0.07651
O29 0.03407 0.06422 0.12404
O30 -0.00842 0.02654 -0.01251
O31 0.00841 -0.00738 -0.12070
O32 0.02290 -0.01407 0.01114
O33 0.03412 0.51785 -0.63207
O34 -0.11735 0.14450 0.18211
O35 -0.00046 -0.50948 0.65281
O36 0.14390 -0.17081 -0.22413

strain yz -2%
b1 4×3×3 -0.35126548 202.27392353 201.92265804
b2 4×3×3 0.94459516 199.05495280 199.99954796
b3 4×3×3 -0.64431266 196.69906192 196.05474926
stress 0.0752 -0.2985 0.4064 -2.0023 0.5181 -0.0195
Tl1 -0.01235 -0.01240 0.02610
Tl2 -0.00836 -0.01380 0.02167
Tl3 -0.01852 -0.00512 -0.01270
Tl4 0.01898 -0.00034 0.01204
K1 -0.01508 -0.00186 -0.00325
K2 0.01734 -0.00436 -0.00002
K3 -0.01323 -0.00908 0.01301
K4 -0.01753 0.00604 -0.00161
Rb1 0.02613 0.00744 -0.02620
Rb2 0.02237 0.00779 -0.02492
Rb3 0.02130 0.00644 -0.03151
Rb4 0.02265 -0.00560 0.00268
P1 0.23723 0.14409 -0.67248
P2 -0.02679 -0.26191 0.28870
P3 -0.17197 -0.03300 0.66939
P4 0.03437 0.29814 -0.28138
P5 0.22754 0.12220 -0.65867
P6 -0.00803 -0.31714 0.25379
P7 -0.20301 -0.04596 0.65661
P8 0.01881 0.32604 -0.24011
P9 0.20720 0.09711 -0.64956
P10 -0.01643 -0.31412 0.25326
P11 -0.15278 -0.05991 0.69974
P12 0.03760 0.26539 -0.30600
O1 0.07463 -0.15256 0.20451
O2 0.11572 -0.12368 -0.11020
O3 -0.08368 0.17544 -0.21657
O4 -0.12486 0.09333 0.09977
O5 -0.01771 -0.06083 -0.11989
O6 0.02260 -0.01437 0.00759
O7 -0.00423 -0.00170 0.12308
O8 -0.03300 0.01387 -0.00786
O9 -0.04268 -0.50042 0.59566
O10 0.12441 -0.16215 -0.21438
O11 0.01188 0.46780 -0.57997
O12 -0.12186 0.16350 0.22874
O13 0.09021 -0.16420 0.21748
O14 0.13277 -0.06972 -0.07672
O15 -0.07885 0.17967 -0.23905
O16 -0.13981 0.06211 0.08085
O17 -0.01561 -0.04054 -0.12386
O18 0.02112 -0.02081 -0.00182
O19 -0.00299 -0.00351 0.12461
O20 -0.03624 0.01460 0.00603
O21 -0.04118 -0.46490 0.59087
O22 0.10692 -0.14781 -0.18092
O23 0.03816 0.43920 -0.59249
O24 -0.10977 0.14786 0.18158
O25 0.07966 -0.16978 0.21356
O26 0.12903 -0.07775 -0.10035
O27 -0.08774 0.16094 -0.20869
O28 -0.11787 0.10726 0.08914
O29 -0.03422 -0.06771 -0.12466
O30 0.00987 -0.02604 0.01188
O31 -0.00912 0.00999 0.11988
O32 -0.02437 0.01443 -0.01091
O33 -0.02890 -0.47964 0.57673
O34 0.12012 -0.14620 -0.18628
O35 -0.00187 0.47387 -0.59742
O36 -0.14802 0.17437 0.23146

strain xz +2%
b1 4×3×3 -0.35438891 202.27392353 201.91953461
b2 4×3×3 0.94296364 199.05495280 199.99791645
b3 4×3×3 -0.64225081 196.69906192 196.05681112
stress 0.1717 0.0298 -0.7546 -0.5152 1.5916 -0.0887
Tl1 0.01087 0.01792 0.00107
Tl2 0.01302 0.01544 0.00316
Tl3 0.02493 0.00861 -0.01564
Tl4 -0.02442 -0.00998 0.02264
K1 0.01403 0.01317 -0.02603
K2 -0.01838 -0.01700 0.02685
K3 0.00991 0.01541 -0.00376
K4 0.01777 0.01481 -0.02274
Rb1 -0.01379 -0.03511 0.00322
Rb2 -0.01576 -0.02680 0.00049
Rb3 -0.01473 -0.02334 0.00104
Rb4 -0.02405 -0.01858 0.02807
P1 0.19861 -0.18754 -0.00407
P2 -0.15822 -0.01491 0.65768
P3 -0.21004 0.13369 0.05000
P4 0.09004 0.01446 -0.64876
P5 0.23619 -0.17426 -0.01300
P6 -0.20802 -0.02763 0.64486
P7 -0.24252 0.14858 -0.00285
P8 0.17108 0.04441 -0.64091
P9 0.20326 -0.16841 -0.02273
P10 -0.29414 -0.02567 0.65691
P11 -0.22784 0.09414 0.06540
P12 0.17719 0.00582 -0.62944
O1 0.01235 -0.08075 0.00689
O2 0.09590 -0.11734 -0.20096
O3 -0.01986 0.08503 -0.00925
O4 -0.10046 0.12369 0.22931
O5 0.03385 -0.01007 0.03623
O6 -0.01031 0.00546 0.12647
O7 0.00210 0.03778 -0.04927
O8 0.06343 0.00136 -0.12849
O9 0.11163 0.03195 -0.06854
O10 0.45355 -0.12036 -0.60355
O11 -0.10722 -0.00099 0.02379
O12 -0.42068 0.10758 0.59897
O13 -0.01376 -0.09252 -0.00119
O14 0.09177 -0.13293 -0.21548
O15 0.02016 0.08164 0.02085
O16 -0.09990 0.13438 0.22546
O17 0.02040 -0.00695 0.04027
O18 0.02476 0.00665 0.13159
O19 0.00231 0.03148 -0.05399
O20 0.00095 -0.00314 -0.13209
O21 0.11815 0.03052 -0.05619
O22 0.46067 -0.10243 -0.61161
O23 -0.12099 -0.02626 0.05220
O24 -0.45538 0.09237 0.61099
O25 0.00859 -0.08917 0.00215
O26 0.08646 -0.12040 -0.21057
O27 -0.03846 0.08902 -0.02223
O28 -0.09695 0.11625 0.21165
O29 0.03478 0.00850 0.04442
O30 0.08205 0.01841 0.13024
O31 -0.00634 0.03925 -0.04401
O32 0.00185 -0.00606 -0.12992
O33 0.11213 0.01949 -0.05182
O34 0.49679 -0.10932 -0.62934
O35 -0.10713 0.01810 0.00409
O36 -0.45214 0.14254 0.59143

strain xz -2%
b1 4×3×3 -0.35255887 202.27392353 201.92136465
b2 4×3×3 0.94616559 199.05495280 200.00111839
b3 4×3×3 -0.64549913 196.69906192 196.05356279
stress -0.2346 -0.0628 0.6709 0.5130 -1.5719 0.1226
Tl1 -0.01183 -0.01690 0.00024
Tl2 -0.01400 -0.01466 -0.00202
Tl3 -0.02456 -0.00712 0.01393
Tl4 0.02398 0.00930 -0.02193
K1 -0.01290 -0.01255 0.02536
K2 0.01732 0.01665 -0.02678
K3 -0.01092 -0.01500 0.00416
K4 -0.01658 -0.01412 0.02188
Rb1 0.01580 0.03395 -0.00364
Rb2 0.01797 0.02617 -0.00062
Rb3 0.01675 0.02268 -0.00153
Rb4 0.02270 0.01822 -0.02823
P1 -0.20893 0.18790 -0.01348
P2 0.12209 0.03691 -0.62333
P3 0.21987 -0.13133 -0.03407
P4 -0.05857 -0.03361 0.61315
P5 -0.24912 0.17123 -0.00620
P6 0.17009 0.04793 -0.60713
P7 0.25406 -0.14506 0.02124
P8 -0.13314 -0.06345 0.60204
P9 -0.21521 0.16539 0.00585
P10 0.25124 0.04525 -0.61456
P11 0.23724 -0.09282 -0.04942
P12 -0.14036 -0.02946 0.59277
O1 -0.00555 0.08282 -0.01028
O2 -0.09148 0.10825 0.19241
O3 0.01375 -0.08919 0.01253
O4 0.09602 -0.11637 -0.21758
O5 -0.03283 0.01168 -0.03536
O6 0.00686 -0.00312 -0.12625
O7 -0.00419 -0.03916 0.04834
O8 -0.06096 -0.00403 0.12842
O9 -0.11530 -0.03144 0.06820
O10 -0.42461 0.10854 0.55502
O11 0.11118 0.00063 -0.02485
O12 0.39463 -0.09740 -0.55335
O13 0.02473 0.09597 -0.00050
O14 -0.08540 0.12390 0.20466
O15 -0.02897 -0.08324 -0.02121
O16 0.09388 -0.12595 -0.21259
O17 -0.01781 0.00854 -0.03929
O18 -0.02744 -0.00408 -0.13111
O19 -0.00493 -0.03238 0.05244
O20 0.00047 0.00074 0.13143
O21 -0.12288 -0.03020 0.05479
O22 -0.42940 0.09141 0.56223
O23 0.12613 0.02507 -0.05039
O24 0.42389 -0.08264 -0.56127
O25 -0.00032 0.09311 -0.00455
O26 -0.08132 0.11302 0.20072
O27 0.03317 -0.09192 0.02825
O28 0.09220 -0.10707 -0.20010
O29 -0.03317 -0.00758 -0.04245
O30 -0.08513 -0.01611 -0.13019
O31 0.00459 -0.04062 0.04365
O32 -0.00018 0.00364 0.13015
O33 -0.11587 -0.01955 0.05235
O34 -0.46012 0.09685 0.57725
O35 0.11102 -0.01865 -0.00497
O36 0.42239 -0.12898 -0.54424

strain xy +2%
b1 4×3×3 -0.34992742 202.27392353 201.92399610
b2 4×3×3 0.94412692 199.05495280 199.99907972
b3 4×3×3 -0.64459530 196.69906192 196.05446662
stress 0.1488 0.7968 -0.5212 0.0271 -0.1121 1.3464
Tl1 -0.00516 -0.00462 0.03112
Tl2 -0.00582 -0.00495 0.02624
Tl3 -0.01204 -0.00189 0.00650
Tl4 0.00903 0.00092 -0.01324
K1 -0.01243 -0.01434 0.00987
K2 0.00725 0.00662 -0.01305
K3 -0.01924 0.00080 0.02221
K4 -0.01155 -0.00653 0.00912
Rb1 0.02595 -0.00298 -0.03156
Rb2 0.02757 -0.00517 -0.02562
Rb3 0.03354 -0.00496 -0.02584
Rb4 0.01944 0.01291 -0.02168
P1 -0.42985 -0.40675 -0.20213
P2 -0.29934 0.10110 0.00822
P3 0.38737 0.42423 0.12934
P4 0.26509 -0.13267 -0.03263
P5 -0.36456 -0.44072 -0.20959
P6 -0.29563 0.12235 -0.01446
P7 0.35254 0.44860 0.17659
P8 0.32070 -0.10555 -0.00063
P9 -0.36952 -0.41616 -0.16164
P10 -0.28424 0.12522 0.02788
P11 0.38538 0.43023 0.11919
P12 0.28634 -0.11962 -0.03155
O1 0.04155 -0.08273 -0.03428
O2 -0.04136 -0.21686 -0.10513
O3 -0.00706 0.07076 0.04944
O4 0.04978 0.23692 0.12276
O5 0.38221 0.56153 0.00120
O6 0.22001 0.15549 -0.01364
O7 -0.38676 -0.54720 0.02778
O8 -0.18620 -0.14574 0.02093
O9 -0.06584 -0.06620 0.02508
O10 0.07429 -0.04299 -0.11358
O11 0.06570 0.03779 0.01046
O12 -0.08307 0.03611 0.11682
O13 -0.00634 -0.06021 -0.04940
O14 -0.03183 -0.23762 -0.12772
O15 0.01035 0.07368 0.03738
O16 0.03102 0.22562 0.13825
O17 0.38285 0.55052 -0.01127
O18 0.21048 0.15388 -0.01787
O19 -0.39022 -0.55186 0.03060
O20 -0.23338 -0.15526 0.02326
O21 -0.05857 -0.06517 0.02472
O22 0.06818 -0.04336 -0.09369
O23 0.05650 0.05818 -0.01597
O24 -0.08636 0.04166 0.09662
O25 -0.00956 -0.06620 -0.05019
O26 -0.04351 -0.21058 -0.12472
O27 -0.02051 0.07067 0.04698
O28 0.04329 0.22614 0.10968
O29 0.42230 0.56585 0.00952
O30 0.18387 0.14507 -0.00516
O31 -0.38221 -0.55654 0.02592
O32 -0.19350 -0.14596 0.01123
O33 -0.06485 -0.05378 0.01093
O34 0.09773 -0.05045 -0.11402
O35 0.05101 0.02884 0.02112
O36 -0.11080 0.05393 0.13324

strain xy -2%
b1 4×3×3 -0.35694720 202.27392353 201.91697633
b2 4×3×3 0.94495602 199.05495280 199.99990882
b3 4×3×3 -0.64314439 196.69906192 196.05591753
stress -0.1973 -0.8735 0.4924 -0.0283 0.0990 -1.3807
Tl1 0.00539 0.00485 -0.02984
Tl2 0.00630 0.00462 -0.02498
Tl3 0.01411 0.00444 -0.00639
Tl4 -0.01087 -0.00276 0.01220
K1 0.01483 0.01728 -0.00938
K2 -0.00937 -0.00876 0.01174
K3 0.01968 -0.00127 -0.02163
K4 0.01362 0.00898 -0.00839
Rb1 -0.02582 0.00310 0.03111
Rb2 -0.02745 0.00594 0.02535
Rb3 -0.03382 0.00499 0.02557
Rb4 -0.02160 -0.01584 0.02020
P1 0.45029 0.45753 0.19901
P2 0.29926 -0.10580 -0.01189
P3 -0.40303 -0.46860 -0.12144
P4 -0.26075 0.14142 0.03767
P5 0.38364 0.48422 0.20803
P6 0.29335 -0.12720 0.00844
P7 -0.37296 -0.49143 -0.17152
P8 -0.32004 0.11145 0.00734
P9 0.38435 0.46036 0.15644
P10 0.28013 -0.13321 -0.03074
P11 -0.40229 -0.47469 -0.11259
P12 -0.28192 0.12469 0.03322
O1 -0.03155 0.08195 0.03274
O2 0.05272 0.22247 0.10528
O3 -0.00345 -0.07225 -0.04629
O4 -0.06078 -0.24696 -0.12310
O5 -0.40804 -0.61062 -0.00365
O6 -0.22834 -0.15959 0.01101
O7 0.41255 0.59578 -0.02938
O8 0.19178 0.14851 -0.01715
O9 0.06338 0.06531 -0.02612
O10 -0.07660 0.04369 0.11179
O11 -0.06452 -0.03673 -0.00996
O12 0.08444 -0.03787 -0.11672
O13 0.01243 0.06222 0.04429
O14 0.04305 0.24357 0.12759
O15 -0.01595 -0.07394 -0.03385
O16 -0.04075 -0.23284 -0.13765
O17 -0.40788 -0.59864 0.01019
O18 -0.21783 -0.15694 0.01388
O19 0.41657 0.60058 -0.03214
O20 0.24075 0.15773 -0.01965
O21 0.05629 0.06469 -0.02608
O22 -0.06967 0.04448 0.09331
O23 -0.05480 -0.05823 0.01732
O24 0.08840 -0.04296 -0.09738
O25 0.01926 0.06805 0.04664
O26 0.05280 0.21808 0.12583
O27 0.01135 -0.07156 -0.04369
O28 -0.05425 -0.23285 -0.10881
O29 -0.45235 -0.61879 -0.01127
O30 -0.18847 -0.14789 0.00041
O31 0.40760 0.60539 -0.02702
O32 0.19853 0.14997 -0.00791
O33 0.06361 0.05208 -0.01103
O34 -0.09867 0.05189 0.11296
O35 -0.04903 -0.02734 -0.02058
O36 0.11241 -0.05479 -0.13138
```

A change of one cycle is a polarisation of one electron's charge times that vector over the volume. For the strain yy the phases change by -0.00190, -0.00404, 0.00131 over 2%. Multiplying by the unstrained vectors, dividing by 929.61 Å³ and by the strain, and taking 1 e/Å² as 16.022 C/m² gives -0.013, -0.035, 0.013 C/m² along x, y and z. Here and below a 3×6 matrix has the polarisation along x, y and z as rows and the strains xx, yy, zz, yz, xz and xy as columns. With the atoms held, and averaged over the symmetry, the piezoelectric tensor e in C/m² is:

```
 0.022  -0.013   0.003  -0.014  -0.005   0.022
 0.033  -0.035   0.010   0.000  -0.013  -0.004
-0.007   0.013  -0.025   0.004   0.017  -0.007
```

Real atoms don't stay put. The strain's forces on them, Λ, shift them by Φ⁻¹Λ, where Φ is the force constants, and the Born charges turn those shifts into a polarisation. The shifts, in Å for a strain of 1, are the following for one atom of each site, along x, y and z:

| Site | xx | yy | zz | yz | xz | xy |
| --- | --- | --- | --- | --- | --- | --- |
| Tl1 | -0.19 -0.42 -0.01 | -0.13 0.18 0.78 | -0.42 0.28 0.12 | 0.27 0.10 -0.44 | -0.01 0.67 -0.45 | -0.58 0.20 0.61 |
| Tl2 | -0.14 -0.63 0.30 | -0.08 0.51 0.04 | -0.43 -0.17 0.57 | -0.08 0.00 -0.25 | 0.41 0.68 -0.54 | -0.38 0.21 0.38 |
| Tl3 | 0.42 -0.56 0.83 | -0.79 0.63 0.13 | -0.36 -0.26 0.13 | 1.22 0.15 0.00 | 0.33 0.27 -0.30 | -0.46 -0.32 0.36 |
| Tl4 | -0.21 0.24 -1.09 | 0.72 -0.62 0.21 | 0.51 0.14 0.62 | -1.30 0.06 0.20 | -0.32 -0.38 0.31 | 0.23 0.40 -0.73 |
| K1 | 0.14 -0.50 0.32 | -0.71 1.43 0.03 | -0.57 0.02 0.34 | 0.77 -0.01 0.11 | 0.19 0.42 -0.45 | -0.39 -0.36 0.21 |
| K2 | -0.11 0.58 -0.71 | 0.88 -1.36 0.11 | 0.34 0.11 0.18 | -0.69 0.28 -0.12 | 0.04 -0.27 0.27 | -0.03 0.25 -0.34 |
| K3 | -0.14 -0.85 0.54 | -0.22 0.56 0.28 | -0.35 0.22 -0.17 | -0.16 -0.18 -0.04 | 0.24 0.57 0.08 | -0.41 0.54 0.33 |
| K4 | 0.60 -0.50 0.22 | -0.62 1.49 -0.26 | -0.20 0.09 -0.16 | 0.89 -0.15 0.10 | 0.09 0.30 -0.61 | -0.08 -0.35 0.37 |
| Rb1 | -1.20 1.15 -0.47 | -0.12 -0.26 -0.30 | -0.09 0.54 0.69 | -0.50 0.42 0.38 | -0.47 -1.30 -0.29 | 0.62 -0.57 -0.58 |
| Rb2 | -0.87 1.18 -0.56 | -0.48 -0.52 0.20 | 0.19 0.71 -0.04 | -0.40 0.23 0.56 | -1.08 -1.14 0.38 | 0.74 -0.64 -0.66 |
| Rb3 | -1.09 1.38 -0.47 | -0.20 -0.39 -0.38 | 0.07 0.36 0.47 | -0.53 0.19 0.60 | -0.70 -0.92 0.10 | 1.18 -0.46 -0.63 |
| Rb4 | -0.32 0.42 -0.22 | 0.36 -1.80 0.27 | 0.53 0.11 0.58 | -1.03 0.25 -0.01 | -0.48 -0.61 0.66 | 0.46 0.20 -0.70 |
| P1 | 0.26 0.28 -0.22 | 0.09 1.05 0.11 | -0.06 -0.62 0.94 | 0.19 0.87 -0.17 | -0.08 0.12 0.34 | 0.19 0.48 -0.30 |
| P2 | 1.61 0.04 0.04 | 0.55 0.39 0.04 | -0.52 0.19 0.62 | 0.20 0.20 0.20 | 1.31 -0.04 -0.11 | -0.01 0.07 -0.13 |
| P3 | -0.31 0.11 0.34 | 0.30 -0.62 -0.35 | 0.69 0.33 -0.58 | -0.29 -0.75 0.01 | 0.33 0.23 -0.51 | -0.43 -0.45 0.46 |
| P4 | -1.30 0.32 0.05 | -0.09 -0.24 0.17 | 0.21 -0.14 -0.71 | 0.11 -0.19 -0.31 | -0.82 0.06 0.13 | -0.20 0.01 0.13 |
| P5 | 0.45 0.44 -0.38 | 0.30 1.27 0.25 | -0.32 -0.64 0.91 | 0.36 1.18 -0.34 | 0.54 0.16 0.05 | -0.32 0.53 -0.04 |
| P6 | 1.39 -0.18 -0.24 | 0.21 0.04 0.05 | -0.52 -0.41 1.33 | -0.50 -0.14 0.38 | 1.04 0.09 0.10 | 0.19 0.14 -0.71 |
| P7 | -0.37 -0.64 0.43 | -0.55 -1.25 -0.36 | 0.19 0.37 -0.87 | -0.59 -1.30 0.30 | -0.38 -0.13 -0.04 | 0.30 -0.31 -0.03 |
| P8 | -1.18 0.13 0.17 | -0.29 -0.21 0.19 | 0.49 0.24 -1.30 | 0.49 0.01 -0.34 | -1.12 -0.09 -0.08 | -0.23 -0.10 0.78 |
| P9 | 0.62 0.01 -0.42 | -0.14 0.90 0.46 | -0.33 -0.08 0.42 | 0.41 0.94 0.07 | -0.32 -0.16 0.44 | 0.15 0.29 -0.21 |
| P10 | 0.90 -0.53 0.25 | -0.21 0.01 -0.31 | -0.46 -0.27 0.64 | -0.43 -0.14 0.28 | 0.73 -0.01 0.13 | 0.30 0.24 -0.35 |
| P11 | -0.14 -0.36 0.32 | 0.19 -1.30 -0.36 | 0.32 0.59 -1.46 | 0.16 -1.03 -0.10 | 0.05 0.01 -0.14 | -0.19 -0.59 0.41 |
| P12 | -1.14 0.02 -0.13 | -0.14 -0.02 -0.12 | 0.55 0.01 -0.65 | 0.24 -0.04 -0.17 | -0.98 0.07 -0.07 | 0.07 -0.06 0.22 |
| O1 | -1.34 0.05 0.18 | -0.20 -0.39 0.16 | -0.01 -0.22 0.61 | 0.36 0.89 -0.43 | -0.46 -0.21 0.03 | 0.34 0.19 -0.03 |
| O2 | -0.06 0.24 0.63 | -0.13 -0.90 0.18 | -0.15 0.06 0.41 | -0.41 -0.02 0.27 | 1.08 0.08 -0.64 | 0.10 -0.43 0.35 |
| O3 | 1.28 -0.07 -0.32 | 0.52 0.55 -0.32 | 0.60 0.36 0.22 | -0.61 -1.24 0.54 | 0.60 0.30 -0.07 | -0.41 -0.05 -0.21 |
| O4 | 0.32 0.06 -0.33 | 0.42 1.14 -0.20 | 0.37 -0.18 -0.38 | 0.43 0.16 -0.40 | -0.90 0.05 0.63 | -0.08 0.45 -0.05 |
| O5 | 1.14 0.43 -0.94 | -0.67 3.06 -0.27 | -0.80 -0.42 1.85 | 0.30 1.23 0.09 | 0.58 0.17 -0.63 | 0.41 0.84 -0.33 |
| O6 | 3.20 -1.04 -0.42 | 0.58 0.18 -0.26 | -0.50 0.02 1.32 | 0.26 -0.25 -0.40 | 1.28 0.06 0.09 | 0.01 1.21 -0.41 |
| O7 | -0.44 -0.56 0.61 | 1.38 -3.21 -0.21 | 0.64 0.43 -2.65 | 0.11 -0.98 -1.02 | 0.27 -0.09 -0.09 | -1.07 -0.82 1.10 |
| O8 | -2.77 1.09 0.46 | -0.08 -0.08 0.28 | 0.15 0.47 -0.89 | 0.12 0.06 0.27 | -0.71 -0.36 -0.34 | -0.24 -1.00 0.35 |
| O9 | 0.64 0.50 -0.03 | 1.11 0.09 0.10 | -0.27 -1.16 1.59 | -0.21 1.44 -0.66 | 0.82 0.26 0.43 | -0.14 0.47 -0.25 |
| O10 | 1.43 1.25 0.10 | 1.00 1.08 0.17 | -1.18 0.27 1.33 | 0.76 1.47 0.52 | 2.22 -0.27 -0.28 | 0.19 -0.36 -0.08 |
| O11 | -0.81 0.05 0.32 | -0.40 0.75 0.02 | 1.00 0.71 -1.48 | 0.59 -1.26 0.51 | -0.36 0.32 -0.43 | -0.52 -0.50 0.41 |
| O12 | -1.08 -0.58 -0.03 | -0.31 -0.93 0.15 | 0.44 -0.40 -1.73 | -0.37 -1.31 -0.64 | -1.43 0.55 0.42 | -0.45 0.54 0.03 |
| O13 | -1.18 0.26 0.18 | -0.02 -0.36 0.65 | -0.29 -0.53 0.38 | 0.47 0.77 -0.68 | 0.01 -0.07 0.20 | -0.12 0.09 -0.23 |
| O14 | -0.38 0.05 0.31 | -0.54 -1.23 0.18 | -0.47 -0.28 0.33 | -0.84 -0.50 0.44 | 0.75 0.22 -0.31 | 0.32 -0.34 -0.43 |
| O15 | 1.21 -0.56 -0.02 | -0.25 0.13 -0.80 | 0.17 0.31 -0.40 | -0.75 -1.08 0.65 | 0.11 0.10 0.00 | 0.21 0.12 -0.07 |
| O16 | 0.45 0.01 -0.47 | 0.30 1.12 -0.10 | 0.29 0.14 -0.43 | 0.77 0.44 -0.47 | -0.74 -0.22 0.29 | -0.19 0.29 0.61 |
| O17 | 1.30 0.02 -0.77 | -1.30 2.76 0.71 | -0.99 0.25 0.73 | 0.87 0.68 0.96 | -0.40 -0.11 0.62 | 0.81 0.64 -0.42 |
| O18 | 2.96 -1.18 -0.92 | 0.25 -0.31 0.14 | -0.49 -1.08 2.52 | -0.47 -0.31 0.03 | 1.04 0.14 0.81 | 0.23 1.46 -1.40 |
| O19 | -1.03 0.13 0.71 | 1.22 -2.34 -0.71 | 1.18 0.09 -1.16 | -1.00 -0.31 -0.99 | 0.43 0.19 -0.83 | -1.12 -0.80 1.03 |
| O20 | -2.70 0.98 0.87 | -0.29 -0.04 0.05 | 0.47 0.66 -2.25 | 0.47 0.19 0.03 | -1.09 -0.10 -0.72 | -0.30 -1.22 1.39 |
| O21 | 0.91 0.88 -0.09 | 1.70 0.57 0.40 | -0.38 -1.41 1.52 | 0.22 1.95 -0.69 | 1.77 0.62 0.36 | -0.93 0.78 0.16 |
| O22 | 1.27 1.06 -0.08 | 0.41 0.72 0.04 | -1.43 -0.56 1.92 | -0.18 0.99 0.59 | 1.64 0.03 -0.30 | 0.71 -0.64 -0.37 |
| O23 | -0.70 -1.31 0.03 | -1.76 -0.37 -0.35 | 0.18 1.02 -1.65 | -0.30 -2.11 0.63 | -1.51 -0.58 -0.31 | 0.73 -0.36 -0.07 |
| O24 | -0.98 -1.11 0.07 | -0.34 -0.88 0.25 | 1.27 0.43 -2.03 | 0.15 -1.15 -0.59 | -1.68 0.01 0.33 | -0.77 0.57 0.47 |
| O25 | -0.98 0.14 0.32 | -0.44 -0.56 0.64 | -0.33 -0.40 -0.29 | 0.70 1.15 -0.50 | -0.64 -0.33 0.07 | 0.16 -0.07 0.26 |
| O26 | -0.35 -0.39 0.50 | -0.43 -1.37 -0.14 | -0.52 -0.16 -0.18 | -0.49 -0.53 0.08 | 0.99 -0.02 -0.26 | 0.24 -0.18 0.00 |
| O27 | 1.54 0.10 -0.13 | 0.42 0.70 -0.23 | 0.19 0.31 -0.79 | -0.02 -0.79 0.46 | 0.42 0.33 -0.05 | -0.28 -0.29 0.08 |
| O28 | 0.50 -0.17 -0.64 | 0.32 1.27 -0.10 | 0.49 0.09 -0.51 | 0.72 0.20 -0.09 | -1.08 -0.01 0.62 | -0.14 0.45 -0.10 |
| O29 | 0.82 0.38 -0.68 | -0.82 2.85 -0.04 | -0.24 -0.57 1.59 | 0.40 0.76 0.53 | -0.22 0.24 0.20 | 0.96 0.79 -0.50 |
| O30 | 2.38 -1.29 0.34 | -0.24 0.16 -0.24 | -0.45 -0.97 1.25 | -0.43 -0.02 -0.14 | 0.71 0.44 0.92 | 0.38 1.30 -0.63 |
| O31 | -1.15 -0.53 1.29 | 0.33 -2.95 -0.10 | 0.67 0.11 -1.54 | -0.75 -1.19 -0.12 | -0.32 -0.12 0.54 | -0.35 -0.65 0.11 |
| O32 | -2.65 1.03 0.08 | -0.14 0.14 -0.14 | 0.51 0.46 -1.09 | 0.20 0.36 0.20 | -0.91 -0.29 -0.92 | 0.05 -1.29 0.50 |
| O33 | 1.09 0.13 -0.34 | 0.92 -0.48 0.11 | -0.41 -0.35 1.35 | -0.25 1.49 -0.41 | 0.46 -0.18 0.40 | 0.05 0.17 -0.25 |
| O34 | 0.03 0.43 0.01 | -0.16 0.46 -0.35 | -0.95 -0.30 1.40 | -0.19 0.54 0.56 | 1.09 -0.35 -0.38 | 0.59 -0.26 -0.21 |
| O35 | -0.87 -0.50 0.25 | -0.88 -0.58 -0.41 | 0.85 1.41 -2.05 | 0.65 -1.54 0.37 | -1.07 0.00 -0.15 | 0.03 -0.94 0.17 |
| O36 | -0.67 -1.15 0.02 | -0.31 -0.64 -0.13 | 0.93 -0.32 -1.46 | -0.09 -1.13 -0.41 | -1.28 0.61 0.38 | -0.14 0.50 0.14 |

They add this to e, in C/m²:

```
-0.137  -0.059  -0.004  -0.055  -0.094   0.027
 0.031   0.005   0.079   0.037  -0.075  -0.033
-0.063   0.034   0.180   0.051  -0.040  -0.082
```

So the whole tensor is:

```
-0.115  -0.072  -0.002  -0.069  -0.099   0.049
 0.065  -0.031   0.089   0.036  -0.088  -0.037
-0.070   0.047   0.155   0.055  -0.024  -0.089
```

Its largest entry has a size of 0.15 ± 0.01 C/m². Worked out again, it changes by 0.001 with every frequency raised by 0.08%, as the tests moved the first frozen mode, with its noise added in quadrature; by 0.005 with the Born charges raised by the program's estimate of their error. In quadrature those give 0.005.

The same shifts lower the elastic constants by ΛᵀΦ⁻¹Λ/V, from a mean of 245.2 GPa for C₁₁, C₂₂ and C₃₃ with the atoms held to 54.9. At zero field, in GPa, they are:

```
51.0  22.6  27.2  -8.1   9.7  -6.4
22.6  61.9  26.4  12.2  -1.8  -6.8
27.2  26.4  51.7   1.8   3.7   1.0
-8.1  12.2   1.8  20.4  -5.6   2.9
 9.7  -1.8   3.7  -5.6  16.3  -4.5
-6.4  -6.8   1.0   2.9  -4.5  17.3
```

The response to a stress is d = e C⁻¹, in pC/N:

```
-3.36   0.46   2.21  -7.19  -6.73   1.09
 3.37  -4.70   2.96   4.06  -8.88  -5.91
-4.34  -1.89   6.50   2.16  -2.24  -8.83
```

Over all directions, the largest longitudinal coefficient, the charge on two faces for a force across them, is 8.0 ± 0.4 pC/N, along (-0.29, 0.44, 0.85). Worked out again, it changes by 0.24 with every frequency raised by 0.08%, as the tests moved the first frozen mode, with its noise added in quadrature; by 0.21 with the Born charges raised by the program's estimate of their error. In quadrature those give 0.32. The strained cells' mesh, cutoff and step weren't tested, and aren't in these error bars. In Kelvin's form, which doubles the shear constants, the lowest eigenvalue of the elastic constants is 14.8 GPa.

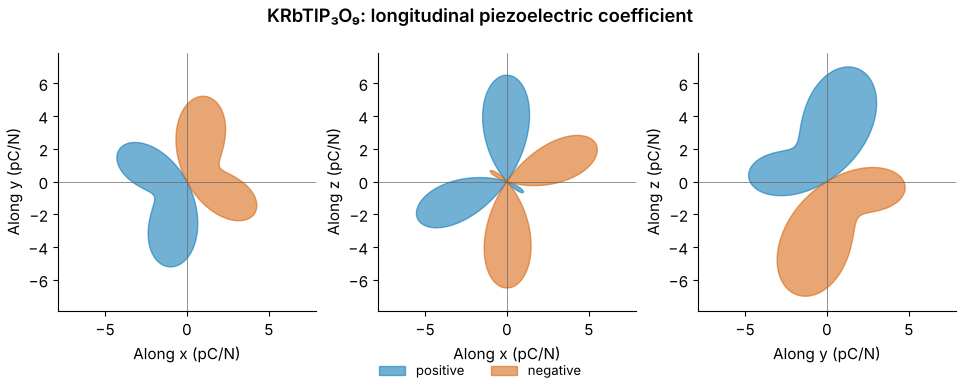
The longitudinal piezoelectric coefficient of ordering F1-287 (P1) in the three Cartesian planes. The distance from the centre is its size along that direction, and the colour its sign. A plane that looks empty has almost none.

#### Polarisation

The point group 1 is polar. A polarisation has a meaning only against a non-polar reference, and the nearest centrosymmetric arrangement that was found in this cell needs an atom to move by 2.47 Å, so none is given.

#### Second harmonics

Third-order perturbation theory in r²SCAN gives the electrons' static second-order susceptibility, half of which is the second-harmonic tensor. In pm/V, with the harmonic's polarisation as rows and the pump's pairs xx, yy, zz, yz, xz and xy as columns, it returned the susceptibility:

```
-0.8999   0.2280  -0.4859   0.6217   0.4848  -0.6149
-0.6149   1.1271  -0.1133   0.1626   0.6217   0.2280
 0.4848   0.1626   0.2625  -0.1133  -0.4859   0.6217
```

Halved and averaged over the symmetry, that is:

```
-0.450   0.114  -0.243   0.311   0.242  -0.307
-0.307   0.564  -0.057   0.081   0.311   0.114
 0.242   0.081   0.131  -0.057  -0.243   0.311
```

The largest static second-harmonic coefficient is d₂₂ = 0.564 ± 0.011 pm/V, and the root mean square for a powder is 0.503. That error bar is the program's own estimate, and leaves out the cutoff and the relaxation's tolerance, which can matter more. These are the limits at long wavelength. The indices' dispersion, which decides whether the phases can be matched, isn't included.

### Ordering F1-2576 (P1)

#### Strained cells

The point group 1 has no inversion centre, so a strain can polarise the crystal. The relaxed cell was strained in each of the six ways, in both senses, with the atoms held at their fractional places. Each cell gave its polarisation as a Berry phase, its stress and its forces, in r²SCAN+rVV10 in our DFT code, on a mesh of 4×3×3 k-points. Shears are engineering strains, and a positive stress is a tension. The phases are along the cell's three vectors, in cycles, and only their changes mean anything. For each cell our DFT code printed the axis, the mesh, and the electronic, ionic and total phases, and returned the stress in GPa, as xx, yy, zz, yz, xz and xy, and the forces in eV/Å:

```
strain xx +1%
b1 4×3×3 0.74567900 199.24116962 199.98684862
b2 4×3×3 -0.20422132 202.15693941 201.95271809
b3 4×3×3 -0.61880397 200.66228936 200.04348539
stress 2.6034 0.4619 0.5686 -0.0429 0.0907 0.0750
Rb1 0.00066 -0.01500 0.00353
Rb2 -0.00573 0.01031 -0.01553
Rb3 -0.00611 0.01525 -0.01745
Rb4 -0.00944 0.01469 -0.01791
Tl1 0.00364 -0.01040 0.02609
Tl2 -0.00149 -0.00042 -0.00013
Tl3 -0.00131 -0.00504 0.02950
Tl4 -0.00609 -0.00069 -0.00001
K1 0.00537 0.00300 -0.00025
K2 -0.00329 -0.00370 0.00046
K3 0.00234 -0.00716 0.01507
K4 0.00083 0.00549 0.00047
P1 0.14492 -0.15861 0.11422
P2 -0.42509 -0.15676 -0.08816
P3 -0.10155 0.17396 -0.11967
P4 0.38297 0.18649 0.11966
P5 0.11331 -0.19077 0.10873
P6 -0.41624 -0.16229 -0.12680
P7 -0.14165 0.15835 -0.10905
P8 0.40501 0.16292 0.10355
P9 0.09896 -0.18115 0.10612
P10 -0.41834 -0.19841 -0.09634
P11 -0.10468 0.15993 -0.11540
P12 0.41275 0.18229 0.04340
O1 -0.27508 0.00899 -0.05338
O2 -0.13401 0.03422 0.03717
O3 0.28158 -0.01625 0.05831
O4 0.12356 -0.03608 -0.04072
O5 0.16942 0.17055 -0.00074
O6 0.76836 0.05813 -0.01246
O7 -0.16426 -0.16383 -0.00621
O8 -0.75625 -0.09292 -0.01983
O9 0.03593 -0.00506 0.01566
O10 -0.16721 0.04787 0.15241
O11 -0.02871 0.00850 -0.01630
O12 0.20858 -0.04628 -0.16822
O13 -0.27792 0.02143 -0.05240
O14 -0.12071 0.02897 0.03457
O15 0.28771 -0.00782 0.05092
O16 0.12462 -0.03000 -0.03364
O17 0.18852 0.17260 0.00095
O18 0.78125 0.06925 0.02253
O19 -0.16952 -0.17254 0.00475
O20 -0.76817 -0.05330 -0.00452
O21 0.03129 -0.01420 0.01611
O22 -0.20430 0.05678 0.16323
O23 -0.03850 0.00970 -0.01804
O24 0.19140 -0.05456 -0.16082
O25 -0.28035 0.02118 -0.04679
O26 -0.12387 0.04823 0.04727
O27 0.27172 -0.01122 0.06006
O28 0.11529 -0.04256 -0.04026
O29 0.14399 0.14921 0.00827
O30 0.76860 0.10832 -0.00876
O31 -0.14774 -0.15123 -0.00312
O32 -0.74692 -0.09053 0.02794
O33 0.02928 -0.01558 0.01836
O34 -0.17206 0.03582 0.15880
O35 -0.02989 0.00804 -0.01542
O36 0.15463 -0.03611 -0.13975

strain xx -1%
b1 4×3×3 0.74905929 199.24116962 199.99022891
b2 4×3×3 -0.20610429 202.15693941 201.95083512
b3 4×3×3 -0.61919320 200.66228936 200.04309616
stress -2.8166 -0.4853 -0.5976 0.0492 -0.1053 -0.0843
Rb1 -0.00036 0.01684 -0.00494
Rb2 0.00779 -0.01122 0.01757
Rb3 0.00841 -0.01690 0.01949
Rb4 0.01253 -0.01521 0.01929
Tl1 -0.00574 0.01055 -0.02817
Tl2 0.00239 0.00185 -0.00062
Tl3 -0.00074 0.00553 -0.03076
Tl4 0.00545 -0.00018 0.00091
K1 -0.00676 -0.00420 0.00111
K2 0.00424 0.00548 -0.00103
K3 -0.00422 0.00801 -0.01678
K4 -0.00179 -0.00717 -0.00033
P1 -0.17377 0.16516 -0.12282
P2 0.49827 0.16545 0.09580
P3 0.12798 -0.18287 0.12629
P4 -0.44672 -0.20008 -0.13359
P5 -0.14136 0.20321 -0.11690
P6 0.48656 0.17735 0.14288
P7 0.16923 -0.17144 0.11306
P8 -0.47322 -0.17276 -0.11127
P9 -0.12259 0.19444 -0.11259
P10 0.48868 0.21204 0.10405
P11 0.13208 -0.17175 0.12247
P12 -0.48089 -0.20076 -0.04821
O1 0.30770 -0.00776 0.06505
O2 0.13250 -0.03437 -0.03967
O3 -0.31354 0.01811 -0.07163
O4 -0.12646 0.03826 0.04089
O5 -0.17280 -0.17707 0.00136
O6 -0.84157 -0.06739 0.01429
O7 0.16719 0.16994 0.00672
O8 0.82647 0.10703 0.02293
O9 -0.03563 0.00453 -0.01486
O10 0.16939 -0.04916 -0.15934
O11 0.02852 -0.00651 0.01707
O12 -0.21181 0.04766 0.17763
O13 0.31173 -0.02843 0.06270
O14 0.12412 -0.03203 -0.03638
O15 -0.32308 0.01631 -0.05821
O16 -0.12697 0.03200 0.03432
O17 -0.19306 -0.17781 -0.00150
O18 -0.85720 -0.07956 -0.02546
O19 0.17430 0.17653 -0.00319
O20 0.84305 0.06158 0.00284
O21 -0.03120 0.01354 -0.01593
O22 0.20723 -0.05933 -0.17123
O23 0.03906 -0.00881 0.01837
O24 -0.19593 0.05659 0.16736
O25 0.31293 -0.02835 0.05765
O26 0.12418 -0.04972 -0.04958
O27 -0.30550 0.01783 -0.06890
O28 -0.12032 0.04360 0.04374
O29 -0.14788 -0.15430 -0.00912
O30 -0.84220 -0.12334 0.01008
O31 0.15071 0.15676 0.00392
O32 0.81959 0.10343 -0.03251
O33 -0.02927 0.01492 -0.01858
O34 0.17471 -0.03632 -0.16476
O35 0.03029 -0.00735 0.01436
O36 -0.15471 0.03759 0.14466

strain yy +1%
b1 4×3×3 0.74903199 199.24116962 199.99020161
b2 4×3×3 -0.20536780 202.15693941 201.95157161
b3 4×3×3 -0.61904472 200.66228936 200.04324465
stress 0.4572 2.2051 0.7730 0.1205 0.0245 0.3946
Rb1 0.00165 0.01667 0.00408
Rb2 0.00453 -0.01102 0.00668
Rb3 0.00153 -0.01547 0.00587
Rb4 0.00923 -0.00971 0.00707
Tl1 0.00655 -0.00682 -0.00468
Tl2 -0.00311 0.00443 0.02109
Tl3 0.00278 -0.00211 -0.00459
Tl4 0.00343 -0.00362 -0.01662
K1 -0.00024 -0.00595 -0.00758
K2 0.00018 0.00896 0.00649
K3 0.00137 0.00112 -0.00528
K4 0.00121 -0.00721 -0.00642
P1 -0.23904 -0.16396 -0.08209
P2 0.07048 0.18642 0.14258
P3 0.25173 0.17498 0.03830
P4 -0.05752 -0.17981 -0.14612
P5 -0.24215 -0.13956 -0.06041
P6 0.07549 0.17626 0.14144
P7 0.24328 0.17284 0.06897
P8 -0.06902 -0.18864 -0.12921
P9 -0.24836 -0.14017 -0.05895
P10 0.06059 0.19541 0.14911
P11 0.24811 0.17628 0.07271
P12 -0.07812 -0.21075 -0.14586
O1 0.03449 -0.12368 0.07359
O2 -0.08371 -0.20890 -0.01504
O3 -0.03199 0.12581 -0.07865
O4 0.06256 0.21545 0.02659
O5 0.24114 0.52000 -0.00472
O6 0.02770 0.01916 0.01020
O7 -0.25492 -0.53882 -0.00678
O8 -0.03161 -0.03388 -0.01328
O9 -0.01037 -0.20477 0.18234
O10 -0.00091 0.05089 0.04330
O11 0.01744 0.16896 -0.16602
O12 0.00260 -0.04869 -0.03119
O13 0.03000 -0.11860 0.07071
O14 -0.06917 -0.21827 -0.02589
O15 -0.03384 0.12229 -0.07125
O16 0.07690 0.22024 0.01036
O17 0.26406 0.50899 0.00150
O18 0.02172 0.01858 0.01040
O19 -0.25517 -0.52905 0.01107
O20 -0.02873 -0.02167 -0.01111
O21 -0.01654 -0.19900 0.18173
O22 -0.00953 0.05671 0.04260
O23 0.00069 0.21206 -0.18344
O24 0.00814 -0.06102 -0.04666
O25 0.02666 -0.11230 0.06730
O26 -0.07329 -0.22393 -0.02445
O27 -0.03019 0.12517 -0.07449
O28 0.08119 0.23737 0.01760
O29 0.22352 0.55827 0.01698
O30 0.02849 0.02819 0.00765
O31 -0.24083 -0.54757 -0.00919
O32 -0.02374 -0.02743 -0.00733
O33 -0.01636 -0.18662 0.17604
O34 0.01082 0.04403 0.03203
O35 0.01590 0.19434 -0.17252
O36 -0.00764 -0.05092 -0.03655

strain yy -1%
b1 4×3×3 0.74561144 199.24116962 199.98678106
b2 4×3×3 -0.20489420 202.15693941 201.95204521
b3 4×3×3 -0.61897159 200.66228936 200.04331777
stress -0.4904 -2.3478 -0.8194 -0.1404 -0.0220 -0.4438
Rb1 -0.00328 -0.02032 -0.00487
Rb2 -0.00537 0.01269 -0.00581
Rb3 -0.00177 0.01731 -0.00511
Rb4 -0.00973 0.01154 -0.00676
Tl1 -0.00603 0.00550 0.00407
Tl2 0.00231 -0.00676 -0.02207
Tl3 -0.00234 0.00127 0.00447
Tl4 -0.00292 0.00601 0.01733
K1 0.00068 0.00806 0.00850
K2 -0.00070 -0.01105 -0.00703
K3 -0.00122 -0.00205 0.00481
K4 -0.00071 0.00933 0.00632
P1 0.26537 0.19372 0.08857
P2 -0.07432 -0.21379 -0.15233
P3 -0.27737 -0.20133 -0.04198
P4 0.06588 0.20782 0.15339
P5 0.26693 0.16633 0.06416
P6 -0.08102 -0.19826 -0.14783
P7 -0.27128 -0.20779 -0.07848
P8 0.07639 0.21679 0.13968
P9 0.27613 0.16562 0.06414
P10 -0.06461 -0.22469 -0.15935
P11 -0.27266 -0.20752 -0.07972
P12 0.08506 0.23431 0.15340
O1 -0.03873 0.13474 -0.07647
O2 0.08749 0.23794 0.01824
O3 0.03556 -0.13479 0.08086
O4 -0.06857 -0.24461 -0.03462
O5 -0.26468 -0.55305 0.00613
O6 -0.02672 -0.01827 -0.00993
O7 0.27916 0.57331 0.00690
O8 0.02952 0.03451 0.01508
O9 0.01134 0.20833 -0.18889
O10 0.00148 -0.05055 -0.04474
O11 -0.01828 -0.16924 0.17268
O12 -0.00221 0.04842 0.03331
O13 -0.03268 0.12332 -0.07457
O14 0.07662 0.24539 0.03189
O15 0.03659 -0.12422 0.07788
O16 -0.08438 -0.24927 -0.01537
O17 -0.28814 -0.53756 -0.00146
O18 -0.02241 -0.01761 -0.01061
O19 0.28058 0.55985 -0.01122
O20 0.02914 0.02057 0.00919
O21 0.01765 0.20167 -0.18866
O22 0.00879 -0.05729 -0.04370
O23 -0.00053 -0.21536 0.19104
O24 -0.00954 0.06148 0.04712
O25 -0.02968 0.11624 -0.06993
O26 0.07806 0.25448 0.02965
O27 0.03106 -0.12948 0.08117
O28 -0.09235 -0.26890 -0.02028
O29 -0.24843 -0.59753 -0.01785
O30 -0.02927 -0.02821 -0.00741
O31 0.26541 0.58517 0.00919
O32 0.02471 0.02751 0.00741
O33 0.01741 0.18904 -0.18281
O34 -0.01077 -0.04321 -0.03189
O35 -0.01626 -0.19719 0.17844
O36 0.00967 0.05163 0.03674

strain zz +1%
b1 4×3×3 0.74808359 199.24116962 199.98925321
b2 4×3×3 -0.20508072 202.15693941 201.95185870
b3 4×3×3 -0.61998937 200.66228936 200.04229999
stress 0.5645 0.7690 2.2805 -0.2219 -0.3370 -0.2439
Rb1 -0.00674 -0.01062 0.00277
Rb2 0.01129 0.00284 -0.00545
Rb3 0.00872 0.00293 0.00073
Rb4 0.01001 0.00360 -0.00675
Tl1 -0.00574 -0.01318 -0.00246
Tl2 -0.01294 -0.00818 0.00130
Tl3 -0.01218 -0.01082 0.00960
Tl4 0.01144 0.00661 0.00204
K1 0.00564 0.00463 -0.00475
K2 -0.00724 -0.00414 0.00559
K3 -0.00612 -0.00521 0.00423
K4 0.00613 0.00771 -0.00609
P1 0.01560 0.27174 -0.19722
P2 0.27111 -0.08667 -0.21482
P3 -0.05212 -0.27051 0.24434
P4 -0.26527 0.07406 0.18830
P5 0.03594 0.28278 -0.21412
P6 0.27043 -0.07545 -0.16235
P7 0.00059 -0.27398 0.18781
P8 -0.27135 0.09260 0.18918
P9 0.04773 0.28310 -0.20665
P10 0.27020 -0.06177 -0.23193
P11 -0.04071 -0.28017 0.20397
P12 -0.25002 0.08506 0.25513
O1 0.00656 -0.04734 0.16196
O2 -0.04830 0.02215 0.15092
O3 0.00123 0.05793 -0.17524
O4 0.05182 -0.02832 -0.18249
O5 -0.02564 0.02794 0.01166
O6 0.01428 -0.03671 0.01542
O7 0.02333 -0.02420 -0.01763
O8 -0.02641 0.02823 -0.01192
O9 -0.01193 -0.25498 0.48001
O10 -0.25028 0.08506 0.49755
O11 0.03515 0.25717 -0.51897
O12 0.26073 -0.06927 -0.45971
O13 0.00652 -0.05728 0.18181
O14 -0.05008 0.02373 0.18134
O15 -0.01189 0.05298 -0.16397
O16 0.04893 -0.02814 -0.18510
O17 -0.02151 0.02762 0.01344
O18 0.01665 -0.03141 0.01400
O19 0.02384 -0.02848 -0.00995
O20 -0.01626 0.03545 -0.01361
O21 -0.02718 -0.26378 0.48404
O22 -0.25544 0.08223 0.44510
O23 -0.00112 0.26647 -0.46954
O24 0.25125 -0.09152 -0.46699
O25 0.00422 -0.05783 0.18946
O26 -0.05097 0.02396 0.16470
O27 -0.00113 0.05624 -0.16257
O28 0.04153 -0.03747 -0.17732
O29 -0.02559 0.03365 0.01422
O30 0.01312 -0.03251 0.01661
O31 0.02032 -0.03215 -0.01526
O32 -0.02415 0.02927 -0.00778
O33 -0.03105 -0.25438 0.48489
O34 -0.24268 0.06570 0.50202
O35 0.03304 0.26556 -0.48189
O36 0.23472 -0.08258 -0.53159

strain zz -1%
b1 4×3×3 0.74653209 199.24116962 199.98770171
b2 4×3×3 -0.20525804 202.15693941 201.95168137
b3 4×3×3 -0.61797707 200.66228936 200.04431229
stress -0.6020 -0.8238 -2.4208 0.2502 0.3806 0.2642
Rb1 0.00722 0.01080 -0.00414
Rb2 -0.01236 -0.00370 0.00713
Rb3 -0.00935 -0.00418 -0.00001
Rb4 -0.01057 -0.00412 0.00787
Tl1 0.00584 0.01358 0.00172
Tl2 0.01387 0.00824 -0.00218
Tl3 0.01259 0.01184 -0.01098
Tl4 -0.01254 -0.00629 -0.00155
K1 -0.00674 -0.00496 0.00634
K2 0.00845 0.00490 -0.00701
K3 0.00649 0.00599 -0.00543
K4 -0.00720 -0.00853 0.00696
P1 -0.00814 -0.30048 0.21514
P2 -0.29091 0.10092 0.23623
P3 0.04885 0.29884 -0.27009
P4 0.28947 -0.08743 -0.20754
P5 -0.03156 -0.30982 0.23130
P6 -0.29071 0.09439 0.18055
P7 -0.01067 0.29683 -0.20679
P8 0.29444 -0.10855 -0.20345
P9 -0.04083 -0.30947 0.22648
P10 -0.29099 0.07343 0.25542
P11 0.03740 0.30465 -0.22431
P12 0.27209 -0.10576 -0.28422
O1 -0.01219 0.06014 -0.17444
O2 0.04968 -0.02719 -0.16553
O3 0.00307 -0.06949 0.18827
O4 -0.05851 0.03568 0.19651
O5 0.02684 -0.02738 -0.01299
O6 -0.01238 0.03783 -0.01836
O7 -0.02424 0.02385 0.02025
O8 0.02427 -0.02735 0.01561
O9 0.01480 0.27680 -0.50923
O10 0.27267 -0.09094 -0.52994
O11 -0.03947 -0.27884 0.55427
O12 -0.28170 0.07317 0.48867
O13 -0.01026 0.06462 -0.19653
O14 0.05738 -0.03262 -0.19808
O15 0.01590 -0.05694 0.17948
O16 -0.05488 0.03645 0.20045
O17 0.02219 -0.02530 -0.01615
O18 -0.01715 0.03132 -0.01652
O19 -0.02346 0.02580 0.01410
O20 0.01600 -0.03643 0.01403
O21 0.03088 0.28535 -0.51370
O22 0.27515 -0.08771 -0.47140
O23 0.00040 -0.28769 0.49839
O24 -0.27321 0.09775 0.49446
O25 -0.00918 0.06522 -0.20496
O26 0.05508 -0.02972 -0.17958
O27 0.00315 -0.06258 0.17897
O28 -0.05018 0.04454 0.19502
O29 0.02535 -0.03363 -0.01680
O30 -0.01294 0.03255 -0.02009
O31 -0.02055 0.03223 0.01806
O32 0.02448 -0.02930 0.01131
O33 0.03557 0.27639 -0.51587
O34 0.26538 -0.06954 -0.53437
O35 -0.03665 -0.28798 0.51126
O36 -0.25537 0.08982 0.56800

strain yz +2%
b1 4×3×3 0.74502411 199.24116962 199.98619373
b2 4×3×3 -0.20509829 202.15693941 201.95184112
b3 4×3×3 -0.61753086 200.66228936 200.04475850
stress -0.1065 0.2117 -0.5351 2.0221 -0.5097 0.0335
Rb1 0.02228 -0.00095 -0.02774
Rb2 -0.02520 0.00657 -0.00910
Rb3 -0.02063 0.00238 -0.00812
Rb4 -0.02674 0.00589 -0.00854
Tl1 0.01274 0.00293 0.00773
Tl2 0.01620 0.01156 -0.02300
Tl3 0.01188 0.00291 0.01175
Tl4 -0.01513 -0.00806 0.02077
K1 -0.01611 -0.00556 0.02430
K2 0.01751 0.00374 -0.01905
K3 0.00841 -0.00202 0.00166
K4 -0.01332 -0.00075 0.02613
P1 -0.18190 -0.16015 0.71535
P2 0.02020 0.29723 -0.30454
P3 0.20195 0.06716 -0.69932
P4 -0.00131 -0.30362 0.27123
P5 -0.20261 -0.13127 0.71782
P6 0.01616 0.30712 -0.28289
P7 0.15526 0.13910 -0.69955
P8 -0.03042 -0.27598 0.32614
P9 -0.19521 -0.10242 0.71788
P10 0.00146 0.30598 -0.26541
P11 0.22253 0.12966 -0.69055
P12 -0.03153 -0.30274 0.30761
O1 -0.10482 0.18701 -0.23297
O2 -0.12497 0.09455 0.08167
O3 0.08070 -0.19371 0.24999
O4 0.12073 -0.07992 -0.08594
O5 0.01028 0.01909 0.12312
O6 -0.01682 0.02307 -0.01593
O7 -0.01202 -0.02912 -0.11818
O8 0.02617 -0.02300 -0.00522
O9 0.01901 0.50261 -0.64739
O10 -0.12977 0.16325 0.20709
O11 -0.04590 -0.47161 0.64345
O12 0.11666 -0.13790 -0.16369
O13 -0.07681 0.18184 -0.23679
O14 -0.11766 0.07645 0.07553
O15 0.09735 -0.18249 0.23028
O16 0.10907 -0.10742 -0.09146
O17 0.00024 0.01618 0.11840
O18 -0.01879 0.02134 -0.01152
O19 0.01165 0.01015 -0.11761
O20 0.02065 -0.02318 0.01167
O21 0.03567 0.51185 -0.64986
O22 -0.13075 0.15504 0.19005
O23 0.00667 -0.51858 0.63784
O24 0.14765 -0.16802 -0.22835
O25 -0.08113 0.18126 -0.24005
O26 -0.12165 0.08344 0.07996
O27 0.08703 -0.18786 0.23868
O28 0.10980 -0.10480 -0.09952
O29 0.01598 0.03825 0.12394
O30 -0.02448 0.01848 -0.00589
O31 -0.01022 -0.01544 -0.12305
O32 0.03852 -0.00934 -0.00506
O33 0.04932 0.49026 -0.63998
O34 -0.10262 0.14789 0.17720
O35 -0.04806 -0.50001 0.64015
O36 0.11688 -0.15833 -0.22111

strain yz -2%
b1 4×3×3 0.74972690 199.24116962 199.99089651
b2 4×3×3 -0.20521117 202.15693941 201.95172824
b3 4×3×3 -0.62058502 200.66228936 200.04170434
stress 0.0775 -0.3092 0.4091 -2.0000 0.5208 -0.0185
Rb1 -0.02256 0.00144 0.03163
Rb2 0.02528 -0.00419 0.00537
Rb3 0.02105 -0.00108 0.00411
Rb4 0.02747 -0.00302 0.00441
Tl1 -0.01321 -0.00481 -0.00517
Tl2 -0.01575 -0.01209 0.02407
Tl3 -0.01218 -0.00477 -0.00916
Tl4 0.01454 0.00866 -0.02273
K1 0.01565 0.00571 -0.02650
K2 -0.01697 -0.00399 0.02189
K3 -0.00889 0.00114 0.00141
K4 0.01273 -0.00001 -0.02952
P1 0.19176 0.10089 -0.67955
P2 -0.03413 -0.29993 0.28403
P3 -0.20718 -0.01511 0.66438
P4 0.01883 0.30676 -0.25247
P5 0.20825 0.07527 -0.68270
P6 -0.03160 -0.30476 0.26411
P7 -0.16689 -0.08457 0.66017
P8 0.04793 0.27670 -0.30672
P9 0.20284 0.04835 -0.68419
P10 -0.01359 -0.31069 0.24518
P11 -0.22685 -0.07534 0.65342
P12 0.04718 0.29916 -0.29415
O1 0.09218 -0.16594 0.21536
O2 0.13313 -0.09521 -0.09343
O3 -0.06963 0.17306 -0.23033
O4 -0.13193 0.08151 0.09613
O5 -0.00958 -0.02174 -0.12252
O6 0.01960 -0.02257 0.01554
O7 0.01126 0.03153 0.11855
O8 -0.02978 0.02439 0.00708
O9 -0.01613 -0.46515 0.59422
O10 0.13306 -0.16534 -0.21389
O11 0.04010 0.44170 -0.58992
O12 -0.11816 0.13919 0.16901
O13 0.06676 -0.16708 0.21631
O14 0.12943 -0.07879 -0.08751
O15 -0.08700 0.17099 -0.20792
O16 -0.11982 0.11117 0.10450
O17 -0.00046 -0.01764 -0.11922
O18 0.01933 -0.02207 0.01074
O19 -0.01072 -0.01062 0.11853
O20 -0.02189 0.02270 -0.01298
O21 -0.03102 -0.47519 0.59558
O22 0.13343 -0.15787 -0.19603
O23 -0.00687 0.48075 -0.58219
O24 -0.15335 0.17130 0.23444
O25 0.07087 -0.16628 0.22034
O26 0.13083 -0.08523 -0.09113
O27 -0.07821 0.17223 -0.21505
O28 -0.12418 0.10907 0.11598
O29 -0.01623 -0.04145 -0.12478
O30 0.02568 -0.01875 0.00558
O31 0.00911 0.01776 0.12458
O32 -0.03968 0.00931 0.00580
O33 -0.04317 -0.45521 0.58657
O34 0.10397 -0.15013 -0.18150
O35 0.04289 0.46332 -0.58576
O36 -0.11749 0.16253 0.22802

strain xz +2%
b1 4×3×3 0.74528644 199.24116962 199.98645606
b2 4×3×3 -0.20672394 202.15693941 201.95021547
b3 4×3×3 -0.61822982 200.66228936 200.04405955
stress 0.1672 0.0338 -0.7548 -0.5160 1.5903 -0.0855
Rb1 0.01735 0.02854 -0.00491
Rb2 -0.02717 -0.01697 0.02848
Rb3 -0.02729 -0.01910 0.02115
Rb4 -0.02614 -0.02280 0.02730
Tl1 0.02581 0.00679 -0.01300
Tl2 0.01258 0.02682 0.00630
Tl3 0.02125 0.01201 -0.02407
Tl4 -0.01241 -0.02775 -0.00234
K1 -0.00831 -0.01591 0.00097
K2 0.01072 0.01696 -0.00256
K3 0.01846 0.00461 -0.01518
K4 -0.00864 -0.01673 0.00267
P1 0.22581 -0.14389 -0.05645
P2 -0.19167 0.00099 0.64416
P3 -0.22655 0.14309 -0.01229
P4 0.24848 0.04152 -0.65669
P5 0.19602 -0.16119 -0.02276
P6 -0.27076 -0.02149 0.63266
P7 -0.21850 0.10662 0.06697
P8 0.23397 -0.01854 -0.64564
P9 0.20663 -0.16554 0.00324
P10 -0.17580 -0.03294 0.64978
P11 -0.21781 0.17717 0.01067
P12 0.06545 0.00073 -0.65098
O1 0.00783 -0.09284 0.01536
O2 0.08323 -0.12996 -0.21072
O3 0.00880 0.07833 0.01636
O4 -0.09775 0.12640 0.22139
O5 0.01598 -0.01380 0.04668
O6 0.00270 0.00806 0.12709
O7 -0.02099 0.01398 -0.04242
O8 -0.05142 -0.00854 -0.13259
O9 0.11037 0.00398 -0.01940
O10 0.45275 -0.12491 -0.60728
O11 -0.12201 -0.02283 0.05952
O12 -0.49276 0.10478 0.62064
O13 0.02079 -0.07945 0.00318
O14 0.08769 -0.11965 -0.21293
O15 -0.01543 0.09266 -0.00748
O16 -0.08861 0.12292 0.21413
O17 0.01384 -0.01801 0.04942
O18 0.07220 0.01352 0.13125
O19 0.00129 0.04305 -0.04491
O20 -0.03719 -0.00564 -0.13273
O21 0.11570 0.01758 -0.04696
O22 0.48264 -0.12447 -0.60519
O23 -0.10932 0.02040 -0.00206
O24 -0.47282 0.14428 0.61268
O25 0.01179 -0.07037 -0.00503
O26 0.09530 -0.13409 -0.21845
O27 0.01457 0.08392 0.00925
O28 -0.09259 0.12808 0.21135
O29 0.01862 -0.01449 0.04085
O30 0.00005 0.00358 0.12227
O31 -0.00322 0.02549 -0.04312
O32 0.06864 0.00572 -0.13126
O33 0.11524 0.03979 -0.06647
O34 0.45745 -0.09372 -0.61077
O35 -0.11511 -0.03166 0.05672
O36 -0.40972 0.10490 0.59419

strain xz -2%
b1 4×3×3 0.74934731 199.24116962 199.99051693
b2 4×3×3 -0.20353736 202.15693941 201.95340205
b3 4×3×3 -0.61981697 200.66228936 200.04247240
stress -0.2235 -0.0591 0.6796 0.5143 -1.5671 0.1179
Rb1 -0.01962 -0.02837 0.00536
Rb2 0.02584 0.01646 -0.02798
Rb3 0.02674 0.01802 -0.02058
Rb4 0.02605 0.02280 -0.02763
Tl1 -0.02621 -0.00629 0.01180
Tl2 -0.01404 -0.02616 -0.00541
Tl3 -0.02146 -0.01135 0.02345
Tl4 0.01336 0.02749 0.00147
K1 0.00915 0.01548 -0.00135
K2 -0.01147 -0.01605 0.00300
K3 -0.01813 -0.00357 0.01410
K4 0.00944 0.01592 -0.00363
P1 -0.23446 0.14011 0.03868
P2 0.15934 0.01811 -0.60263
P3 0.23660 -0.14035 0.02625
P4 -0.20228 -0.06167 0.60866
P5 -0.20461 0.16117 0.00683
P6 0.23058 0.04745 -0.58564
P7 0.22444 -0.10919 -0.05564
P8 -0.19443 -0.00369 0.60483
P9 -0.21254 0.16663 -0.01660
P10 0.14222 0.04984 -0.60806
P11 0.22947 -0.17755 0.00425
P12 -0.03670 -0.02667 0.61120
O1 -0.00157 0.10202 -0.01600
O2 -0.08274 0.12340 0.19893
O3 -0.01575 -0.08290 -0.01905
O4 0.09169 -0.11705 -0.21065
O5 -0.01306 0.01495 -0.04500
O6 -0.00279 -0.00519 -0.12645
O7 0.01887 -0.01494 0.04149
O8 0.05131 0.00707 0.13441
O9 -0.11446 -0.00437 0.02144
O10 -0.42240 0.11330 0.55869
O11 0.12691 0.02236 -0.05726
O12 0.45660 -0.09386 -0.56628
O13 -0.01504 0.08034 -0.00546
O14 -0.08130 0.10994 0.20161
O15 0.00983 -0.09175 0.01261
O16 0.08423 -0.11418 -0.20360
O17 -0.01173 0.02065 -0.04875
O18 -0.07536 -0.01137 -0.13133
O19 -0.00222 -0.04647 0.04610
O20 0.03930 0.00218 0.13065
O21 -0.12007 -0.01709 0.04780
O22 -0.44846 0.11065 0.55447
O23 0.11371 -0.02044 0.00144
O24 0.43879 -0.12965 -0.56427
O25 -0.00627 0.07000 0.00459
O26 -0.09243 0.12643 0.20653
O27 -0.02446 -0.08389 -0.00747
O28 0.08613 -0.12067 -0.19940
O29 -0.01776 0.01560 -0.03985
O30 -0.00340 -0.00173 -0.12193
O31 0.00081 -0.02639 0.04254
O32 -0.06434 -0.00788 0.13165
O33 -0.11936 -0.03925 0.06685
O34 -0.42675 0.08527 0.56184
O35 0.11983 0.03057 -0.05631
O36 0.38646 -0.09425 -0.54927

strain xy +2%
b1 4×3×3 0.75185946 199.24116962 199.99302908
b2 4×3×3 -0.20357795 202.15693941 201.95336146
b3 4×3×3 -0.62043614 200.66228936 200.04185322
stress 0.1379 0.8031 -0.5186 0.0263 -0.1066 1.3528
Rb1 -0.03479 0.00627 0.02947
Rb2 0.02222 0.01072 -0.01728
Rb3 0.02268 0.00967 -0.01386
Rb4 0.02437 0.01573 -0.01684
Tl1 -0.00852 -0.00086 0.00825
Tl2 -0.00698 -0.00187 0.03001
Tl3 -0.00396 -0.00400 0.00779
Tl4 0.00552 0.00341 -0.03238
K1 0.02110 -0.00513 -0.02251
K2 -0.02437 0.00405 0.02166
K3 -0.01009 -0.00397 0.00611
K4 0.01935 -0.00274 -0.02319
P1 -0.33185 -0.41958 -0.17798
P2 -0.25156 0.14844 0.03261
P3 0.39649 0.44425 0.15780
P4 0.33309 -0.09601 -0.01065
P5 -0.39103 -0.39786 -0.15863
P6 -0.27410 0.12738 0.03527
P7 0.37923 0.43991 0.12650
P8 0.26401 -0.14166 -0.04523
P9 -0.43648 -0.41013 -0.18820
P10 -0.29911 0.09500 -0.00599
P11 0.39173 0.45025 0.17324
P12 0.27821 -0.13824 -0.03187
O1 -0.01226 -0.06246 -0.05070
O2 -0.04477 -0.25197 -0.13151
O3 -0.00894 0.07830 0.03211
O4 0.02641 0.21167 0.12898
O5 0.39530 0.54671 -0.02081
O6 0.17004 0.14205 -0.00844
O7 -0.40717 -0.57306 0.01324
O8 -0.23465 -0.15621 0.01718
O9 -0.06268 -0.04903 0.00772
O10 0.09567 -0.04340 -0.11997
O11 0.05401 0.05104 -0.01166
O12 -0.09068 0.04370 0.10559
O13 0.01774 -0.07996 -0.03244
O14 -0.05113 -0.22263 -0.12515
O15 -0.00516 0.07293 0.04967
O16 0.04409 0.23036 0.11070
O17 0.42648 0.57004 -0.01902
O18 0.16995 0.14256 -0.00722
O19 -0.40931 -0.57189 0.03342
O20 -0.15665 -0.14306 0.00882
O21 -0.07042 -0.05573 0.00933
O22 0.11103 -0.05602 -0.12071
O23 0.05468 0.01720 0.02637
O24 -0.11046 0.05826 0.13670
O25 0.04365 -0.09068 -0.02191
O26 -0.03559 -0.22708 -0.12435
O27 -0.00819 0.07599 0.04464
O28 0.04071 0.24386 0.12535
O29 0.35170 0.53214 -0.00651
O30 0.23067 0.15696 -0.01566
O31 -0.38745 -0.55116 0.01363
O32 -0.19930 -0.15133 0.03321
O33 -0.06350 -0.07048 0.03040
O34 0.05801 -0.03165 -0.09436
O35 0.05179 0.04627 -0.01372
O36 -0.06871 0.03468 0.11304

strain xy -2%
b1 4×3×3 0.74279132 199.24116962 199.98396094
b2 4×3×3 -0.20682726 202.15693941 201.95011215
b3 4×3×3 -0.61762201 200.66228936 200.04466735
stress -0.1803 -0.8728 0.4969 -0.0259 0.0966 -1.3894
Rb1 0.03471 -0.00733 -0.02879
Rb2 -0.02410 -0.01350 0.01618
Rb3 -0.02439 -0.01325 0.01297
Rb4 -0.02591 -0.01871 0.01505
Tl1 0.00944 0.00211 -0.00771
Tl2 0.00676 0.00140 -0.02934
Tl3 0.00491 0.00567 -0.00647
Tl4 -0.00560 -0.00264 0.03152
K1 -0.02171 0.00553 0.02199
K2 0.02523 -0.00400 -0.02093
K3 0.01141 0.00638 -0.00552
K4 -0.02048 0.00256 0.02192
P1 0.34901 0.45841 0.17557
P2 0.24896 -0.15738 -0.03312
P3 -0.41967 -0.49129 -0.15253
P4 -0.33080 0.10224 0.00818
P5 0.41104 0.44637 0.15235
P6 0.27106 -0.12975 -0.03108
P7 -0.39723 -0.48854 -0.12618
P8 -0.25718 0.14902 0.04542
P9 0.46443 0.46165 0.18576
P10 0.30200 -0.10116 0.00432
P11 -0.41151 -0.49983 -0.17088
P12 -0.27690 0.14032 0.03098
O1 0.01750 0.06972 0.04910
O2 0.05216 0.26107 0.12978
O3 0.00187 -0.08092 -0.03233
O4 -0.03606 -0.21779 -0.12990
O5 -0.42318 -0.59680 0.02238
O6 -0.17234 -0.14497 0.00465
O7 0.43454 0.62440 -0.01256
O8 0.23975 0.15983 -0.01149
O9 0.06167 0.04836 -0.00710
O10 -0.09638 0.04529 0.11795
O11 -0.05193 -0.04869 0.01321
O12 0.09314 -0.04480 -0.10343
O13 -0.00768 0.07831 0.03124
O14 0.06153 0.22866 0.12545
O15 -0.00331 -0.07053 -0.04480
O16 -0.05501 -0.23757 -0.11085
O17 -0.45905 -0.62184 0.01978
O18 -0.17476 -0.14599 0.00252
O19 0.43968 0.62150 -0.03454
O20 0.16037 0.14633 -0.00694
O21 0.06865 0.05464 -0.00935
O22 -0.11317 0.05651 0.11905
O23 -0.05206 -0.01477 -0.02598
O24 0.10981 -0.05924 -0.13480
O25 -0.03519 0.08806 0.02152
O26 0.04415 0.23391 0.12260
O27 -0.00101 -0.07403 -0.04015
O28 -0.05501 -0.25284 -0.12278
O29 -0.37522 -0.57708 0.00410
O30 -0.23990 -0.16072 0.01198
O31 0.41102 0.59897 -0.01244
O32 0.20716 0.15482 -0.02961
O33 0.06196 0.07060 -0.03167
O34 -0.05966 0.03287 0.09495
O35 -0.04902 -0.04450 0.01362
O36 0.07150 -0.03507 -0.11277
```

A change of one cycle is a polarisation of one electron's charge times that vector over the volume. For the strain xy the phases change by 0.00907, 0.00325, -0.00281 over 4%. Multiplying by the unstrained vectors, dividing by 930.76 Å³ and by the strain, and taking 1 e/Å² as 16.022 C/m² gives 0.029, 0.014, -0.014 C/m² along x, y and z. Here and below a 3×6 matrix has the polarisation along x, y and z as rows and the strains xx, yy, zz, yz, xz and xy as columns. With the atoms held, and averaged over the symmetry, the piezoelectric tensor e in C/m² is:

```
-0.020   0.022   0.008  -0.014  -0.013   0.029
 0.017  -0.004   0.000   0.001  -0.014   0.014
 0.004  -0.001  -0.021   0.016   0.008  -0.014
```

Real atoms don't stay put. The strain's forces on them, Λ, shift them by Φ⁻¹Λ, where Φ is the force constants, and the Born charges turn those shifts into a polarisation. The shifts, in Å for a strain of 1, are the following for one atom of each site, along x, y and z:

| Site | xx | yy | zz | yz | xz | xy |
| --- | --- | --- | --- | --- | --- | --- |
| Rb1 | 1.25 -1.26 0.61 | 0.31 0.78 -0.07 | -0.17 -0.60 -0.37 | 0.43 -0.42 -0.65 | 0.67 1.14 -0.01 | -0.94 0.62 0.72 |
| Rb2 | -0.31 0.36 -0.65 | 0.62 -1.85 0.00 | 0.48 -0.19 0.47 | -1.32 -0.07 -0.16 | -0.54 -0.63 0.58 | 0.34 0.31 -0.75 |
| Rb3 | -0.56 0.63 -0.38 | 0.60 -2.15 0.20 | 0.40 -0.02 0.15 | -1.17 -0.03 0.16 | -0.41 -0.59 0.58 | 0.50 0.11 -0.43 |
| Rb4 | -0.21 0.55 -1.15 | 1.13 -1.61 -0.26 | 0.58 -0.09 0.46 | -1.34 0.05 -0.30 | -0.17 -0.62 0.26 | 0.28 0.20 -0.61 |
| Tl1 | 0.37 -0.80 0.56 | -0.53 -0.26 -0.06 | 0.17 -0.78 0.24 | 0.70 -0.05 -0.39 | 0.26 -0.14 -0.40 | -0.32 -0.39 0.24 |
| Tl2 | 0.39 -0.75 -0.05 | 0.26 0.38 0.41 | -0.25 -0.44 0.18 | 0.43 -0.11 -0.49 | 0.48 1.21 -0.21 | -0.57 0.43 0.47 |
| Tl3 | -0.34 -0.62 1.30 | -0.70 0.37 0.29 | -0.18 -0.35 0.36 | 0.46 0.03 -0.07 | 0.16 0.16 -0.13 | -0.25 -0.28 0.26 |
| Tl4 | -0.82 0.59 -0.09 | -0.16 -0.25 0.02 | 0.35 0.45 0.42 | -0.45 0.20 0.31 | -0.41 -1.13 0.26 | 0.42 -0.42 -0.63 |
| K1 | 0.00 1.04 -0.42 | -0.19 -0.17 0.07 | 0.13 0.08 0.26 | -0.15 0.34 0.36 | -0.44 -0.74 0.40 | 0.80 -0.46 -0.55 |
| K2 | 0.29 -1.11 0.30 | 0.13 0.34 0.14 | -0.14 0.06 -0.12 | 0.22 -0.53 -0.23 | 0.25 0.63 -0.01 | -0.74 0.56 0.31 |
| K3 | 0.41 -0.52 0.33 | -0.29 0.59 -0.19 | 0.10 -0.49 -0.09 | 0.55 -0.08 -0.23 | 0.33 -0.13 -0.30 | -0.16 -0.23 0.36 |
| K4 | -0.47 1.10 -0.37 | 0.13 -0.24 -0.44 | 0.13 0.56 0.31 | -0.20 0.51 0.28 | -0.01 -0.75 -0.24 | 0.74 -0.54 -0.59 |
| P1 | 0.02 0.12 -0.42 | -0.47 0.87 0.53 | -0.52 -0.36 0.96 | 0.29 0.97 0.12 | -0.07 0.04 0.20 | -0.01 0.44 -0.32 |
| P2 | 1.38 -0.36 -0.11 | 0.03 0.42 -0.20 | -0.54 -0.42 0.91 | -0.34 0.19 0.24 | 0.70 0.09 0.03 | 0.05 0.20 -0.49 |
| P3 | -0.28 -0.40 0.24 | -0.26 -1.06 -0.15 | -0.05 0.26 -1.09 | -0.28 -1.05 0.30 | -0.18 -0.09 -0.09 | 0.19 -0.40 0.13 |
| P4 | -0.94 0.29 -0.38 | -0.32 -0.17 0.07 | 0.54 0.23 -0.75 | 0.61 0.15 -0.31 | -1.14 0.09 -0.15 | -0.17 -0.23 0.52 |
| P5 | 0.37 0.34 -0.41 | -0.07 1.04 0.30 | -0.07 -0.12 0.80 | 0.43 0.88 -0.09 | -0.33 0.02 0.35 | 0.10 0.37 -0.19 |
| P6 | 0.88 -0.26 0.31 | 0.06 0.27 0.08 | -0.57 0.02 0.51 | -0.53 -0.20 0.57 | 0.82 -0.08 0.16 | 0.24 0.22 -0.29 |
| P7 | -0.21 -0.14 0.51 | 0.08 -0.82 -0.20 | 0.33 0.45 -0.99 | -0.28 -0.90 -0.04 | 0.25 0.07 -0.27 | -0.17 -0.46 0.43 |
| P8 | -0.98 0.39 -0.15 | 0.19 0.04 -0.06 | 0.45 0.32 -0.70 | 0.41 -0.11 -0.36 | -0.65 0.13 -0.01 | 0.03 -0.15 0.35 |
| P9 | 0.08 0.23 -0.21 | 0.64 1.11 -0.02 | -0.15 -0.57 0.71 | 0.39 1.08 -0.28 | 0.53 0.30 0.07 | 0.21 0.54 -0.18 |
| P10 | 1.90 -0.07 -0.09 | 0.71 0.44 -0.15 | -0.53 0.16 1.03 | -0.13 0.16 0.18 | 1.46 -0.09 -0.18 | 0.10 0.01 -0.36 |
| P11 | -0.22 -0.14 0.38 | -0.27 -0.76 -0.32 | 0.26 0.55 -0.60 | -0.33 -0.90 0.09 | -0.20 -0.09 -0.43 | -0.24 -0.48 0.19 |
| P12 | -2.09 0.15 0.28 | -0.66 -0.32 0.17 | 0.51 -0.06 -1.22 | 0.11 -0.25 -0.07 | -1.36 0.00 0.15 | -0.29 0.02 0.40 |
| O1 | -1.59 -0.10 0.11 | -0.68 -0.64 0.56 | -0.40 -0.43 0.07 | 0.46 0.86 -0.31 | -0.49 -0.19 0.18 | 0.07 0.13 -0.08 |
| O2 | -0.39 -0.05 0.23 | -0.50 -0.94 0.22 | -0.77 -0.25 0.04 | -0.66 -0.15 0.32 | 0.79 0.08 -0.34 | 0.32 -0.36 -0.25 |
| O3 | 1.23 -0.39 -0.06 | 0.02 0.45 -0.37 | -0.05 0.31 -0.70 | -0.56 -1.00 0.95 | 0.27 0.18 0.07 | 0.11 0.09 -0.02 |
| O4 | 0.24 0.19 -0.64 | -0.08 1.18 0.04 | 0.34 0.24 -0.19 | 0.76 0.50 -0.14 | -1.07 -0.04 0.38 | -0.25 0.24 0.07 |
| O5 | 0.97 0.40 -0.72 | -1.25 2.96 0.48 | -0.63 0.17 1.28 | 0.87 0.63 0.73 | -0.47 0.11 0.54 | 0.80 0.71 -0.42 |
| O6 | 2.85 -1.22 -0.66 | 0.04 0.20 -0.22 | -0.51 -1.27 1.46 | -0.31 -0.04 -0.13 | 0.65 0.49 0.85 | 0.08 1.56 -0.75 |
| O7 | -0.96 -0.09 0.78 | 0.63 -2.50 -0.20 | 0.59 0.39 -1.29 | -0.63 -0.72 -0.60 | -0.17 -0.11 -0.14 | -0.87 -0.85 0.65 |
| O8 | -2.45 1.03 -0.32 | -0.26 -0.39 -0.14 | 0.54 0.51 -1.51 | 0.60 0.16 -0.08 | -1.11 -0.05 -0.97 | -0.24 -1.39 1.02 |
| O9 | 0.61 0.21 -0.39 | 0.59 -0.47 0.19 | -0.76 -1.03 1.62 | -0.08 1.35 -0.47 | 1.07 0.25 0.34 | -0.35 0.62 -0.17 |
| O10 | 1.23 0.56 0.06 | 0.24 1.26 -0.23 | -0.98 -0.44 1.78 | -0.07 1.31 0.44 | 1.07 -0.17 -0.45 | 0.29 -0.52 -0.33 |
| O11 | -0.46 -0.72 0.04 | -1.30 -0.33 -0.25 | -0.07 0.76 -1.97 | 0.43 -1.91 0.62 | -1.24 -0.32 -0.23 | 0.45 -0.55 0.01 |
| O12 | -0.05 -0.62 -0.12 | -0.23 -0.47 0.18 | 1.13 0.33 -1.47 | 0.46 -0.65 -0.48 | -1.50 0.38 0.36 | -0.54 0.23 0.35 |
| O13 | -1.14 0.25 -0.12 | -0.37 -0.56 0.40 | -0.09 -0.21 0.36 | 0.73 1.11 -0.55 | -0.64 -0.20 -0.04 | 0.15 0.04 0.27 |
| O14 | -0.36 -0.17 0.72 | -0.24 -1.11 0.31 | -0.51 -0.02 0.13 | -0.80 -0.47 0.23 | 1.06 -0.05 -0.43 | 0.17 -0.24 0.10 |
| O15 | 1.42 0.11 0.02 | 0.36 0.76 -0.39 | 0.23 0.47 -0.27 | -0.48 -0.90 0.50 | 0.60 0.39 -0.01 | -0.22 -0.12 0.04 |
| O16 | 0.60 0.12 -0.41 | 0.52 1.41 -0.19 | 0.66 0.28 -0.32 | 0.70 0.19 -0.30 | -1.06 0.20 0.50 | -0.24 0.43 -0.04 |
| O17 | 0.98 0.11 -0.71 | -0.12 2.82 -0.41 | -0.24 -0.54 1.40 | 0.51 1.00 -0.04 | 0.54 0.29 -0.59 | 0.85 0.92 -0.47 |
| O18 | 2.36 -1.05 0.38 | 0.04 0.25 0.06 | -0.55 -0.43 0.92 | -0.50 -0.38 0.35 | 0.78 0.32 1.07 | 0.30 1.22 -0.62 |
| O19 | -1.02 -0.35 0.64 | 0.59 -2.73 0.18 | 0.44 -0.01 -1.55 | -0.67 -0.78 -0.24 | -0.02 -0.14 0.19 | -0.43 -0.77 0.40 |
| O20 | -2.48 1.40 -0.35 | 0.21 0.01 0.04 | 0.41 1.07 -1.06 | 0.39 0.06 -0.02 | -0.59 -0.50 -0.85 | 0.01 -1.47 0.64 |
| O21 | 0.64 0.55 -0.27 | 1.01 -0.19 0.07 | -0.17 -0.59 1.60 | -0.13 1.45 -0.57 | 0.53 -0.01 0.31 | -0.07 0.31 -0.19 |
| O22 | -0.03 0.80 -0.03 | 0.15 0.88 0.02 | -0.96 0.26 1.27 | -0.36 0.56 0.79 | 1.02 -0.59 -0.41 | 0.56 -0.21 -0.15 |
| O23 | -0.91 -0.20 0.48 | -1.11 0.37 0.08 | 0.50 1.02 -1.73 | 0.42 -1.22 0.58 | -0.77 0.10 -0.26 | 0.03 -0.69 0.27 |
| O24 | -0.16 -0.63 0.15 | -0.02 -0.48 -0.12 | 0.76 0.09 -1.55 | 0.19 -1.04 -0.57 | -0.91 0.66 0.47 | -0.19 0.46 0.25 |
| O25 | -1.46 0.35 0.16 | 0.32 -0.12 0.28 | -0.12 -0.13 0.41 | 0.53 0.87 -0.59 | 0.08 0.14 0.15 | 0.32 0.14 0.15 |
| O26 | -0.07 0.16 0.58 | -0.24 -0.88 0.26 | -0.27 0.09 0.60 | -0.60 -0.18 0.30 | 0.83 0.13 -0.70 | 0.03 -0.41 -0.10 |
| O27 | 1.32 -0.23 -0.13 | 0.10 0.50 -0.79 | 0.21 0.31 -0.08 | -0.52 -0.89 0.45 | 0.21 0.09 -0.24 | -0.26 0.01 -0.14 |
| O28 | -0.08 -0.20 -0.23 | 0.59 0.95 -0.46 | 0.18 -0.04 -0.66 | 0.58 0.08 -0.36 | -0.80 -0.11 0.32 | -0.08 0.48 0.08 |
| O29 | 0.42 0.26 -0.53 | -1.60 2.68 0.87 | -1.19 -0.06 1.90 | 0.41 0.90 1.12 | -0.10 0.06 -0.09 | 0.80 0.71 -0.73 |
| O30 | 3.49 -1.14 -1.24 | 0.75 0.11 -0.87 | -0.51 -0.17 1.78 | -0.09 -0.15 -0.46 | 1.47 -0.20 -0.20 | 0.14 1.09 -0.75 |
| O31 | -0.56 -0.30 0.69 | 1.19 -2.64 -0.35 | 0.86 0.20 -1.77 | -0.53 -0.73 -1.17 | 0.50 -0.06 -0.35 | -1.01 -0.72 0.98 |
| O32 | -3.61 1.21 1.38 | -0.71 0.32 0.63 | 0.46 0.20 -2.21 | 0.11 0.09 0.54 | -1.30 0.10 0.12 | -0.33 -0.97 1.03 |
| O33 | 0.23 0.59 0.00 | 1.80 0.32 0.03 | -0.46 -1.16 1.43 | 0.20 2.01 -0.51 | 1.72 0.80 0.37 | 0.07 0.55 -0.11 |
| O34 | 2.30 1.14 0.39 | 1.52 1.22 0.20 | -1.20 0.23 1.77 | 0.44 1.39 0.55 | 2.65 -0.29 -0.21 | 0.44 -0.55 -0.18 |
| O35 | -0.52 -0.35 0.25 | -1.54 0.31 -0.21 | 0.38 1.10 -1.37 | 0.17 -1.54 0.53 | -1.10 -0.38 -0.61 | -0.15 -0.60 0.07 |
| O36 | -2.52 -0.99 -0.09 | -1.40 -1.49 -0.02 | 1.44 0.08 -1.95 | -0.49 -1.61 -0.39 | -2.52 -0.11 0.26 | -0.88 0.48 0.14 |

They add this to e, in C/m²:

```
-0.008   0.028   0.065  -0.083  -0.019  -0.006
-0.044  -0.153  -0.048  -0.014  -0.066  -0.006
-0.034   0.016   0.148  -0.064   0.031  -0.071
```

So the whole tensor is:

```
-0.028   0.050   0.073  -0.097  -0.032   0.023
-0.027  -0.157  -0.047  -0.013  -0.080   0.008
-0.030   0.015   0.127  -0.048   0.039  -0.085
```

Its largest entry has a size of 0.16 ± 0.01 C/m². Worked out again, it changes by 0.001 with every frequency raised by 0.08%, as the tests moved the first frozen mode, with its noise added in quadrature; by 0.004 with the Born charges raised by the program's estimate of their error. In quadrature those give 0.004.

The same shifts lower the elastic constants by ΛᵀΦ⁻¹Λ/V, from a mean of 244.6 GPa for C₁₁, C₂₂ and C₃₃ with the atoms held to 54.8. At zero field, in GPa, they are:

```
50.6  22.3  27.0  -7.6   8.9  -6.1
22.3  61.7  26.4  13.0  -2.2  -7.0
27.0  26.4  52.2   2.6   3.2   0.8
-7.6  13.0   2.6  20.6  -5.5   2.9
 8.9  -2.2   3.2  -5.5  16.1  -4.7
-6.1  -7.0   0.8   2.9  -4.7  17.4
```

The response to a stress is d = e C⁻¹, in pC/N:

```
-4.15   3.47   2.40  -9.67  -2.43   2.03
 2.30  -4.52   0.61   1.44  -7.30  -2.80
-4.75  -0.16   5.19  -3.57   0.99  -6.03
```

Over all directions, the largest longitudinal coefficient, the charge on two faces for a force across them, is 7.3 ± 0.4 pC/N, along (0.30, -0.55, 0.78). Worked out again, it changes by 0.23 with every frequency raised by 0.08%, as the tests moved the first frozen mode, with its noise added in quadrature; by 0.21 with the Born charges raised by the program's estimate of their error. In quadrature those give 0.31. The strained cells' mesh, cutoff and step weren't tested, and aren't in these error bars. In Kelvin's form, which doubles the shear constants, the lowest eigenvalue of the elastic constants is 14.5 GPa.

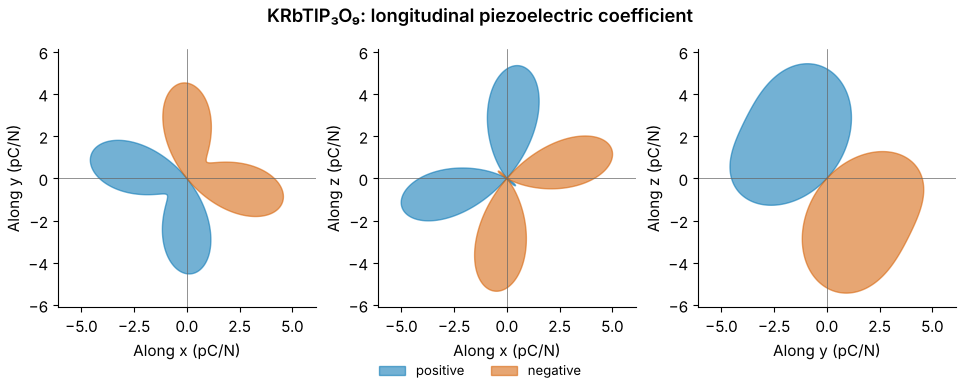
The longitudinal piezoelectric coefficient of ordering F1-2576 (P1) in the three Cartesian planes. The distance from the centre is its size along that direction, and the colour its sign. A plane that looks empty has almost none.

#### Polarisation

The point group 1 is polar. A polarisation has a meaning only against a non-polar reference, and the nearest centrosymmetric arrangement that was found in this cell needs an atom to move by 2.38 Å, so none is given.

#### Second harmonics

Third-order perturbation theory in r²SCAN gives the electrons' static second-order susceptibility, half of which is the second-harmonic tensor. In pm/V, with the harmonic's polarisation as rows and the pump's pairs xx, yy, zz, yz, xz and xy as columns, it returned the susceptibility:

```
 0.7513  -0.5688  -0.2596   0.5666   0.6279  -0.6860
-0.6860  -0.0323  -0.3867   0.0717   0.5666  -0.5688
 0.6279   0.0717   0.2994  -0.3867  -0.2596   0.5666
```

Halved and averaged over the symmetry, that is:

```
 0.376  -0.284  -0.130   0.283   0.314  -0.343
-0.343  -0.016  -0.193   0.036   0.283  -0.284
 0.314   0.036   0.150  -0.193  -0.130   0.283
```

The largest static second-harmonic coefficient is d₁₁ = 0.376 ± 0.008 pm/V, and the root mean square for a powder is 0.487. That error bar is the program's own estimate, and leaves out the cutoff and the relaxation's tolerance, which can matter more. These are the limits at long wavelength. The indices' dispersion, which decides whether the phases can be matched, isn't included.

These values belong to single orderings and aren't averaged. A disordered crystal that holds each ordering and its inverse equally has no net piezoelectricity, polarisation or second harmonic.

The error bars are numerical, and rounded up. They leave out the functional's own error, which is usually the larger, and all effects of temperature.

These are this log's own runs. The modes and the unstrained crystal's tensors are from those of the earlier logs, whose wall times name their builds.

```
Our DFT code, r²SCAN+rVV10, the stress and forces of a strained cell: 60 atoms (P1 at rest), 4×3×3 k-points, 500 eV, 26 s (median of 12 runs) on one NVIDIA H100 GPU
Our DFT code, r²SCAN+rVV10, the stress and forces of a strained cell: 60 atoms (P1 at rest), 4×3×3 k-points, 500 eV, 19 s (median of 12 runs) on one NVIDIA GB200 GPU
Our DFT code, r²SCAN+rVV10, the stress and forces of a strained cell: 60 atoms (P1 at rest), 4×3×3 k-points, 500 eV, 20 s (median of 12 runs) on one NVIDIA GB200 GPU
```

### Limits

All values are at 0 K, for a single domain.

## Infrared spectrum and reflectivity: polymorph F1 of KRbTlP3O9

Polymorph F1 of KRbTlP3O9 has several orderings, and each that is calculated stands for those nearest to it. At 300 K, ordering F1-1250 (P1) stands for 39%, ordering F1-287 (P1) stands for 36% and ordering F1-2576 (P1) stands for 14% of the polymorph. Orderings that stand for the other 11% weren't taken further.

### Ordering F1-1250 (P1)

#### The lines

A vibration absorbs infrared light if it moves charge. Its dipole p is the sum over the atoms of the Born charge times the mass-weighted eigenvector over the root of the mass. The modes are from r²SCAN+rVV10 and the Born charges from r²SCAN, both in our DFT code. A line's strength, averaged over directions, is 974.88 |p|² in km/mol of cells, with p in e/√amu. For the strongest, at 1068 cm⁻¹ (A), that is 974.88 × 5.27088 = 5138.5 km/mol, or 1284.6 for each of the cell's 4 formula units.

| cm⁻¹ | µm | Symmetry | Strength (km/mol per formula unit) | Share of all (%) | Share along x, y, z (%) | Kinetic energy and motion |
| --- | --- | --- | --- | --- | --- | --- |
| 32.8 | 304.8 | A | 0.217 | 0.0 | 3 82 15 | Tl 64%, O 20% |
| 35.2 | 284.3 | A | 1.05 | 0.0 | 5 68 27 | Tl 52%, O 22% |
| 37.9 | 264.0 | A | 3.49 | 0.0 | 86 13 1 | Tl 91% |
| 39.3 | 254.2 | A | 0.131 | 0.0 | 57 25 17 | Tl 86% |
| 40.4 | 247.3 | A | 0.901 | 0.0 | 82 13 4 | Tl 42%, O 25%, Rb 21% |
| 41.7 | 239.9 | A | 0.143 | 0.0 | 88 12 0 | Tl 68%, O 15% |
| 42.3 | 236.2 | A | 0.323 | 0.0 | 0 90 9 | Tl 58%, O 18% |
| 45.0 | 222.4 | A | 4.50 | 0.1 | 2 89 9 | Tl 66% |
| 46.6 | 214.4 | A | 0.379 | 0.0 | 1 30 69 | Tl 83% |
| 49.1 | 203.5 | A | 0.540 | 0.0 | 33 28 39 | Tl 77% |
| 52.4 | 190.8 | A | 0.0837 | 0.0 | 1 33 66 | Tl 30%, O 30%, Rb 15% |
| 53.7 | 186.3 | A | 9.91 | 0.1 | 6 51 43 | Tl 62% |
| 54.9 | 182.2 | A | 1.60 | 0.0 | 66 25 9 | Tl 44%, Rb 21%, O 20% |
| 55.7 | 179.6 | A | 10.9 | 0.1 | 43 10 47 | Tl 59%, Rb 19% |
| 61.1 | 163.7 | A | 3.47 | 0.0 | 86 13 1 | O 38%, Rb 25%, P 17% |
| 62.2 | 160.8 | A | 5.31 | 0.1 | 47 28 25 | Tl 32%, O 27%, Rb 21% |
| 64.9 | 154.2 | A | 0.688 | 0.0 | 88 1 10 | Rb 41%, O 24%, Tl 21% |
| 65.9 | 151.7 | A | 1.96 | 0.0 | 33 60 7 | O 35%, Tl 23%, Rb 16% |
| 70.0 | 142.9 | A | 3.23 | 0.0 | 1 97 2 | O 44%, P 18%, Tl 18% |
| 71.2 | 140.5 | A | 2.40 | 0.0 | 2 66 32 | O 40%, Rb 24%, P 19% |
| 71.6 | 139.7 | A | 0.870 | 0.0 | 52 37 11 | Rb 39%, O 32% |
| 73.3 | 136.4 | A | 2.92 | 0.0 | 34 10 56 | Rb 40%, O 35% |
| 76.4 | 131.0 | A | 1.23 | 0.0 | 25 6 70 | Rb 41%, O 31% |
| 78.3 | 127.7 | A | 2.16 | 0.0 | 1 33 66 | O 50%, P 22%, Rb 19% |
| 80.5 | 124.3 | A | 2.37 | 0.0 | 18 49 33 | O 39%, Rb 37% |
| 81.5 | 122.7 | A | 9.93 | 0.1 | 83 1 16 | O 38%, Rb 29%, K 16% |
| 81.6 | 122.6 | A | 0.288 | 0.0 | 24 39 37 | Rb 40%, O 30% |
| 83.3 | 120.0 | A | 7.84 | 0.1 | 1 98 2 | Rb 36%, O 34% |
| 85.9 | 116.4 | A | 0.966 | 0.0 | 6 92 2 | Rb 53%, O 28% |
| 86.8 | 115.2 | A | 3.99 | 0.0 | 81 15 4 | O 40%, Rb 32% |
| 91.1 | 109.8 | A | 13.3 | 0.2 | 38 0 62 | Rb 43%, O 32% |
| 93.6 | 106.8 | A | 4.39 | 0.1 | 7 27 66 | O 34%, Rb 32%, K 15% |
| 95.6 | 104.6 | A | 19.6 | 0.2 | 0 2 97 | O 40%, Rb 24%, K 16% |
| 98.4 | 101.6 | A | 2.01 | 0.0 | 26 36 38 | Rb 39%, O 28%, K 22% |
| 100.1 | 99.9 | A | 16.3 | 0.2 | 3 87 10 | O 48%, Rb 20%, P 19% |
| 102.7 | 97.3 | A | 37.8 | 0.4 | 40 36 24 | O 34%, Rb 29%, K 22% |
| 104.0 | 96.1 | A | 7.65 | 0.1 | 6 72 22 | O 39%, K 29%, P 20% |
| 107.0 | 93.4 | A | 18.5 | 0.2 | 73 27 0 | K 36%, O 31%, Rb 19% |
| 108.1 | 92.5 | A | 25.5 | 0.3 | 20 3 77 | O 37%, Rb 26%, K 19% |
| 109.2 | 91.6 | A | 19.4 | 0.2 | 18 24 58 | K 36%, O 33%, Rb 17% |
| 112.1 | 89.2 | A | 13.1 | 0.2 | 0 65 35 | O 36%, K 30%, Rb 16% |
| 114.0 | 87.7 | A | 23.6 | 0.3 | 42 40 18 | K 32%, O 29%, Rb 26% |
| 115.8 | 86.3 | A | 4.39 | 0.1 | 66 2 32 | K 36%, O 27%, Rb 24% |
| 117.1 | 85.4 | A | 11.5 | 0.1 | 32 40 28 | K 41%, O 33% |
| 119.6 | 83.6 | A | 3.90 | 0.0 | 2 87 11 | O 38%, K 35% |
| 121.3 | 82.4 | A | 39.0 | 0.5 | 54 41 4 | K 35%, O 33%, Rb 17% |
| 122.2 | 81.9 | A | 3.35 | 0.0 | 26 8 66 | K 52%, O 32% |
| 125.5 | 79.7 | A | 13.9 | 0.2 | 75 1 24 | K 54%, O 26% |
| 126.7 | 78.9 | A | 5.29 | 0.1 | 89 11 0 | O 38%, K 27%, Rb 20% |
| 129.0 | 77.5 | A | 40.9 | 0.5 | 54 46 0 | K 53%, O 26% |
| 132.2 | 75.6 | A | 24.4 | 0.3 | 15 1 84 | K 49%, O 33% |
| 133.1 | 75.1 | A | 13.0 | 0.2 | 57 4 39 | K 48%, O 33% |
| 136.4 | 73.3 | A | 9.85 | 0.1 | 12 5 83 | O 42%, K 32% |
| 138.4 | 72.3 | A | 0.641 | 0.0 | 1 24 75 | K 48%, O 32% |
| 139.9 | 71.5 | A | 1.44 | 0.0 | 84 16 0 | O 48%, Rb 20%, K 18% |
| 147.1 | 68.0 | A | 15.2 | 0.2 | 0 1 99 | K 51%, O 35% |
| 148.6 | 67.3 | A | 10.6 | 0.1 | 1 0 99 | K 44%, O 41% |
| 157.1 | 63.6 | A | 1.98 | 0.0 | 6 8 87 | O 62%, K 28% |
| 159.1 | 62.9 | A | 1.93 | 0.0 | 13 2 85 | O 78% |
| 162.6 | 61.5 | A | 5.63 | 0.1 | 36 24 40 | O 87% |
| 163.6 | 61.1 | A | 3.73 | 0.0 | 2 0 98 | O 84% |
| 166.1 | 60.2 | A | 15.3 | 0.2 | 1 6 93 | O 76% |
| 168.7 | 59.3 | A | 1.18 | 0.0 | 81 19 0 | O 83% |
| 175.8 | 56.9 | A | 5.33 | 0.1 | 57 41 2 | O 91% |
| 179.9 | 55.6 | A | 5.79 | 0.1 | 60 33 7 | O 89% |
| 184.3 | 54.2 | A | 0.264 | 0.0 | 14 83 2 | O 90% |
| 187.6 | 53.3 | A | 1.38 | 0.0 | 18 67 15 | O 90% |
| 192.1 | 52.1 | A | 10.0 | 0.1 | 31 69 0 | O 96% |
| 197.8 | 50.6 | A | 27.8 | 0.3 | 29 71 0 | O 96% |
| 229.8 | 43.5 | A | 0.142 | 0.0 | 21 62 17 | O 91% |
| 230.9 | 43.3 | A | 0.0798 | 0.0 | 10 81 9 | O 92% |
| 262.0 | 38.2 | A | 0.358 | 0.0 | 77 23 1 | O 86% |
| 262.4 | 38.1 | A | 0.0281 | 0.0 | 5 77 18 | O 86% |
| 263.1 | 38.0 | A | 0.0667 | 0.0 | 17 0 83 | O 87% |
| 264.5 | 37.8 | A | 0.0116 | 0.0 | 53 40 7 | O 86% |
| 265.2 | 37.7 | A | 4.00 | 0.0 | 35 19 46 | O 98% |
| 268.0 | 37.3 | A | 1.06 | 0.0 | 8 90 2 | O 98% |
| 276.1 | 36.2 | A | 0.894 | 0.0 | 66 22 11 | O 92% |
| 277.5 | 36.0 | A | 1.32 | 0.0 | 19 2 79 | O 92% |
| 283.0 | 35.3 | A | 0.368 | 0.0 | 37 4 60 | O 92% |
| 283.8 | 35.2 | A | 0.136 | 0.0 | 1 6 93 | O 93% |
| 309.3 | 32.3 | A | 0.241 | 0.0 | 9 84 7 | O 87% |
| 312.3 | 32.0 | A | 0.939 | 0.0 | 76 0 24 | O 87% |
| 313.9 | 31.9 | A | 1.05 | 0.0 | 6 2 92 | O 87% |
| 317.1 | 31.5 | A | 0.350 | 0.0 | 47 15 38 | O 88% |
| 322.2 | 31.0 | A | 3.73 | 0.0 | 45 33 21 | O 87% |
| 324.7 | 30.8 | A | 0.485 | 0.0 | 80 1 19 | O 86% |
| 330.6 | 30.2 | A | 31.7 | 0.4 | 53 22 25 | O 89% |
| 334.3 | 29.9 | A | 0.921 | 0.0 | 51 4 45 | O 89% |
| 348.2 | 28.7 | A | 0.199 | 0.0 | 39 57 4 | O 85% |
| 350.0 | 28.6 | A | 0.443 | 0.0 | 51 17 32 | O 85% |
| 353.3 | 28.3 | A | 0.348 | 0.0 | 44 56 0 | O 85%, P 15% |
| 354.8 | 28.2 | A | 0.520 | 0.0 | 2 9 89 | O 84%, P 16% |
| 382.5 | 26.1 | A | 0.686 | 0.0 | 4 10 86 | O 77%, P 22% |
| 383.4 | 26.1 | A | 0.398 | 0.0 | 2 79 18 | O 77%, P 23% |
| 384.1 | 26.0 | A | 0.319 | 0.0 | 23 51 26 | O 77%, P 22% |
| 385.8 | 25.9 | A | 0.136 | 0.0 | 15 80 5 | O 77%, P 22% |
| 399.5 | 25.0 | A | 0.810 | 0.0 | 69 1 31 | O 89% |
| 400.1 | 25.0 | A | 0.360 | 0.0 | 19 39 42 | O 89% |
| 401.0 | 24.9 | A | 0.569 | 0.0 | 50 10 40 | O 89% |
| 401.7 | 24.9 | A | 0.542 | 0.0 | 7 50 43 | O 90% |
| 415.3 | 24.1 | A | 0.802 | 0.0 | 7 59 35 | O 64%, P 36% |
| 416.0 | 24.0 | A | 0.358 | 0.0 | 36 8 56 | O 65%, P 35% |
| 430.2 | 23.2 | A | 179 | 2.1 | 22 9 69 | O 93% |
| 440.2 | 22.7 | A | 0.399 | 0.0 | 11 38 51 | O 97% |
| 464.6 | 21.5 | A | 140 | 1.7 | 28 72 1 | O 50%, P 50% |
| 466.7 | 21.4 | A | 1050 | 12.5 | 32 68 0 | P 50%, O 50% |
| 474.5 | 21.1 | A | 2.32 | 0.0 | 42 0 58 | O 67%, P 33% |
| 475.0 | 21.1 | A | 1.43 | 0.0 | 44 53 3 | O 66%, P 33% |
| 478.3 | 20.9 | A | 1.11 | 0.0 | 15 75 10 | O 67%, P 33% |
| 480.1 | 20.8 | A | 2.06 | 0.0 | 73 17 10 | O 67%, P 33% |
| 491.6 | 20.3 | A | 0.904 | 0.0 | 0 31 69 | O 60%, P 40% |
| 493.7 | 20.3 | A | 2.35 | 0.0 | 9 89 2 | O 61%, P 39% |
| 499.9 | 20.0 | A | 1.25 | 0.0 | 1 21 79 | O 62%, P 38% |
| 501.6 | 19.9 | A | 0.405 | 0.0 | 53 40 7 | O 62%, P 38% |
| 533.5 | 18.7 | A | 298 | 3.5 | 19 10 71 | O 78%, P 22% |
| 535.2 | 18.7 | A | 40.3 | 0.5 | 39 7 54 | O 85% |
| 537.2 | 18.6 | A | 2.75 | 0.0 | 12 7 80 | O 87% |
| 548.3 | 18.2 | A | 1.47 | 0.0 | 15 2 83 | O 76%, P 24% |
| 556.9 | 18.0 | A | 7.38 | 0.1 | 10 4 86 | O 63%, P 37% |
| 558.8 | 17.9 | A | 0.644 | 0.0 | 16 1 83 | O 65%, P 34% |
| 565.2 | 17.7 | A | 0.230 | 0.0 | 9 88 4 | O 85%, P 15% |
| 566.9 | 17.6 | A | 0.0271 | 0.0 | 3 97 0 | O 86% |
| 568.7 | 17.6 | A | 0.109 | 0.0 | 8 53 39 | O 85%, P 15% |
| 569.3 | 17.6 | A | 0.123 | 0.0 | 15 85 0 | O 85%, P 15% |
| 588.8 | 17.0 | A | 0.152 | 0.0 | 80 10 9 | O 77%, P 23% |
| 590.1 | 16.9 | A | 0.226 | 0.0 | 7 28 65 | O 77%, P 23% |
| 591.2 | 16.9 | A | 0.399 | 0.0 | 72 28 0 | O 77%, P 23% |
| 592.6 | 16.9 | A | 0.185 | 0.0 | 4 19 77 | O 77%, P 23% |
| 640.3 | 15.6 | A | 0.746 | 0.0 | 63 2 35 | O 62%, P 38% |
| 641.9 | 15.6 | A | 1.20 | 0.0 | 2 78 20 | O 62%, P 38% |
| 677.2 | 14.8 | A | 0.418 | 0.0 | 96 2 2 | O 53%, P 47% |
| 679.9 | 14.7 | A | 0.457 | 0.0 | 55 1 44 | O 53%, P 47% |
| 681.6 | 14.7 | A | 0.318 | 0.0 | 1 55 44 | O 54%, P 46% |
| 682.9 | 14.6 | A | 1.33 | 0.0 | 69 28 3 | O 54%, P 46% |
| 753.8 | 13.3 | A | 1.03 | 0.0 | 79 20 1 | P 55%, O 45%; stretches P–O |
| 755.5 | 13.2 | A | 3.15 | 0.0 | 15 13 72 | P 55%, O 45%; stretches P–O |
| 757.5 | 13.2 | A | 1.86 | 0.0 | 85 12 4 | P 55%, O 45%; stretches P–O |
| 761.2 | 13.1 | A | 0.772 | 0.0 | 18 40 42 | P 55%, O 45%; stretches P–O |
| 790.8 | 12.6 | A | 345 | 4.1 | 49 18 34 | P 61%, O 39%; stretches P–O |
| 795.8 | 12.6 | A | 10.2 | 0.1 | 24 19 57 | P 60%, O 40%; stretches P–O |
| 852.9 | 11.7 | A | 655 | 7.8 | 32 68 0 | O 89%; stretches P–O |
| 856.6 | 11.7 | A | 758 | 9.0 | 28 72 0 | O 89%; stretches P–O |
| 906.3 | 11.0 | A | 5.74 | 0.1 | 49 3 48 | O 83%, P 17%; stretches P–O |
| 912.1 | 11.0 | A | 0.964 | 0.0 | 94 5 1 | O 83%, P 17%; stretches P–O |
| 916.0 | 10.9 | A | 1.12 | 0.0 | 16 38 46 | O 82%, P 18%; stretches P–O |
| 923.8 | 10.8 | A | 1.32 | 0.0 | 29 50 21 | O 82%, P 18%; stretches P–O |
| 961.9 | 10.4 | A | 0.722 | 0.0 | 0 2 98 | O 84%, P 16%; stretches P–O |
| 964.1 | 10.4 | A | 25.6 | 0.3 | 11 29 61 | O 84%, P 16%; stretches P–O |
| 967.3 | 10.3 | A | 1.34 | 0.0 | 5 20 75 | O 85%, P 15%; stretches P–O |
| 971.2 | 10.3 | A | 8.54 | 0.1 | 7 15 77 | O 85%, P 15%; stretches P–O |
| 979.7 | 10.2 | A | 818 | 9.7 | 24 9 67 | O 89%; stretches P–O |
| 995.2 | 10.0 | A | 10.0 | 0.1 | 69 1 30 | O 95%; stretches P–O |
| 1067.5 | 9.4 | A | 1285 | 15.3 | 23 11 66 | O 77%, P 23%; stretches P–O |
| 1084.3 | 9.2 | A | 0.183 | 0.0 | 13 22 65 | O 76%, P 24%; stretches P–O |
| 1090.3 | 9.2 | A | 0.207 | 0.0 | 6 3 91 | O 76%, P 24%; stretches P–O |
| 1091.0 | 9.2 | A | 0.225 | 0.0 | 22 13 65 | O 76%, P 24%; stretches P–O |
| 1094.1 | 9.1 | A | 4.94 | 0.1 | 68 27 4 | O 75%, P 25%; stretches P–O |
| 1100.9 | 9.1 | A | 24.2 | 0.3 | 2 1 98 | O 69%, P 31%; stretches P–O |
| 1117.1 | 9.0 | A | 1.44 | 0.0 | 20 79 1 | O 73%, P 27%; stretches P–O |
| 1121.7 | 8.9 | A | 0.476 | 0.0 | 41 57 2 | O 73%, P 27%; stretches P–O |
| 1122.9 | 8.9 | A | 3.22 | 0.0 | 3 7 90 | O 73%, P 27%; stretches P–O |
| 1124.0 | 8.9 | A | 2.87 | 0.0 | 91 6 3 | O 73%, P 27%; stretches P–O |
| 1138.2 | 8.8 | A | 0.660 | 0.0 | 90 2 9 | O 70%, P 30%; stretches P–O |
| 1141.3 | 8.8 | A | 0.394 | 0.0 | 60 13 28 | O 70%, P 30%; stretches P–O |
| 1245.3 | 8.0 | A | 25.5 | 0.3 | 70 25 4 | O 55%, P 45%; stretches P–O |
| 1246.3 | 8.0 | A | 49.8 | 0.6 | 53 34 13 | O 54%, P 46%; stretches P–O |
| 1251.3 | 8.0 | A | 371 | 4.4 | 47 12 41 | O 54%, P 46%; stretches P–O |
| 1254.2 | 8.0 | A | 4.09 | 0.0 | 51 0 49 | O 54%, P 46%; stretches P–O |
| 1257.1 | 8.0 | A | 103 | 1.2 | 21 56 23 | O 54%, P 46%; stretches P–O |
| 1264.5 | 7.9 | A | 343 | 4.1 | 18 54 27 | O 54%, P 46%; stretches P–O |
| 1265.1 | 7.9 | A | 738 | 8.8 | 75 0 25 | O 54%, P 46%; stretches P–O |
| 1267.0 | 7.9 | A | 256 | 3.0 | 0 83 17 | O 54%, P 46%; stretches P–O |
| 1270.6 | 7.9 | A | 87.2 | 1.0 | 13 60 27 | O 53%, P 47%; stretches P–O |
| 1272.1 | 7.9 | A | 50.1 | 0.6 | 28 71 1 | O 53%, P 47%; stretches P–O |
| 1276.5 | 7.8 | A | 25.7 | 0.3 | 4 78 18 | O 53%, P 47%; stretches P–O |
| 1283.5 | 7.8 | A | 30.6 | 0.4 | 9 80 11 | O 53%, P 47%; stretches P–O |

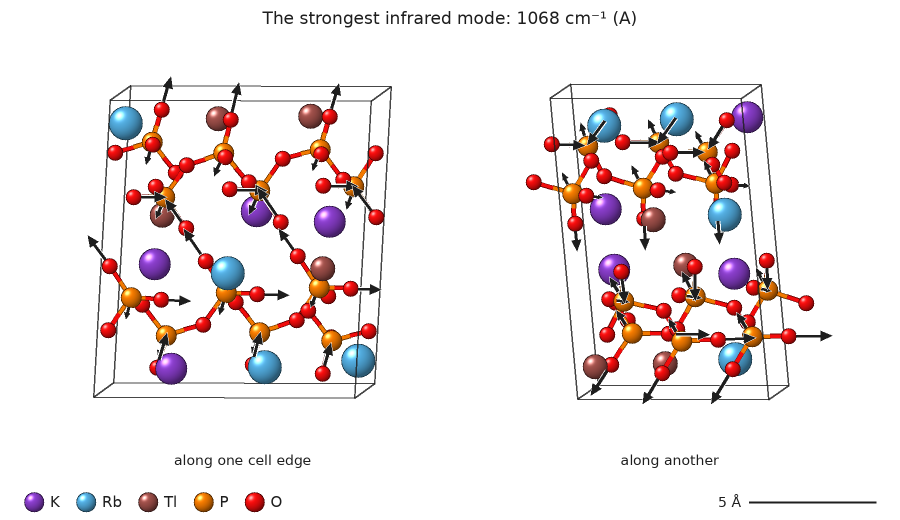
The strongest infrared mode of ordering F1-1250 (P1), at 1068 cm⁻¹ (A). Its kinetic energy and motion: O 77%, P 23%; stretches P–O. The arrows give the atoms' displacements, much enlarged and seen along two edges of the cell. Those under 15% of the largest are left out.

#### The spectrum

A line's oscillator tensor is S(αβ) = 4π(e²/4πε₀) p(α) p(β)/V, with e²/4πε₀ = 14.400 eV Å and V = 929.85 Å³, times 521.47² to put it in cm⁻². With ε∞, from the permittivity's run, in the last row:

| cm⁻¹ | S xx | yy | zz | yz | xz | xy |
| --- | --- | --- | --- | --- | --- | --- |
| 32.8 | 1 | 39 | 7 | 17 | -3 | -7 |
| 35.2 | 12 | 155 | 61 | 98 | 27 | 43 |
| 37.9 | 650 | 96 | 10 | -31 | 82 | -250 |
| 39.3 | 16 | 7 | 5 | 6 | 9 | 11 |
| 40.4 | 161 | 26 | 9 | 15 | -37 | -65 |
| 41.7 | 27 | 4 | 0 | -1 | 2 | -10 |
| 42.3 | 0 | 63 | 7 | 20 | 1 | 4 |
| 45.0 | 18 | 868 | 91 | 282 | -41 | -127 |
| 46.6 | 1 | 25 | 57 | 38 | 6 | 4 |
| 49.1 | 38 | 33 | 46 | 39 | 42 | 35 |
| 52.4 | 0 | 6 | 12 | 8 | -2 | -1 |
| 53.7 | 138 | 1097 | 917 | 1003 | 356 | 390 |
| 54.9 | 230 | 88 | 30 | -51 | 83 | -142 |
| 55.7 | 1012 | 243 | 1115 | -520 | 1062 | -496 |
| 61.1 | 652 | 96 | 7 | -25 | 66 | -250 |
| 62.2 | 539 | 325 | 289 | -306 | -395 | 419 |
| 64.9 | 132 | 2 | 15 | -6 | 45 | -17 |
| 65.9 | 140 | 257 | 30 | -88 | -65 | 189 |
| 70.0 | 6 | 683 | 13 | -93 | 8 | -62 |
| 71.2 | 11 | 343 | 167 | 239 | 42 | 60 |
| 71.6 | 98 | 69 | 21 | -39 | 46 | -83 |
| 73.3 | 218 | 62 | 353 | 148 | 278 | 116 |
| 76.4 | 66 | 15 | 186 | -53 | 111 | -31 |
| 78.3 | 4 | 157 | 309 | 220 | 35 | 25 |
| 80.5 | 92 | 251 | 172 | -207 | 126 | -152 |
| 81.5 | 1794 | 13 | 349 | 67 | -792 | -152 |
| 81.6 | 15 | 24 | 23 | 24 | 19 | 19 |
| 83.3 | 13 | 1662 | 27 | 212 | 19 | 147 |
| 85.9 | 12 | 194 | 4 | -29 | -7 | 48 |
| 86.8 | 703 | 127 | 37 | 69 | 162 | 299 |
| 91.1 | 1098 | 2 | 1799 | -53 | -1406 | 41 |
| 93.6 | 63 | 257 | 633 | 404 | 199 | 127 |
| 95.6 | 7 | 105 | 4152 | 661 | -169 | -27 |
| 98.4 | 112 | 156 | 167 | -162 | 137 | -132 |
| 100.1 | 110 | 3084 | 356 | 1048 | -197 | -581 |
| 102.7 | 3277 | 2991 | 1941 | -2409 | 2522 | -3131 |
| 104.0 | 92 | 1200 | 369 | -666 | -184 | 332 |
| 107.0 | 2924 | 1087 | 1 | 31 | 51 | 1782 |
| 108.1 | 1129 | 165 | 4236 | 836 | -2187 | -432 |
| 109.2 | 762 | 1009 | 2443 | 1570 | 1364 | 877 |
| 112.1 | 11 | 1838 | 994 | 1351 | -105 | -143 |
| 114.0 | 2150 | 2030 | 936 | -1378 | 1418 | -2089 |
| 115.8 | 627 | 18 | 309 | -75 | -440 | 107 |
| 117.1 | 806 | 991 | 696 | -831 | -749 | 894 |
| 119.6 | 14 | 738 | 96 | -266 | 36 | -101 |
| 121.3 | 4599 | 3498 | 380 | 1153 | 1322 | 4011 |
| 122.2 | 186 | 61 | 480 | -171 | -299 | 106 |
| 125.5 | 2257 | 32 | 722 | -153 | 1277 | -271 |
| 126.7 | 1027 | 122 | 0 | -2 | -7 | 354 |
| 129.0 | 4795 | 4064 | 15 | -246 | -267 | 4414 |
| 132.2 | 785 | 63 | 4452 | -531 | -1870 | 223 |
| 133.1 | 1610 | 119 | 1091 | -360 | -1325 | 437 |
| 136.4 | 260 | 104 | 1774 | -430 | -679 | 164 |
| 138.4 | 2 | 34 | 104 | 59 | -13 | -7 |
| 139.9 | 263 | 50 | 0 | -3 | -7 | 115 |
| 147.1 | 6 | 25 | 3271 | -289 | 144 | -13 |
| 148.6 | 31 | 3 | 2261 | 77 | 264 | 9 |
| 157.1 | 24 | 33 | 374 | -112 | -95 | 28 |
| 159.1 | 55 | 7 | 357 | -50 | -140 | 20 |
| 162.6 | 440 | 292 | 491 | -379 | -465 | 359 |
| 163.6 | 16 | 2 | 791 | -39 | -112 | 5 |
| 166.1 | 32 | 204 | 3083 | -793 | -314 | 81 |
| 168.7 | 206 | 48 | 1 | -8 | 16 | -100 |
| 175.8 | 666 | 470 | 22 | 102 | -121 | -560 |
| 179.9 | 756 | 416 | 86 | 190 | -255 | -561 |
| 184.3 | 8 | 48 | 1 | -8 | 3 | -20 |
| 187.6 | 55 | 199 | 45 | 95 | -50 | -105 |
| 192.1 | 681 | 1500 | 0 | 8 | -5 | -1011 |
| 197.8 | 1747 | 4297 | 0 | 46 | -29 | -2739 |
| 229.8 | 6 | 19 | 5 | -10 | -6 | 11 |
| 230.9 | 2 | 14 | 2 | 5 | -2 | -5 |
| 262.0 | 60 | 18 | 1 | 3 | 6 | 32 |
| 262.4 | 0 | 5 | 1 | 2 | 1 | 1 |
| 263.1 | 2 | 0 | 12 | 1 | 5 | 0 |
| 264.5 | 1 | 1 | 0 | 0 | 0 | -1 |
| 265.2 | 302 | 166 | 401 | 258 | 348 | 224 |
| 268.0 | 18 | 207 | 5 | -31 | 9 | -60 |
| 276.1 | 129 | 43 | 22 | 31 | 54 | 74 |
| 277.5 | 53 | 6 | 227 | 37 | 110 | 18 |
| 283.0 | 29 | 3 | 48 | 12 | 37 | 9 |
| 283.8 | 0 | 2 | 27 | 7 | -3 | -1 |
| 309.3 | 5 | 44 | 4 | -13 | -4 | 15 |
| 312.3 | 155 | 0 | 49 | -1 | -87 | 3 |
| 313.9 | 13 | 4 | 211 | -29 | -53 | 7 |
| 317.1 | 36 | 11 | 29 | -18 | -32 | 20 |
| 322.2 | 367 | 271 | 172 | -216 | -251 | 315 |
| 324.7 | 85 | 1 | 20 | 4 | -41 | -8 |
| 330.6 | 3636 | 1534 | 1717 | -1623 | -2499 | 2362 |
| 334.3 | 101 | 8 | 90 | -27 | -96 | 29 |
| 348.2 | 17 | 25 | 2 | -6 | -5 | 20 |
| 350.0 | 49 | 17 | 31 | 23 | 39 | 29 |
| 353.3 | 33 | 42 | 0 | 3 | 2 | 37 |
| 354.8 | 2 | 10 | 101 | -31 | -16 | 5 |
| 382.5 | 6 | 14 | 128 | 43 | 28 | 9 |
| 383.4 | 2 | 69 | 16 | 33 | -6 | -12 |
| 384.1 | 16 | 35 | 18 | 25 | -17 | -24 |
| 385.8 | 4 | 23 | 2 | -6 | 3 | -10 |
| 399.5 | 121 | 1 | 54 | 8 | 81 | 12 |
| 400.1 | 15 | 30 | 33 | 32 | 22 | 21 |
| 401.0 | 61 | 13 | 49 | 25 | -55 | -28 |
| 401.7 | 8 | 59 | 51 | 55 | -20 | -22 |
| 415.3 | 12 | 102 | 60 | 78 | 27 | 35 |
| 416.0 | 28 | 6 | 44 | 17 | 35 | 13 |
| 430.2 | 8551 | 3673 | 26744 | 9911 | 15122 | 5604 |
| 440.2 | 9 | 33 | 44 | -38 | -20 | 17 |
| 464.6 | 8379 | 21822 | 156 | 1843 | -1142 | -13522 |
| 466.7 | 72475 | 155471 | 5 | -868 | 593 | -106150 |
| 474.5 | 212 | 2 | 289 | 21 | 248 | 18 |
| 475.0 | 136 | 166 | 9 | -38 | 34 | -150 |
| 478.3 | 37 | 181 | 23 | -65 | 29 | -82 |
| 480.1 | 327 | 76 | 45 | -58 | 121 | -158 |
| 491.6 | 0 | 61 | 135 | 91 | 5 | 3 |
| 493.7 | 46 | 454 | 10 | -66 | -21 | 145 |
| 499.9 | 1 | 56 | 215 | -109 | -17 | 9 |
| 501.6 | 47 | 35 | 6 | 15 | 17 | 41 |
| 533.5 | 12438 | 6439 | 45737 | 17160 | 23851 | 8949 |
| 535.2 | 3456 | 572 | 4730 | 1645 | 4043 | 1406 |
| 537.2 | 74 | 44 | 480 | -146 | 188 | -57 |
| 548.3 | 47 | 6 | 266 | -38 | -112 | 16 |
| 556.9 | 166 | 61 | 1375 | -289 | -478 | 100 |
| 558.8 | 23 | 2 | 116 | -14 | -51 | 6 |
| 565.2 | 4 | 44 | 2 | -9 | 3 | -14 |
| 566.9 | 0 | 6 | 0 | 0 | 0 | -1 |
| 568.7 | 2 | 13 | 9 | 11 | -4 | -5 |
| 569.3 | 4 | 23 | 0 | -1 | 0 | 10 |
| 588.8 | 27 | 3 | 3 | -3 | -9 | 9 |
| 590.1 | 4 | 14 | 32 | 21 | 11 | 7 |
| 591.2 | 62 | 25 | 0 | 0 | 1 | 39 |
| 592.6 | 1 | 8 | 31 | -15 | 7 | -3 |
| 640.3 | 101 | 3 | 57 | -14 | -76 | 18 |
| 641.9 | 4 | 203 | 53 | -103 | -14 | 28 |
| 677.2 | 87 | 2 | 2 | 2 | 14 | 12 |
| 679.9 | 55 | 1 | 44 | -5 | 49 | -5 |
| 681.6 | 1 | 38 | 31 | -34 | -4 | 5 |
| 682.9 | 199 | 81 | 8 | 26 | 41 | 127 |
| 753.8 | 176 | 44 | 3 | 10 | 21 | 88 |
| 755.5 | 104 | 89 | 492 | -209 | 226 | -96 |
| 757.5 | 342 | 46 | 15 | -26 | 71 | -126 |
| 761.2 | 30 | 67 | 71 | 69 | -46 | -45 |
| 790.8 | 36524 | 13236 | 25109 | -18230 | -30283 | 21987 |
| 795.8 | 537 | 409 | 1262 | -718 | -823 | 468 |
| 852.9 | 45253 | 96932 | 12 | -1076 | 735 | -66231 |
| 856.6 | 45513 | 119032 | 9 | 1051 | -650 | -73604 |
| 906.3 | 610 | 41 | 596 | -157 | -603 | 159 |
| 912.1 | 197 | 11 | 2 | 5 | -20 | -46 |
| 916.0 | 39 | 92 | 112 | 101 | 66 | 60 |
| 923.8 | 84 | 142 | 59 | 92 | -71 | -109 |
| 961.9 | 0 | 2 | 154 | -19 | 8 | -1 |
| 964.1 | 587 | 1598 | 3375 | 2322 | 1408 | 969 |
| 967.3 | 14 | 58 | 220 | -113 | 55 | -28 |
| 971.2 | 134 | 285 | 1435 | 639 | 439 | 195 |
| 979.7 | 42878 | 15857 | 118951 | 43430 | 71417 | 26075 |
| 995.2 | 1498 | 33 | 650 | 145 | 987 | 221 |
| 1067.5 | 64754 | 29421 | 184752 | 73726 | 109378 | 43648 |
| 1084.3 | 5 | 9 | 26 | 15 | 11 | 7 |
| 1090.3 | 3 | 1 | 41 | -7 | -11 | 2 |
| 1091.0 | 11 | 6 | 32 | 14 | 19 | 8 |
| 1094.1 | 735 | 295 | 44 | 113 | 179 | 466 |
| 1100.9 | 79 | 28 | 5141 | -378 | -639 | 47 |
| 1117.1 | 61 | 249 | 3 | -27 | -13 | 124 |
| 1121.7 | 43 | 59 | 2 | -10 | -9 | 50 |
| 1122.9 | 20 | 50 | 629 | -178 | -112 | 32 |
| 1124.0 | 566 | 36 | 21 | 27 | 109 | 142 |
| 1138.2 | 128 | 3 | 12 | 6 | -40 | -18 |
| 1141.3 | 51 | 11 | 24 | -16 | -35 | 23 |
| 1245.3 | 3905 | 1388 | 249 | -588 | 987 | -2328 |
| 1246.3 | 5698 | 3704 | 1417 | -2291 | -2842 | 4594 |
| 1251.3 | 37902 | 9462 | 33205 | -17725 | -35475 | 18937 |
| 1254.2 | 457 | 1 | 431 | 20 | -444 | -20 |
| 1257.1 | 4621 | 12577 | 5076 | -7990 | -4843 | 7624 |
| 1264.5 | 13506 | 40584 | 20395 | -28770 | -16597 | 23413 |
| 1265.1 | 119735 | 269 | 40221 | -3291 | -69396 | 5677 |
| 1267.0 | 123 | 46137 | 9239 | -20646 | -1068 | 2387 |
| 1270.6 | 2450 | 11314 | 5166 | -7645 | -3557 | 5265 |
| 1272.1 | 2994 | 7730 | 153 | 1089 | -678 | -4811 |
| 1276.5 | 225 | 4343 | 1021 | -2106 | -479 | 988 |
| 1283.5 | 619 | 5290 | 731 | -1966 | -673 | 1810 |
| ε∞ | 2.637 | 2.643 | 2.659 | 0.009 | 0.006 | 0.003 |

Each line is a damped oscillator, which adds S/(ω₀² − ω² − iγω) to ε∞. A harmonic calculation gives no γ, so for drawing and tabulating the curves it is set to 3 cm⁻¹ plus 2% of ω₀, which is a setting and not a result. The peaks' heights rest on that, and their areas don't. With the complex index N = √ε, the reflectivity at normal incidence is |(N − 1)/(N + 1)|² and the absorption coefficient is 4πω Im N, with ω in cm⁻¹. Where a line is strong enough for its longitudinal frequency to lie well above it compared with the damping, the real part of the permittivity along its polarisation is negative over much of the range between the two, so light of that polarisation is strongly reflected there (a reststrahlen band), with a peak reflectivity that depends on the assumed damping. The permittivity has off-diagonal entries, which mix the polarisations, so these curves from its diagonal are approximate.

| cm⁻¹ | ε xx (real, imaginary) | ε yy (real, imaginary) | ε zz (real, imaginary) | Reflectivity along x, y, z (%) | Mean absorption (cm⁻¹) |
| --- | --- | --- | --- | --- | --- |
| 15 | 8.00, 0.07 | 8.31, 0.07 | 7.60, 0.05 | 22.8 23.5 21.9 | 2.10 |
| 30 | 9.22, 0.41 | 9.54, 0.47 | 8.27, 0.21 | 25.5 26.1 23.4 | 22.7 |
| 45 | 7.64, 1.05 | 8.68, 5.77 | 9.57, 1.32 | 22.3 29.8 26.5 | 252 |
| 60 | 7.67, 4.44 | 6.96, 2.17 | 5.63, 2.16 | 26.4 21.6 18.6 | 409 |
| 75 | 7.82, 1.81 | 7.03, 1.86 | 8.30, 2.26 | 23.2 21.5 24.6 | 332 |
| 90 | 7.38, 3.85 | 7.81, 2.00 | 12.91, 6.18 | 24.9 23.3 35.0 | 709 |
| 105 | 8.00, 9.21 | 3.24, 9.41 | 6.96, 8.61 | 35.0 36.2 33.6 | 2074 |
| 120 | 5.67, 9.52 | 1.99, 8.14 | 1.23, 3.70 | 35.2 34.6 20.9 | 2305 |
| 135 | -4.79, 4.51 | -1.57, 1.87 | -0.53, 6.73 | 60.1 44.5 37.5 | 3228 |
| 150 | 0.01, 0.57 | 1.62, 0.38 | -1.81, 4.68 | 18.5 1.9 40.8 | 1588 |
| 165 | 1.49, 0.69 | 2.77, 0.62 | 0.44, 4.03 | 2.7 6.8 25.5 | 1249 |
| 180 | 1.84, 1.08 | 3.37, 0.85 | 0.45, 0.43 | 5.3 9.5 5.1 | 685 |
| 195 | 2.38, 1.22 | 3.77, 2.71 | 1.45, 0.15 | 7.2 15.8 1.0 | 903 |
| 210 | 2.04, 0.19 | 2.18, 0.34 | 1.99, 0.09 | 3.2 4.0 2.9 | 185 |
| 225 | 2.55, 0.08 | 2.97, 0.12 | 2.34, 0.06 | 5.3 7.1 4.4 | 78.1 |
| 240 | 2.85, 0.06 | 3.34, 0.08 | 2.60, 0.05 | 6.6 8.6 5.5 | 58.5 |
| 255 | 3.11, 0.08 | 3.63, 0.09 | 2.84, 0.07 | 7.6 9.7 6.5 | 71.7 |
| 270 | 3.17, 0.14 | 3.72, 0.18 | 2.88, 0.15 | 7.9 10.1 6.7 | 148 |
| 285 | 3.33, 0.09 | 3.94, 0.08 | 2.98, 0.10 | 8.5 10.9 7.1 | 87.8 |
| 300 | 3.58, 0.09 | 4.18, 0.08 | 3.19, 0.07 | 9.5 11.8 8.0 | 78.8 |
| 315 | 3.86, 0.24 | 4.44, 0.15 | 3.36, 0.20 | 10.6 12.7 8.7 | 199 |
| 330 | 3.70, 1.24 | 4.49, 0.58 | 3.35, 0.62 | 11.4 13.1 9.0 | 862 |
| 345 | 3.39, 0.20 | 4.55, 0.16 | 3.26, 0.12 | 8.8 13.1 8.3 | 182 |
| 360 | 3.73, 0.12 | 4.88, 0.14 | 3.47, 0.09 | 10.1 14.2 9.1 | 133 |
| 375 | 4.03, 0.12 | 5.27, 0.18 | 3.71, 0.11 | 11.2 15.5 10.0 | 151 |
| 390 | 4.36, 0.16 | 5.73, 0.25 | 3.97, 0.17 | 12.4 16.9 11.0 | 218 |
| 405 | 4.79, 0.28 | 6.42, 0.38 | 4.45, 0.34 | 13.9 18.9 12.8 | 371 |
| 420 | 5.65, 0.69 | 7.57, 0.75 | 5.66, 1.37 | 16.9 21.9 17.5 | 997 |
| 435 | 4.97, 1.57 | 8.75, 1.61 | 0.84, 3.23 | 15.8 25.0 20.0 | 3161 |
| 450 | 7.38, 1.91 | 13.29, 3.91 | 2.16, 0.49 | 22.3 33.7 4.2 | 1971 |
| 465 | 6.13, 13.29 | 9.86, 29.02 | 2.89, 0.27 | 41.6 55.7 6.8 | 10453 |
| 480 | -2.17, 2.59 | -8.28, 5.40 | 3.31, 0.25 | 47.6 71.7 8.5 | 9544 |
| 495 | 0.40, 0.74 | -2.98, 1.51 | 3.81, 0.32 | 7.9 67.2 10.5 | 4834 |
| 510 | 1.62, 0.47 | -0.78, 0.72 | 4.57, 0.60 | 2.2 46.7 13.4 | 2739 |
| 525 | 2.64, 1.00 | 0.56, 0.74 | 6.22, 2.75 | 7.3 5.6 20.9 | 2794 |
| 540 | 0.85, 1.33 | 0.30, 0.76 | -0.53, 3.82 | 7.9 9.8 30.6 | 5866 |
| 555 | 1.52, 0.32 | 0.97, 0.27 | 0.92, 0.87 | 1.5 0.5 4.0 | 1585 |
| 570 | 1.93, 0.15 | 1.41, 0.18 | 1.61, 0.31 | 2.7 0.9 1.7 | 601 |
| 585 | 2.19, 0.11 | 1.73, 0.13 | 2.05, 0.16 | 3.8 1.9 3.2 | 348 |
| 600 | 2.37, 0.08 | 1.97, 0.11 | 2.31, 0.11 | 4.5 2.9 4.3 | 248 |
| 615 | 2.52, 0.07 | 2.18, 0.09 | 2.49, 0.08 | 5.2 3.7 5.0 | 197 |
| 630 | 2.65, 0.06 | 2.37, 0.09 | 2.63, 0.07 | 5.7 4.5 5.6 | 180 |
| 645 | 2.76, 0.07 | 2.51, 0.10 | 2.74, 0.06 | 6.2 5.1 6.1 | 186 |
| 660 | 2.87, 0.06 | 2.66, 0.08 | 2.84, 0.05 | 6.6 5.8 6.5 | 163 |
| 675 | 2.98, 0.08 | 2.81, 0.09 | 2.93, 0.05 | 7.1 6.4 6.9 | 184 |
| 690 | 3.06, 0.08 | 2.95, 0.09 | 3.01, 0.05 | 7.5 7.0 7.2 | 189 |
| 705 | 3.19, 0.08 | 3.11, 0.10 | 3.10, 0.06 | 8.0 7.6 7.6 | 196 |
| 720 | 3.34, 0.10 | 3.28, 0.11 | 3.20, 0.07 | 8.6 8.4 8.0 | 231 |
| 735 | 3.52, 0.14 | 3.48, 0.14 | 3.33, 0.09 | 9.3 9.2 8.5 | 302 |
| 750 | 3.76, 0.23 | 3.73, 0.19 | 3.48, 0.15 | 10.3 10.1 9.2 | 472 |
| 765 | 4.10, 0.41 | 4.05, 0.29 | 3.68, 0.27 | 11.6 11.4 10.0 | 776 |
| 780 | 4.69, 1.20 | 4.52, 0.64 | 4.05, 0.80 | 14.4 13.3 11.8 | 2029 |
| 795 | 2.75, 2.25 | 4.18, 1.13 | 2.62, 1.53 | 12.4 12.7 9.1 | 4542 |
| 810 | 2.99, 0.77 | 4.81, 0.80 | 2.62, 0.40 | 7.9 14.4 5.8 | 1787 |
| 825 | 3.86, 0.75 | 6.10, 1.37 | 2.94, 0.18 | 11.1 18.7 7.0 | 1799 |
| 840 | 4.93, 1.83 | 8.21, 4.06 | 3.15, 0.13 | 16.2 26.6 7.8 | 3980 |
| 855 | 2.49, 5.20 | 2.37, 12.20 | 3.33, 0.12 | 24.9 42.3 8.5 | 12729 |
| 870 | 0.34, 1.70 | -3.24, 3.97 | 3.49, 0.12 | 14.7 51.9 9.2 | 10621 |
| 885 | 1.29, 0.61 | -1.18, 1.31 | 3.67, 0.15 | 2.0 43.8 9.9 | 5613 |
| 900 | 1.87, 0.36 | -0.01, 0.64 | 3.87, 0.20 | 2.8 18.6 10.7 | 2838 |
| 915 | 2.21, 0.28 | 0.68, 0.40 | 4.10, 0.26 | 4.0 2.2 11.5 | 1507 |
| 930 | 2.53, 0.25 | 1.14, 0.30 | 4.46, 0.37 | 5.3 0.6 12.9 | 1183 |
| 945 | 2.87, 0.31 | 1.52, 0.27 | 5.02, 0.66 | 6.8 1.4 14.9 | 1388 |
| 960 | 3.29, 0.62 | 1.85, 0.40 | 5.87, 1.63 | 8.8 2.8 18.4 | 2607 |
| 975 | 3.26, 1.79 | 1.91, 0.79 | 5.41, 4.88 | 11.6 4.2 24.4 | 7056 |
| 990 | 1.75, 1.23 | 1.48, 0.52 | 1.04, 3.19 | 5.9 2.0 19.0 | 7159 |
| 1005 | 2.10, 0.50 | 1.73, 0.24 | 1.99, 1.21 | 3.9 2.0 6.2 | 2836 |
| 1020 | 2.52, 0.35 | 1.98, 0.19 | 3.02, 0.87 | 5.4 3.0 8.2 | 1819 |
| 1035 | 2.94, 0.44 | 2.22, 0.23 | 4.03, 1.13 | 7.2 4.0 12.2 | 2088 |
| 1050 | 3.43, 0.91 | 2.49, 0.45 | 5.28, 2.50 | 9.8 5.4 18.4 | 4026 |
| 1065 | 2.85, 2.48 | 2.28, 1.16 | 3.51, 6.97 | 13.5 6.7 29.8 | 11236 |
| 1080 | 1.23, 1.30 | 1.58, 0.62 | -1.26, 3.59 | 6.3 2.6 36.1 | 10678 |
| 1095 | 1.63, 0.51 | 1.80, 0.26 | -0.24, 1.40 | 2.4 2.3 22.3 | 5535 |
| 1110 | 1.97, 0.29 | 2.00, 0.16 | 0.45, 0.75 | 3.0 3.0 7.1 | 2877 |
| 1125 | 2.21, 0.22 | 2.14, 0.13 | 0.97, 0.44 | 3.9 3.6 1.2 | 1573 |
| 1140 | 2.39, 0.18 | 2.27, 0.11 | 1.35, 0.30 | 4.7 4.1 1.0 | 1051 |
| 1155 | 2.58, 0.17 | 2.39, 0.11 | 1.65, 0.23 | 5.4 4.6 1.7 | 856 |
| 1170 | 2.76, 0.18 | 2.52, 0.12 | 1.90, 0.21 | 6.2 5.2 2.7 | 824 |
| 1185 | 2.98, 0.22 | 2.67, 0.15 | 2.13, 0.21 | 7.2 5.8 3.6 | 915 |
| 1200 | 3.25, 0.32 | 2.86, 0.21 | 2.38, 0.25 | 8.3 6.7 4.7 | 1169 |
| 1215 | 3.63, 0.52 | 3.12, 0.34 | 2.68, 0.37 | 10.0 7.8 6.1 | 1745 |
| 1230 | 4.18, 1.05 | 3.49, 0.65 | 3.07, 0.69 | 12.6 9.6 8.1 | 3203 |
| 1245 | 4.48, 2.57 | 3.84, 1.53 | 3.31, 1.67 | 16.8 12.5 11.4 | 7359 |
| 1260 | 2.78, 4.49 | 3.08, 3.11 | 2.16, 2.73 | 22.0 16.4 14.3 | 14445 |
| 1275 | -0.22, 3.03 | 0.66, 2.67 | 0.53, 1.83 | 26.0 17.9 13.7 | 16715 |
| 1290 | 0.09, 1.16 | 0.50, 1.10 | 0.72, 0.73 | 15.6 8.9 4.0 | 9294 |
| 1305 | 0.66, 0.55 | 0.93, 0.49 | 1.09, 0.35 | 3.2 1.5 0.7 | 3990 |
| 1320 | 1.04, 0.32 | 1.24, 0.27 | 1.34, 0.21 | 0.6 0.6 0.7 | 2014 |
| 1335 | 1.29, 0.21 | 1.45, 0.17 | 1.51, 0.14 | 0.6 1.0 1.1 | 1221 |
| 1350 | 1.47, 0.15 | 1.60, 0.12 | 1.64, 0.10 | 1.0 1.4 1.6 | 830 |
| 1365 | 1.60, 0.11 | 1.71, 0.09 | 1.74, 0.08 | 1.4 1.8 1.9 | 608 |
| 1380 | 1.70, 0.08 | 1.79, 0.07 | 1.81, 0.06 | 1.8 2.1 2.2 | 469 |
| 1395 | 1.78, 0.07 | 1.86, 0.05 | 1.88, 0.05 | 2.1 2.4 2.4 | 375 |
| 1410 | 1.85, 0.06 | 1.91, 0.05 | 1.93, 0.04 | 2.3 2.6 2.7 | 309 |
| 1425 | 1.91, 0.05 | 1.96, 0.04 | 1.98, 0.04 | 2.6 2.8 2.8 | 261 |
| 1440 | 1.95, 0.04 | 2.00, 0.03 | 2.02, 0.03 | 2.8 3.0 3.0 | 224 |
| 1455 | 2.00, 0.03 | 2.04, 0.03 | 2.05, 0.03 | 2.9 3.1 3.2 | 195 |
| 1470 | 2.03, 0.03 | 2.07, 0.02 | 2.08, 0.03 | 3.1 3.2 3.3 | 172 |
| 1485 | 2.07, 0.03 | 2.10, 0.02 | 2.11, 0.02 | 3.2 3.3 3.4 | 153 |
| 1500 | 2.09, 0.02 | 2.12, 0.02 | 2.13, 0.02 | 3.3 3.4 3.5 | 138 |
| 1515 | 2.12, 0.02 | 2.14, 0.02 | 2.16, 0.02 | 3.5 3.5 3.6 | 125 |

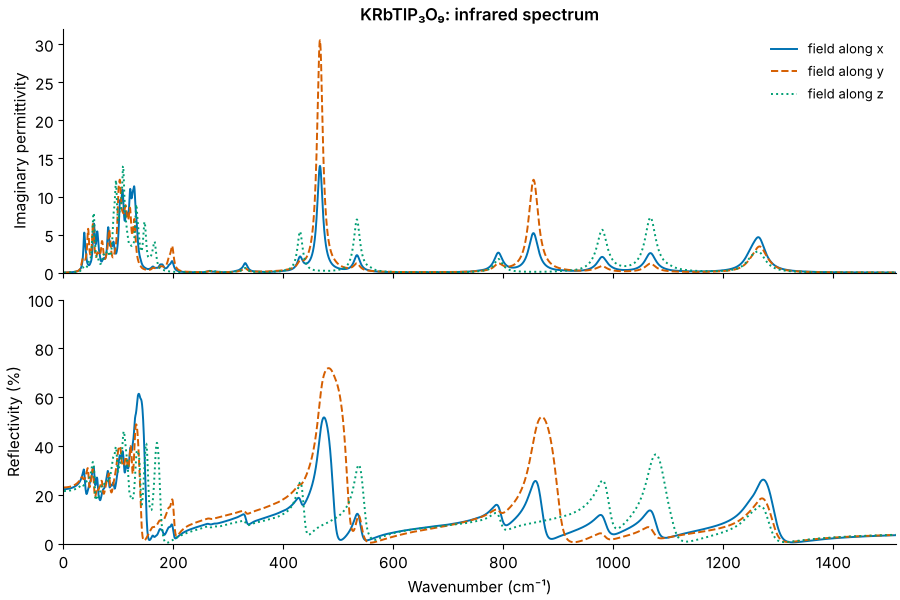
The imaginary permittivity (top) and the reflectivity at normal incidence (bottom) of ordering F1-1250 (P1), for light polarised along each Cartesian axis. Each line has an assumed width of 3 cm⁻¹ plus 2% of its frequency.

Without damping, the widest bands of negative permittivity are 1265–1296 cm⁻¹ along x; 467–518 cm⁻¹ along y; 1068–1097 cm⁻¹ along z.

#### Error bars

The whole strength is 8410 ± 35 km/mol per formula unit. Worked out again, it changes by 34.7 with the Born charges raised by the program's estimate of their error.

The error bars are numerical, and rounded up. They leave out the functional's own error, which is usually the larger, and all effects of temperature.

### Ordering F1-287 (P1)

#### The lines

A vibration absorbs infrared light if it moves charge. Its dipole p is the sum over the atoms of the Born charge times the mass-weighted eigenvector over the root of the mass. The modes are from r²SCAN+rVV10 and the Born charges from r²SCAN, both in our DFT code. A line's strength, averaged over directions, is 974.88 |p|² in km/mol of cells, with p in e/√amu. For the strongest, at 1067 cm⁻¹ (A), that is 974.88 × 5.09330 = 4965.4 km/mol, or 1241.3 for each of the cell's 4 formula units.

| cm⁻¹ | µm | Symmetry | Strength (km/mol per formula unit) | Share of all (%) | Share along x, y, z (%) | Kinetic energy and motion |
| --- | --- | --- | --- | --- | --- | --- |
| 33.0 | 302.7 | A | 0.112 | 0.0 | 93 6 1 | Tl 70%, O 16% |
| 33.5 | 298.7 | A | 0.776 | 0.0 | 1 39 60 | Tl 50%, O 24% |
| 38.5 | 259.7 | A | 1.76 | 0.0 | 78 19 3 | Tl 84% |
| 39.5 | 252.9 | A | 1.59 | 0.0 | 53 7 40 | Tl 69% |
| 40.7 | 245.4 | A | 0.100 | 0.0 | 10 62 28 | Tl 58%, O 17%, Rb 15% |
| 42.0 | 237.9 | A | 0.795 | 0.0 | 6 41 53 | Tl 84% |
| 43.2 | 231.3 | A | 0.316 | 0.0 | 62 3 35 | Tl 64%, O 16% |
| 44.6 | 224.1 | A | 1.86 | 0.0 | 53 46 1 | Tl 58%, Rb 18% |
| 48.2 | 207.7 | A | 1.77 | 0.0 | 61 0 39 | Tl 63%, O 15% |
| 49.6 | 201.6 | A | 0.533 | 0.0 | 90 3 7 | Tl 53%, O 19%, Rb 16% |
| 51.7 | 193.4 | A | 6.04 | 0.1 | 20 0 79 | Tl 66% |
| 52.9 | 189.1 | A | 3.73 | 0.0 | 26 1 73 | Tl 74% |
| 55.2 | 181.2 | A | 2.24 | 0.0 | 9 64 27 | Tl 37%, Rb 27%, O 21% |
| 58.5 | 171.0 | A | 7.64 | 0.1 | 18 70 12 | Tl 41%, Rb 30%, O 17% |
| 59.3 | 168.6 | A | 4.64 | 0.1 | 7 93 0 | Tl 47%, O 21%, Rb 19% |
| 62.4 | 160.2 | A | 0.293 | 0.0 | 36 58 6 | Rb 34%, O 34%, P 17% |
| 64.8 | 154.4 | A | 5.89 | 0.1 | 77 21 2 | O 38%, Tl 25%, K 16% |
| 67.9 | 147.3 | A | 2.20 | 0.0 | 7 4 89 | Rb 31%, O 28%, Tl 23% |
| 69.6 | 143.6 | A | 0.474 | 0.0 | 53 43 4 | O 38%, Rb 29% |
| 71.5 | 139.9 | A | 0.0982 | 0.0 | 5 0 95 | Rb 35%, O 35%, P 16% |
| 73.1 | 136.7 | A | 2.70 | 0.0 | 16 38 46 | Rb 49%, O 31% |
| 74.6 | 134.1 | A | 3.66 | 0.0 | 1 92 7 | O 36%, Rb 34%, P 19% |
| 77.8 | 128.5 | A | 0.110 | 0.0 | 74 25 0 | O 39%, Rb 30%, P 18% |
| 80.1 | 124.8 | A | 1.76 | 0.0 | 59 41 1 | Rb 38%, O 35% |
| 80.7 | 124.0 | A | 5.27 | 0.1 | 77 18 4 | Rb 43%, O 34% |
| 81.3 | 122.9 | A | 0.765 | 0.0 | 1 1 98 | O 34%, Rb 30% |
| 84.3 | 118.6 | A | 6.44 | 0.1 | 64 18 18 | O 51%, P 18% |
| 85.6 | 116.8 | A | 6.47 | 0.1 | 10 48 41 | O 43%, P 18%, Rb 18% |
| 88.0 | 113.6 | A | 6.25 | 0.1 | 12 45 44 | O 43%, Rb 28% |
| 89.9 | 111.2 | A | 7.31 | 0.1 | 59 13 27 | O 36%, Rb 35% |
| 92.2 | 108.5 | A | 5.62 | 0.1 | 32 54 14 | O 44%, Rb 27% |
| 94.3 | 106.1 | A | 6.06 | 0.1 | 80 20 0 | Rb 38%, O 33%, K 15% |
| 97.9 | 102.1 | A | 7.12 | 0.1 | 67 13 20 | Rb 36%, O 28%, K 22% |
| 98.5 | 101.6 | A | 4.86 | 0.1 | 3 97 0 | K 38%, Rb 29%, O 23% |
| 101.4 | 98.6 | A | 24.9 | 0.3 | 7 37 57 | O 43%, Rb 29% |
| 103.6 | 96.5 | A | 21.0 | 0.2 | 6 56 39 | Rb 36%, O 29%, K 23% |
| 104.5 | 95.7 | A | 16.4 | 0.2 | 1 88 11 | O 35%, Rb 31%, P 17% |
| 104.7 | 95.5 | A | 1.04 | 0.0 | 50 12 38 | O 37%, Rb 23%, K 20% |
| 106.6 | 93.8 | A | 20.5 | 0.2 | 97 0 3 | O 36%, K 32%, P 17% |
| 108.7 | 92.0 | A | 7.87 | 0.1 | 1 91 8 | O 36%, K 31%, Rb 17% |
| 110.7 | 90.3 | A | 24.5 | 0.3 | 4 19 76 | Rb 32%, O 30%, K 25% |
| 114.5 | 87.3 | A | 13.6 | 0.2 | 44 5 50 | O 38%, Rb 29%, P 15% |
| 114.8 | 87.1 | A | 25.7 | 0.3 | 87 7 6 | O 42%, Rb 20%, K 18% |
| 116.0 | 86.2 | A | 19.3 | 0.2 | 6 56 38 | K 42%, O 33% |
| 116.7 | 85.7 | A | 17.4 | 0.2 | 98 1 1 | K 44%, O 30% |
| 119.3 | 83.8 | A | 14.5 | 0.2 | 0 85 14 | K 39%, O 28%, Rb 20% |
| 122.7 | 81.5 | A | 25.2 | 0.3 | 59 41 0 | K 53%, O 27% |
| 124.2 | 80.5 | A | 12.2 | 0.1 | 7 5 88 | K 48%, O 31% |
| 125.5 | 79.7 | A | 15.4 | 0.2 | 9 42 48 | O 46%, K 24%, P 20% |
| 128.6 | 77.7 | A | 20.6 | 0.2 | 10 6 84 | K 40%, O 35% |
| 130.5 | 76.7 | A | 29.7 | 0.4 | 81 10 8 | K 46%, O 33% |
| 134.7 | 74.2 | A | 8.31 | 0.1 | 11 64 25 | K 56%, O 29% |
| 135.5 | 73.8 | A | 15.3 | 0.2 | 0 1 99 | K 45%, O 37% |
| 139.3 | 71.8 | A | 6.85 | 0.1 | 0 1 99 | K 43%, O 39% |
| 142.0 | 70.4 | A | 27.4 | 0.3 | 34 12 54 | K 44%, O 38% |
| 145.7 | 68.6 | A | 3.14 | 0.0 | 1 0 98 | K 44%, O 42% |
| 149.4 | 66.9 | A | 9.66 | 0.1 | 1 2 97 | K 46%, O 39% |
| 158.0 | 63.3 | A | 0.796 | 0.0 | 35 61 4 | O 63%, K 28% |
| 158.5 | 63.1 | A | 3.37 | 0.0 | 46 25 29 | O 76% |
| 161.4 | 62.0 | A | 13.4 | 0.2 | 7 4 89 | O 79% |
| 162.5 | 61.5 | A | 2.19 | 0.0 | 3 29 68 | O 78% |
| 164.9 | 60.7 | A | 2.21 | 0.0 | 23 1 76 | O 82% |
| 169.0 | 59.2 | A | 3.93 | 0.0 | 0 35 65 | O 82% |
| 176.6 | 56.6 | A | 0.330 | 0.0 | 4 51 45 | O 91% |
| 179.4 | 55.7 | A | 18.0 | 0.2 | 41 59 0 | O 91% |
| 182.4 | 54.8 | A | 0.0626 | 0.0 | 21 3 76 | O 89% |
| 188.6 | 53.0 | A | 0.183 | 0.0 | 10 86 4 | O 89% |
| 194.8 | 51.3 | A | 2.47 | 0.0 | 45 53 2 | O 95% |
| 198.3 | 50.4 | A | 28.5 | 0.3 | 33 66 1 | O 95% |
| 229.1 | 43.7 | A | 0.213 | 0.0 | 3 61 36 | O 91% |
| 231.0 | 43.3 | A | 0.199 | 0.0 | 2 81 17 | O 92% |
| 260.9 | 38.3 | A | 0.619 | 0.0 | 85 1 14 | O 86% |
| 262.5 | 38.1 | A | 0.799 | 0.0 | 86 7 8 | O 85% |
| 263.4 | 38.0 | A | 0.0556 | 0.0 | 37 63 0 | O 87% |
| 264.2 | 37.9 | A | 0.678 | 0.0 | 59 5 36 | O 90% |
| 265.9 | 37.6 | A | 3.76 | 0.0 | 19 28 53 | O 93% |
| 267.8 | 37.3 | A | 0.105 | 0.0 | 15 19 66 | O 99% |
| 275.5 | 36.3 | A | 0.115 | 0.0 | 70 3 27 | O 92% |
| 279.0 | 35.8 | A | 0.721 | 0.0 | 13 7 80 | O 92% |
| 282.9 | 35.3 | A | 0.796 | 0.0 | 11 17 72 | O 93% |
| 284.7 | 35.1 | A | 0.521 | 0.0 | 90 10 0 | O 93% |
| 310.1 | 32.3 | A | 0.403 | 0.0 | 1 0 99 | O 87% |
| 311.6 | 32.1 | A | 0.212 | 0.0 | 8 91 1 | O 87% |
| 314.0 | 31.9 | A | 0.154 | 0.0 | 18 66 16 | O 87% |
| 315.2 | 31.7 | A | 2.01 | 0.0 | 67 14 19 | O 87% |
| 322.9 | 31.0 | A | 0.476 | 0.0 | 1 33 66 | O 87% |
| 325.5 | 30.7 | A | 1.29 | 0.0 | 30 39 31 | O 87% |
| 330.5 | 30.3 | A | 31.7 | 0.4 | 53 23 24 | O 89% |
| 334.3 | 29.9 | A | 1.02 | 0.0 | 60 3 37 | O 89% |
| 348.4 | 28.7 | A | 0.240 | 0.0 | 4 22 74 | O 85%, P 15% |
| 350.0 | 28.6 | A | 2.86 | 0.0 | 13 5 81 | O 86% |
| 353.0 | 28.3 | A | 0.0477 | 0.0 | 41 54 5 | O 84%, P 16% |
| 354.0 | 28.3 | A | 0.395 | 0.0 | 80 14 6 | O 84%, P 16% |
| 381.7 | 26.2 | A | 0.0043 | 0.0 | 17 32 51 | O 77%, P 22% |
| 383.2 | 26.1 | A | 0.0194 | 0.0 | 11 70 19 | O 77%, P 22% |
| 384.4 | 26.0 | A | 0.0344 | 0.0 | 32 68 0 | O 77%, P 23% |
| 385.8 | 25.9 | A | 0.0270 | 0.0 | 8 52 40 | O 78%, P 22% |
| 398.8 | 25.1 | A | 1.50 | 0.0 | 57 29 15 | O 89% |
| 401.0 | 24.9 | A | 0.835 | 0.0 | 48 13 39 | O 89% |
| 401.5 | 24.9 | A | 1.74 | 0.0 | 6 1 93 | O 89% |
| 402.0 | 24.9 | A | 1.21 | 0.0 | 25 0 75 | O 90% |
| 415.4 | 24.1 | A | 0.802 | 0.0 | 32 3 64 | O 64%, P 35% |
| 415.8 | 24.0 | A | 2.21 | 0.0 | 19 6 75 | O 65%, P 35% |
| 430.2 | 23.2 | A | 176 | 2.1 | 22 10 68 | O 93% |
| 439.9 | 22.7 | A | 3.92 | 0.0 | 23 51 26 | O 96% |
| 464.9 | 21.5 | A | 94.8 | 1.1 | 32 68 0 | P 50%, O 50% |
| 466.6 | 21.4 | A | 1084 | 12.9 | 31 69 0 | O 50%, P 50% |
| 473.7 | 21.1 | A | 8.74 | 0.1 | 35 65 0 | O 66%, P 34% |
| 476.3 | 21.0 | A | 0.985 | 0.0 | 48 52 0 | O 67%, P 33% |
| 478.7 | 20.9 | A | 0.765 | 0.0 | 52 43 5 | O 67%, P 32% |
| 480.1 | 20.8 | A | 0.981 | 0.0 | 0 1 99 | O 66%, P 34% |
| 491.9 | 20.3 | A | 0.159 | 0.0 | 22 2 76 | O 60%, P 40% |
| 494.1 | 20.2 | A | 0.973 | 0.0 | 0 38 62 | O 62%, P 38% |
| 499.9 | 20.0 | A | 0.514 | 0.0 | 0 1 99 | O 61%, P 38% |
| 501.8 | 19.9 | A | 5.25 | 0.1 | 14 83 4 | O 63%, P 37% |
| 533.5 | 18.7 | A | 325 | 3.9 | 21 9 70 | O 78%, P 22% |
| 535.0 | 18.7 | A | 15.0 | 0.2 | 32 0 68 | O 86% |
| 536.2 | 18.6 | A | 0.643 | 0.0 | 83 0 17 | O 87% |
| 548.4 | 18.2 | A | 2.18 | 0.0 | 2 17 81 | O 76%, P 24% |
| 556.8 | 18.0 | A | 7.60 | 0.1 | 23 4 74 | O 64%, P 36% |
| 558.6 | 17.9 | A | 1.11 | 0.0 | 0 27 72 | O 66%, P 34% |
| 565.7 | 17.7 | A | 0.577 | 0.0 | 52 0 48 | O 85% |
| 566.5 | 17.7 | A | 0.364 | 0.0 | 41 18 40 | O 85% |
| 568.8 | 17.6 | A | 0.112 | 0.0 | 57 1 42 | O 84%, P 16% |
| 569.0 | 17.6 | A | 0.150 | 0.0 | 39 1 61 | O 84%, P 16% |
| 588.8 | 17.0 | A | 0.492 | 0.0 | 47 38 15 | O 77%, P 23% |
| 590.6 | 16.9 | A | 0.0900 | 0.0 | 14 0 86 | O 77%, P 23% |
| 591.5 | 16.9 | A | 0.648 | 0.0 | 53 41 6 | O 77%, P 23% |
| 592.7 | 16.9 | A | 0.155 | 0.0 | 25 63 12 | O 77%, P 23% |
| 640.3 | 15.6 | A | 0.313 | 0.0 | 76 0 24 | O 62%, P 38% |
| 641.9 | 15.6 | A | 0.794 | 0.0 | 2 89 9 | O 62%, P 38% |
| 677.3 | 14.8 | A | 1.55 | 0.0 | 34 52 14 | O 53%, P 47% |
| 679.1 | 14.7 | A | 0.412 | 0.0 | 0 95 5 | O 53%, P 47% |
| 682.2 | 14.7 | A | 0.636 | 0.0 | 0 98 2 | O 54%, P 46% |
| 683.1 | 14.6 | A | 1.93 | 0.0 | 11 89 0 | O 54%, P 46% |
| 754.9 | 13.2 | A | 2.92 | 0.0 | 71 21 7 | P 56%, O 44%; stretches P–O |
| 756.0 | 13.2 | A | 0.490 | 0.0 | 18 3 79 | P 55%, O 45%; stretches P–O |
| 758.3 | 13.2 | A | 2.22 | 0.0 | 6 17 77 | P 55%, O 45%; stretches P–O |
| 759.5 | 13.2 | A | 3.22 | 0.0 | 79 2 19 | P 55%, O 45%; stretches P–O |
| 791.2 | 12.6 | A | 344 | 4.1 | 48 18 33 | P 61%, O 39%; stretches P–O |
| 795.8 | 12.6 | A | 4.37 | 0.1 | 16 17 67 | P 60%, O 40%; stretches P–O |
| 851.9 | 11.7 | A | 641 | 7.6 | 27 72 0 | O 89%; stretches P–O |
| 856.6 | 11.7 | A | 758 | 9.0 | 32 68 0 | O 89%; stretches P–O |
| 907.3 | 11.0 | A | 12.3 | 0.1 | 30 48 22 | O 83%, P 17%; stretches P–O |
| 911.4 | 11.0 | A | 1.12 | 0.0 | 80 0 20 | O 83%, P 17%; stretches P–O |
| 917.3 | 10.9 | A | 5.08 | 0.1 | 45 54 1 | O 82%, P 17%; stretches P–O |
| 920.6 | 10.9 | A | 12.1 | 0.1 | 11 74 15 | O 82%, P 18%; stretches P–O |
| 961.2 | 10.4 | A | 66.3 | 0.8 | 28 5 67 | O 84%, P 16%; stretches P–O |
| 965.9 | 10.4 | A | 26.5 | 0.3 | 34 0 66 | O 84%, P 16%; stretches P–O |
| 967.6 | 10.3 | A | 6.89 | 0.1 | 39 16 45 | O 85%, P 15%; stretches P–O |
| 969.9 | 10.3 | A | 47.3 | 0.6 | 26 6 68 | O 85%, P 15%; stretches P–O |
| 981.8 | 10.2 | A | 709 | 8.4 | 23 10 67 | O 89%; stretches P–O |
| 995.8 | 10.0 | A | 7.09 | 0.1 | 1 99 0 | O 95%; stretches P–O |
| 1066.9 | 9.4 | A | 1241 | 14.7 | 23 10 67 | O 77%, P 23%; stretches P–O |
| 1085.3 | 9.2 | A | 31.8 | 0.4 | 15 14 71 | O 76%, P 24%; stretches P–O |
| 1088.2 | 9.2 | A | 0.246 | 0.0 | 34 43 23 | O 77%, P 23%; stretches P–O |
| 1089.7 | 9.2 | A | 9.54 | 0.1 | 26 63 10 | O 76%, P 24%; stretches P–O |
| 1094.2 | 9.1 | A | 4.31 | 0.1 | 6 6 88 | O 75%, P 25%; stretches P–O |
| 1102.2 | 9.1 | A | 25.7 | 0.3 | 0 4 96 | O 70%, P 30%; stretches P–O |
| 1117.0 | 9.0 | A | 0.133 | 0.0 | 3 78 19 | O 73%, P 27%; stretches P–O |
| 1121.4 | 8.9 | A | 0.682 | 0.0 | 1 20 79 | O 73%, P 27%; stretches P–O |
| 1122.5 | 8.9 | A | 1.25 | 0.0 | 1 10 89 | O 73%, P 27%; stretches P–O |
| 1124.0 | 8.9 | A | 4.57 | 0.1 | 11 57 32 | O 73%, P 27%; stretches P–O |
| 1138.5 | 8.8 | A | 0.401 | 0.0 | 21 37 43 | O 70%, P 30%; stretches P–O |
| 1141.6 | 8.8 | A | 0.568 | 0.0 | 26 72 3 | O 70%, P 30%; stretches P–O |
| 1240.3 | 8.1 | A | 83.1 | 1.0 | 91 0 8 | O 54%, P 46%; stretches P–O |
| 1249.2 | 8.0 | A | 161 | 1.9 | 48 4 48 | O 54%, P 46%; stretches P–O |
| 1253.0 | 8.0 | A | 7.20 | 0.1 | 1 91 9 | O 54%, P 46%; stretches P–O |
| 1256.5 | 8.0 | A | 117 | 1.4 | 73 6 21 | O 54%, P 46%; stretches P–O |
| 1258.0 | 7.9 | A | 20.9 | 0.2 | 55 9 37 | O 54%, P 46%; stretches P–O |
| 1262.2 | 7.9 | A | 613 | 7.3 | 52 13 35 | O 53%, P 47%; stretches P–O |
| 1264.7 | 7.9 | A | 629 | 7.5 | 6 74 20 | O 54%, P 46%; stretches P–O |
| 1267.4 | 7.9 | A | 301 | 3.6 | 79 0 21 | O 53%, P 47%; stretches P–O |
| 1269.8 | 7.9 | A | 18.5 | 0.2 | 48 9 42 | O 53%, P 47%; stretches P–O |
| 1273.8 | 7.9 | A | 43.3 | 0.5 | 38 59 3 | O 53%, P 47%; stretches P–O |
| 1275.5 | 7.8 | A | 83.4 | 1.0 | 36 62 2 | O 53%, P 47%; stretches P–O |
| 1284.2 | 7.8 | A | 16.5 | 0.2 | 45 44 12 | O 53%, P 47%; stretches P–O |

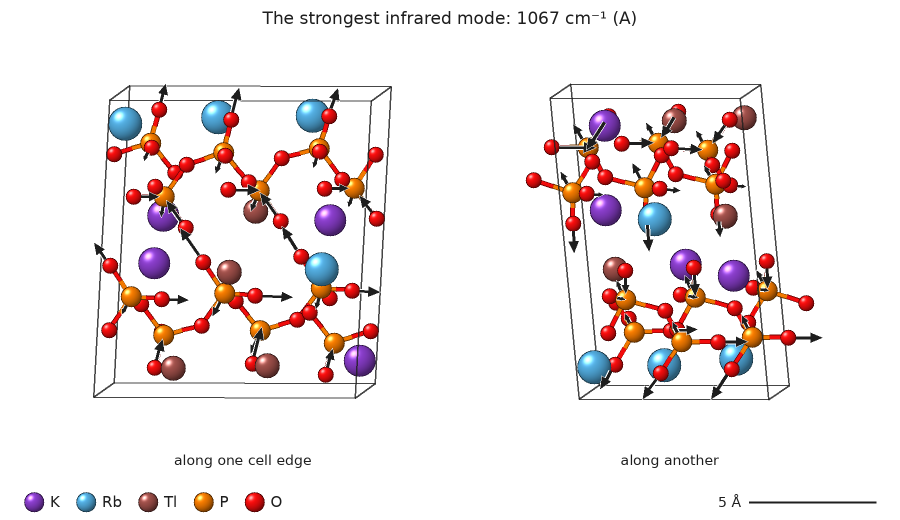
The strongest infrared mode of ordering F1-287 (P1), at 1067 cm⁻¹ (A). Its kinetic energy and motion: O 77%, P 23%; stretches P–O. The arrows give the atoms' displacements, much enlarged and seen along two edges of the cell. Those under 15% of the largest are left out.

#### The spectrum

A line's oscillator tensor is S(αβ) = 4π(e²/4πε₀) p(α) p(β)/V, with e²/4πε₀ = 14.400 eV Å and V = 929.61 Å³, times 521.47² to put it in cm⁻². With ε∞, from the permittivity's run, in the last row:

| cm⁻¹ | S xx | yy | zz | yz | xz | xy |
| --- | --- | --- | --- | --- | --- | --- |
| 33.0 | 23 | 1 | 0 | 1 | -2 | -6 |
| 33.5 | 2 | 66 | 101 | 81 | 15 | 12 |
| 38.5 | 299 | 72 | 11 | -28 | 57 | -147 |
| 39.5 | 182 | 26 | 138 | -60 | 159 | -69 |
| 40.7 | 2 | 14 | 6 | 9 | -4 | -5 |
| 42.0 | 11 | 70 | 91 | 80 | 32 | 28 |
| 43.2 | 42 | 2 | 24 | -8 | 32 | -10 |
| 44.6 | 216 | 184 | 4 | 27 | -29 | -200 |
| 48.2 | 235 | 0 | 150 | -4 | 188 | -5 |
| 49.6 | 105 | 3 | 8 | -5 | 29 | -18 |
| 51.7 | 269 | 1 | 1043 | 24 | 529 | 12 |
| 52.9 | 214 | 6 | 591 | -61 | 355 | -37 |
| 55.2 | 44 | 312 | 130 | 201 | 76 | 117 |
| 58.5 | 303 | 1154 | 203 | 484 | -248 | -591 |
| 59.3 | 74 | 933 | 2 | 38 | -11 | -263 |
| 62.4 | 23 | 37 | 4 | -11 | -9 | 29 |
| 64.8 | 986 | 264 | 29 | -88 | -169 | 510 |
| 67.9 | 34 | 20 | 425 | 91 | 119 | 26 |
| 69.6 | 55 | 45 | 4 | 13 | -14 | -49 |
| 71.5 | 1 | 0 | 20 | -1 | -5 | 0 |
| 73.1 | 94 | 221 | 271 | 245 | 160 | 144 |
| 74.6 | 7 | 729 | 59 | -208 | 20 | -72 |
| 77.8 | 18 | 6 | 0 | 1 | -1 | -10 |
| 80.1 | 225 | 155 | 3 | -21 | 25 | -187 |
| 80.7 | 887 | 207 | 51 | 102 | -212 | -429 |
| 81.3 | 2 | 1 | 164 | -13 | -16 | 1 |
| 84.3 | 897 | 254 | 247 | 251 | 471 | 477 |
| 85.6 | 144 | 680 | 582 | -629 | 289 | -312 |
| 88.0 | 159 | 607 | 592 | 600 | -307 | -311 |
| 89.9 | 941 | 211 | 436 | 303 | -641 | -445 |
| 92.2 | 387 | 665 | 169 | 335 | 256 | 507 |
| 94.3 | 1054 | 260 | 3 | -30 | 61 | -523 |
| 97.9 | 1039 | 201 | 307 | -249 | 565 | -457 |
| 98.5 | 31 | 1025 | 0 | -6 | -1 | 179 |
| 101.4 | 357 | 1980 | 3077 | -2468 | -1048 | 841 |
| 103.6 | 255 | 2533 | 1764 | 2114 | -671 | -804 |
| 104.5 | 34 | 3135 | 388 | 1102 | 115 | 328 |
| 104.7 | 114 | 27 | 85 | -48 | 99 | -56 |
| 106.6 | 4320 | 1 | 128 | -13 | -745 | 77 |
| 108.7 | 17 | 1548 | 144 | -472 | 49 | -162 |
| 110.7 | 227 | 1026 | 4064 | -2041 | 961 | -483 |
| 114.5 | 1315 | 154 | 1494 | 480 | 1402 | 450 |
| 114.8 | 4856 | 368 | 362 | -365 | -1326 | 1337 |
| 116.0 | 244 | 2330 | 1609 | 1936 | 627 | 754 |
| 116.7 | 3698 | 46 | 31 | 37 | -337 | -411 |
| 119.3 | 9 | 2689 | 448 | -1097 | 64 | -157 |
| 122.7 | 3235 | 2241 | 3 | -87 | -105 | 2693 |
| 124.2 | 193 | 125 | 2336 | 541 | 672 | 156 |
| 125.5 | 306 | 1421 | 1622 | 1519 | 705 | 660 |
| 128.6 | 463 | 268 | 3738 | -1001 | -1316 | 352 |
| 130.5 | 5236 | 677 | 544 | 607 | 1688 | 1883 |
| 134.7 | 201 | 1152 | 451 | -721 | -301 | 481 |
| 135.5 | 9 | 28 | 3279 | -304 | -170 | 16 |
| 139.3 | 1 | 16 | 1469 | -155 | 46 | -5 |
| 142.0 | 2027 | 699 | 3219 | -1500 | -2554 | 1190 |
| 145.7 | 10 | 3 | 669 | 42 | 82 | 5 |
| 149.4 | 15 | 51 | 2031 | -323 | 173 | -28 |
| 158.0 | 61 | 106 | 7 | 26 | 20 | 80 |
| 158.5 | 338 | 181 | 213 | -197 | -268 | 248 |
| 161.4 | 202 | 104 | 2594 | -520 | -723 | 145 |
| 162.5 | 14 | 136 | 325 | 210 | 67 | 43 |
| 164.9 | 112 | 3 | 364 | 33 | -202 | -18 |
| 169.0 | 0 | 300 | 552 | -407 | 16 | -12 |
| 176.6 | 3 | 36 | 32 | -34 | 9 | -10 |
| 179.4 | 1609 | 2304 | 2 | 62 | -52 | -1925 |
| 182.4 | 3 | 0 | 10 | -2 | 5 | -1 |
| 188.6 | 4 | 34 | 2 | -7 | 2 | -11 |
| 194.8 | 240 | 285 | 11 | -57 | 52 | -261 |
| 198.3 | 2029 | 4098 | 71 | 540 | -380 | -2884 |
| 229.1 | 1 | 28 | 17 | -22 | -5 | 6 |
| 231.0 | 1 | 35 | 7 | 16 | 2 | 5 |
| 260.9 | 114 | 2 | 18 | -6 | -46 | 14 |
| 262.5 | 148 | 12 | 13 | 13 | -44 | -42 |
| 263.4 | 5 | 8 | 0 | 0 | 0 | 6 |
| 264.2 | 86 | 7 | 54 | 20 | 68 | 25 |
| 265.9 | 157 | 226 | 434 | 313 | 261 | 188 |
| 267.8 | 3 | 4 | 15 | -8 | 7 | -4 |
| 275.5 | 17 | 1 | 7 | -2 | -11 | 4 |
| 279.0 | 20 | 11 | 126 | -37 | 50 | -15 |
| 282.9 | 19 | 29 | 125 | 60 | -48 | -23 |
| 284.7 | 102 | 11 | 0 | 2 | 6 | 33 |
| 310.1 | 0 | 0 | 87 | 0 | -6 | 0 |
| 311.6 | 4 | 42 | 0 | 5 | 1 | 12 |
| 314.0 | 6 | 22 | 5 | 11 | 6 | 11 |
| 315.2 | 292 | 63 | 83 | -72 | -155 | 135 |
| 322.9 | 1 | 34 | 68 | -48 | -9 | 7 |
| 325.5 | 84 | 109 | 87 | -97 | -85 | 96 |
| 330.5 | 3631 | 1577 | 1682 | -1629 | -2471 | 2393 |
| 334.3 | 133 | 7 | 83 | -24 | -105 | 30 |
| 348.4 | 2 | 11 | 39 | 21 | 9 | 5 |
| 350.0 | 83 | 32 | 505 | 126 | 205 | 51 |
| 353.0 | 4 | 6 | 0 | 2 | -1 | -5 |
| 354.0 | 69 | 12 | 5 | 8 | 18 | 29 |
| 381.7 | 0 | 0 | 0 | 0 | 0 | 0 |
| 383.2 | 0 | 3 | 1 | -2 | -1 | 1 |
| 384.4 | 2 | 5 | 0 | 0 | 0 | 3 |
| 385.8 | 0 | 3 | 2 | -3 | 1 | -1 |
| 398.8 | 184 | 93 | 49 | 67 | 95 | 131 |
| 401.0 | 87 | 24 | 71 | 41 | 79 | 45 |
| 401.5 | 24 | 4 | 350 | -35 | 92 | -9 |
| 402.0 | 66 | 0 | 196 | 1 | 114 | 1 |
| 415.4 | 57 | 5 | 112 | -25 | 80 | -17 |
| 415.8 | 93 | 28 | 359 | 100 | 183 | 51 |
| 430.2 | 8526 | 3808 | 25892 | 9929 | 14857 | 5698 |
| 439.9 | 194 | 434 | 223 | -311 | 208 | -290 |
| 464.9 | 6577 | 14009 | 0 | 7 | -5 | -9599 |
| 466.6 | 72889 | 162498 | 2 | 574 | -385 | -108832 |
| 473.7 | 662 | 1233 | 3 | -60 | 44 | -903 |
| 476.3 | 103 | 111 | 0 | 6 | -5 | -107 |
| 478.7 | 86 | 72 | 8 | -24 | 26 | -79 |
| 480.1 | 0 | 2 | 211 | 23 | -5 | -1 |
| 491.9 | 8 | 1 | 26 | -4 | -14 | 2 |
| 494.1 | 0 | 81 | 131 | 103 | 4 | 3 |
| 499.9 | 0 | 1 | 110 | -11 | -7 | 1 |
| 501.8 | 155 | 944 | 41 | 196 | 79 | 382 |
| 533.5 | 14481 | 6607 | 49481 | 18080 | 26768 | 9781 |
| 535.0 | 1043 | 9 | 2201 | 144 | 1515 | 99 |
| 536.2 | 115 | 1 | 24 | -4 | 52 | -8 |
| 548.4 | 10 | 79 | 385 | -175 | -63 | 28 |
| 556.8 | 376 | 60 | 1213 | -270 | -676 | 150 |
| 558.6 | 0 | 66 | 175 | -107 | -9 | 6 |
| 565.7 | 65 | 0 | 60 | 1 | 63 | 1 |
| 566.5 | 33 | 15 | 32 | 22 | -32 | -22 |
| 568.8 | 14 | 0 | 10 | -2 | -12 | 2 |
| 569.0 | 13 | 0 | 20 | 2 | 16 | 1 |
| 588.8 | 50 | 41 | 16 | 25 | 28 | 45 |
| 590.6 | 3 | 0 | 17 | -1 | 7 | 0 |
| 591.5 | 75 | 58 | 8 | -22 | -25 | 66 |
| 592.7 | 8 | 21 | 4 | 9 | 6 | 13 |
| 640.3 | 51 | 0 | 16 | 1 | -29 | -2 |
| 641.9 | 4 | 154 | 15 | -48 | 7 | -24 |
| 677.3 | 115 | 175 | 46 | -90 | -73 | 142 |
| 679.1 | 0 | 85 | 4 | 19 | -1 | -6 |
| 682.2 | 0 | 135 | 3 | 20 | 0 | 3 |
| 683.1 | 46 | 372 | 1 | -22 | 8 | -131 |
| 754.9 | 453 | 135 | 47 | 79 | -145 | -247 |
| 756.0 | 19 | 3 | 84 | -16 | 40 | -8 |
| 758.3 | 28 | 83 | 373 | -176 | -101 | 48 |
| 759.5 | 556 | 13 | 131 | -41 | -270 | 84 |
| 791.2 | 36183 | 13628 | 24795 | -18382 | -29953 | 22206 |
| 795.8 | 152 | 156 | 640 | -316 | -312 | 154 |
| 851.9 | 37918 | 100805 | 464 | 6840 | -4195 | -61825 |
| 856.6 | 52867 | 111524 | 189 | -4589 | 3159 | -76785 |
| 907.3 | 795 | 1297 | 586 | -872 | 683 | -1015 |
| 911.4 | 193 | 0 | 49 | 4 | -97 | -8 |
| 917.3 | 499 | 599 | 6 | -58 | 53 | -546 |
| 920.6 | 286 | 1942 | 400 | -881 | -338 | 746 |
| 961.2 | 4070 | 652 | 9671 | 2512 | 6274 | 1630 |
| 965.9 | 1966 | 2 | 3784 | 81 | 2727 | 59 |
| 967.6 | 586 | 236 | 674 | 399 | 628 | 372 |
| 969.9 | 2658 | 640 | 6977 | 2113 | 4307 | 1304 |
| 981.8 | 35341 | 15499 | 103075 | 39970 | 60355 | 23404 |
| 995.8 | 14 | 1525 | 1 | 42 | -4 | -149 |
| 1066.9 | 62051 | 26885 | 180663 | 69693 | 105879 | 40844 |
| 1085.3 | 1047 | 963 | 4892 | 2170 | 2263 | 1004 |
| 1088.2 | 18 | 23 | 12 | -17 | -15 | 20 |
| 1089.7 | 547 | 1309 | 216 | 531 | 343 | 846 |
| 1094.2 | 55 | 61 | 822 | -223 | -212 | 58 |
| 1102.2 | 4 | 232 | 5335 | -1113 | 139 | -29 |
| 1117.0 | 1 | 23 | 5 | -11 | -2 | 4 |
| 1121.4 | 1 | 30 | 117 | -59 | 13 | -7 |
| 1122.5 | 3 | 27 | 243 | -80 | -25 | 8 |
| 1124.0 | 106 | 568 | 318 | -425 | -184 | 246 |
| 1138.5 | 18 | 32 | 37 | -34 | 26 | -24 |
| 1141.6 | 31 | 89 | 3 | -17 | -10 | 53 |
| 1240.3 | 16474 | 53 | 1532 | -286 | -5023 | 939 |
| 1249.2 | 16801 | 1387 | 16712 | -4815 | -16756 | 4827 |
| 1253.0 | 11 | 1419 | 133 | -435 | 37 | -122 |
| 1256.5 | 18616 | 1427 | 5348 | -2762 | -9978 | 5154 |
| 1258.0 | 2471 | 390 | 1669 | -807 | -2031 | 982 |
| 1262.2 | 69153 | 17508 | 46469 | -28523 | -56687 | 34795 |
| 1264.7 | 7886 | 101501 | 27249 | -52591 | -14659 | 28292 |
| 1267.4 | 51812 | 15 | 13560 | -450 | -26506 | 880 |
| 1269.8 | 1941 | 368 | 1702 | -791 | -1817 | 845 |
| 1273.8 | 3583 | 5539 | 288 | 1264 | -1017 | -4455 |
| 1275.5 | 6524 | 11215 | 365 | 2023 | -1543 | -8554 |
| 1284.2 | 1598 | 1562 | 429 | -819 | -828 | 1580 |
| ε∞ | 2.653 | 2.628 | 2.668 | 0.007 | 0.010 | 0.004 |

Each line is a damped oscillator, which adds S/(ω₀² − ω² − iγω) to ε∞. A harmonic calculation gives no γ, so for drawing and tabulating the curves it is set to 3 cm⁻¹ plus 2% of ω₀, which is a setting and not a result. The peaks' heights rest on that, and their areas don't. With the complex index N = √ε, the reflectivity at normal incidence is |(N − 1)/(N + 1)|² and the absorption coefficient is 4πω Im N, with ω in cm⁻¹. Where a line is strong enough for its longitudinal frequency to lie well above it compared with the damping, the real part of the permittivity along its polarisation is negative over much of the range between the two, so light of that polarisation is strongly reflected there (a reststrahlen band), with a peak reflectivity that depends on the assumed damping. The permittivity has off-diagonal entries, which mix the polarisations, so these curves from its diagonal are approximate.

| cm⁻¹ | ε xx (real, imaginary) | ε yy (real, imaginary) | ε zz (real, imaginary) | Reflectivity along x, y, z (%) | Mean absorption (cm⁻¹) |
| --- | --- | --- | --- | --- | --- |
| 15 | 7.78, 0.06 | 7.85, 0.05 | 7.54, 0.05 | 22.3 22.5 21.7 | 1.87 |
| 30 | 8.75, 0.33 | 8.62, 0.28 | 8.45, 0.36 | 24.5 24.2 23.9 | 20.8 |
| 45 | 8.01, 2.42 | 8.51, 1.58 | 9.13, 1.35 | 24.1 24.5 25.6 | 173 |
| 60 | 7.43, 2.19 | 4.64, 7.09 | 5.32, 1.45 | 22.7 29.8 16.7 | 526 |
| 75 | 8.49, 1.38 | 7.20, 3.32 | 7.06, 1.36 | 24.3 23.8 21.1 | 344 |
| 90 | 8.37, 4.80 | 8.51, 3.89 | 7.67, 3.33 | 27.9 26.8 24.6 | 768 |
| 105 | 10.73, 8.58 | 2.44, 12.99 | 5.69, 7.78 | 35.6 43.5 31.5 | 2178 |
| 120 | -0.68, 8.18 | 0.64, 8.33 | 3.92, 5.21 | 40.7 37.6 24.4 | 2620 |
| 135 | -3.22, 3.42 | -0.42, 2.72 | 1.41, 7.77 | 53.6 26.9 34.7 | 2855 |
| 150 | -0.28, 0.78 | 1.52, 0.55 | -1.69, 3.72 | 27.1 2.2 39.9 | 1673 |
| 165 | 1.26, 0.56 | 2.76, 0.57 | -1.15, 2.24 | 1.8 6.7 36.1 | 1224 |
| 180 | 1.82, 1.51 | 2.78, 2.15 | 0.59, 0.31 | 7.6 12.0 2.5 | 1000 |
| 195 | 2.70, 1.09 | 4.04, 1.93 | 1.54, 0.17 | 7.7 14.1 1.3 | 703 |
| 210 | 2.01, 0.20 | 2.21, 0.33 | 2.02, 0.09 | 3.1 4.1 3.0 | 189 |
| 225 | 2.55, 0.09 | 2.97, 0.13 | 2.37, 0.07 | 5.3 7.1 4.5 | 80.6 |
| 240 | 2.86, 0.07 | 3.31, 0.08 | 2.62, 0.06 | 6.6 8.5 5.6 | 59.7 |
| 255 | 3.13, 0.10 | 3.60, 0.08 | 2.87, 0.08 | 7.7 9.6 6.6 | 77.7 |
| 270 | 3.13, 0.13 | 3.72, 0.12 | 2.85, 0.17 | 7.7 10.1 6.6 | 134 |
| 285 | 3.34, 0.11 | 3.94, 0.08 | 2.99, 0.11 | 8.6 10.9 7.2 | 102 |
| 300 | 3.56, 0.09 | 4.17, 0.08 | 3.20, 0.07 | 9.4 11.7 8.0 | 77.1 |
| 315 | 3.84, 0.26 | 4.41, 0.16 | 3.38, 0.14 | 10.6 12.6 8.8 | 188 |
| 330 | 3.73, 1.23 | 4.48, 0.60 | 3.39, 0.61 | 11.5 13.1 9.2 | 860 |
| 345 | 3.43, 0.20 | 4.54, 0.16 | 3.35, 0.19 | 9.0 13.0 8.6 | 206 |
| 360 | 3.74, 0.12 | 4.87, 0.14 | 3.44, 0.11 | 10.1 14.2 9.0 | 139 |
| 375 | 4.04, 0.12 | 5.26, 0.17 | 3.70, 0.10 | 11.3 15.4 10.0 | 146 |
| 390 | 4.38, 0.17 | 5.75, 0.24 | 4.03, 0.17 | 12.5 16.9 11.2 | 220 |
| 405 | 4.78, 0.30 | 6.43, 0.38 | 4.42, 0.43 | 13.9 18.9 12.7 | 415 |
| 420 | 5.63, 0.71 | 7.60, 0.75 | 5.55, 1.40 | 16.8 22.0 17.2 | 1023 |
| 435 | 4.95, 1.56 | 8.76, 1.66 | 0.91, 3.12 | 15.8 25.0 19.2 | 3113 |
| 450 | 7.31, 1.89 | 13.22, 3.90 | 2.17, 0.48 | 22.1 33.6 4.2 | 1960 |
| 465 | 6.11, 13.14 | 10.14, 29.03 | 2.90, 0.23 | 41.4 55.7 6.9 | 10375 |
| 480 | -2.11, 2.53 | -8.35, 5.46 | 3.37, 0.24 | 47.2 71.8 8.8 | 9524 |
| 495 | 0.46, 0.73 | -2.94, 1.52 | 3.85, 0.32 | 6.8 66.8 10.6 | 4769 |
| 510 | 1.65, 0.48 | -0.86, 0.76 | 4.63, 0.61 | 2.3 47.8 13.6 | 2833 |
| 525 | 2.67, 1.02 | 0.49, 0.73 | 6.30, 2.84 | 7.4 6.3 21.2 | 2861 |
| 540 | 0.90, 1.26 | 0.30, 0.72 | -0.58, 3.79 | 7.1 9.6 30.9 | 5759 |
| 555 | 1.58, 0.34 | 0.96, 0.28 | 0.90, 0.87 | 1.7 0.5 4.1 | 1607 |
| 570 | 1.95, 0.17 | 1.39, 0.17 | 1.60, 0.32 | 2.8 0.8 1.7 | 618 |
| 585 | 2.21, 0.11 | 1.72, 0.13 | 2.04, 0.16 | 3.9 1.9 3.2 | 357 |
| 600 | 2.38, 0.08 | 1.96, 0.11 | 2.30, 0.10 | 4.6 2.8 4.3 | 252 |
| 615 | 2.54, 0.07 | 2.17, 0.09 | 2.49, 0.08 | 5.2 3.7 5.0 | 197 |
| 630 | 2.67, 0.06 | 2.35, 0.09 | 2.63, 0.06 | 5.8 4.5 5.6 | 177 |
| 645 | 2.78, 0.06 | 2.51, 0.09 | 2.74, 0.06 | 6.2 5.1 6.1 | 176 |
| 660 | 2.89, 0.06 | 2.67, 0.09 | 2.84, 0.05 | 6.7 5.8 6.5 | 166 |
| 675 | 2.99, 0.07 | 2.82, 0.12 | 2.93, 0.05 | 7.2 6.5 6.9 | 207 |
| 690 | 3.09, 0.07 | 2.91, 0.12 | 3.02, 0.05 | 7.6 6.8 7.3 | 203 |
| 705 | 3.22, 0.08 | 3.08, 0.10 | 3.11, 0.06 | 8.1 7.5 7.6 | 199 |
| 720 | 3.36, 0.10 | 3.26, 0.11 | 3.21, 0.07 | 8.7 8.2 8.0 | 232 |
| 735 | 3.54, 0.14 | 3.46, 0.14 | 3.33, 0.09 | 9.4 9.1 8.5 | 302 |
| 750 | 3.79, 0.24 | 3.71, 0.19 | 3.48, 0.15 | 10.4 10.1 9.2 | 476 |
| 765 | 4.09, 0.41 | 4.03, 0.29 | 3.67, 0.26 | 11.6 11.3 9.9 | 780 |
| 780 | 4.67, 1.14 | 4.51, 0.63 | 4.03, 0.75 | 14.3 13.2 11.7 | 1949 |
| 795 | 2.84, 2.27 | 4.17, 1.16 | 2.68, 1.52 | 12.6 12.8 9.2 | 4527 |
| 810 | 3.03, 0.77 | 4.80, 0.82 | 2.65, 0.40 | 8.1 14.3 6.0 | 1795 |
| 825 | 3.90, 0.76 | 6.10, 1.41 | 2.98, 0.19 | 11.2 18.7 7.1 | 1827 |
| 840 | 4.96, 1.87 | 8.19, 4.26 | 3.19, 0.14 | 16.4 26.8 8.0 | 4134 |
| 855 | 2.49, 5.11 | 1.79, 11.75 | 3.34, 0.15 | 24.6 42.3 8.6 | 12719 |
| 870 | 0.38, 1.70 | -3.04, 3.76 | 3.49, 0.13 | 14.3 51.0 9.2 | 10376 |
| 885 | 1.33, 0.62 | -1.03, 1.28 | 3.68, 0.15 | 2.1 41.0 9.9 | 5396 |
| 900 | 1.91, 0.38 | 0.12, 0.69 | 3.89, 0.20 | 3.0 14.0 10.8 | 2735 |
| 915 | 2.25, 0.32 | 0.72, 0.53 | 4.13, 0.28 | 4.2 2.6 11.6 | 1808 |
| 930 | 2.55, 0.28 | 1.07, 0.36 | 4.48, 0.40 | 5.4 0.8 13.0 | 1371 |
| 945 | 2.91, 0.37 | 1.46, 0.28 | 5.06, 0.74 | 7.0 1.2 15.1 | 1537 |
| 960 | 3.21, 0.79 | 1.80, 0.36 | 5.66, 1.89 | 8.8 2.5 18.2 | 3003 |
| 975 | 3.07, 1.53 | 1.97, 0.70 | 5.21, 4.15 | 10.3 4.1 22.2 | 6216 |
| 990 | 1.79, 1.22 | 1.51, 0.63 | 1.24, 3.38 | 5.9 2.5 19.3 | 7356 |
| 1005 | 2.13, 0.47 | 1.67, 0.29 | 2.01, 1.24 | 4.0 1.9 6.4 | 2924 |
| 1020 | 2.55, 0.34 | 1.93, 0.21 | 3.05, 0.88 | 5.5 2.8 8.4 | 1841 |
| 1035 | 2.95, 0.43 | 2.18, 0.23 | 4.07, 1.15 | 7.2 3.8 12.4 | 2109 |
| 1050 | 3.43, 0.92 | 2.45, 0.44 | 5.32, 2.59 | 9.8 5.2 18.7 | 4105 |
| 1065 | 2.76, 2.43 | 2.22, 1.10 | 3.25, 7.00 | 13.2 6.3 30.1 | 11301 |
| 1080 | 1.32, 1.22 | 1.64, 0.60 | -1.09, 3.51 | 5.7 2.7 34.5 | 10241 |
| 1095 | 1.68, 0.49 | 1.79, 0.30 | -0.22, 1.47 | 2.4 2.4 21.9 | 5606 |
| 1110 | 2.02, 0.27 | 1.97, 0.18 | 0.43, 0.79 | 3.2 2.9 7.6 | 2973 |
| 1125 | 2.26, 0.19 | 2.11, 0.14 | 0.95, 0.45 | 4.1 3.5 1.3 | 1597 |
| 1140 | 2.45, 0.17 | 2.24, 0.12 | 1.34, 0.30 | 4.9 4.0 0.9 | 1059 |
| 1155 | 2.64, 0.16 | 2.36, 0.11 | 1.64, 0.23 | 5.7 4.5 1.7 | 860 |
| 1170 | 2.83, 0.18 | 2.49, 0.12 | 1.89, 0.21 | 6.5 5.1 2.6 | 827 |
| 1185 | 3.04, 0.23 | 2.64, 0.15 | 2.12, 0.21 | 7.4 5.7 3.6 | 919 |
| 1200 | 3.32, 0.33 | 2.83, 0.21 | 2.37, 0.25 | 8.6 6.5 4.6 | 1177 |
| 1215 | 3.72, 0.56 | 3.08, 0.32 | 2.66, 0.36 | 10.4 7.6 6.0 | 1768 |
| 1230 | 4.24, 1.20 | 3.45, 0.59 | 3.05, 0.67 | 13.0 9.4 8.0 | 3280 |
| 1245 | 4.32, 2.59 | 3.93, 1.38 | 3.30, 1.56 | 16.5 12.4 11.0 | 7101 |
| 1260 | 2.74, 4.45 | 3.23, 3.41 | 2.24, 2.85 | 21.9 17.7 14.9 | 14801 |
| 1275 | -0.09, 3.08 | 0.49, 2.66 | 0.49, 1.79 | 25.1 18.9 13.7 | 16748 |
| 1290 | 0.08, 1.23 | 0.47, 1.06 | 0.75, 0.70 | 16.0 9.0 3.6 | 9292 |
| 1305 | 0.64, 0.57 | 0.92, 0.48 | 1.11, 0.34 | 3.5 1.5 0.7 | 4010 |
| 1320 | 1.03, 0.33 | 1.23, 0.27 | 1.36, 0.21 | 0.6 0.6 0.8 | 2023 |
| 1335 | 1.29, 0.21 | 1.44, 0.17 | 1.53, 0.14 | 0.6 0.9 1.2 | 1226 |
| 1350 | 1.47, 0.15 | 1.58, 0.12 | 1.65, 0.10 | 1.0 1.4 1.6 | 833 |
| 1365 | 1.60, 0.11 | 1.69, 0.09 | 1.75, 0.08 | 1.4 1.7 1.9 | 610 |
| 1380 | 1.71, 0.09 | 1.78, 0.07 | 1.83, 0.06 | 1.8 2.0 2.2 | 470 |
| 1395 | 1.79, 0.07 | 1.84, 0.05 | 1.89, 0.05 | 2.1 2.3 2.5 | 376 |
| 1410 | 1.86, 0.06 | 1.90, 0.04 | 1.94, 0.04 | 2.4 2.5 2.7 | 310 |
| 1425 | 1.92, 0.05 | 1.95, 0.04 | 1.99, 0.04 | 2.6 2.7 2.9 | 261 |
| 1440 | 1.96, 0.04 | 1.99, 0.03 | 2.03, 0.03 | 2.8 2.9 3.1 | 224 |
| 1455 | 2.01, 0.04 | 2.02, 0.03 | 2.06, 0.03 | 3.0 3.0 3.2 | 195 |
| 1470 | 2.04, 0.03 | 2.05, 0.02 | 2.09, 0.03 | 3.1 3.2 3.3 | 172 |
| 1485 | 2.08, 0.03 | 2.08, 0.02 | 2.12, 0.02 | 3.3 3.3 3.4 | 153 |
| 1500 | 2.11, 0.02 | 2.10, 0.02 | 2.15, 0.02 | 3.4 3.4 3.6 | 138 |
| 1515 | 2.13, 0.02 | 2.13, 0.02 | 2.17, 0.02 | 3.5 3.5 3.7 | 125 |

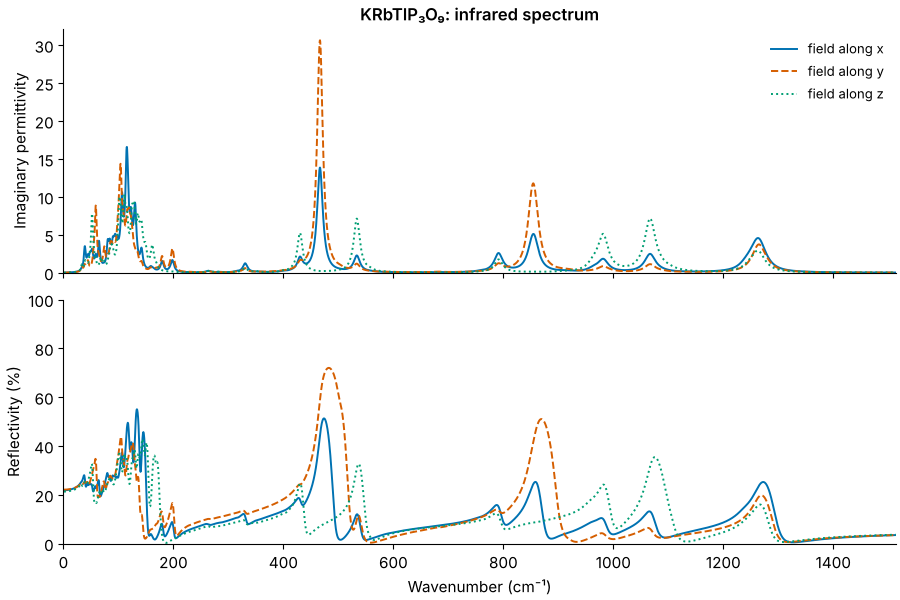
The imaginary permittivity (top) and the reflectivity at normal incidence (bottom) of ordering F1-287 (P1), for light polarised along each Cartesian axis. Each line has an assumed width of 3 cm⁻¹ plus 2% of its frequency.

Without damping, the widest bands of negative permittivity are 467–492 cm⁻¹ along x; 857–899 cm⁻¹ along y; 1067–1084 cm⁻¹ along z.

#### Error bars

The whole strength is 8420 ± 439 km/mol per formula unit. Worked out again, it changes by 438.3 with the Born charges raised by the program's estimate of their error.

The error bars are numerical, and rounded up. They leave out the functional's own error, which is usually the larger, and all effects of temperature.

### Ordering F1-2576 (P1)

#### The lines

A vibration absorbs infrared light if it moves charge. Its dipole p is the sum over the atoms of the Born charge times the mass-weighted eigenvector over the root of the mass. The modes are from r²SCAN+rVV10 and the Born charges from r²SCAN, both in our DFT code. A line's strength, averaged over directions, is 974.88 |p|² in km/mol of cells, with p in e/√amu. For the strongest, at 1067 cm⁻¹ (A), that is 974.88 × 5.24397 = 5112.2 km/mol, or 1278.1 for each of the cell's 4 formula units.

| cm⁻¹ | µm | Symmetry | Strength (km/mol per formula unit) | Share of all (%) | Share along x, y, z (%) | Kinetic energy and motion |
| --- | --- | --- | --- | --- | --- | --- |
| 31.2 | 320.2 | A | 0.525 | 0.0 | 94 3 3 | Tl 56%, O 23% |
| 36.9 | 271.0 | A | 0.853 | 0.0 | 42 58 0 | Tl 76% |
| 38.7 | 258.1 | A | 0.149 | 0.0 | 51 24 25 | Tl 74% |
| 39.0 | 256.2 | A | 2.37 | 0.0 | 0 99 1 | Tl 75% |
| 40.4 | 247.7 | A | 0.151 | 0.0 | 37 52 12 | Tl 56%, O 17%, Rb 17% |
| 42.2 | 236.9 | A | 1.61 | 0.0 | 76 2 22 | Tl 83% |
| 43.5 | 229.8 | A | 1.14 | 0.0 | 50 0 49 | Tl 73% |
| 44.5 | 224.5 | A | 0.118 | 0.0 | 46 44 10 | Tl 48%, O 23% |
| 47.5 | 210.6 | A | 0.220 | 0.0 | 16 18 66 | Tl 53%, O 18%, Rb 16% |
| 49.9 | 200.2 | A | 4.25 | 0.1 | 6 60 35 | Tl 67% |
| 53.4 | 187.1 | A | 0.703 | 0.0 | 89 5 6 | Tl 74% |
| 54.2 | 184.6 | A | 7.15 | 0.1 | 35 63 2 | Tl 61%, O 15% |
| 54.8 | 182.4 | A | 11.6 | 0.1 | 16 34 49 | Tl 55%, O 16% |
| 57.0 | 175.6 | A | 1.25 | 0.0 | 34 57 9 | Tl 45%, O 23% |
| 59.2 | 168.8 | A | 0.426 | 0.0 | 60 31 10 | O 29%, Rb 27%, Tl 23% |
| 61.8 | 161.8 | A | 2.64 | 0.0 | 55 13 32 | Rb 36%, O 32% |
| 62.6 | 159.6 | A | 3.29 | 0.0 | 51 7 42 | Rb 33%, O 31%, Tl 19% |
| 65.7 | 152.2 | A | 1.53 | 0.0 | 44 20 36 | Rb 40%, O 29% |
| 68.7 | 145.5 | A | 4.07 | 0.0 | 45 0 54 | O 35%, Rb 31% |
| 70.5 | 141.9 | A | 1.94 | 0.0 | 0 74 26 | O 54%, P 25% |
| 72.9 | 137.1 | A | 0.889 | 0.0 | 97 2 1 | O 35%, Rb 30% |
| 73.7 | 135.6 | A | 0.777 | 0.0 | 26 38 37 | O 36%, Rb 31% |
| 76.4 | 130.9 | A | 8.04 | 0.1 | 13 75 12 | O 45%, P 18%, Rb 16% |
| 77.9 | 128.4 | A | 0.563 | 0.0 | 92 0 8 | O 48%, P 24%, Rb 17% |
| 80.4 | 124.3 | A | 5.82 | 0.1 | 91 4 5 | Rb 38%, O 37% |
| 83.1 | 120.4 | A | 1.98 | 0.0 | 5 10 85 | O 45%, Rb 29%, P 16% |
| 84.2 | 118.8 | A | 8.87 | 0.1 | 31 58 11 | Rb 51%, O 27% |
| 85.5 | 117.0 | A | 14.5 | 0.2 | 100 0 0 | Rb 38%, O 30% |
| 87.5 | 114.3 | A | 12.2 | 0.1 | 23 56 21 | O 31%, Rb 29%, K 19% |
| 89.2 | 112.1 | A | 7.62 | 0.1 | 70 22 8 | O 39%, Rb 30%, K 18% |
| 91.5 | 109.2 | A | 2.85 | 0.0 | 28 61 11 | Rb 32%, K 27%, O 27% |
| 93.6 | 106.8 | A | 12.0 | 0.1 | 0 10 90 | Rb 52%, O 22%, K 17% |
| 95.5 | 104.7 | A | 7.86 | 0.1 | 3 2 95 | O 35%, Rb 25%, K 23% |
| 97.3 | 102.8 | A | 8.45 | 0.1 | 42 39 19 | O 40%, K 27%, Rb 15% |
| 97.4 | 102.6 | A | 1.91 | 0.0 | 54 35 11 | O 36%, K 26%, Rb 22% |
| 98.5 | 101.5 | A | 7.52 | 0.1 | 11 0 88 | O 34%, Rb 31%, K 19% |
| 101.9 | 98.2 | A | 2.70 | 0.0 | 39 0 61 | Rb 45%, O 30% |
| 105.3 | 94.9 | A | 33.9 | 0.4 | 38 38 23 | O 35%, Rb 24%, K 23% |
| 105.5 | 94.8 | A | 20.3 | 0.2 | 79 7 14 | K 39%, O 31% |
| 107.4 | 93.1 | A | 16.9 | 0.2 | 1 50 49 | O 33%, K 26%, Rb 24% |
| 110.5 | 90.5 | A | 39.6 | 0.5 | 30 59 11 | O 41%, Rb 28%, P 16% |
| 111.9 | 89.4 | A | 11.4 | 0.1 | 25 69 5 | K 34%, O 31%, Rb 20% |
| 112.7 | 88.7 | A | 19.9 | 0.2 | 4 58 38 | K 49%, O 25% |
| 119.0 | 84.1 | A | 7.39 | 0.1 | 0 13 87 | O 41%, Rb 27%, P 15% |
| 121.7 | 82.1 | A | 22.4 | 0.3 | 28 16 56 | K 44%, O 29%, Rb 16% |
| 122.6 | 81.6 | A | 18.1 | 0.2 | 5 4 92 | K 37%, O 34%, Rb 15% |
| 123.6 | 80.9 | A | 8.33 | 0.1 | 26 54 20 | K 48%, O 33% |
| 123.9 | 80.7 | A | 9.55 | 0.1 | 99 1 0 | O 39%, K 36%, P 16% |
| 127.0 | 78.7 | A | 6.74 | 0.1 | 3 0 97 | K 50%, O 27% |
| 128.1 | 78.1 | A | 42.8 | 0.5 | 53 35 12 | K 39%, O 31%, Rb 16% |
| 130.8 | 76.5 | A | 5.24 | 0.1 | 2 0 98 | K 44%, O 32% |
| 133.4 | 74.9 | A | 17.2 | 0.2 | 42 5 53 | K 55%, O 30% |
| 135.6 | 73.8 | A | 16.8 | 0.2 | 65 32 4 | O 40%, K 37% |
| 137.2 | 72.9 | A | 6.97 | 0.1 | 69 3 28 | K 47%, O 37% |
| 139.4 | 71.7 | A | 20.5 | 0.2 | 0 0 100 | K 40%, O 39% |
| 142.7 | 70.1 | A | 20.4 | 0.2 | 13 0 87 | K 53%, O 31% |
| 144.0 | 69.5 | A | 2.42 | 0.0 | 39 5 55 | O 52%, K 24% |
| 154.4 | 64.8 | A | 2.02 | 0.0 | 30 1 69 | O 68%, K 20% |
| 158.4 | 63.1 | A | 1.09 | 0.0 | 42 3 55 | O 83% |
| 161.4 | 62.0 | A | 0.918 | 0.0 | 42 44 14 | O 79% |
| 163.2 | 61.3 | A | 14.0 | 0.2 | 19 9 72 | O 86% |
| 165.5 | 60.4 | A | 0.889 | 0.0 | 30 61 10 | O 81% |
| 170.6 | 58.6 | A | 1.03 | 0.0 | 4 33 63 | O 83% |
| 178.0 | 56.2 | A | 0.386 | 0.0 | 20 79 1 | O 91% |
| 183.7 | 54.4 | A | 2.38 | 0.0 | 21 53 25 | O 89% |
| 183.8 | 54.4 | A | 10.4 | 0.1 | 29 71 0 | O 91% |
| 186.4 | 53.6 | A | 2.40 | 0.0 | 17 82 2 | O 90% |
| 190.3 | 52.6 | A | 6.71 | 0.1 | 35 63 1 | O 94% |
| 195.6 | 51.1 | A | 26.5 | 0.3 | 26 74 0 | O 96% |
| 230.2 | 43.4 | A | 0.174 | 0.0 | 2 76 22 | O 92% |
| 230.6 | 43.4 | A | 0.118 | 0.0 | 3 78 19 | O 92% |
| 260.3 | 38.4 | A | 0.130 | 0.0 | 6 55 39 | O 86% |
| 260.7 | 38.4 | A | 0.276 | 0.0 | 23 76 1 | O 89% |
| 263.6 | 37.9 | A | 0.0609 | 0.0 | 2 17 82 | O 87% |
| 265.6 | 37.7 | A | 4.00 | 0.0 | 38 11 51 | O 95% |
| 266.1 | 37.6 | A | 0.382 | 0.0 | 26 2 72 | O 87% |
| 267.7 | 37.3 | A | 0.688 | 0.0 | 91 8 1 | O 97% |
| 275.0 | 36.4 | A | 1.82 | 0.0 | 0 1 99 | O 92% |
| 278.1 | 36.0 | A | 0.244 | 0.0 | 10 0 90 | O 92% |
| 282.6 | 35.4 | A | 1.26 | 0.0 | 77 8 15 | O 93% |
| 284.1 | 35.2 | A | 0.0844 | 0.0 | 16 43 41 | O 93% |
| 309.9 | 32.3 | A | 0.210 | 0.0 | 39 41 20 | O 88% |
| 311.3 | 32.1 | A | 0.140 | 0.0 | 21 27 52 | O 87% |
| 314.0 | 31.8 | A | 0.320 | 0.0 | 38 54 8 | O 87% |
| 315.8 | 31.7 | A | 0.345 | 0.0 | 89 2 9 | O 88% |
| 322.2 | 31.0 | A | 1.03 | 0.0 | 53 7 40 | O 87% |
| 325.8 | 30.7 | A | 0.459 | 0.0 | 63 2 35 | O 86% |
| 330.5 | 30.3 | A | 34.6 | 0.4 | 51 23 26 | O 89% |
| 333.9 | 30.0 | A | 0.248 | 0.0 | 0 20 80 | O 89% |
| 348.2 | 28.7 | A | 0.0534 | 0.0 | 27 3 70 | O 85% |
| 349.2 | 28.6 | A | 0.663 | 0.0 | 1 5 93 | O 85% |
| 352.9 | 28.3 | A | 0.190 | 0.0 | 27 29 45 | O 84%, P 16% |
| 355.2 | 28.2 | A | 0.445 | 0.0 | 14 56 30 | O 84%, P 15% |
| 382.5 | 26.1 | A | 0.349 | 0.0 | 9 70 21 | O 77%, P 23% |
| 383.2 | 26.1 | A | 0.0897 | 0.0 | 4 93 3 | O 77%, P 22% |
| 384.3 | 26.0 | A | 0.0403 | 0.0 | 13 51 37 | O 77%, P 22% |
| 385.1 | 26.0 | A | 0.202 | 0.0 | 0 100 0 | O 77%, P 22% |
| 398.2 | 25.1 | A | 0.520 | 0.0 | 0 12 87 | O 88% |
| 398.8 | 25.1 | A | 0.337 | 0.0 | 0 1 99 | O 88% |
| 402.7 | 24.8 | A | 0.571 | 0.0 | 41 43 16 | O 90% |
| 403.8 | 24.8 | A | 0.294 | 0.0 | 61 37 2 | O 90% |
| 415.6 | 24.1 | A | 0.302 | 0.0 | 33 50 17 | O 65%, P 35% |
| 416.0 | 24.0 | A | 0.189 | 0.0 | 12 8 80 | O 65%, P 35% |
| 429.5 | 23.3 | A | 183 | 2.2 | 23 9 68 | O 93% |
| 440.1 | 22.7 | A | 4.52 | 0.1 | 1 32 67 | O 97% |
| 464.8 | 21.5 | A | 12.6 | 0.1 | 37 62 1 | O 50%, P 50% |
| 466.5 | 21.4 | A | 1172 | 13.9 | 30 70 0 | P 50%, O 50% |
| 474.2 | 21.1 | A | 0.160 | 0.0 | 57 43 0 | O 66%, P 34% |
| 475.1 | 21.0 | A | 2.51 | 0.0 | 39 54 7 | O 66%, P 34% |
| 478.8 | 20.9 | A | 2.72 | 0.0 | 24 57 19 | O 67%, P 33% |
| 479.8 | 20.8 | A | 2.17 | 0.0 | 37 51 12 | O 67%, P 33% |
| 491.6 | 20.3 | A | 0.326 | 0.0 | 25 69 6 | O 61%, P 39% |
| 492.7 | 20.3 | A | 2.33 | 0.0 | 0 11 89 | O 61%, P 39% |
| 500.1 | 20.0 | A | 7.25 | 0.1 | 27 55 18 | O 62%, P 38% |
| 502.3 | 19.9 | A | 1.33 | 0.0 | 4 73 23 | O 62%, P 37% |
| 533.5 | 18.7 | A | 320 | 3.8 | 22 8 70 | O 78%, P 22% |
| 535.6 | 18.7 | A | 19.7 | 0.2 | 11 32 58 | O 86% |
| 537.0 | 18.6 | A | 4.15 | 0.0 | 12 9 80 | O 87% |
| 548.6 | 18.2 | A | 1.98 | 0.0 | 3 0 97 | O 76%, P 24% |
| 556.9 | 18.0 | A | 8.27 | 0.1 | 12 9 80 | O 63%, P 37% |
| 558.6 | 17.9 | A | 0.113 | 0.0 | 5 55 40 | O 66%, P 34% |
| 566.1 | 17.7 | A | 0.133 | 0.0 | 98 1 0 | O 84%, P 15% |
| 566.7 | 17.6 | A | 0.0361 | 0.0 | 40 44 16 | O 85% |
| 567.8 | 17.6 | A | 0.0822 | 0.0 | 60 36 3 | O 85%, P 15% |
| 569.2 | 17.6 | A | 0.174 | 0.0 | 35 0 65 | O 85%, P 15% |
| 588.7 | 17.0 | A | 1.96 | 0.0 | 43 56 2 | O 77%, P 23% |
| 589.6 | 17.0 | A | 0.307 | 0.0 | 4 80 16 | O 77%, P 23% |
| 591.7 | 16.9 | A | 0.329 | 0.0 | 2 70 29 | O 77%, P 23% |
| 592.3 | 16.9 | A | 0.0346 | 0.0 | 58 23 19 | O 77%, P 23% |
| 640.3 | 15.6 | A | 0.411 | 0.0 | 49 18 34 | O 62%, P 38% |
| 641.2 | 15.6 | A | 1.55 | 0.0 | 68 24 8 | O 62%, P 38% |
| 678.3 | 14.7 | A | 0.470 | 0.0 | 5 1 95 | O 53%, P 47% |
| 679.1 | 14.7 | A | 0.521 | 0.0 | 12 75 13 | O 53%, P 47% |
| 682.0 | 14.7 | A | 3.06 | 0.0 | 0 99 1 | O 54%, P 46% |
| 682.4 | 14.7 | A | 0.187 | 0.0 | 12 23 65 | O 54%, P 46% |
| 755.0 | 13.2 | A | 6.76 | 0.1 | 0 62 37 | P 55%, O 45%; stretches P–O |
| 756.0 | 13.2 | A | 2.94 | 0.0 | 53 41 7 | P 55%, O 45%; stretches P–O |
| 757.5 | 13.2 | A | 1.48 | 0.0 | 29 50 21 | P 55%, O 45%; stretches P–O |
| 758.6 | 13.2 | A | 0.0754 | 0.0 | 11 0 89 | P 55%, O 45%; stretches P–O |
| 791.1 | 12.6 | A | 331 | 3.9 | 44 21 34 | P 61%, O 39%; stretches P–O |
| 795.8 | 12.6 | A | 11.8 | 0.1 | 49 30 21 | P 60%, O 40%; stretches P–O |
| 851.8 | 11.7 | A | 676 | 8.0 | 32 68 0 | O 89%; stretches P–O |
| 858.2 | 11.7 | A | 732 | 8.7 | 31 69 0 | O 89%; stretches P–O |
| 908.9 | 11.0 | A | 2.69 | 0.0 | 12 65 22 | O 83%, P 17%; stretches P–O |
| 910.1 | 11.0 | A | 3.63 | 0.0 | 36 37 27 | O 83%, P 17%; stretches P–O |
| 918.2 | 10.9 | A | 12.2 | 0.1 | 80 15 6 | O 82%, P 18%; stretches P–O |
| 922.9 | 10.8 | A | 3.27 | 0.0 | 77 2 21 | O 82%, P 17%; stretches P–O |
| 962.1 | 10.4 | A | 24.0 | 0.3 | 15 16 69 | O 84%, P 16%; stretches P–O |
| 962.9 | 10.4 | A | 5.89 | 0.1 | 44 13 43 | O 85%, P 15%; stretches P–O |
| 967.2 | 10.3 | A | 27.9 | 0.3 | 6 23 72 | O 85%, P 15%; stretches P–O |
| 971.4 | 10.3 | A | 88.3 | 1.0 | 35 2 63 | O 85%, P 15%; stretches P–O |
| 980.4 | 10.2 | A | 700 | 8.3 | 21 11 68 | O 89%; stretches P–O |
| 995.5 | 10.0 | A | 19.7 | 0.2 | 37 7 55 | O 95%; stretches P–O |
| 1067.1 | 9.4 | A | 1278 | 15.2 | 23 10 67 | O 77%, P 23%; stretches P–O |
| 1084.9 | 9.2 | A | 2.22 | 0.0 | 8 48 44 | O 76%, P 24%; stretches P–O |
| 1087.0 | 9.2 | A | 2.17 | 0.0 | 43 1 56 | O 77%, P 23%; stretches P–O |
| 1091.6 | 9.2 | A | 3.95 | 0.0 | 82 12 6 | O 76%, P 24%; stretches P–O |
| 1093.8 | 9.1 | A | 3.85 | 0.0 | 0 21 78 | O 75%, P 25%; stretches P–O |
| 1102.3 | 9.1 | A | 32.2 | 0.4 | 0 0 100 | O 70%, P 30%; stretches P–O |
| 1116.9 | 9.0 | A | 0.256 | 0.0 | 31 1 68 | O 73%, P 27%; stretches P–O |
| 1120.8 | 8.9 | A | 0.288 | 0.0 | 41 17 42 | O 73%, P 27%; stretches P–O |
| 1123.0 | 8.9 | A | 1.07 | 0.0 | 36 22 42 | O 73%, P 27%; stretches P–O |
| 1123.7 | 8.9 | A | 0.585 | 0.0 | 20 37 43 | O 73%, P 27%; stretches P–O |
| 1137.1 | 8.8 | A | 0.492 | 0.0 | 44 49 7 | O 70%, P 30%; stretches P–O |
| 1142.2 | 8.8 | A | 0.140 | 0.0 | 31 59 10 | O 70%, P 30%; stretches P–O |
| 1242.2 | 8.1 | A | 26.9 | 0.3 | 33 20 47 | O 54%, P 46%; stretches P–O |
| 1249.9 | 8.0 | A | 189 | 2.2 | 54 13 32 | O 54%, P 46%; stretches P–O |
| 1253.1 | 8.0 | A | 95.1 | 1.1 | 59 17 24 | O 54%, P 46%; stretches P–O |
| 1256.1 | 8.0 | A | 46.3 | 0.6 | 46 48 7 | O 54%, P 46%; stretches P–O |
| 1257.1 | 8.0 | A | 400 | 4.8 | 20 48 31 | O 54%, P 46%; stretches P–O |
| 1260.1 | 7.9 | A | 350 | 4.2 | 33 35 32 | O 54%, P 46%; stretches P–O |
| 1264.6 | 7.9 | A | 281 | 3.3 | 65 31 3 | O 54%, P 46%; stretches P–O |
| 1269.3 | 7.9 | A | 554 | 6.6 | 55 13 32 | O 53%, P 47%; stretches P–O |
| 1270.6 | 7.9 | A | 13.4 | 0.2 | 73 11 16 | O 53%, P 47%; stretches P–O |
| 1273.5 | 7.9 | A | 5.99 | 0.1 | 91 9 0 | O 53%, P 47%; stretches P–O |
| 1273.8 | 7.9 | A | 66.7 | 0.8 | 15 85 0 | O 54%, P 46%; stretches P–O |
| 1280.5 | 7.8 | A | 43.9 | 0.5 | 1 94 5 | O 53%, P 47%; stretches P–O |

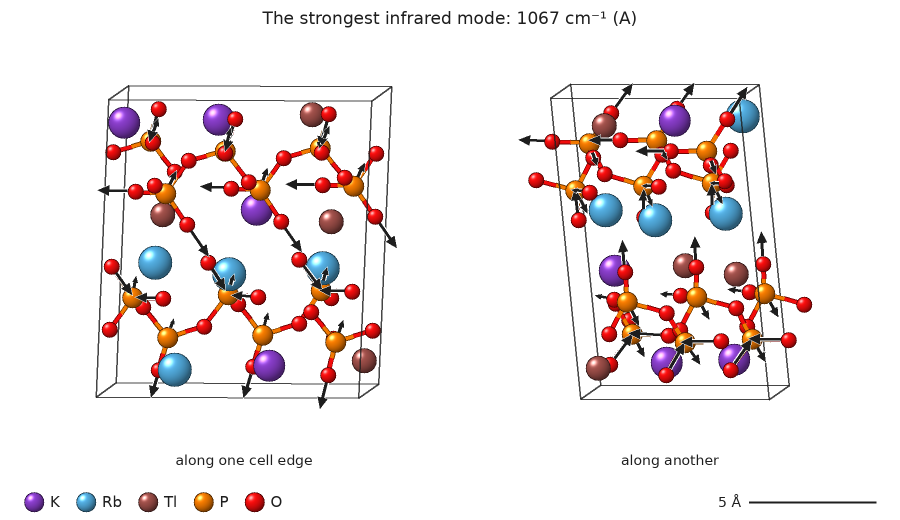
The strongest infrared mode of ordering F1-2576 (P1), at 1067 cm⁻¹ (A). Its kinetic energy and motion: O 77%, P 23%; stretches P–O. The arrows give the atoms' displacements, much enlarged and seen along two edges of the cell. Those under 15% of the largest are left out.

#### The spectrum

A line's oscillator tensor is S(αβ) = 4π(e²/4πε₀) p(α) p(β)/V, with e²/4πε₀ = 14.400 eV Å and V = 930.76 Å³, times 521.47² to put it in cm⁻². With ε∞, from the permittivity's run, in the last row:

| cm⁻¹ | S xx | yy | zz | yz | xz | xy |
| --- | --- | --- | --- | --- | --- | --- |
| 31.2 | 108 | 3 | 4 | 3 | 19 | 18 |
| 36.9 | 77 | 108 | 0 | -7 | 6 | -91 |
| 38.7 | 17 | 8 | 8 | 8 | -12 | -11 |
| 39.0 | 1 | 510 | 3 | -41 | 1 | -17 |
| 40.4 | 12 | 17 | 4 | 8 | 7 | 14 |
| 42.2 | 264 | 8 | 77 | -24 | 142 | -45 |
| 43.5 | 125 | 1 | 122 | 12 | 123 | 12 |
| 44.5 | 12 | 11 | 2 | -5 | -5 | 12 |
| 47.5 | 8 | 9 | 31 | -16 | 16 | -8 |
| 49.9 | 51 | 549 | 320 | 420 | -128 | -168 |
| 53.4 | 136 | 8 | 9 | -8 | 34 | -32 |
| 54.2 | 546 | 981 | 25 | -155 | 116 | -732 |
| 54.8 | 407 | 869 | 1249 | 1042 | 713 | 595 |
| 57.0 | 92 | 154 | 24 | -61 | -47 | 119 |
| 59.2 | 55 | 28 | 9 | -16 | 22 | -40 |
| 61.8 | 317 | 74 | 182 | -116 | 240 | -153 |
| 62.6 | 365 | 47 | 301 | -119 | 332 | -131 |
| 65.7 | 146 | 66 | 120 | -89 | 132 | -98 |
| 68.7 | 399 | 2 | 480 | -34 | -438 | 31 |
| 70.5 | 1 | 309 | 110 | 185 | 11 | 19 |
| 72.9 | 187 | 3 | 3 | 3 | 22 | 24 |
| 73.7 | 43 | 64 | 62 | -63 | -52 | 53 |
| 76.4 | 230 | 1310 | 204 | -516 | -216 | 548 |
| 77.9 | 113 | 0 | 9 | 0 | 32 | 1 |
| 80.4 | 1147 | 48 | 68 | 57 | 279 | 235 |
| 83.1 | 23 | 41 | 366 | -123 | 92 | -31 |
| 84.2 | 587 | 1117 | 220 | 496 | -359 | -810 |
| 85.5 | 3141 | 6 | 4 | -5 | 113 | -140 |
| 87.5 | 606 | 1481 | 555 | -907 | -580 | 948 |
| 89.2 | 1160 | 361 | 131 | -218 | 390 | -647 |
| 91.5 | 173 | 379 | 66 | 159 | -107 | -256 |
| 93.6 | 9 | 262 | 2325 | 780 | -142 | -48 |
| 95.5 | 45 | 39 | 1621 | 252 | -269 | -42 |
| 97.3 | 764 | 718 | 351 | -502 | 518 | -741 |
| 97.4 | 223 | 146 | 44 | -80 | 99 | -181 |
| 98.5 | 187 | 6 | 1438 | -96 | 518 | -35 |
| 101.9 | 227 | 0 | 358 | 7 | 285 | 6 |
| 105.3 | 2805 | 2825 | 1726 | 2208 | -2201 | -2815 |
| 105.5 | 3491 | 308 | 606 | 432 | 1454 | 1037 |
| 107.4 | 48 | 1841 | 1783 | -1812 | 293 | -298 |
| 110.5 | 2584 | 5062 | 951 | -2194 | -1567 | 3617 |
| 111.9 | 626 | 1724 | 133 | 478 | -288 | -1039 |
| 112.7 | 169 | 2499 | 1640 | -2024 | 527 | -651 |
| 119.0 | 2 | 202 | 1399 | 532 | 57 | 22 |
| 121.7 | 1350 | 779 | 2724 | 1457 | 1917 | 1025 |
| 122.6 | 186 | 146 | 3585 | -724 | -816 | 165 |
| 123.6 | 468 | 979 | 359 | -593 | -410 | 677 |
| 123.9 | 2059 | 13 | 0 | 2 | 20 | 161 |
| 127.0 | 44 | 2 | 1415 | 57 | -249 | -10 |
| 128.1 | 4937 | 3251 | 1094 | 1886 | 2324 | 4006 |
| 130.8 | 21 | 0 | 1115 | -23 | 154 | -3 |
| 133.4 | 1567 | 199 | 1964 | -626 | -1754 | 559 |
| 135.6 | 2363 | 1154 | 137 | 397 | 568 | 1651 |
| 137.2 | 1049 | 44 | 419 | -136 | -663 | 215 |
| 139.4 | 6 | 1 | 4447 | 74 | -163 | -3 |
| 142.7 | 590 | 5 | 3829 | 134 | -1503 | -53 |
| 144.0 | 207 | 29 | 290 | -91 | -245 | 77 |
| 154.4 | 132 | 5 | 300 | -37 | -199 | 25 |
| 158.4 | 100 | 7 | 129 | -30 | -114 | 27 |
| 161.4 | 84 | 87 | 28 | 49 | 49 | 85 |
| 163.2 | 580 | 283 | 2172 | -785 | -1122 | 405 |
| 165.5 | 57 | 117 | 19 | 47 | -33 | -82 |
| 170.6 | 10 | 74 | 141 | -102 | -37 | 27 |
| 178.0 | 17 | 66 | 1 | -6 | 3 | -33 |
| 183.7 | 111 | 276 | 129 | -189 | 120 | -175 |
| 183.8 | 647 | 1600 | 0 | -5 | 3 | -1017 |
| 186.4 | 86 | 425 | 8 | -59 | 27 | -191 |
| 190.3 | 514 | 924 | 18 | -128 | 96 | -689 |
| 195.6 | 1481 | 4261 | 0 | -33 | 20 | -2512 |
| 230.2 | 1 | 29 | 8 | -16 | -2 | 4 |
| 230.6 | 1 | 20 | 5 | 10 | -2 | -4 |
| 260.3 | 2 | 16 | 11 | 13 | -4 | -5 |
| 260.7 | 14 | 46 | 0 | -5 | -3 | 25 |
| 263.6 | 0 | 2 | 11 | 5 | -2 | -1 |
| 265.6 | 326 | 96 | 445 | 207 | 381 | 177 |
| 266.1 | 22 | 2 | 59 | 10 | -36 | -6 |
| 267.7 | 136 | 12 | 1 | 3 | -12 | -41 |
| 275.0 | 1 | 4 | 391 | -40 | 18 | -2 |
| 278.1 | 5 | 0 | 48 | -1 | 16 | 0 |
| 282.6 | 210 | 22 | 41 | 30 | 92 | 68 |
| 284.1 | 3 | 8 | 8 | 8 | -5 | -5 |
| 309.9 | 18 | 19 | 9 | 13 | -13 | -18 |
| 311.3 | 7 | 8 | 16 | -11 | -10 | 7 |
| 314.0 | 26 | 38 | 6 | -14 | -12 | 31 |
| 315.8 | 66 | 2 | 7 | 3 | -21 | -10 |
| 322.2 | 119 | 15 | 91 | -36 | -104 | 42 |
| 325.8 | 63 | 2 | 35 | -9 | -47 | 12 |
| 330.5 | 3796 | 1757 | 1957 | -1855 | -2726 | 2583 |
| 333.9 | 0 | 11 | 43 | -22 | 0 | 0 |
| 348.2 | 3 | 0 | 8 | 2 | -5 | -1 |
| 349.2 | 2 | 8 | 134 | 32 | 15 | 4 |
| 352.9 | 11 | 12 | 18 | -15 | 14 | -11 |
| 355.2 | 14 | 54 | 28 | 39 | 20 | 27 |
| 382.5 | 7 | 53 | 16 | 29 | -10 | -19 |
| 383.2 | 1 | 18 | 1 | -3 | -1 | 4 |
| 384.3 | 1 | 4 | 3 | 4 | 2 | 2 |
| 385.1 | 0 | 44 | 0 | 2 | 0 | 0 |
| 398.2 | 0 | 14 | 99 | -37 | 7 | -2 |
| 398.8 | 0 | 1 | 72 | 7 | -3 | 0 |
| 402.7 | 50 | 54 | 20 | -33 | 32 | -52 |
| 403.8 | 39 | 24 | 1 | 6 | 7 | 30 |
| 415.6 | 22 | 33 | 11 | 19 | -15 | -27 |
| 416.0 | 5 | 3 | 33 | 10 | 12 | 4 |
| 429.5 | 9203 | 3474 | 27049 | 9694 | 15777 | 5654 |
| 440.1 | 8 | 315 | 657 | 455 | 72 | 50 |
| 464.8 | 998 | 1687 | 40 | -259 | 199 | -1298 |
| 466.5 | 77127 | 177203 | 2 | -635 | 419 | -116907 |
| 474.2 | 20 | 15 | 0 | 0 | -1 | -17 |
| 475.1 | 213 | 296 | 36 | -103 | 88 | -251 |
| 478.8 | 141 | 337 | 113 | 195 | -126 | -218 |
| 479.8 | 175 | 239 | 56 | 116 | -99 | -205 |
| 491.6 | 18 | 49 | 4 | -14 | -8 | 30 |
| 492.7 | 0 | 55 | 449 | 158 | 3 | 1 |
| 500.1 | 428 | 858 | 287 | -497 | -351 | 606 |
| 502.3 | 10 | 211 | 67 | 119 | 26 | 46 |
| 533.5 | 14995 | 5678 | 48670 | 16623 | 27015 | 9227 |
| 535.6 | 457 | 1355 | 2465 | 1827 | 1061 | 787 |
| 537.0 | 105 | 78 | 717 | 236 | 275 | 90 |
| 548.6 | 14 | 0 | 416 | -7 | -76 | 1 |
| 556.9 | 209 | 156 | 1430 | -472 | -546 | 180 |
| 558.6 | 1 | 13 | 10 | 12 | -3 | -4 |
| 566.1 | 28 | 0 | 0 | 0 | -2 | -3 |
| 566.7 | 3 | 3 | 1 | -2 | 2 | -3 |
| 567.8 | 11 | 6 | 1 | -2 | 3 | -8 |
| 569.2 | 13 | 0 | 24 | 2 | 18 | 1 |
| 588.7 | 182 | 238 | 7 | -41 | -36 | 208 |
| 589.6 | 3 | 53 | 11 | -24 | -5 | 12 |
| 591.7 | 1 | 50 | 21 | -32 | 5 | -8 |
| 592.3 | 4 | 2 | 1 | 2 | 2 | 3 |
| 640.3 | 43 | 16 | 30 | -22 | -36 | 26 |
| 641.2 | 228 | 79 | 28 | 48 | -81 | -135 |
| 678.3 | 5 | 1 | 96 | -7 | 22 | -2 |
| 679.1 | 13 | 85 | 15 | -35 | -14 | 33 |
| 682.0 | 0 | 659 | 5 | 55 | 0 | 0 |
| 682.4 | 5 | 9 | 27 | -16 | 11 | -7 |
| 755.0 | 3 | 916 | 549 | -709 | -37 | 48 |
| 756.0 | 335 | 259 | 43 | -105 | -119 | 295 |
| 757.5 | 93 | 159 | 68 | -104 | -80 | 122 |
| 758.6 | 2 | 0 | 15 | -1 | -5 | 0 |
| 791.1 | 31770 | 15242 | 24749 | -19422 | -28040 | 22005 |
| 795.8 | 1252 | 782 | 536 | -647 | -819 | 990 |
| 851.8 | 46423 | 100131 | 41 | -2024 | 1378 | -68179 |
| 858.2 | 48565 | 110081 | 45 | 2218 | -1473 | -73117 |
| 908.9 | 73 | 382 | 130 | -222 | 97 | -167 |
| 910.1 | 284 | 288 | 216 | -249 | 247 | -286 |
| 918.2 | 2105 | 388 | 151 | -242 | -563 | 904 |
| 922.9 | 547 | 16 | 145 | -49 | 282 | -94 |
| 962.1 | 757 | 831 | 3613 | 1733 | 1654 | 794 |
| 962.9 | 567 | 168 | 544 | 302 | 555 | 308 |
| 967.2 | 334 | 1360 | 4350 | 2433 | 1205 | 674 |
| 971.4 | 6632 | 438 | 12082 | 2300 | 8952 | 1704 |
| 980.4 | 31699 | 17223 | 102953 | 42109 | 57127 | 23365 |
| 995.5 | 1592 | 316 | 2367 | 865 | 1941 | 710 |
| 1067.1 | 64520 | 27681 | 185032 | 71568 | 109263 | 42261 |
| 1084.9 | 40 | 231 | 211 | 221 | 92 | 96 |
| 1087.0 | 201 | 4 | 265 | -32 | -231 | 28 |
| 1091.6 | 705 | 101 | 51 | 72 | 190 | 266 |
| 1093.8 | 2 | 179 | 654 | 343 | -34 | -18 |
| 1102.3 | 9 | 12 | 6973 | 291 | -244 | -10 |
| 1116.9 | 17 | 0 | 38 | 4 | -25 | -3 |
| 1120.8 | 26 | 11 | 26 | -17 | -26 | 17 |
| 1123.0 | 83 | 52 | 98 | -71 | -90 | 66 |
| 1123.7 | 25 | 47 | 55 | -51 | -37 | 34 |
| 1137.1 | 47 | 53 | 7 | 20 | -18 | -50 |
| 1142.2 | 9 | 18 | 3 | -7 | 5 | -13 |
| 1242.2 | 1941 | 1137 | 2752 | 1769 | -2311 | -1486 |
| 1249.9 | 22278 | 5440 | 13258 | -8493 | -17186 | 11009 |
| 1253.1 | 12112 | 3538 | 4977 | -4196 | -7764 | 6546 |
| 1256.1 | 4591 | 4786 | 674 | 1796 | -1759 | -4687 |
| 1257.1 | 17549 | 41975 | 27350 | -33882 | -21908 | 27141 |
| 1260.1 | 25271 | 26400 | 24188 | -25270 | -24724 | 25829 |
| 1264.6 | 39840 | 19163 | 1998 | 6188 | -8923 | -27631 |
| 1269.3 | 66184 | 15578 | 38473 | -24481 | -50461 | 32110 |
| 1270.6 | 2112 | 315 | 469 | -384 | -995 | 815 |
| 1273.5 | 1177 | 120 | 2 | -14 | -44 | 376 |
| 1273.8 | 2224 | 12251 | 0 | 64 | -27 | -5220 |
| 1280.5 | 57 | 8979 | 493 | -2103 | 167 | -712 |
| ε∞ | 2.640 | 2.639 | 2.668 | 0.004 | 0.012 | 0.008 |

Each line is a damped oscillator, which adds S/(ω₀² − ω² − iγω) to ε∞. A harmonic calculation gives no γ, so for drawing and tabulating the curves it is set to 3 cm⁻¹ plus 2% of ω₀, which is a setting and not a result. The peaks' heights rest on that, and their areas don't. With the complex index N = √ε, the reflectivity at normal incidence is |(N − 1)/(N + 1)|² and the absorption coefficient is 4πω Im N, with ω in cm⁻¹. Where a line is strong enough for its longitudinal frequency to lie well above it compared with the damping, the real part of the permittivity along its polarisation is negative over much of the range between the two, so light of that polarisation is strongly reflected there (a reststrahlen band), with a peak reflectivity that depends on the assumed damping. The permittivity has off-diagonal entries, which mix the polarisations, so these curves from its diagonal are approximate.

| cm⁻¹ | ε xx (real, imaginary) | ε yy (real, imaginary) | ε zz (real, imaginary) | Reflectivity along x, y, z (%) | Mean absorption (cm⁻¹) |
| --- | --- | --- | --- | --- | --- |
| 15 | 7.94, 0.06 | 8.32, 0.07 | 7.51, 0.04 | 22.7 23.5 21.7 | 1.96 |
| 30 | 9.00, 0.87 | 9.43, 0.36 | 8.08, 0.16 | 25.1 25.9 23.0 | 29.3 |
| 45 | 7.97, 1.56 | 9.43, 1.36 | 8.92, 1.29 | 23.3 26.2 25.1 | 134 |
| 60 | 8.20, 2.61 | 5.05, 1.99 | 6.98, 2.11 | 24.7 16.8 21.6 | 322 |
| 75 | 9.88, 2.61 | 9.33, 3.86 | 7.86, 1.50 | 27.8 28.1 23.0 | 407 |
| 90 | 2.76, 6.34 | 5.82, 4.54 | 11.19, 4.24 | 28.5 24.0 31.2 | 1111 |
| 105 | 7.41, 13.45 | 11.72, 10.57 | 7.53, 8.39 | 41.6 38.7 33.4 | 2105 |
| 120 | 5.40, 4.83 | 0.54, 4.12 | 7.44, 9.65 | 24.2 25.4 35.6 | 1932 |
| 135 | -1.47, 7.00 | -0.45, 2.79 | 1.17, 6.36 | 41.5 27.4 31.3 | 2819 |
| 150 | -0.35, 0.77 | 1.70, 0.38 | -2.30, 1.71 | 29.9 2.2 56.8 | 1587 |
| 165 | 0.97, 0.79 | 2.83, 0.62 | -0.84, 2.00 | 3.2 7.0 32.1 | 1231 |
| 180 | 2.34, 0.52 | 4.38, 1.11 | 0.84, 0.29 | 4.9 13.4 0.8 | 444 |
| 195 | 2.01, 1.34 | 2.70, 3.54 | 1.57, 0.13 | 6.9 18.1 1.3 | 1175 |
| 210 | 2.15, 0.14 | 2.25, 0.28 | 2.06, 0.08 | 3.6 4.2 3.2 | 149 |
| 225 | 2.58, 0.07 | 2.97, 0.12 | 2.40, 0.06 | 5.4 7.1 4.6 | 73.8 |
| 240 | 2.87, 0.06 | 3.32, 0.08 | 2.65, 0.06 | 6.6 8.5 5.7 | 57.3 |
| 255 | 3.12, 0.08 | 3.60, 0.08 | 2.90, 0.08 | 7.7 9.6 6.8 | 72.2 |
| 270 | 3.13, 0.18 | 3.75, 0.09 | 2.92, 0.23 | 7.7 10.2 6.9 | 159 |
| 285 | 3.29, 0.13 | 3.97, 0.08 | 2.96, 0.10 | 8.4 11.0 7.0 | 99.9 |
| 300 | 3.53, 0.08 | 4.19, 0.08 | 3.18, 0.06 | 9.3 11.8 7.9 | 74.1 |
| 315 | 3.83, 0.20 | 4.44, 0.14 | 3.40, 0.12 | 10.5 12.7 8.8 | 152 |
| 330 | 3.67, 1.26 | 4.53, 0.64 | 3.38, 0.68 | 11.4 13.3 9.2 | 909 |
| 345 | 3.39, 0.18 | 4.56, 0.16 | 3.29, 0.14 | 8.8 13.1 8.4 | 181 |
| 360 | 3.73, 0.11 | 4.90, 0.15 | 3.49, 0.09 | 10.1 14.3 9.2 | 130 |
| 375 | 4.01, 0.11 | 5.29, 0.18 | 3.73, 0.10 | 11.2 15.5 10.1 | 146 |
| 390 | 4.34, 0.15 | 5.76, 0.25 | 4.04, 0.16 | 12.4 17.0 11.3 | 212 |
| 405 | 4.80, 0.27 | 6.46, 0.39 | 4.53, 0.35 | 14.0 19.0 13.1 | 374 |
| 420 | 5.69, 0.76 | 7.64, 0.76 | 5.84, 1.53 | 17.0 22.1 18.2 | 1075 |
| 435 | 4.80, 1.50 | 8.86, 1.58 | 0.85, 2.99 | 15.3 25.2 18.7 | 3035 |
| 450 | 7.21, 1.85 | 13.39, 3.94 | 2.15, 0.50 | 21.9 33.8 4.1 | 1967 |
| 465 | 5.99, 13.00 | 10.13, 29.59 | 2.90, 0.25 | 41.2 56.0 6.9 | 10449 |
| 480 | -1.97, 2.47 | -8.37, 5.50 | 3.38, 0.25 | 45.9 71.7 8.8 | 9457 |
| 495 | 0.52, 0.75 | -2.97, 1.56 | 3.83, 0.37 | 6.1 66.5 10.6 | 4804 |
| 510 | 1.65, 0.48 | -0.88, 0.76 | 4.59, 0.62 | 2.3 48.2 13.5 | 2861 |
| 525 | 2.66, 1.01 | 0.50, 0.74 | 6.27, 2.80 | 7.3 6.3 21.1 | 2846 |
| 540 | 0.90, 1.25 | 0.26, 0.79 | -0.59, 3.89 | 7.0 10.7 31.2 | 5896 |
| 555 | 1.57, 0.31 | 0.93, 0.29 | 0.87, 0.89 | 1.6 0.6 4.4 | 1638 |
| 570 | 1.96, 0.16 | 1.38, 0.18 | 1.58, 0.32 | 2.8 0.8 1.7 | 614 |
| 585 | 2.22, 0.12 | 1.71, 0.16 | 2.03, 0.16 | 3.9 1.9 3.1 | 382 |
| 600 | 2.38, 0.08 | 1.94, 0.12 | 2.29, 0.11 | 4.6 2.7 4.2 | 261 |
| 615 | 2.53, 0.07 | 2.15, 0.09 | 2.48, 0.08 | 5.2 3.6 5.0 | 201 |
| 630 | 2.66, 0.07 | 2.34, 0.09 | 2.62, 0.06 | 5.8 4.4 5.6 | 183 |
| 645 | 2.75, 0.08 | 2.50, 0.09 | 2.73, 0.06 | 6.2 5.1 6.1 | 188 |
| 660 | 2.86, 0.06 | 2.67, 0.09 | 2.84, 0.05 | 6.6 5.8 6.5 | 167 |
| 675 | 2.97, 0.06 | 2.83, 0.12 | 2.93, 0.06 | 7.0 6.5 6.9 | 202 |
| 690 | 3.07, 0.07 | 2.91, 0.12 | 3.01, 0.06 | 7.5 6.8 7.2 | 203 |
| 705 | 3.19, 0.08 | 3.09, 0.11 | 3.10, 0.06 | 8.0 7.6 7.6 | 199 |
| 720 | 3.33, 0.09 | 3.27, 0.12 | 3.20, 0.07 | 8.5 8.3 8.0 | 234 |
| 735 | 3.50, 0.13 | 3.49, 0.16 | 3.32, 0.09 | 9.2 9.2 8.5 | 308 |
| 750 | 3.73, 0.20 | 3.75, 0.26 | 3.47, 0.16 | 10.1 10.2 9.1 | 509 |
| 765 | 4.05, 0.36 | 4.00, 0.34 | 3.66, 0.26 | 11.4 11.2 9.9 | 774 |
| 780 | 4.60, 1.04 | 4.51, 0.69 | 4.02, 0.75 | 13.9 13.3 11.7 | 1931 |
| 795 | 2.97, 2.08 | 4.06, 1.29 | 2.67, 1.50 | 12.0 12.6 9.1 | 4430 |
| 810 | 3.15, 0.74 | 4.65, 0.83 | 2.65, 0.39 | 8.5 13.9 6.0 | 1763 |
| 825 | 4.01, 0.76 | 5.94, 1.36 | 2.97, 0.18 | 11.6 18.2 7.1 | 1798 |
| 840 | 5.07, 1.92 | 7.96, 4.04 | 3.18, 0.13 | 16.7 26.1 7.9 | 4051 |
| 855 | 2.68, 5.10 | 2.53, 11.14 | 3.35, 0.12 | 24.4 40.3 8.6 | 12115 |
| 870 | 0.27, 1.89 | -3.09, 4.08 | 3.51, 0.12 | 16.4 50.5 9.3 | 10800 |
| 885 | 1.25, 0.66 | -1.12, 1.32 | 3.69, 0.14 | 2.2 42.4 10.0 | 5635 |
| 900 | 1.87, 0.39 | 0.05, 0.66 | 3.90, 0.19 | 2.8 16.6 10.8 | 2809 |
| 915 | 2.23, 0.38 | 0.70, 0.44 | 4.15, 0.27 | 4.2 2.2 11.7 | 1704 |
| 930 | 2.45, 0.31 | 1.15, 0.31 | 4.51, 0.39 | 5.0 0.6 13.0 | 1298 |
| 945 | 2.80, 0.34 | 1.54, 0.29 | 5.09, 0.71 | 6.5 1.5 15.2 | 1481 |
| 960 | 3.20, 0.68 | 1.88, 0.43 | 5.88, 1.82 | 8.5 2.9 18.6 | 2879 |
| 975 | 3.00, 1.61 | 1.93, 0.84 | 5.10, 4.69 | 10.3 4.5 23.6 | 6948 |
| 990 | 1.85, 1.09 | 1.42, 0.60 | 1.18, 3.17 | 5.4 2.2 18.4 | 6966 |
| 1005 | 2.17, 0.47 | 1.67, 0.27 | 2.02, 1.23 | 4.1 1.9 6.4 | 2851 |
| 1020 | 2.57, 0.34 | 1.93, 0.20 | 3.05, 0.88 | 5.6 2.8 8.4 | 1825 |
| 1035 | 2.97, 0.43 | 2.17, 0.23 | 4.07, 1.15 | 7.3 3.8 12.4 | 2106 |
| 1050 | 3.46, 0.93 | 2.44, 0.44 | 5.33, 2.58 | 9.9 5.2 18.7 | 4101 |
| 1065 | 2.80, 2.50 | 2.21, 1.11 | 3.33, 7.08 | 13.5 6.3 30.3 | 11381 |
| 1080 | 1.25, 1.26 | 1.59, 0.58 | -1.22, 3.52 | 6.0 2.5 35.8 | 10450 |
| 1095 | 1.64, 0.50 | 1.81, 0.25 | -0.20, 1.44 | 2.3 2.3 21.5 | 5473 |
| 1110 | 1.98, 0.27 | 1.99, 0.15 | 0.41, 0.80 | 3.1 3.0 8.1 | 3002 |
| 1125 | 2.23, 0.19 | 2.14, 0.12 | 0.94, 0.44 | 4.0 3.6 1.2 | 1550 |
| 1140 | 2.42, 0.16 | 2.27, 0.11 | 1.33, 0.30 | 4.8 4.1 0.9 | 1036 |
| 1155 | 2.60, 0.16 | 2.39, 0.11 | 1.63, 0.23 | 5.5 4.6 1.7 | 852 |
| 1170 | 2.79, 0.18 | 2.52, 0.13 | 1.88, 0.21 | 6.3 5.2 2.6 | 824 |
| 1185 | 3.00, 0.22 | 2.68, 0.16 | 2.12, 0.21 | 7.2 5.9 3.5 | 918 |
| 1200 | 3.27, 0.31 | 2.87, 0.22 | 2.36, 0.25 | 8.4 6.7 4.6 | 1176 |
| 1215 | 3.64, 0.51 | 3.14, 0.36 | 2.66, 0.37 | 10.0 7.9 6.0 | 1763 |
| 1230 | 4.18, 1.01 | 3.54, 0.71 | 3.05, 0.69 | 12.6 9.9 8.0 | 3251 |
| 1245 | 4.56, 2.49 | 3.88, 1.78 | 3.27, 1.64 | 16.8 13.2 11.2 | 7531 |
| 1260 | 2.85, 4.42 | 2.37, 3.27 | 2.02, 2.68 | 21.7 16.9 14.1 | 14931 |
| 1275 | -0.07, 3.29 | 0.66, 2.21 | 0.61, 1.78 | 25.7 15.2 12.7 | 16032 |
| 1290 | 0.02, 1.27 | 0.61, 0.97 | 0.76, 0.71 | 17.1 6.8 3.6 | 9082 |
| 1305 | 0.61, 0.59 | 1.00, 0.44 | 1.12, 0.34 | 3.9 1.1 0.7 | 3929 |
| 1320 | 1.01, 0.33 | 1.29, 0.25 | 1.36, 0.20 | 0.7 0.7 0.8 | 1984 |
| 1335 | 1.27, 0.21 | 1.49, 0.16 | 1.53, 0.14 | 0.6 1.1 1.2 | 1204 |
| 1350 | 1.45, 0.15 | 1.62, 0.11 | 1.66, 0.10 | 1.0 1.5 1.6 | 819 |
| 1365 | 1.59, 0.11 | 1.72, 0.08 | 1.75, 0.08 | 1.4 1.9 2.0 | 600 |
| 1380 | 1.69, 0.09 | 1.80, 0.06 | 1.83, 0.06 | 1.7 2.2 2.2 | 463 |
| 1395 | 1.78, 0.07 | 1.87, 0.05 | 1.89, 0.05 | 2.1 2.4 2.5 | 371 |
| 1410 | 1.85, 0.06 | 1.92, 0.04 | 1.94, 0.04 | 2.3 2.6 2.7 | 306 |
| 1425 | 1.90, 0.05 | 1.97, 0.04 | 1.99, 0.04 | 2.6 2.8 2.9 | 258 |
| 1440 | 1.95, 0.04 | 2.01, 0.03 | 2.03, 0.03 | 2.8 3.0 3.1 | 222 |
| 1455 | 2.00, 0.04 | 2.04, 0.03 | 2.06, 0.03 | 2.9 3.1 3.2 | 193 |
| 1470 | 2.03, 0.03 | 2.07, 0.02 | 2.09, 0.02 | 3.1 3.2 3.3 | 170 |
| 1485 | 2.07, 0.03 | 2.10, 0.02 | 2.12, 0.02 | 3.2 3.4 3.4 | 152 |
| 1500 | 2.09, 0.02 | 2.12, 0.02 | 2.14, 0.02 | 3.3 3.5 3.5 | 137 |
| 1515 | 2.12, 0.02 | 2.14, 0.02 | 2.17, 0.02 | 3.5 3.5 3.6 | 124 |

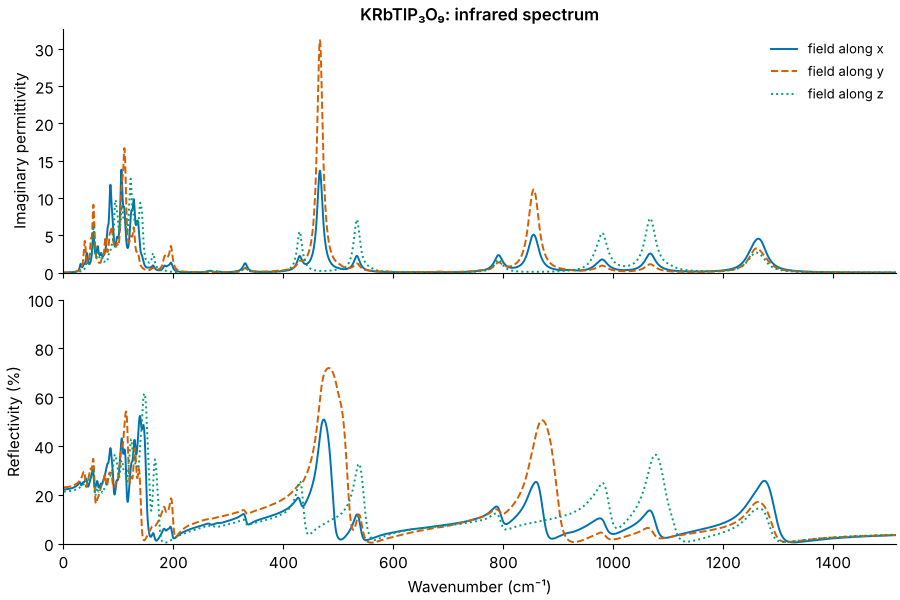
The imaginary permittivity (top) and the reflectivity at normal incidence (bottom) of ordering F1-2576 (P1), for light polarised along each Cartesian axis. Each line has an assumed width of 3 cm⁻¹ plus 2% of its frequency.

Without damping, the widest bands of negative permittivity are 467–492 cm⁻¹ along x; 858–901 cm⁻¹ along y; 1067–1093 cm⁻¹ along z.

#### Error bars

The whole strength is 8419 ± 492 km/mol per formula unit. Worked out again, it changes by 491.1 with the Born charges raised by the program's estimate of their error.

The error bars are numerical, and rounded up. They leave out the functional's own error, which is usually the larger, and all effects of temperature.

### The polymorph's average

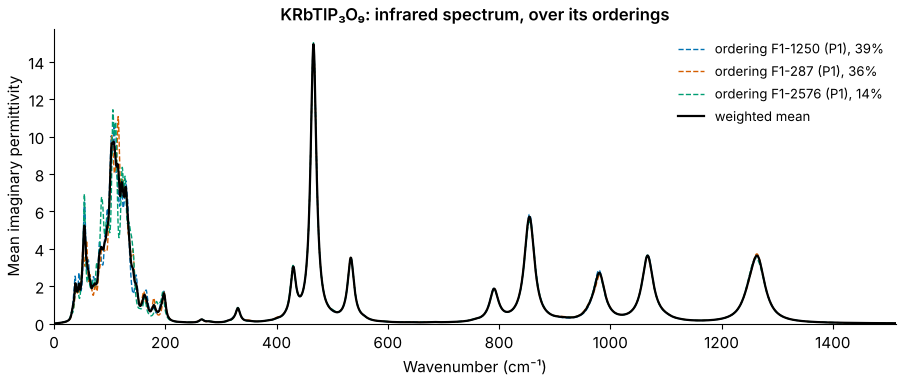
The infrared spectrum of each ordering that was calculated, with the share of the polymorph that it stands for at 300 K, and their mean, weighted by those shares alone. Real disorder would also widen the lines.

### Limits

Widths are assumed. Overtones, combinations, free carriers and the shifts that a powder's grains cause are left out.

## Raman spectrum: polymorph F1 of KRbTlP3O9

Polymorph F1 of KRbTlP3O9 has several orderings, and each that is calculated stands for those nearest to it. At 300 K, ordering F1-1250 (P1) stands for 39%, ordering F1-287 (P1) stands for 36% and ordering F1-2576 (P1) stands for 14% of the polymorph. Orderings that stand for the other 11% weren't taken further.

### Ordering F1-1250 (P1)

#### The Raman tensors

A vibration scatters light if it changes the polarisability. The modes are from r²SCAN+rVV10. Third-order perturbation theory in r²SCAN, in our DFT code, gives how a shift of each atom changes the cell's polarisability. It also gives an estimate of its own error.

It returned these slopes of the polarisability in Å², for a shift of each atom along each axis, and 0.074 Å² as its estimate of any one's error. They were then made to sum to zero over the atoms, and averaged over the symmetry.

| Atom | Shift | xx | yy | zz | yz | xz | xy |
| --- | --- | --- | --- | --- | --- | --- | --- |
| K1 | x | 0.3699 | 0.2469 | 0.1933 | 0.1923 | 0.0206 | -0.0291 |
| K1 | y | -0.2802 | 0.2918 | -0.0326 | 0.0683 | 0.2473 | 0.1794 |
| K1 | z | 0.0957 | -0.1058 | -0.5228 | -0.0462 | -0.1863 | 0.3185 |
| K2 | x | -0.2068 | 0.4269 | 0.2783 | -0.2154 | -0.0970 | 0.1342 |
| K2 | y | 0.2510 | -0.4237 | -0.0318 | 0.0155 | -0.3859 | 0.2806 |
| K2 | z | -0.0332 | -0.1453 | 0.4082 | 0.1754 | 0.2744 | -0.3984 |
| K3 | x | 0.3823 | -0.0641 | -0.1299 | 0.2341 | 0.2657 | -0.1823 |
| K3 | y | -0.0788 | 0.3673 | 0.2361 | -0.0983 | 0.2636 | 0.0712 |
| K3 | z | -0.0128 | -0.1819 | -0.1785 | -0.0900 | -0.0014 | -0.0385 |
| K4 | x | 0.2462 | -0.4362 | -0.2615 | 0.2893 | 0.1830 | -0.2057 |
| K4 | y | -0.2117 | 0.4033 | 0.0034 | -0.0932 | 0.2839 | -0.2641 |
| K4 | z | -0.2417 | 0.1693 | -0.2284 | -0.2536 | -0.0993 | 0.2564 |
| Tl1 | x | 1.6166 | -0.9054 | -0.0156 | 1.6019 | 1.3301 | -0.5146 |
| Tl1 | y | -0.1613 | 1.0275 | -0.0688 | 0.0197 | 1.1390 | -0.5702 |
| Tl1 | z | 1.2781 | -0.5598 | -1.8145 | -0.1948 | -0.7835 | 0.9958 |
| Tl2 | x | 0.0384 | -1.0471 | 0.6596 | -1.2825 | -1.0094 | 1.1646 |
| Tl2 | y | 1.4189 | -0.9747 | -0.1664 | -0.2809 | -1.7368 | -1.2489 |
| Tl2 | z | -0.9131 | 0.0691 | 1.8745 | 0.1702 | 0.7451 | -0.9900 |
| Tl3 | x | -0.5479 | -0.1301 | 0.2341 | -1.4604 | -0.9712 | 0.5236 |
| Tl3 | y | 1.0000 | -1.4646 | 0.2968 | -0.3790 | -1.4840 | -0.5555 |
| Tl3 | z | -0.7131 | -0.3789 | 1.8427 | 0.9180 | 0.8354 | -1.2253 |
| Tl4 | x | -1.5968 | 0.9905 | -0.0353 | -1.6549 | -1.4551 | 0.4811 |
| Tl4 | y | 0.1626 | -1.1248 | 0.2810 | 0.0846 | -1.1130 | 0.4837 |
| Tl4 | z | -1.4459 | 0.2160 | 2.2819 | 0.5468 | 0.8556 | -1.4170 |
| Rb1 | x | 0.0563 | -0.1653 | -0.0213 | -0.4418 | -0.4594 | 0.2573 |
| Rb1 | y | 0.6276 | -0.5202 | 0.1130 | 0.0296 | -0.5341 | -0.2897 |
| Rb1 | z | -0.1644 | -0.0316 | 0.3908 | 0.1302 | 0.1864 | -0.2575 |
| Rb2 | x | 0.3286 | 0.0532 | 0.0225 | 0.1659 | 0.0091 | -0.1805 |
| Rb2 | y | -0.5338 | 0.2347 | -0.3351 | 0.0480 | 0.4640 | 0.0088 |
| Rb2 | z | 0.1624 | -0.2820 | -0.5607 | -0.0653 | -0.2676 | 0.2482 |
| Rb3 | x | -0.3997 | 0.2098 | 0.1160 | -0.3624 | -0.4063 | 0.2214 |
| Rb3 | y | 0.1586 | -0.3821 | -0.2435 | 0.2101 | -0.3154 | -0.1071 |
| Rb3 | z | -0.3417 | 0.1708 | 0.5258 | 0.0961 | 0.1949 | -0.2790 |
| Rb4 | x | -0.0408 | 0.1229 | -0.0425 | 0.3965 | 0.4837 | -0.3125 |
| Rb4 | y | -0.3228 | 0.3002 | -0.2874 | -0.1939 | 0.1492 | 0.1326 |
| Rb4 | z | 0.3525 | -0.2565 | -0.5940 | -0.1371 | -0.2627 | 0.3109 |
| P1 | x | -1.0303 | 1.8077 | 3.3101 | 0.4658 | -1.7070 | 1.4474 |
| P1 | y | 0.0468 | -1.6414 | 0.6234 | -2.0259 | -0.4687 | 0.3490 |
| P1 | z | 0.6062 | 2.3348 | 0.0867 | -1.2196 | 0.3754 | 1.6622 |
| P2 | x | 0.6878 | -0.7696 | -1.5065 | 0.5666 | -0.1549 | 0.7380 |
| P2 | y | 1.0257 | -1.0580 | 1.9582 | -1.1330 | 0.4022 | -0.3237 |
| P2 | z | 0.7670 | -0.2527 | 0.7676 | 0.4582 | 0.0968 | -0.6647 |
| P3 | x | 1.0470 | -2.4307 | 0.3719 | -1.7635 | 0.6141 | -0.8034 |
| P3 | y | 0.3401 | -2.0629 | 0.9061 | -2.1355 | 0.5235 | -0.9648 |
| P3 | z | -0.1064 | -0.3285 | -1.9530 | 2.2811 | -1.5106 | 0.4207 |
| P4 | x | 0.1805 | -1.6721 | -2.2148 | -1.1082 | 0.1828 | -0.2194 |
| P4 | y | -0.3876 | 1.7076 | -0.0801 | 0.9371 | -0.1541 | 1.2854 |
| P4 | z | 0.0758 | 0.5353 | -1.3459 | -0.9530 | 1.4179 | -0.1159 |
| P5 | x | -0.8266 | 0.5610 | -0.3699 | 0.2681 | 0.1094 | -0.5154 |
| P5 | y | 2.9118 | 0.3273 | 0.1784 | 0.1431 | 1.1596 | 0.1055 |
| P5 | z | -0.6479 | -0.1698 | 0.9645 | -1.3630 | 0.8037 | -0.1147 |
| P6 | x | 0.9125 | -1.4977 | -1.7182 | -0.2592 | 0.0598 | 1.1964 |
| P6 | y | 0.5095 | -0.0549 | 1.6128 | -1.2499 | 1.1756 | -0.4400 |
| P6 | z | 0.6076 | 0.3686 | 0.9793 | 1.9132 | -0.7421 | -0.8311 |
| P7 | x | 1.2861 | -0.8013 | 0.2642 | -0.2403 | -0.0682 | 0.5070 |
| P7 | y | -2.9481 | -0.3039 | -0.0218 | 0.0118 | -1.3187 | -0.0253 |
| P7 | z | 0.0919 | -0.1147 | -0.4201 | 1.4144 | -0.8869 | -0.7582 |
| P8 | x | -1.6354 | -2.1046 | 0.1317 | -1.2430 | -1.1899 | 0.5442 |
| P8 | y | -1.3533 | 1.1685 | -0.2638 | 0.9158 | -0.3032 | 1.3286 |
| P8 | z | -3.0991 | 0.6500 | 0.1433 | -1.2378 | 1.1948 | -1.3830 |
| P9 | x | -1.6875 | 2.0162 | 1.5434 | 1.0933 | -1.3297 | 1.0835 |
| P9 | y | -0.7878 | 1.3250 | 0.9490 | 1.6566 | -0.8007 | 0.9447 |
| P9 | z | -0.3995 | 0.4678 | 2.9862 | -2.7076 | 1.2781 | -0.5856 |
| P10 | x | 0.7678 | -1.1055 | 1.9523 | -1.5127 | -0.2820 | 0.7226 |
| P10 | y | 1.0869 | -1.1216 | 0.5589 | -0.9827 | 0.0135 | -0.5167 |
| P10 | z | 0.1562 | 0.2386 | 2.5673 | 2.1331 | -2.2997 | -0.4044 |
| P11 | x | 0.2200 | -1.6273 | -1.1627 | -1.3363 | 0.8966 | -1.0264 |
| P11 | y | 0.2672 | 0.5924 | 2.2912 | 1.4559 | -0.8204 | -0.4735 |
| P11 | z | -0.5490 | -2.4712 | 0.7327 | 0.3233 | -0.7240 | -1.6699 |
| P12 | x | -3.3366 | 0.4308 | 0.4102 | 0.3905 | -1.3036 | 1.1072 |
| P12 | y | -2.6920 | 1.0807 | -0.4036 | 0.2589 | -0.3795 | 0.1470 |
| P12 | z | -2.8087 | 0.8872 | -0.3478 | -1.3309 | 0.9511 | -0.8147 |
| O1 | x | 2.7937 | 0.2629 | 0.3808 | 0.0918 | 0.5555 | -0.8587 |
| O1 | y | 0.2844 | 1.9085 | 0.6785 | -0.5445 | 0.4312 | 0.2975 |
| O1 | z | -0.0160 | -1.6357 | -1.7299 | 0.8532 | -0.1993 | 0.1987 |
| O2 | x | 1.4710 | 1.8061 | 1.3165 | 0.8316 | -0.0890 | -0.0067 |
| O2 | y | -0.1795 | 2.6441 | 0.6197 | 0.0920 | 0.3350 | 0.3921 |
| O2 | z | -0.7512 | -0.7257 | -1.8352 | -0.4222 | 0.5547 | 0.3220 |
| O3 | x | -2.8226 | -0.4014 | -1.3277 | -0.1739 | -0.1679 | 0.2829 |
| O3 | y | -0.7195 | -1.7022 | -1.3368 | 0.8580 | -0.8594 | -0.0303 |
| O3 | z | 0.5149 | 1.2725 | 2.0665 | -0.9391 | 0.3850 | -0.3097 |
| O4 | x | -1.6210 | -1.5687 | -0.8544 | -0.3101 | 0.3317 | -0.1712 |
| O4 | y | -0.0295 | -2.3627 | -0.6970 | 0.7615 | -0.0493 | -0.8089 |
| O4 | z | 0.5355 | 1.1113 | 1.3758 | 0.3379 | -0.4845 | -0.4579 |
| O5 | x | -3.8620 | -0.9795 | -0.8045 | 0.0785 | -1.1508 | -0.4269 |
| O5 | y | -4.8135 | -4.9105 | -2.2556 | -0.4074 | -0.7868 | -0.5518 |
| O5 | z | -0.2665 | -0.1477 | -0.1274 | -0.8213 | -0.7180 | 0.2269 |
| O6 | x | -5.0994 | -2.7840 | -2.7987 | 0.1177 | -0.3078 | -0.4198 |
| O6 | y | -0.4365 | -1.2264 | -0.5208 | -0.5095 | 0.1197 | -1.0837 |
| O6 | z | 0.0760 | -0.0872 | 0.0875 | -0.2765 | -1.2408 | 0.2298 |
| O7 | x | 3.0917 | 1.8541 | 1.5410 | -0.0344 | 0.2038 | 1.0476 |
| O7 | y | 2.1801 | 4.9381 | 2.1579 | 0.2658 | -0.1288 | 1.1056 |
| O7 | z | -0.1191 | 0.2786 | -0.4795 | 1.1561 | 0.8133 | 0.0003 |
| O8 | x | 4.9776 | 4.5390 | 4.4187 | 0.8429 | -0.0934 | 0.6453 |
| O8 | y | -0.4418 | 1.1981 | 0.2545 | 0.7227 | -0.0143 | 0.8264 |
| O8 | z | 0.0649 | 0.8113 | -0.2872 | 0.5129 | 1.3578 | -0.2202 |
| O9 | x | -0.3534 | 0.4077 | -0.6789 | 0.0515 | -0.8659 | 0.9136 |
| O9 | y | 2.0641 | 4.2744 | 2.2239 | -1.0501 | -0.1768 | 0.9758 |
| O9 | z | -2.3729 | -4.3152 | -4.9438 | -0.0939 | 0.1206 | -0.3237 |
| O10 | x | 2.6666 | 1.6664 | 2.8704 | -0.1469 | -0.9118 | -0.5697 |
| O10 | y | -0.5498 | -1.1926 | -1.1248 | -1.1229 | 0.3421 | 0.4269 |
| O10 | z | -2.0428 | -2.6177 | -6.0020 | 0.4223 | -0.1241 | 1.0632 |
| O11 | x | -0.2572 | -0.4767 | -0.4189 | -0.2235 | 1.0156 | -0.5512 |
| O11 | y | -1.4837 | -2.9652 | -2.9653 | 2.7710 | -1.0534 | 0.3984 |
| O11 | z | 2.0491 | 3.2777 | 6.6264 | -2.6817 | 1.3778 | -1.1300 |
| O12 | x | -3.2911 | -1.1994 | -1.4406 | -0.0456 | 1.2704 | -0.0534 |
| O12 | y | 0.0925 | 1.0711 | 0.3218 | 1.2104 | -0.1855 | -0.4074 |
| O12 | z | 2.3353 | 2.3387 | 4.4782 | 0.3212 | -0.7810 | -0.1675 |
| O13 | x | 2.6014 | 0.6409 | 1.1661 | 0.4639 | -0.2838 | -0.1742 |
| O13 | y | 0.9088 | 1.4309 | 0.4329 | -0.4404 | 0.5725 | 0.1699 |
| O13 | z | -1.1428 | -0.6072 | -1.1593 | 0.7578 | -0.3193 | 0.5161 |
| O14 | x | 1.4526 | 1.4888 | 1.1883 | 0.8922 | -0.1009 | -0.1248 |
| O14 | y | 0.4656 | 1.7937 | 0.7478 | -0.0934 | 0.3399 | 0.5177 |
| O14 | z | -0.4510 | -0.8874 | -1.7999 | -0.7068 | 0.6136 | 0.5992 |
| O15 | x | -2.9651 | -0.4314 | -1.4794 | -0.3646 | 0.5315 | 0.2779 |
| O15 | y | -0.8034 | -1.4163 | -0.5162 | 0.5263 | -0.5538 | -0.1643 |
| O15 | z | 1.1495 | 0.8627 | 1.2748 | -0.7070 | 0.3688 | -0.3426 |
| O16 | x | -1.9034 | -1.2708 | -0.9205 | -0.5901 | 0.1315 | -0.1023 |
| O16 | y | -0.1462 | -2.1098 | -0.8405 | 0.1297 | -0.4265 | -0.3638 |
| O16 | z | 1.0979 | 0.8842 | 1.2339 | 0.5716 | -0.6881 | -0.0878 |
| O17 | x | -2.4201 | -3.1534 | -2.6709 | -0.1775 | 0.0000 | -1.0821 |
| O17 | y | -1.3759 | -6.9593 | -3.7134 | -1.2104 | 0.5469 | -1.3514 |
| O17 | z | -0.0349 | -0.5995 | 0.3427 | -1.1173 | -1.0219 | 0.2820 |
| O18 | x | -5.9201 | -2.2930 | -3.0251 | 0.2076 | -0.2822 | -0.3780 |
| O18 | y | -0.3594 | -1.3403 | -0.6481 | -0.4360 | 0.0265 | -1.0245 |
| O18 | z | -0.0469 | -0.1003 | 0.1414 | -0.3775 | -1.3684 | 0.2643 |
| O19 | x | 2.4229 | 3.2884 | 1.2667 | 0.6798 | 0.5835 | 1.0233 |
| O19 | y | 1.6901 | 8.0117 | 2.2226 | 1.9320 | 0.0480 | 1.4163 |
| O19 | z | -0.0950 | 0.2470 | -0.2678 | 0.9105 | 0.7308 | -0.0657 |
| O20 | x | 8.4348 | 4.5588 | 2.2443 | 0.9514 | 1.8057 | -0.1442 |
| O20 | y | 0.0641 | 1.5014 | 0.1865 | 0.8089 | 0.1819 | 1.0511 |
| O20 | z | 0.0804 | -0.0466 | -0.3890 | 0.3553 | 1.0214 | 0.0007 |
| O21 | x | 0.1909 | 0.7115 | 0.4248 | 0.1663 | -1.1927 | 0.7735 |
| O21 | y | 1.4228 | 2.4816 | 1.7862 | -1.4818 | 0.1405 | 0.2296 |
| O21 | z | -2.0642 | -2.2362 | -4.5070 | 0.9946 | -0.2263 | 0.3560 |
| O22 | x | 2.9487 | 2.0989 | 3.4551 | 0.8914 | -1.4755 | -0.9588 |
| O22 | y | -0.1016 | -1.0468 | -0.9084 | -1.4281 | 0.4938 | 0.5450 |
| O22 | z | -2.1057 | -2.8656 | -6.7306 | -1.1465 | 0.7016 | 1.5580 |
| O23 | x | -0.0310 | -0.5892 | -0.3557 | -0.1555 | 1.2104 | -0.8169 |
| O23 | y | -1.4775 | -2.5352 | -1.6969 | 1.4342 | -0.0717 | -0.4243 |
| O23 | z | 2.4209 | 2.3987 | 4.5170 | -0.8073 | 0.1526 | 0.1040 |
| O24 | x | -4.7993 | -0.7202 | -1.2428 | -0.0286 | 1.7359 | -0.7551 |
| O24 | y | 0.0301 | 0.6968 | 0.3592 | 1.1811 | -0.1969 | -0.2435 |
| O24 | z | 4.9957 | 2.2490 | 4.1249 | 0.4546 | -0.8539 | 0.5820 |
| O25 | x | 3.3539 | 0.6851 | 0.4570 | 0.4862 | 0.5509 | -0.4009 |
| O25 | y | 0.4735 | 1.3227 | 0.8908 | -0.7770 | 0.6861 | -0.0687 |
| O25 | z | -0.1219 | -1.0347 | -2.0165 | 0.9698 | -0.4265 | 0.6169 |
| O26 | x | 1.6269 | 1.6422 | 1.0645 | 0.9208 | -0.3398 | -0.1754 |
| O26 | y | -0.0577 | 2.3335 | 0.3020 | -0.3863 | 0.5772 | 0.6546 |
| O26 | z | -0.7898 | -0.6732 | -2.1414 | -0.5822 | 0.7497 | 0.7638 |
| O27 | x | -2.0307 | -0.5284 | -1.1401 | 0.2131 | -0.3864 | 0.5743 |
| O27 | y | -0.5782 | -1.5575 | -0.9884 | 0.5673 | -0.3623 | -0.2433 |
| O27 | z | 0.4683 | 1.3406 | 1.7426 | -0.5644 | 0.0523 | -0.0416 |
| O28 | x | -1.3682 | -1.7453 | -1.0717 | -0.5492 | 0.4344 | -0.2288 |
| O28 | y | 0.8951 | -2.7169 | -0.8230 | 0.3753 | -0.2392 | -0.5110 |
| O28 | z | 1.3320 | 0.9418 | 1.3088 | 0.5147 | -0.6568 | -0.1483 |
| O29 | x | -2.8160 | -1.6711 | -3.0914 | 0.6953 | 0.5075 | -1.1332 |
| O29 | y | -2.2908 | -4.1777 | -4.6909 | 0.6977 | 1.2724 | -1.1663 |
| O29 | z | -0.0536 | -0.4749 | 0.5510 | -1.3075 | -1.1842 | 0.2234 |
| O30 | x | -5.6815 | -2.1693 | -4.9972 | 0.5854 | 0.6561 | -0.2627 |
| O30 | y | -0.1799 | -0.8357 | -0.6712 | -0.4217 | 0.3585 | -0.9036 |
| O30 | z | -0.1052 | -0.3607 | 0.4994 | -0.5186 | -1.5645 | 0.3082 |
| O31 | x | 3.6203 | 0.9946 | 0.8508 | -0.0907 | 1.1300 | 0.4291 |
| O31 | y | 4.6896 | 4.7860 | 2.4861 | 0.5305 | 0.8450 | 0.5469 |
| O31 | z | 0.3066 | 0.1980 | -0.0076 | 0.8773 | 0.7110 | -0.0965 |
| O32 | x | 8.9738 | 2.5332 | 2.0879 | -0.2762 | 1.6535 | -0.8797 |
| O32 | y | 0.7695 | 1.3139 | 0.2894 | 0.4220 | 0.0886 | 1.0609 |
| O32 | z | 0.2635 | -0.1779 | -0.4333 | 0.3557 | 1.0900 | -0.0919 |
| O33 | x | 0.3267 | 0.5252 | 0.1616 | 0.3255 | -0.9753 | 0.5667 |
| O33 | y | 1.7340 | 3.1112 | 2.8615 | -2.7871 | 1.0043 | -0.4147 |
| O33 | z | -1.8978 | -3.2774 | -6.8645 | 2.7792 | -1.3193 | 1.3277 |
| O34 | x | 2.7974 | 1.5779 | 2.3686 | 1.3584 | -1.9553 | -0.7673 |
| O34 | y | -0.3511 | -1.0111 | -0.9841 | -1.7284 | 0.7217 | 0.6517 |
| O34 | z | -2.3600 | -2.8259 | -6.7442 | -2.2036 | 2.0690 | 1.2850 |
| O35 | x | 0.3486 | -0.5199 | 0.2730 | -0.0666 | 0.9374 | -0.8548 |
| O35 | y | -1.9872 | -3.8168 | -2.3425 | 0.9669 | 0.2355 | -0.8456 |
| O35 | z | 2.3600 | 4.3531 | 5.0188 | 0.5113 | -0.3014 | 0.3356 |
| O36 | x | -3.6891 | -0.8889 | -1.2270 | -0.4016 | 1.6117 | -0.3763 |
| O36 | y | 0.5494 | 1.3720 | 0.8292 | 1.2889 | -0.2698 | -0.1967 |
| O36 | z | 4.0704 | 2.3025 | 4.4905 | 0.6567 | -0.8373 | 0.0551 |

Summing over the atoms with a mode's eigenvector, over the roots of the masses, gives its Raman tensor, in Å²/√amu. A degenerate mode has one for each partner.

| cm⁻¹ | Symmetry | xx | yy | zz | yz | xz | xy |
| --- | --- | --- | --- | --- | --- | --- | --- |
| 32.8 | A | 0.034 | -0.053 | -0.028 | -0.025 | -0.023 | -0.010 |
| 35.2 | A | -0.008 | 0.019 | 0.002 | 0.002 | -0.002 | 0.025 |
| 37.9 | A | 0.089 | -0.026 | -0.040 | 0.087 | -0.004 | -0.082 |
| 39.3 | A | -0.024 | -0.017 | 0.056 | -0.015 | 0.037 | 0.022 |
| 40.4 | A | -0.004 | 0.032 | -0.027 | 0.003 | 0.010 | 0.013 |
| 41.7 | A | -0.093 | 0.043 | 0.047 | -0.050 | 0.019 | -0.050 |
| 42.3 | A | 0.035 | 0.013 | -0.083 | -0.074 | -0.059 | 0.024 |
| 45.0 | A | 0.010 | -0.089 | 0.053 | -0.019 | -0.042 | 0.038 |
| 46.6 | A | 0.062 | -0.005 | -0.105 | -0.088 | -0.083 | 0.061 |
| 49.1 | A | 0.026 | -0.037 | -0.010 | 0.033 | 0.027 | 0.046 |
| 52.4 | A | -0.021 | 0.039 | 0.032 | -0.052 | -0.021 | -0.021 |
| 53.7 | A | 0.043 | -0.140 | 0.113 | 0.039 | -0.070 | -0.074 |
| 54.9 | A | -0.127 | 0.071 | 0.057 | -0.090 | -0.114 | 0.057 |
| 55.7 | A | -0.076 | 0.024 | 0.061 | -0.033 | 0.004 | -0.010 |
| 61.1 | A | 0.043 | -0.087 | 0.057 | 0.081 | 0.001 | -0.078 |
| 62.2 | A | 0.071 | -0.046 | -0.067 | -0.044 | -0.131 | 0.078 |
| 64.9 | A | 0.068 | -0.089 | -0.027 | 0.040 | -0.051 | -0.003 |
| 65.9 | A | 0.077 | -0.015 | -0.116 | -0.031 | -0.111 | 0.077 |
| 70.0 | A | 0.068 | -0.032 | -0.010 | 0.035 | 0.036 | -0.056 |
| 71.2 | A | 0.017 | -0.076 | 0.090 | -0.029 | -0.042 | -0.070 |
| 71.6 | A | 0.046 | -0.013 | -0.060 | -0.035 | -0.069 | 0.093 |
| 73.3 | A | 0.081 | 0.028 | -0.037 | 0.020 | 0.025 | -0.014 |
| 76.4 | A | -0.136 | 0.122 | 0.009 | -0.034 | -0.033 | 0.049 |
| 78.3 | A | -0.133 | 0.021 | 0.059 | 0.017 | 0.075 | 0.039 |
| 80.5 | A | -0.116 | 0.062 | 0.048 | 0.056 | 0.157 | -0.064 |
| 81.5 | A | -0.043 | -0.053 | 0.112 | -0.057 | -0.117 | 0.047 |
| 81.6 | A | -0.072 | 0.011 | 0.020 | -0.022 | 0.028 | -0.026 |
| 83.3 | A | -0.048 | 0.141 | -0.047 | 0.050 | 0.079 | 0.048 |
| 85.9 | A | -0.023 | 0.100 | -0.092 | 0.019 | 0.070 | 0.040 |
| 86.8 | A | 0.003 | -0.010 | 0.017 | 0.050 | 0.036 | -0.053 |
| 91.1 | A | -0.060 | 0.062 | 0.008 | 0.071 | 0.067 | 0.004 |
| 93.6 | A | 0.074 | -0.014 | -0.061 | -0.012 | 0.089 | 0.033 |
| 95.6 | A | 0.052 | -0.001 | -0.011 | -0.033 | -0.029 | 0.013 |
| 98.4 | A | -0.014 | 0.090 | -0.023 | 0.052 | 0.064 | -0.095 |
| 100.1 | A | -0.090 | 0.056 | 0.007 | -0.017 | 0.029 | 0.073 |
| 102.7 | A | -0.025 | 0.054 | -0.092 | -0.004 | 0.001 | 0.045 |
| 104.0 | A | -0.059 | 0.045 | 0.032 | -0.144 | 0.040 | 0.003 |
| 107.0 | A | -0.007 | 0.014 | -0.017 | -0.008 | -0.013 | -0.002 |
| 108.1 | A | 0.010 | -0.035 | 0.007 | 0.001 | -0.058 | 0.012 |
| 109.2 | A | -0.001 | 0.066 | -0.031 | 0.008 | -0.011 | 0.013 |
| 112.1 | A | -0.025 | -0.036 | 0.070 | 0.027 | -0.028 | 0.038 |
| 114.0 | A | 0.011 | -0.019 | 0.038 | -0.017 | -0.002 | -0.026 |
| 115.8 | A | -0.132 | 0.115 | -0.048 | 0.035 | -0.027 | 0.029 |
| 117.1 | A | 0.056 | 0.076 | -0.042 | -0.020 | 0.064 | -0.011 |
| 119.6 | A | -0.006 | -0.029 | 0.066 | -0.001 | 0.016 | 0.044 |
| 121.3 | A | 0.055 | -0.014 | -0.033 | -0.053 | -0.017 | -0.028 |
| 122.2 | A | 0.035 | -0.044 | -0.028 | -0.056 | -0.056 | 0.020 |
| 125.5 | A | -0.043 | 0.066 | 0.017 | 0.049 | -0.003 | -0.001 |
| 126.7 | A | -0.005 | -0.003 | 0.017 | 0.011 | -0.021 | 0.034 |
| 129.0 | A | 0.007 | 0.038 | -0.021 | 0.010 | -0.017 | -0.005 |
| 132.2 | A | 0.032 | 0.053 | -0.018 | -0.010 | 0.001 | 0.020 |
| 133.1 | A | 0.050 | -0.087 | -0.021 | -0.028 | 0.022 | -0.028 |
| 136.4 | A | -0.032 | 0.002 | -0.021 | -0.012 | -0.036 | 0.026 |
| 138.4 | A | -0.068 | -0.014 | 0.028 | -0.035 | -0.083 | 0.019 |
| 139.9 | A | 0.016 | -0.002 | 0.012 | 0.032 | 0.009 | 0.003 |
| 147.1 | A | -0.090 | -0.049 | 0.064 | -0.014 | 0.036 | -0.065 |
| 148.6 | A | 0.054 | -0.042 | -0.081 | -0.025 | 0.009 | 0.004 |
| 157.1 | A | 0.070 | -0.051 | -0.067 | 0.124 | -0.089 | 0.012 |
| 159.1 | A | -0.060 | 0.070 | 0.074 | 0.135 | 0.005 | -0.099 |
| 162.6 | A | 0.016 | -0.041 | -0.040 | -0.021 | -0.013 | -0.013 |
| 163.6 | A | 0.008 | -0.010 | -0.012 | 0.015 | -0.005 | 0.011 |
| 166.1 | A | -0.013 | 0.041 | 0.013 | 0.018 | 0.039 | -0.040 |
| 168.7 | A | -0.037 | 0.034 | 0.090 | -0.026 | -0.003 | -0.013 |
| 175.8 | A | -0.103 | -0.040 | 0.150 | -0.066 | -0.013 | -0.058 |
| 179.9 | A | -0.059 | 0.014 | 0.058 | -0.051 | 0.035 | -0.031 |
| 184.3 | A | 0.002 | -0.013 | -0.047 | 0.048 | 0.013 | 0.060 |
| 187.6 | A | -0.021 | 0.027 | -0.008 | -0.029 | -0.010 | -0.037 |
| 192.1 | A | -0.105 | -0.007 | 0.277 | 0.008 | -0.050 | -0.100 |
| 197.8 | A | 0.039 | 0.004 | -0.165 | 0.010 | 0.027 | 0.082 |
| 229.8 | A | 0.038 | 0.174 | -0.264 | -0.067 | -0.061 | -0.234 |
| 230.9 | A | 0.012 | 0.286 | -0.342 | -0.015 | -0.060 | -0.338 |
| 262.0 | A | -0.086 | 0.051 | 0.067 | 0.010 | 0.004 | 0.031 |
| 262.4 | A | 0.019 | 0.062 | -0.034 | 0.042 | -0.021 | 0.083 |
| 263.1 | A | 0.117 | -0.130 | 0.016 | 0.134 | 0.027 | -0.078 |
| 264.5 | A | 0.025 | -0.053 | 0.003 | 0.078 | 0.026 | -0.032 |
| 265.2 | A | 0.017 | 0.019 | -0.042 | 0.118 | -0.020 | -0.003 |
| 268.0 | A | -0.533 | 0.481 | -0.004 | -0.293 | 0.217 | 0.175 |
| 276.1 | A | 0.022 | -0.045 | 0.002 | 0.040 | 0.033 | -0.061 |
| 277.5 | A | 0.001 | -0.017 | -0.053 | 0.033 | 0.075 | -0.041 |
| 283.0 | A | -0.016 | -0.097 | 0.056 | -0.010 | -0.088 | -0.015 |
| 283.8 | A | -0.118 | 0.087 | -0.077 | -0.009 | 0.066 | 0.052 |
| 309.3 | A | 0.096 | 0.047 | 0.109 | 0.038 | 0.177 | -0.139 |
| 312.3 | A | -0.015 | -0.004 | 0.023 | -0.153 | 0.001 | 0.006 |
| 313.9 | A | 0.120 | 0.141 | 0.130 | 0.150 | 0.203 | -0.153 |
| 317.1 | A | -0.070 | 0.144 | 0.052 | -0.011 | -0.006 | 0.000 |
| 322.2 | A | -0.069 | -0.657 | -0.463 | -0.525 | -0.588 | 0.296 |
| 324.7 | A | 0.148 | 0.604 | 0.672 | 0.547 | 0.549 | -0.331 |
| 330.6 | A | 0.315 | -0.096 | 0.156 | -0.121 | 0.159 | -0.125 |
| 334.3 | A | 0.880 | -0.735 | 0.085 | -0.966 | 0.832 | -0.406 |
| 348.2 | A | -0.014 | 0.041 | -0.046 | 0.099 | -0.121 | 0.071 |
| 350.0 | A | 0.017 | 0.081 | -0.057 | 0.083 | 0.009 | 0.019 |
| 353.3 | A | -0.018 | 0.114 | -0.048 | 0.083 | 0.015 | 0.031 |
| 354.8 | A | 0.035 | 0.042 | -0.104 | 0.001 | -0.013 | 0.056 |
| 382.5 | A | 0.044 | -0.072 | -0.019 | -0.091 | 0.052 | -0.016 |
| 383.4 | A | -0.078 | -0.075 | 0.126 | -0.075 | -0.008 | -0.036 |
| 384.1 | A | 0.039 | 0.009 | 0.120 | -0.061 | 0.038 | -0.001 |
| 385.8 | A | -0.024 | 0.041 | 0.109 | -0.013 | 0.010 | 0.000 |
| 399.5 | A | 0.051 | -0.059 | 0.018 | -0.001 | -0.002 | -0.017 |
| 400.1 | A | 0.087 | -0.066 | 0.014 | -0.018 | -0.043 | -0.025 |
| 401.0 | A | -0.077 | 0.026 | -0.083 | 0.035 | -0.007 | 0.002 |
| 401.7 | A | 0.091 | 0.023 | -0.180 | 0.033 | -0.019 | 0.039 |
| 415.3 | A | 0.571 | 0.213 | -0.736 | 0.178 | 0.245 | 0.363 |
| 416.0 | A | 0.597 | 0.322 | -0.959 | 0.222 | 0.347 | 0.408 |
| 430.2 | A | -0.065 | -0.005 | 0.084 | -0.008 | -0.044 | -0.029 |
| 440.2 | A | 0.350 | -0.308 | -0.010 | 0.187 | -0.132 | -0.123 |
| 464.6 | A | -0.047 | -0.058 | 0.118 | -0.052 | -0.026 | -0.043 |
| 466.7 | A | -0.133 | -0.084 | -0.047 | -0.006 | -0.040 | -0.045 |
| 474.5 | A | -0.064 | 0.011 | 0.056 | -0.007 | -0.044 | -0.038 |
| 475.0 | A | -0.051 | 0.119 | 0.160 | 0.097 | -0.023 | 0.050 |
| 478.3 | A | 0.028 | 0.055 | 0.291 | -0.029 | -0.093 | 0.020 |
| 480.1 | A | -0.068 | -0.054 | -0.026 | 0.007 | -0.015 | -0.055 |
| 491.6 | A | 0.093 | 0.047 | -0.079 | -0.038 | 0.051 | 0.087 |
| 493.7 | A | 0.011 | -0.072 | 0.004 | -0.032 | 0.043 | -0.032 |
| 499.9 | A | 0.093 | 0.158 | 0.123 | 0.057 | -0.017 | 0.056 |
| 501.6 | A | 0.243 | 0.167 | 0.213 | -0.008 | -0.054 | 0.129 |
| 533.5 | A | 0.001 | 0.009 | -0.098 | 0.004 | -0.095 | 0.027 |
| 535.2 | A | -0.021 | -0.198 | -0.304 | -0.188 | -0.266 | 0.044 |
| 537.2 | A | 0.146 | 0.094 | 0.398 | 0.248 | 0.365 | -0.054 |
| 548.3 | A | -0.423 | 0.504 | 0.046 | -0.213 | 0.159 | 0.184 |
| 556.9 | A | -0.128 | -0.068 | -0.080 | -0.003 | 0.043 | -0.010 |
| 558.8 | A | -0.280 | 0.261 | -0.031 | -0.227 | 0.187 | 0.102 |
| 565.2 | A | -0.148 | 0.026 | -0.041 | -0.059 | 0.036 | -0.011 |
| 566.9 | A | -0.017 | -0.028 | -0.007 | -0.018 | -0.031 | 0.009 |
| 568.7 | A | -0.085 | -0.152 | -0.121 | 0.034 | 0.020 | -0.066 |
| 569.3 | A | 0.103 | -0.028 | 0.120 | 0.084 | -0.002 | -0.007 |
| 588.8 | A | -0.139 | 0.035 | -0.262 | -0.008 | 0.029 | 0.048 |
| 590.1 | A | -0.080 | 0.022 | -0.057 | -0.010 | 0.013 | 0.002 |
| 591.2 | A | 0.072 | 0.136 | 0.121 | -0.027 | -0.025 | -0.014 |
| 592.6 | A | -0.029 | -0.049 | 0.065 | -0.026 | -0.052 | -0.023 |
| 640.3 | A | -2.189 | -2.120 | -1.707 | 0.191 | 0.150 | -0.082 |
| 641.9 | A | 2.253 | 2.290 | 2.402 | -0.094 | -0.281 | -0.065 |
| 677.2 | A | -0.076 | -0.074 | 0.032 | 0.100 | -0.157 | 0.147 |
| 679.9 | A | 0.314 | -0.327 | -0.150 | 0.201 | -0.101 | -0.018 |
| 681.6 | A | 0.178 | -0.095 | 0.073 | 0.152 | -0.135 | 0.113 |
| 682.9 | A | -0.135 | -0.164 | -0.048 | 0.039 | -0.143 | -0.047 |
| 753.8 | A | -0.190 | -0.156 | -0.171 | -0.054 | -0.022 | -0.023 |
| 755.5 | A | -0.191 | 0.088 | 0.283 | -0.005 | -0.056 | -0.020 |
| 757.5 | A | -0.069 | 0.007 | 0.018 | 0.025 | 0.030 | -0.001 |
| 761.2 | A | -0.009 | -0.165 | -0.484 | -0.037 | 0.039 | 0.058 |
| 790.8 | A | -0.084 | 0.255 | 0.180 | -0.021 | -0.069 | 0.206 |
| 795.8 | A | 0.566 | -0.537 | -0.002 | -0.531 | 0.367 | -0.205 |
| 852.9 | A | 0.312 | 0.125 | -0.343 | 0.093 | 0.093 | 0.183 |
| 856.6 | A | 0.221 | 0.205 | -0.228 | 0.069 | 0.140 | 0.193 |
| 906.3 | A | -0.158 | 0.109 | -0.092 | -0.045 | 0.142 | -0.082 |
| 912.1 | A | -0.026 | 0.058 | -0.033 | -0.212 | 0.067 | -0.026 |
| 916.0 | A | 0.040 | -0.096 | -0.215 | -0.053 | 0.190 | -0.267 |
| 923.8 | A | -0.072 | 0.123 | -0.044 | 0.017 | 0.134 | -0.069 |
| 961.9 | A | 0.231 | -0.338 | -0.225 | -0.084 | 0.154 | -0.106 |
| 964.1 | A | -0.016 | -0.057 | -0.030 | 0.046 | 0.060 | -0.095 |
| 967.3 | A | 0.096 | -0.231 | 0.187 | 0.044 | -0.041 | -0.203 |
| 971.2 | A | 0.418 | -0.037 | -0.284 | 0.029 | 0.095 | 0.040 |
| 979.7 | A | 0.079 | 0.074 | -0.127 | 0.050 | 0.051 | 0.073 |
| 995.2 | A | 0.382 | -0.358 | -0.064 | 0.293 | -0.172 | -0.112 |
| 1067.5 | A | 0.823 | 0.100 | -0.877 | 0.280 | 0.299 | 0.200 |
| 1084.3 | A | -0.625 | -0.045 | 0.227 | 0.028 | 0.061 | -0.285 |
| 1090.3 | A | -0.599 | 0.813 | 0.949 | 0.053 | -0.409 | 0.114 |
| 1091.0 | A | -0.247 | 0.531 | -0.027 | 0.061 | -0.092 | 0.343 |
| 1094.1 | A | -0.178 | 0.446 | 0.345 | -0.225 | 0.108 | 0.221 |
| 1100.9 | A | 1.473 | -1.458 | 0.021 | 0.930 | -0.616 | -0.578 |
| 1117.1 | A | -0.418 | 0.014 | 0.223 | -0.040 | -0.308 | 0.147 |
| 1121.7 | A | 0.185 | -0.365 | -0.084 | 0.204 | -0.331 | 0.086 |
| 1122.9 | A | -0.455 | -0.353 | -0.579 | 0.045 | 0.289 | -0.169 |
| 1124.0 | A | -0.336 | 0.353 | -0.138 | -0.037 | 0.097 | 0.150 |
| 1138.2 | A | -3.922 | -3.281 | -3.506 | 0.030 | -0.052 | -0.349 |
| 1141.3 | A | -2.775 | -2.919 | -3.452 | -0.111 | 0.055 | -0.081 |
| 1245.3 | A | 0.389 | 0.272 | -1.022 | 0.267 | 0.513 | 0.392 |
| 1246.3 | A | 0.105 | -0.444 | 0.222 | -0.099 | -0.370 | 0.224 |
| 1251.3 | A | -0.227 | 0.716 | -0.028 | 0.529 | 0.115 | -0.086 |
| 1254.2 | A | -0.072 | 0.617 | -0.994 | 1.183 | -0.450 | 0.650 |
| 1257.1 | A | -0.080 | -0.029 | 0.232 | 0.228 | -0.277 | -0.019 |
| 1264.5 | A | -0.419 | -0.147 | 0.321 | 0.266 | -0.506 | -0.016 |
| 1265.1 | A | 0.113 | -0.300 | -0.498 | -0.126 | -0.211 | 0.764 |
| 1267.0 | A | -0.392 | 0.105 | 0.641 | -0.384 | 0.084 | -0.008 |
| 1270.6 | A | 0.622 | -0.485 | -0.358 | -0.961 | 0.750 | -0.165 |
| 1272.1 | A | 0.005 | 0.145 | -0.042 | -0.549 | 0.475 | 0.088 |
| 1276.5 | A | -0.133 | -0.054 | 0.022 | -0.526 | 0.159 | 0.012 |
| 1283.5 | A | 0.686 | 0.401 | -0.227 | 0.575 | 0.120 | 0.000 |

#### The lines of a powder

A powder sees only a tensor's mean a and its anisotropy γ, summed in squares over any partners. The activity, here for each primitive cell, is 45a² + 7γ², and the depolarisation ratio is 3γ²/(45a² + 4γ²), which is 0.75 unless the mode keeps the whole symmetry. For the strongest line, at 1138 cm⁻¹ (A), a² = 12.7428 and γ² = 0.6938 Å⁴/amu, so 45a² + 7γ² = 578.28. A line's area is the activity times (ν₀ − ν)⁴ (n + 1)/ν, where ν₀ is the laser's 18,797 cm⁻¹ and n is the mode's occupation, here 0.004 at 300 K. These modes include polar ones. Light that is sent straight back makes a wave along its own path, whose field mixes those modes and moves some of their scattering to other frequencies. So the waves were found for 300 directions, and each one's scattering was shared among the modes that it is made of, with a weight of 1/(1 + (Δ/15 cm⁻¹)⁴) for its distance Δ from each. That usually lowers a polar line's activity, and mixing can raise it. The depolarisation ratios are those of the plain tensors. For this line the activity that is seen becomes 575.28. As the share of the light that is sent straight back, this line's is 31.0 × 10⁻⁹ per cm and steradian.

| cm⁻¹ | Symmetry | a² | γ² | Activity (Å⁴/amu) | Activity seen | Depolarisation | Area (strongest = 100) | Kinetic energy and motion |
| --- | --- | --- | --- | --- | --- | --- | --- | --- |
| 32.8 | A | 0.0003 | 0.0097 | 0.0789 | 0.0776 | 0.58 | 4.1 | Tl 64%, O 20% |
| 35.2 | A | 0 | 0.0024 | 0.0177 | 0.0193 | 0.69 | 0.9 | Tl 52%, O 22% |
| 37.9 | A | 0.0001 | 0.0577 | 0.407 | 0.377 | 0.74 | 15.0 | Tl 91% |
| 39.3 | A | 0 | 0.0120 | 0.0854 | 0.0982 | 0.73 | 3.6 | Tl 86% |
| 40.4 | A | 0 | 0.0035 | 0.0245 | 0.0328 | 0.75 | 1.2 | Tl 42%, O 25%, Rb 21% |
| 41.7 | A | 0 | 0.0352 | 0.247 | 0.237 | 0.75 | 7.9 | Tl 68%, O 15% |
| 42.3 | A | 0.0001 | 0.0404 | 0.289 | 0.292 | 0.72 | 9.4 | Tl 58%, O 18% |
| 45.0 | A | 0.0001 | 0.0265 | 0.189 | 0.254 | 0.73 | 7.3 | Tl 66% |
| 46.6 | A | 0.0002 | 0.0759 | 0.542 | 0.516 | 0.72 | 13.8 | Tl 83% |
| 49.1 | A | 0 | 0.0149 | 0.106 | 0.113 | 0.72 | 2.7 | Tl 77% |
| 52.4 | A | 0.0003 | 0.0140 | 0.111 | 0.112 | 0.61 | 2.4 | Tl 30%, O 30%, Rb 15% |
| 53.7 | A | 0 | 0.0868 | 0.609 | 0.541 | 0.75 | 11.1 | Tl 62% |
| 54.9 | A | 0 | 0.110 | 0.769 | 0.738 | 0.75 | 14.5 | Tl 44%, Rb 21%, O 20% |
| 55.7 | A | 0 | 0.0188 | 0.132 | 0.212 | 0.75 | 4.1 | Tl 59%, Rb 19% |
| 61.1 | A | 0 | 0.0565 | 0.397 | 0.337 | 0.75 | 5.4 | O 38%, Rb 25%, P 17% |
| 62.2 | A | 0.0002 | 0.0925 | 0.657 | 0.532 | 0.73 | 8.3 | Tl 32%, O 27%, Rb 21% |
| 64.9 | A | 0.0003 | 0.0312 | 0.230 | 0.248 | 0.69 | 3.6 | Rb 41%, O 24%, Tl 21% |
| 65.9 | A | 0.0003 | 0.0857 | 0.614 | 0.638 | 0.72 | 8.9 | O 35%, Tl 23%, Rb 16% |
| 70.0 | A | 0.0001 | 0.0253 | 0.180 | 0.180 | 0.73 | 2.3 | O 44%, P 18%, Tl 18% |
| 71.2 | A | 0.0001 | 0.0431 | 0.307 | 0.298 | 0.73 | 3.6 | O 40%, Rb 24%, P 19% |
| 71.6 | A | 0.0001 | 0.0523 | 0.370 | 0.364 | 0.74 | 4.4 | Rb 39%, O 32% |
| 73.3 | A | 0.0006 | 0.0142 | 0.125 | 0.130 | 0.52 | 1.5 | Rb 40%, O 35% |
| 76.4 | A | 0 | 0.0642 | 0.449 | 0.438 | 0.75 | 4.7 | Rb 41%, O 31% |
| 78.3 | A | 0.0003 | 0.0533 | 0.387 | 0.419 | 0.70 | 4.2 | O 50%, P 22%, Rb 19% |
| 80.5 | A | 0 | 0.125 | 0.872 | 0.859 | 0.75 | 8.3 | O 39%, Rb 37% |
| 81.5 | A | 0 | 0.0832 | 0.583 | 0.443 | 0.75 | 4.2 | O 38%, Rb 29%, K 16% |
| 81.6 | A | 0.0002 | 0.0137 | 0.104 | 0.170 | 0.65 | 1.6 | Rb 40%, O 30% |
| 83.3 | A | 0.0002 | 0.0686 | 0.491 | 0.456 | 0.72 | 4.1 | Rb 36%, O 34% |
| 85.9 | A | 0 | 0.0488 | 0.343 | 0.367 | 0.75 | 3.1 | Rb 53%, O 28% |
| 86.8 | A | 0 | 0.0204 | 0.143 | 0.164 | 0.75 | 1.4 | O 40%, Rb 32% |
| 91.1 | A | 0 | 0.0397 | 0.279 | 0.263 | 0.75 | 2.0 | Rb 43%, O 32% |
| 93.6 | A | 0 | 0.0415 | 0.291 | 0.279 | 0.75 | 2.0 | O 34%, Rb 32%, K 15% |
| 95.6 | A | 0.0002 | 0.0097 | 0.0762 | 0.122 | 0.62 | 0.9 | O 40%, Rb 24%, K 16% |
| 98.4 | A | 0.0003 | 0.0595 | 0.431 | 0.405 | 0.71 | 2.7 | Rb 39%, O 28%, K 22% |
| 100.1 | A | 0.0001 | 0.0359 | 0.255 | 0.266 | 0.73 | 1.7 | O 48%, Rb 20%, P 19% |
| 102.7 | A | 0.0004 | 0.0224 | 0.177 | 0.193 | 0.61 | 1.2 | O 34%, Rb 29%, K 22% |
| 104.0 | A | 0 | 0.0765 | 0.537 | 0.445 | 0.75 | 2.7 | O 39%, K 29%, P 20% |
| 107.0 | A | 0 | 0.0015 | 0.0111 | 0.0586 | 0.68 | 0.3 | K 36%, O 31%, Rb 19% |
| 108.1 | A | 0 | 0.0126 | 0.0896 | 0.0962 | 0.73 | 0.5 | O 37%, Rb 26%, K 19% |
| 109.2 | A | 0.0001 | 0.0086 | 0.0656 | 0.0874 | 0.64 | 0.5 | K 36%, O 33%, Rb 17% |
| 112.1 | A | 0 | 0.0190 | 0.133 | 0.116 | 0.75 | 0.6 | O 36%, K 30%, Rb 16% |
| 114.0 | A | 0.0001 | 0.0055 | 0.0429 | 0.0918 | 0.62 | 0.5 | K 32%, O 29%, Rb 26% |
| 115.8 | A | 0.0005 | 0.0559 | 0.413 | 0.331 | 0.69 | 1.7 | K 36%, O 27%, Rb 24% |
| 117.1 | A | 0.0009 | 0.0257 | 0.221 | 0.228 | 0.54 | 1.1 | K 41%, O 33% |
| 119.6 | A | 0.0001 | 0.0141 | 0.103 | 0.100 | 0.69 | 0.5 | O 38%, K 35% |
| 121.3 | A | 0 | 0.0179 | 0.126 | 0.114 | 0.75 | 0.5 | K 35%, O 33%, Rb 17% |
| 122.2 | A | 0.0002 | 0.0252 | 0.183 | 0.171 | 0.70 | 0.8 | K 52%, O 32% |
| 125.5 | A | 0.0002 | 0.0161 | 0.121 | 0.117 | 0.67 | 0.5 | K 54%, O 26% |
| 126.7 | A | 0 | 0.0056 | 0.0399 | 0.0624 | 0.74 | 0.3 | O 38%, K 27%, Rb 20% |
| 129.0 | A | 0.0001 | 0.0038 | 0.0293 | 0.0737 | 0.63 | 0.3 | K 53%, O 26% |
| 132.2 | A | 0.0005 | 0.0055 | 0.0610 | 0.0817 | 0.37 | 0.3 | K 49%, O 33% |
| 133.1 | A | 0.0004 | 0.0201 | 0.158 | 0.108 | 0.62 | 0.4 | K 48%, O 33% |
| 136.4 | A | 0.0003 | 0.0072 | 0.0631 | 0.104 | 0.52 | 0.4 | O 42%, K 32% |
| 138.4 | A | 0.0003 | 0.0322 | 0.241 | 0.209 | 0.67 | 0.8 | K 48%, O 32% |
| 139.9 | A | 0.0001 | 0.0036 | 0.0288 | 0.0554 | 0.60 | 0.2 | O 48%, Rb 20%, K 18% |
| 147.1 | A | 0.0006 | 0.0363 | 0.282 | 0.191 | 0.63 | 0.6 | K 51%, O 35% |
| 148.6 | A | 0.0005 | 0.0166 | 0.141 | 0.171 | 0.55 | 0.6 | K 44%, O 41% |
| 157.1 | A | 0.0003 | 0.0873 | 0.622 | 0.580 | 0.73 | 1.7 | O 62%, K 28% |
| 159.1 | A | 0.0008 | 0.102 | 0.750 | 0.656 | 0.69 | 1.9 | O 78% |
| 162.6 | A | 0.0005 | 0.0054 | 0.0597 | 0.0814 | 0.38 | 0.2 | O 87% |
| 163.6 | A | 0 | 0.0015 | 0.0112 | 0.0349 | 0.64 | 0.1 | O 84% |
| 166.1 | A | 0.0002 | 0.0125 | 0.0958 | 0.119 | 0.64 | 0.3 | O 76% |
| 168.7 | A | 0.0008 | 0.0146 | 0.140 | 0.155 | 0.46 | 0.4 | O 83% |
| 175.8 | A | 0 | 0.0753 | 0.527 | 0.552 | 0.75 | 1.3 | O 91% |
| 179.9 | A | 0 | 0.0247 | 0.174 | 0.135 | 0.74 | 0.3 | O 89% |
| 184.3 | A | 0.0004 | 0.0200 | 0.156 | 0.155 | 0.62 | 0.3 | O 90% |
| 187.6 | A | 0 | 0.0087 | 0.0612 | 0.0706 | 0.75 | 0.2 | O 90% |
| 192.1 | A | 0.0030 | 0.156 | 1.23 | 1.39 | 0.62 | 2.9 | O 96% |
| 197.8 | A | 0.0016 | 0.0583 | 0.483 | 0.306 | 0.57 | 0.6 | O 96% |
| 229.8 | A | 0.0003 | 0.340 | 2.39 | 2.38 | 0.74 | 3.7 | O 91% |
| 230.9 | A | 0.0002 | 0.650 | 4.56 | 4.57 | 0.75 | 7.1 | O 92% |
| 262.0 | A | 0.0001 | 0.0245 | 0.176 | 0.176 | 0.71 | 0.2 | O 86% |
| 262.4 | A | 0.0003 | 0.0345 | 0.253 | 0.253 | 0.69 | 0.3 | O 86% |
| 263.1 | A | 0 | 0.121 | 0.845 | 0.840 | 0.75 | 1.1 | O 87% |
| 264.5 | A | 0.0001 | 0.0283 | 0.201 | 0.204 | 0.73 | 0.3 | O 86% |
| 265.2 | A | 0 | 0.0466 | 0.327 | 0.363 | 0.75 | 0.5 | O 98% |
| 268.0 | A | 0.0003 | 1.26 | 8.86 | 8.83 | 0.75 | 10.9 | O 98% |
| 276.1 | A | 0.0001 | 0.0230 | 0.163 | 0.173 | 0.73 | 0.2 | O 92% |
| 277.5 | A | 0.0005 | 0.0273 | 0.215 | 0.207 | 0.62 | 0.2 | O 92% |
| 283.0 | A | 0.0004 | 0.0421 | 0.311 | 0.319 | 0.68 | 0.4 | O 92% |
| 283.8 | A | 0.0013 | 0.0566 | 0.455 | 0.450 | 0.60 | 0.5 | O 93% |
| 309.3 | A | 0.0070 | 0.159 | 1.43 | 1.41 | 0.50 | 1.4 | O 87% |
| 312.3 | A | 0 | 0.0718 | 0.503 | 0.539 | 0.75 | 0.5 | O 87% |
| 313.9 | A | 0.0170 | 0.262 | 2.60 | 2.52 | 0.43 | 2.4 | O 87% |
| 317.1 | A | 0.0017 | 0.0350 | 0.324 | 0.352 | 0.48 | 0.3 | O 88% |
| 322.2 | A | 0.157 | 2.40 | 23.8 | 23.4 | 0.43 | 21.8 | O 87% |
| 324.7 | A | 0.225 | 2.37 | 26.7 | 27.5 | 0.36 | 25.3 | O 86% |
| 330.6 | A | 0.0156 | 0.296 | 2.77 | 10.1 | 0.47 | 9.0 | O 89% |
| 334.3 | A | 0.0059 | 7.32 | 51.5 | 43.8 | 0.74 | 38.6 | O 89% |
| 348.2 | A | 0 | 0.0946 | 0.664 | 0.668 | 0.75 | 0.6 | O 85% |
| 350.0 | A | 0.0002 | 0.0361 | 0.261 | 0.260 | 0.71 | 0.2 | O 85% |
| 353.3 | A | 0.0003 | 0.0466 | 0.338 | 0.337 | 0.71 | 0.3 | O 85%, P 15% |
| 354.8 | A | 0.0001 | 0.0304 | 0.216 | 0.215 | 0.73 | 0.2 | O 84%, P 16% |
| 382.5 | A | 0.0002 | 0.0436 | 0.316 | 0.315 | 0.71 | 0.2 | O 77%, P 22% |
| 383.4 | A | 0.0001 | 0.0622 | 0.439 | 0.445 | 0.74 | 0.3 | O 77%, P 23% |
| 384.1 | A | 0.0032 | 0.0255 | 0.320 | 0.315 | 0.31 | 0.2 | O 77%, P 22% |
| 385.8 | A | 0.0017 | 0.0141 | 0.176 | 0.178 | 0.31 | 0.1 | O 77%, P 22% |
| 399.5 | A | 0 | 0.0105 | 0.0738 | 0.0700 | 0.74 | 0.0 | O 89% |
| 400.1 | A | 0.0001 | 0.0261 | 0.189 | 0.194 | 0.71 | 0.1 | O 89% |
| 401.0 | A | 0.0020 | 0.0153 | 0.197 | 0.199 | 0.30 | 0.1 | O 89% |
| 401.7 | A | 0.0005 | 0.0685 | 0.501 | 0.490 | 0.70 | 0.3 | O 90% |
| 415.3 | A | 0.0003 | 2.04 | 14.3 | 14.1 | 0.75 | 9.1 | O 64%, P 36% |
| 416.0 | A | 0.0002 | 3.08 | 21.6 | 21.8 | 0.75 | 14.0 | O 65%, P 35% |
| 430.2 | A | 0 | 0.0255 | 0.180 | 0.251 | 0.74 | 0.2 | O 93% |
| 440.2 | A | 0.0001 | 0.528 | 3.70 | 3.60 | 0.75 | 2.1 | O 97% |
| 464.6 | A | 0 | 0.0448 | 0.314 | 0.364 | 0.75 | 0.2 | O 50%, P 50% |
| 466.7 | A | 0.0077 | 0.0169 | 0.466 | 0.184 | 0.12 | 0.1 | P 50%, O 50% |
| 474.5 | A | 0 | 0.0214 | 0.150 | 0.163 | 0.75 | 0.1 | O 67%, P 33% |
| 475.0 | A | 0.0058 | 0.0750 | 0.786 | 0.759 | 0.40 | 0.4 | O 66%, P 33% |
| 478.3 | A | 0.0154 | 0.0928 | 1.34 | 1.30 | 0.26 | 0.7 | O 67%, P 33% |
| 480.1 | A | 0.0024 | 0.0114 | 0.190 | 0.216 | 0.22 | 0.1 | O 67%, P 33% |
| 491.6 | A | 0.0004 | 0.0587 | 0.430 | 0.429 | 0.69 | 0.2 | O 60%, P 40% |
| 493.7 | A | 0.0004 | 0.0180 | 0.142 | 0.149 | 0.61 | 0.1 | O 61%, P 39% |
| 499.9 | A | 0.0155 | 0.0233 | 0.863 | 0.833 | 0.09 | 0.4 | O 62%, P 38% |
| 501.6 | A | 0.0432 | 0.0633 | 2.38 | 2.35 | 0.09 | 1.2 | O 62%, P 38% |
| 533.5 | A | 0.0009 | 0.0401 | 0.320 | 1.22 | 0.60 | 0.6 | O 78%, P 22% |
| 535.2 | A | 0.0302 | 0.385 | 4.06 | 3.36 | 0.40 | 1.5 | O 85% |
| 537.2 | A | 0.0452 | 0.673 | 6.74 | 6.68 | 0.43 | 3.0 | O 87% |
| 548.3 | A | 0.0018 | 0.958 | 6.79 | 6.39 | 0.73 | 2.8 | O 76%, P 24% |
| 556.9 | A | 0.0085 | 0.0088 | 0.443 | 0.718 | 0.06 | 0.3 | O 63%, P 37% |
| 558.8 | A | 0.0003 | 0.510 | 3.58 | 3.22 | 0.75 | 1.4 | O 65%, P 34% |
| 565.2 | A | 0.0029 | 0.0378 | 0.397 | 0.393 | 0.40 | 0.2 | O 85%, P 15% |
| 566.9 | A | 0.0003 | 0.0044 | 0.0445 | 0.0446 | 0.42 | 0.0 | O 86% |
| 568.7 | A | 0.0143 | 0.0211 | 0.790 | 0.785 | 0.09 | 0.3 | O 85%, P 15% |
| 569.3 | A | 0.0042 | 0.0408 | 0.474 | 0.468 | 0.35 | 0.2 | O 85%, P 15% |
| 588.8 | A | 0.0149 | 0.0765 | 1.20 | 1.20 | 0.24 | 0.5 | O 77%, P 23% |
| 590.1 | A | 0.0014 | 0.0095 | 0.131 | 0.134 | 0.28 | 0.1 | O 77%, P 23% |
| 591.2 | A | 0.0120 | 0.0081 | 0.597 | 0.602 | 0.04 | 0.2 | O 77%, P 23% |
| 592.6 | A | 0 | 0.0230 | 0.162 | 0.164 | 0.74 | 0.1 | O 77%, P 23% |
| 640.3 | A | 4.02 | 0.401 | 184 | 182 | 0.01 | 65.5 | O 62%, P 38% |
| 641.9 | A | 5.36 | 0.295 | 243 | 245 | 0.00 | 88.1 | O 62%, P 38% |
| 677.2 | A | 0.0016 | 0.180 | 1.33 | 1.35 | 0.68 | 0.5 | O 53%, P 47% |
| 679.9 | A | 0.0030 | 0.481 | 3.50 | 3.49 | 0.70 | 1.2 | O 53%, P 47% |
| 681.6 | A | 0.0027 | 0.219 | 1.66 | 1.65 | 0.66 | 0.6 | O 54%, P 46% |
| 682.9 | A | 0.0134 | 0.0832 | 1.18 | 1.18 | 0.27 | 0.4 | O 54%, P 46% |
| 753.8 | A | 0.0298 | 0.0127 | 1.43 | 1.44 | 0.03 | 0.4 | P 55%, O 45%; stretches P–O |
| 755.5 | A | 0.0036 | 0.181 | 1.43 | 1.43 | 0.61 | 0.4 | P 55%, O 45%; stretches P–O |
| 757.5 | A | 0.0002 | 0.0112 | 0.0876 | 0.0890 | 0.62 | 0.0 | P 55%, O 45%; stretches P–O |
| 761.2 | A | 0.0481 | 0.194 | 3.52 | 3.52 | 0.20 | 1.0 | P 55%, O 45%; stretches P–O |
| 790.8 | A | 0.0137 | 0.237 | 2.28 | 3.92 | 0.46 | 1.1 | P 61%, O 39%; stretches P–O |
| 795.8 | A | 0.0001 | 2.29 | 16.0 | 14.2 | 0.75 | 3.9 | P 60%, O 40%; stretches P–O |
| 852.9 | A | 0.0010 | 0.494 | 3.50 | 3.82 | 0.73 | 1.0 | O 89%; stretches P–O |
| 856.6 | A | 0.0044 | 0.381 | 2.86 | 2.46 | 0.66 | 0.6 | O 89%; stretches P–O |
| 906.3 | A | 0.0022 | 0.145 | 1.11 | 1.08 | 0.64 | 0.3 | O 83%, P 17%; stretches P–O |
| 912.1 | A | 0 | 0.158 | 1.10 | 1.09 | 0.75 | 0.3 | O 83%, P 17%; stretches P–O |
| 916.0 | A | 0.0082 | 0.379 | 3.02 | 2.97 | 0.60 | 0.7 | O 82%, P 18%; stretches P–O |
| 923.8 | A | 0 | 0.102 | 0.716 | 0.699 | 0.75 | 0.2 | O 82%, P 18%; stretches P–O |
| 961.9 | A | 0.0123 | 0.398 | 3.34 | 3.37 | 0.56 | 0.7 | O 84%, P 16%; stretches P–O |
| 964.1 | A | 0.0012 | 0.0454 | 0.371 | 0.353 | 0.58 | 0.1 | O 84%, P 16%; stretches P–O |
| 967.3 | A | 0.0003 | 0.280 | 1.97 | 2.01 | 0.74 | 0.4 | O 85%, P 15%; stretches P–O |
| 971.2 | A | 0.0010 | 0.415 | 2.95 | 2.78 | 0.73 | 0.6 | O 85%, P 15%; stretches P–O |
| 979.7 | A | 0.0001 | 0.0723 | 0.510 | 0.656 | 0.74 | 0.1 | O 89%; stretches P–O |
| 995.2 | A | 0.0002 | 0.800 | 5.61 | 4.57 | 0.75 | 0.9 | O 95%; stretches P–O |
| 1067.5 | A | 0.0002 | 2.81 | 19.7 | 11.8 | 0.75 | 2.2 | O 77%, P 23%; stretches P–O |
| 1084.3 | A | 0.0218 | 0.824 | 6.75 | 6.76 | 0.58 | 1.3 | O 76%, P 24%; stretches P–O |
| 1090.3 | A | 0.150 | 2.75 | 26.0 | 26.2 | 0.46 | 4.8 | O 76%, P 24%; stretches P–O |
| 1091.0 | A | 0.0074 | 0.872 | 6.43 | 6.60 | 0.68 | 1.2 | O 76%, P 24%; stretches P–O |
| 1094.1 | A | 0.0418 | 0.672 | 6.58 | 8.51 | 0.44 | 1.6 | O 75%, P 25%; stretches P–O |
| 1100.9 | A | 0.0001 | 11.2 | 78.2 | 70.5 | 0.75 | 12.8 | O 69%, P 31%; stretches P–O |
| 1117.1 | A | 0.0037 | 0.675 | 4.89 | 4.89 | 0.71 | 0.9 | O 73%, P 27%; stretches P–O |
| 1121.7 | A | 0.0077 | 0.702 | 5.26 | 5.32 | 0.67 | 0.9 | O 73%, P 27%; stretches P–O |
| 1122.9 | A | 0.214 | 0.381 | 12.3 | 12.2 | 0.10 | 2.2 | O 73%, P 27%; stretches P–O |
| 1124.0 | A | 0.0016 | 0.477 | 3.41 | 3.68 | 0.72 | 0.7 | O 73%, P 27%; stretches P–O |
| 1138.2 | A | 12.7 | 0.694 | 578 | 575 | 0.00 | 100.0 | O 70%, P 30%; stretches P–O |
| 1141.3 | A | 9.29 | 0.447 | 421 | 423 | 0.00 | 73.2 | O 70%, P 30%; stretches P–O |
| 1245.3 | A | 0.0145 | 3.31 | 23.8 | 22.8 | 0.71 | 3.5 | O 55%, P 45%; stretches P–O |
| 1246.3 | A | 0.0015 | 0.971 | 6.86 | 7.22 | 0.74 | 1.1 | O 54%, P 46%; stretches P–O |
| 1251.3 | A | 0.0236 | 1.64 | 12.6 | 21.2 | 0.65 | 3.3 | O 54%, P 46%; stretches P–O |
| 1254.2 | A | 0.0224 | 8.03 | 57.2 | 44.4 | 0.73 | 6.8 | O 54%, P 46%; stretches P–O |
| 1257.1 | A | 0.0017 | 0.472 | 3.38 | 3.63 | 0.72 | 0.6 | O 54%, P 46%; stretches P–O |
| 1264.5 | A | 0.0066 | 1.40 | 10.1 | 9.39 | 0.71 | 1.4 | O 54%, P 46%; stretches P–O |
| 1265.1 | A | 0.0521 | 2.23 | 17.9 | 11.4 | 0.59 | 1.7 | O 54%, P 46%; stretches P–O |
| 1267.0 | A | 0.0139 | 1.26 | 9.47 | 11.8 | 0.67 | 1.8 | O 54%, P 46%; stretches P–O |
| 1270.6 | A | 0.0054 | 5.64 | 39.7 | 35.3 | 0.74 | 5.3 | O 53%, P 47%; stretches P–O |
| 1272.1 | A | 0.0013 | 1.63 | 11.5 | 15.6 | 0.74 | 2.3 | O 53%, P 47%; stretches P–O |
| 1276.5 | A | 0.0030 | 0.923 | 6.60 | 8.73 | 0.72 | 1.3 | O 53%, P 47%; stretches P–O |
| 1283.5 | A | 0.0821 | 1.69 | 15.5 | 15.6 | 0.48 | 2.3 | O 53%, P 47%; stretches P–O |

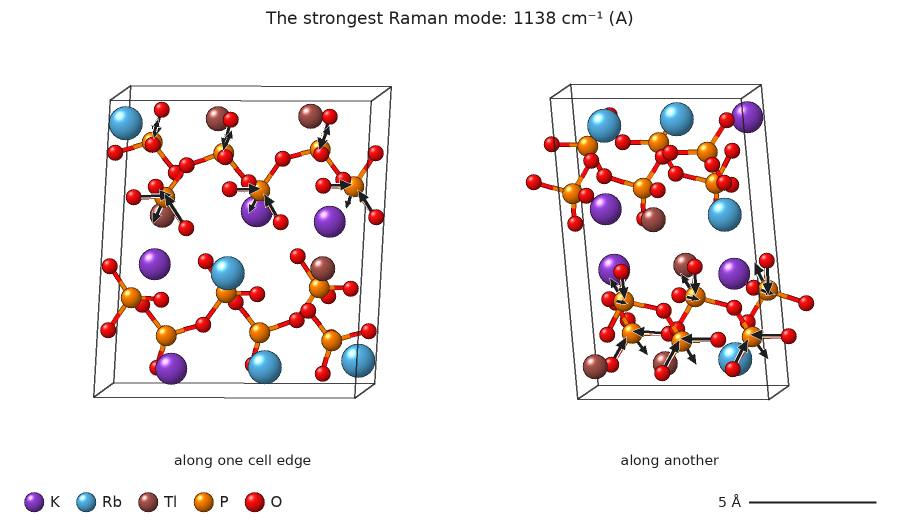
The strongest Raman mode of ordering F1-1250 (P1), at 1138 cm⁻¹ (A). Its kinetic energy and motion: O 70%, P 30%; stretches P–O. The arrows give the atoms' displacements, much enlarged and seen along two edges of the cell. Those under 15% of the largest are left out.

With each line a Lorentzian of 6 cm⁻¹, an assumed width, the spectrum's peaks are as follows, in % of the tallest.

| cm⁻¹ | Height |
| --- | --- |
| 42 | 25.6 |
| 45 | 24.8 |
| 54 | 26.7 |
| 62 | 18.5 |
| 71 | 14.2 |
| 81 | 17.1 |
| 99 | 5.9 |
| 116 | 3.5 |
| 133 | 1.5 |
| 138 | 1.5 |
| 148 | 1.4 |
| 158 | 2.7 |
| 176 | 1.5 |
| 192 | 2.5 |
| 230 | 7.5 |
| 268 | 8.4 |
| 283 | 1.4 |
| 324 | 31.4 |
| 334 | 32.1 |
| 384 | 1.0 |
| 416 | 16.0 |
| 440 | 1.9 |
| 466 | 0.4 |
| 478 | 0.9 |
| 501 | 1.2 |
| 536 | 3.4 |
| 548 | 2.4 |
| 558 | 1.6 |
| 568 | 0.8 |
| 590 | 0.9 |
| 641 | 100.0 |
| 680 | 2.1 |
| 755 | 0.8 |
| 761 | 0.9 |
| 796 | 3.0 |
| 854 | 0.9 |
| 907 | 0.3 |
| 916 | 0.6 |
| 962 | 0.7 |
| 968 | 0.7 |
| 970 | 0.7 |
| 979 | 0.3 |
| 995 | 0.8 |
| 1068 | 2.0 |
| 1091 | 6.0 |
| 1101 | 10.3 |
| 1139 | 97.7 |
| 1246 | 4.5 |
| 1254 | 7.1 |
| 1271 | 6.6 |
| 1283 | 2.3 |

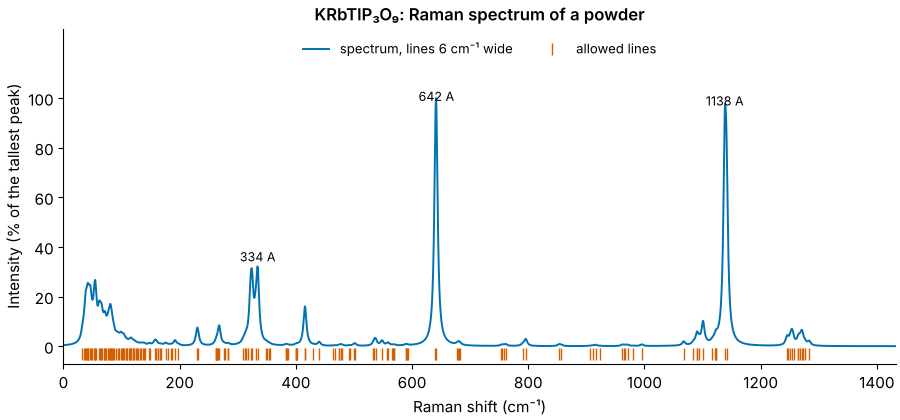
The Stokes Raman spectrum of a powder of ordering F1-1250 (P1), for a laser at 532 nm and 300 K, with resonance left out, with an assumed width of 6 cm⁻¹. The ticks mark every real line that symmetry allows.

#### Error bars

The program's estimate of 0.074 Å² is 1% of the largest slope, 8.97 Å². An area goes as a slope's square, so the strongest lines' areas are within about 2%, and weak lines' less well.

The error bars are numerical, and rounded up. They leave out the functional's own error, which is usually the larger, and all effects of temperature.

### Ordering F1-287 (P1)

#### The Raman tensors

A vibration scatters light if it changes the polarisability. The modes are from r²SCAN+rVV10. Third-order perturbation theory in r²SCAN, in our DFT code, gives how a shift of each atom changes the cell's polarisability. It bounds its own error by the change between its k-meshes and by a sum rule.

It returned these slopes of the polarisability in Å², for a shift of each atom along each axis, and 0.174 Å² as its estimate of any one's error. They were then made to sum to zero over the atoms, and averaged over the symmetry.

| Atom | Shift | xx | yy | zz | yz | xz | xy |
| --- | --- | --- | --- | --- | --- | --- | --- |
| Tl1 | x | 0.5627 | 0.1599 | -0.1537 | 1.3905 | 0.8414 | -0.5685 |
| Tl1 | y | -1.0622 | 1.2858 | 0.2117 | 0.4663 | 1.5313 | 0.4024 |
| Tl1 | z | 0.6434 | -0.0731 | -2.0947 | -0.3178 | -0.6425 | 0.9443 |
| Tl2 | x | -0.3010 | 1.0324 | -0.4880 | 1.2517 | 1.2687 | -1.1712 |
| Tl2 | y | -1.2300 | 1.0795 | -0.1097 | -0.1266 | 1.4901 | 1.2930 |
| Tl2 | z | 0.5408 | 0.1884 | -1.6794 | -0.6022 | -0.5797 | 1.0823 |
| Tl3 | x | 0.9401 | -0.5971 | -0.6723 | 1.0481 | 0.3547 | -0.5570 |
| Tl3 | y | -0.6722 | 1.4117 | -0.3183 | 0.1030 | 1.3107 | -0.5372 |
| Tl3 | z | 0.2662 | 0.1658 | -1.7170 | -0.5480 | -1.0059 | 1.2263 |
| Tl4 | x | -0.7914 | 0.5230 | 0.6846 | -1.1309 | -0.4448 | 0.6662 |
| Tl4 | y | 0.7742 | -1.2037 | 0.2386 | -0.3699 | -1.3697 | 0.6026 |
| Tl4 | z | 0.0937 | -0.0858 | 1.5537 | 0.3393 | 0.6837 | -0.8836 |
| K1 | x | 0.3721 | -0.3472 | 0.0370 | 0.3193 | 0.2398 | -0.0519 |
| K1 | y | 0.0297 | 0.5455 | 0.1605 | -0.1309 | 0.1278 | -0.0452 |
| K1 | z | 0.0275 | -0.1124 | -0.3486 | -0.1344 | -0.1353 | 0.2286 |
| K2 | x | -0.4003 | 0.2925 | 0.1146 | -0.4231 | -0.4267 | 0.2771 |
| K2 | y | 0.1005 | -0.2200 | -0.0461 | 0.1325 | -0.2228 | 0.0160 |
| K2 | z | -0.0735 | -0.0796 | 0.2875 | 0.2456 | 0.0873 | -0.2881 |
| K3 | x | 0.0229 | 0.1400 | -0.0004 | 0.3196 | 0.1972 | -0.1611 |
| K3 | y | -0.5611 | 0.4413 | -0.1175 | -0.0047 | 0.4069 | 0.2372 |
| K3 | z | 0.1179 | -0.1347 | -0.3028 | -0.1096 | -0.1911 | 0.1219 |
| K4 | x | 0.3400 | -0.2656 | -0.0906 | 0.3647 | 0.3086 | -0.2910 |
| K4 | y | -0.1839 | 0.2689 | 0.0708 | -0.0639 | 0.3294 | -0.0120 |
| K4 | z | 0.2557 | 0.0243 | -0.4049 | -0.1502 | -0.2736 | 0.4285 |
| Rb1 | x | 0.0069 | -0.1001 | 0.1842 | -0.4135 | -0.3980 | 0.2542 |
| Rb1 | y | 0.3204 | -0.3186 | 0.3233 | 0.1010 | -0.1966 | -0.1859 |
| Rb1 | z | -0.5129 | 0.2811 | 0.6837 | 0.1547 | 0.3654 | -0.3295 |
| Rb2 | x | -0.2757 | -0.0482 | -0.1376 | -0.1905 | -0.1353 | 0.1817 |
| Rb2 | y | 0.4340 | -0.1707 | 0.3594 | 0.0810 | -0.2965 | -0.0558 |
| Rb2 | z | -0.0386 | 0.1106 | 0.5190 | 0.2514 | 0.2202 | -0.3108 |
| Rb3 | x | -0.2954 | -0.2524 | -0.1000 | -0.2802 | -0.0492 | 0.0908 |
| Rb3 | y | 0.4304 | -0.3881 | 0.0195 | -0.2143 | -0.5460 | -0.2060 |
| Rb3 | z | -0.1761 | -0.0075 | 0.5577 | -0.1233 | 0.2036 | -0.3827 |
| Rb4 | x | -0.3889 | 0.4546 | 0.0061 | -0.3963 | -0.3274 | 0.0330 |
| Rb4 | y | -0.0758 | -0.5566 | -0.1702 | 0.0637 | -0.2232 | 0.1300 |
| Rb4 | z | -0.2293 | 0.1626 | 0.3693 | 0.0722 | 0.1385 | -0.0796 |
| P1 | x | -0.8437 | 2.4942 | 0.0456 | 1.6226 | -0.5013 | 1.0744 |
| P1 | y | -0.2812 | 1.8282 | -0.5221 | 0.9803 | 0.4547 | 0.5487 |
| P1 | z | -0.1424 | 0.3339 | 0.4376 | -1.2651 | 0.5383 | 0.4639 |
| P2 | x | 3.1876 | -0.4394 | -0.5766 | -0.4732 | 1.1974 | -0.9145 |
| P2 | y | 2.4058 | -0.0868 | 0.2956 | -0.3135 | 0.8155 | 0.0191 |
| P2 | z | 3.0259 | -0.4929 | 0.0263 | 1.1872 | -0.9379 | 1.0330 |
| P3 | x | 1.5131 | -0.5597 | -2.7711 | -0.0608 | 0.8110 | 0.1160 |
| P3 | y | -2.1962 | 0.6689 | -0.6680 | 1.5340 | -2.0739 | -0.5576 |
| P3 | z | 1.2613 | -0.7582 | -1.1405 | 0.6846 | -0.4672 | 0.2718 |
| P4 | x | -1.5495 | 1.0524 | 0.8704 | 0.7595 | -0.7315 | -0.3303 |
| P4 | y | -0.7584 | 1.0108 | -0.1185 | 0.7707 | -0.2032 | 0.4929 |
| P4 | z | -0.2867 | 0.0667 | -1.4982 | -2.5074 | 1.6624 | 0.5301 |
| P5 | x | -0.5965 | 1.3868 | 0.0063 | 0.7729 | -0.7318 | 0.8450 |
| P5 | y | -0.2954 | 0.4979 | -0.8861 | 0.7233 | -0.6972 | 0.6800 |
| P5 | z | 1.1004 | 2.1340 | 0.9085 | -2.2342 | 1.5886 | 1.6203 |
| P6 | x | 0.3724 | 1.4949 | 2.5441 | 0.6544 | 0.7774 | -0.7519 |
| P6 | y | 2.1384 | -2.1734 | 0.7072 | -1.1339 | -0.2570 | -1.3137 |
| P6 | z | 3.3925 | -0.5056 | 1.1144 | 0.9438 | -1.7884 | 1.3199 |
| P7 | x | 0.1068 | -1.2545 | 0.1536 | -0.6771 | 0.5245 | -0.7414 |
| P7 | y | 0.2173 | -0.6398 | 0.5211 | -0.5037 | 0.5753 | -0.6575 |
| P7 | z | -0.6203 | -1.7377 | -1.1722 | 2.1439 | -1.4496 | -1.0173 |
| P8 | x | -0.4269 | 1.3392 | -1.4959 | 0.9331 | 0.9752 | -1.2531 |
| P8 | y | -1.1672 | 0.9251 | -2.2721 | 1.2788 | -0.5460 | 0.6775 |
| P8 | z | -0.4492 | -0.4621 | -2.5191 | -1.5438 | 1.2472 | 0.8146 |
| P9 | x | -0.9014 | 0.5762 | 0.6056 | 0.8425 | -0.2187 | -0.4060 |
| P9 | y | 3.2946 | -0.7167 | -1.6370 | -1.0992 | 2.2420 | 0.3915 |
| P9 | z | -0.6529 | 0.6393 | 0.4205 | -0.1390 | 0.5787 | -0.1314 |
| P10 | x | 0.6332 | 2.2774 | -0.3031 | 1.3136 | 0.6661 | 0.4096 |
| P10 | y | -0.0879 | -1.7654 | -0.1791 | -0.7967 | 0.2757 | -1.2694 |
| P10 | z | 0.1035 | -0.9104 | 0.4952 | 1.2617 | -0.7784 | -0.3414 |
| P11 | x | 1.7002 | -2.5261 | -1.8230 | -0.8757 | 1.0339 | -1.1758 |
| P11 | y | 0.0203 | -0.5970 | -1.9045 | -0.6897 | 0.5712 | -0.4230 |
| P11 | z | 0.1475 | 0.4512 | -1.7197 | 1.9494 | -0.2172 | -0.1359 |
| P12 | x | -0.8474 | 0.6826 | 1.4717 | -0.6322 | 0.1830 | -0.8039 |
| P12 | y | -0.6995 | -0.0483 | -1.8914 | 1.2902 | -0.9809 | 0.3313 |
| P12 | z | -0.7646 | -0.0502 | -0.1673 | -0.4670 | -0.1252 | 0.4064 |
| O1 | x | 2.5371 | 0.5232 | 1.2520 | 0.0640 | 0.2745 | -0.4701 |
| O1 | y | 0.5117 | 1.4355 | 0.7625 | -0.6151 | 0.5657 | 0.2268 |
| O1 | z | -0.4259 | -1.3309 | -1.8862 | 0.4461 | -0.0963 | 0.2351 |
| O2 | x | 1.4158 | 1.3697 | 0.9947 | 0.5771 | -0.4423 | 0.1781 |
| O2 | y | -0.4343 | 1.5917 | 0.8170 | -0.4893 | 0.3011 | 0.4079 |
| O2 | z | -1.1790 | -1.0185 | -1.3218 | -0.4638 | 0.5837 | 0.1549 |
| O3 | x | -3.1870 | -0.5692 | -0.5681 | -0.3303 | 0.0234 | 0.2658 |
| O3 | y | -0.5720 | -1.0196 | -0.6624 | 0.4244 | -0.2770 | -0.0090 |
| O3 | z | 0.5169 | 0.5959 | 1.3369 | -0.6255 | 0.0937 | -0.6274 |
| O4 | x | -1.4622 | -2.1632 | -1.2563 | -1.0087 | 0.2960 | -0.0103 |
| O4 | y | 0.0896 | -2.8942 | -0.8823 | 0.1963 | -0.4611 | -0.5629 |
| O4 | z | 0.8547 | 1.0776 | 1.8328 | 0.7737 | -0.6779 | -0.5125 |
| O5 | x | -2.7681 | -1.9741 | -1.3262 | 0.1097 | -0.4543 | -1.0363 |
| O5 | y | -2.3476 | -5.8849 | -2.4642 | -0.4516 | 0.1296 | -1.1742 |
| O5 | z | -0.1591 | -0.5038 | -0.0317 | -1.0144 | -0.7319 | -0.1262 |
| O6 | x | -9.2491 | -2.5062 | -1.9916 | 0.2521 | -1.6020 | 0.7504 |
| O6 | y | -0.8689 | -1.5621 | -0.3603 | -0.3909 | -0.1919 | -1.1145 |
| O6 | z | -0.4782 | 0.0809 | 0.3454 | -0.3221 | -1.1542 | 0.0869 |
| O7 | x | 2.3390 | 2.9550 | 2.4593 | 0.2048 | -0.0041 | 1.1678 |
| O7 | y | 1.6005 | 6.8635 | 3.8718 | 1.1682 | -0.4604 | 1.3931 |
| O7 | z | 0.0365 | 0.6142 | -0.3559 | 1.1938 | 1.0561 | -0.1907 |
| O8 | x | 6.1783 | 2.7703 | 2.4600 | -0.0924 | 0.5761 | -0.0412 |
| O8 | y | 0.2073 | 0.9515 | 0.1643 | 0.5434 | -0.1106 | 1.0334 |
| O8 | z | -0.0277 | -0.0593 | -0.2678 | 0.3343 | 1.1020 | -0.1727 |
| O9 | x | 0.0408 | 0.5073 | 0.3393 | 0.1541 | -0.9766 | 0.5964 |
| O9 | y | 1.5873 | 3.1403 | 2.0587 | -1.7093 | 0.0906 | 0.0940 |
| O9 | z | -1.7442 | -2.9441 | -4.6802 | 0.9760 | -0.0401 | 0.2889 |
| O10 | x | 3.9538 | 1.0027 | 1.2402 | 0.4018 | -1.6143 | 0.4053 |
| O10 | y | -0.3734 | -1.4412 | -0.6945 | -1.2583 | 0.1578 | 0.2091 |
| O10 | z | -4.1984 | -2.2243 | -4.1257 | -0.6852 | 0.8011 | -0.0602 |
| O11 | x | -0.0119 | -0.4911 | -0.1047 | -0.3194 | 1.0555 | -0.6773 |
| O11 | y | -1.9546 | -2.8859 | -2.5488 | 0.7559 | 0.5602 | -0.0618 |
| O11 | z | 2.1027 | 2.6768 | 5.5000 | 0.2863 | -0.5482 | -0.7658 |
| O12 | x | -2.3180 | -1.6482 | -2.4394 | -1.2221 | 1.8810 | 0.6323 |
| O12 | y | 0.2161 | 1.0240 | 0.6823 | 1.7237 | -0.5758 | -0.5059 |
| O12 | z | 2.2693 | 3.2995 | 6.4338 | 2.1902 | -1.7506 | -1.2805 |
| O13 | x | 2.4006 | 0.5313 | 1.1011 | 0.3075 | 0.2319 | -0.6311 |
| O13 | y | 0.6516 | 1.7392 | 0.9909 | -0.8175 | 0.7152 | 0.0785 |
| O13 | z | -0.4433 | -1.3161 | -1.6791 | 1.1227 | -0.4626 | 0.1236 |
| O14 | x | 2.1143 | 1.1817 | 0.8731 | 0.5216 | -0.1898 | -0.0742 |
| O14 | y | -0.3524 | 2.5872 | 0.3751 | -0.1526 | 0.4889 | 0.5607 |
| O14 | z | -1.1832 | -0.3438 | -1.4493 | -0.5259 | 0.7463 | 0.4121 |
| O15 | x | -2.2306 | -0.8278 | -1.0687 | -0.3052 | -0.2348 | 0.4935 |
| O15 | y | -0.7158 | -1.7299 | -0.7635 | 0.7465 | -0.7095 | -0.1438 |
| O15 | z | 0.6475 | 1.1200 | 1.5391 | -1.1230 | 0.3463 | -0.1822 |
| O16 | x | -1.6949 | -1.4623 | -1.1910 | -0.7967 | 0.1878 | 0.2431 |
| O16 | y | -0.0285 | -2.4084 | -0.1774 | 0.1417 | -0.3861 | -0.7430 |
| O16 | z | 0.6008 | 0.3799 | 1.9401 | 0.5412 | -0.7759 | -0.7578 |
| O17 | x | -4.2339 | -0.9120 | -1.4124 | 0.1638 | -1.1275 | -0.4388 |
| O17 | y | -4.9920 | -3.7443 | -2.6548 | -0.1821 | -0.8010 | -0.6154 |
| O17 | z | -0.0827 | -0.0321 | 0.4046 | -1.0018 | -0.8442 | 0.2643 |
| O18 | x | -7.5923 | -3.6571 | -4.5827 | -0.5159 | -1.0385 | 0.1536 |
| O18 | y | -0.1631 | -1.1395 | -0.6001 | -0.6685 | 0.1145 | -0.8462 |
| O18 | z | -0.4493 | -0.4151 | 0.5927 | -0.6355 | -1.4443 | 0.1610 |
| O19 | x | 3.8580 | 0.9521 | 2.8579 | -0.6097 | 0.6997 | 0.5433 |
| O19 | y | 4.2329 | 3.6854 | 4.6588 | -0.4189 | 0.1529 | 0.8047 |
| O19 | z | 0.1658 | 0.1775 | -0.7978 | 1.1589 | 1.2275 | -0.4914 |
| O20 | x | 5.3559 | 1.9550 | 5.7756 | -0.8281 | -0.9607 | 0.5331 |
| O20 | y | 0.3469 | 0.9202 | 1.1302 | 0.3283 | -0.3876 | 0.8746 |
| O20 | z | -0.0608 | 0.2797 | -0.6769 | 0.5732 | 1.6543 | -0.4013 |
| O21 | x | 0.2662 | 0.7837 | 0.0199 | 0.1591 | -1.0847 | 0.9594 |
| O21 | y | 1.5799 | 3.3488 | 2.2386 | -2.5742 | 0.7905 | 0.5207 |
| O21 | z | -2.6507 | -3.9912 | -5.8298 | 2.3657 | -1.2012 | 0.0063 |
| O22 | x | 5.6091 | 0.7721 | 1.0908 | 0.0659 | -1.9325 | 0.8536 |
| O22 | y | -0.1963 | -0.6116 | -0.5527 | -1.1119 | 0.3129 | 0.3542 |
| O22 | z | -5.1986 | -1.9929 | -4.4829 | -0.3926 | 1.1562 | -0.6083 |
| O23 | x | -0.1226 | -0.8397 | -0.0570 | -0.0694 | 1.1213 | -0.9185 |
| O23 | y | -1.4255 | -3.0734 | -1.9158 | 2.4305 | -0.6558 | -0.4921 |
| O23 | z | 2.5254 | 3.9164 | 5.6417 | -2.1981 | 1.1754 | -0.2200 |
| O24 | x | -3.0339 | -1.7819 | -3.1917 | -0.8739 | 1.5455 | 0.8781 |
| O24 | y | 0.2849 | 0.8393 | 1.2522 | 1.4838 | -0.6629 | -0.6403 |
| O24 | z | 2.2713 | 2.8342 | 7.6466 | 1.1274 | -0.8778 | -1.5438 |
| O25 | x | 2.5204 | 0.3481 | 1.4944 | 0.0178 | -0.2952 | -0.1430 |
| O25 | y | 0.7522 | 1.3301 | 0.9579 | -0.3971 | 0.5021 | 0.0521 |
| O25 | z | -0.8380 | -0.7149 | -1.3322 | 0.4965 | -0.1530 | 0.4153 |
| O26 | x | 1.3505 | 1.9797 | 0.8971 | 0.4320 | -0.1712 | 0.2376 |
| O26 | y | -0.0125 | 2.8619 | 1.0176 | -0.4015 | 0.1145 | 0.6799 |
| O26 | z | -0.5264 | -1.4497 | -1.0945 | -0.4543 | 0.3958 | 0.2643 |
| O27 | x | -3.4144 | -0.3212 | -0.4750 | -0.2104 | -0.3313 | 0.6187 |
| O27 | y | -0.3421 | -1.9144 | -0.6029 | 0.6312 | -0.5476 | -0.2755 |
| O27 | z | 0.1212 | 1.6303 | 1.9952 | -0.7290 | 0.2343 | -0.4065 |
| O28 | x | -1.6052 | -1.4398 | -1.3121 | -0.7903 | 0.1852 | 0.0294 |
| O28 | y | -0.3300 | -1.4474 | -0.6749 | 0.1344 | -0.3073 | -0.3671 |
| O28 | z | 0.6460 | 1.0012 | 1.9316 | 0.3528 | -0.4373 | -0.2827 |
| O29 | x | -2.6988 | -3.4752 | -1.2676 | -0.7048 | -0.6322 | -1.1940 |
| O29 | y | -1.5918 | -7.6222 | -2.1353 | -1.7926 | -0.2625 | -1.3953 |
| O29 | z | -0.1368 | -0.6838 | -0.1059 | -1.0890 | -0.7251 | -0.0403 |
| O30 | x | -5.2670 | -5.6128 | -2.3800 | -0.9938 | -0.7966 | -0.7035 |
| O30 | y | 0.3201 | -1.3904 | 0.0747 | -0.8207 | -0.1092 | -1.0349 |
| O30 | z | -0.0723 | -0.6215 | -0.1443 | -0.3153 | -1.0469 | 0.1421 |
| O31 | x | 2.9509 | 1.8239 | 1.1046 | -0.0954 | 0.5275 | 0.9934 |
| O31 | y | 2.5532 | 5.9310 | 2.1292 | 0.2195 | -0.0358 | 1.1080 |
| O31 | z | -0.0720 | 0.1436 | -0.1418 | 0.8919 | 0.6775 | -0.0148 |
| O32 | x | 5.4752 | 2.6551 | 2.6324 | -0.0132 | 0.4268 | 0.4063 |
| O32 | y | 0.1833 | 1.2979 | 0.4521 | 0.4350 | 0.0030 | 1.1296 |
| O32 | z | -0.0973 | 0.0303 | -0.3475 | 0.2556 | 1.3244 | -0.2196 |
| O33 | x | 0.0799 | 0.5674 | 0.3918 | 0.2888 | -1.1526 | 0.7672 |
| O33 | y | 1.5612 | 2.9342 | 2.8033 | -0.7283 | -0.3578 | 0.0014 |
| O33 | z | -1.9612 | -2.5747 | -5.3976 | -0.4137 | 0.4699 | 0.6179 |
| O34 | x | 2.8998 | 1.3263 | 1.8891 | 0.0518 | -1.2547 | -0.0418 |
| O34 | y | 0.0302 | -0.9712 | -0.3192 | -1.2960 | 0.1983 | 0.4479 |
| O34 | z | -1.9605 | -2.4123 | -4.3207 | -0.3577 | 0.6775 | 0.4400 |
| O35 | x | 0.1409 | -0.2827 | 0.1641 | -0.2278 | 0.9759 | -0.6220 |
| O35 | y | -1.4577 | -3.3726 | -1.6971 | 1.8551 | -0.2735 | -0.1569 |
| O35 | z | 1.8932 | 3.0785 | 5.1166 | -1.3677 | 0.2424 | -0.3193 |
| O36 | x | -2.7367 | -1.5557 | -2.5241 | 0.1966 | 0.8730 | 0.5252 |
| O36 | y | 0.5550 | 1.5529 | 1.2019 | 0.9809 | -0.1419 | -0.3967 |
| O36 | z | 2.2645 | 2.5452 | 5.6037 | -0.4634 | 0.2816 | -0.9802 |

Summing over the atoms with a mode's eigenvector, over the roots of the masses, gives its Raman tensor, in Å²/√amu. A degenerate mode has one for each partner.

| cm⁻¹ | Symmetry | xx | yy | zz | yz | xz | xy |
| --- | --- | --- | --- | --- | --- | --- | --- |
| 33.0 | A | 0.072 | -0.016 | -0.039 | -0.044 | 0.007 | 0.021 |
| 33.5 | A | -0.043 | 0.055 | -0.056 | -0.022 | -0.018 | 0.032 |
| 38.5 | A | -0.039 | 0.016 | 0.063 | -0.053 | 0.045 | 0.035 |
| 39.5 | A | 0.093 | -0.011 | -0.018 | 0.017 | 0.006 | -0.074 |
| 40.7 | A | -0.035 | 0.061 | 0.017 | 0.023 | 0.045 | -0.052 |
| 42.0 | A | 0.054 | -0.078 | 0.095 | 0.013 | 0.005 | -0.020 |
| 43.2 | A | -0.006 | 0.064 | 0.017 | 0.018 | 0.103 | -0.022 |
| 44.6 | A | 0.010 | -0.026 | -0.004 | 0.079 | 0.004 | -0.030 |
| 48.2 | A | 0.049 | -0.049 | 0.007 | 0.042 | -0.058 | -0.023 |
| 49.6 | A | -0.025 | 0.033 | -0.009 | 0.052 | -0.002 | -0.038 |
| 51.7 | A | -0.012 | 0.093 | -0.152 | 0.002 | 0.059 | 0.055 |
| 52.9 | A | 0.018 | -0.061 | 0.012 | 0.058 | -0.011 | -0.084 |
| 55.2 | A | -0.080 | 0.059 | -0.019 | 0.059 | 0.084 | -0.049 |
| 58.5 | A | -0.076 | 0.059 | 0.027 | -0.021 | 0.029 | 0.057 |
| 59.3 | A | -0.007 | 0.055 | -0.083 | -0.035 | 0.003 | 0.069 |
| 62.4 | A | -0.016 | 0.016 | -0.016 | 0.008 | -0.010 | -0.024 |
| 64.8 | A | 0.107 | -0.092 | -0.118 | -0.046 | -0.161 | 0.080 |
| 67.9 | A | -0.117 | 0.079 | 0.083 | -0.028 | 0.078 | -0.006 |
| 69.6 | A | -0.002 | -0.007 | 0.006 | -0.037 | -0.122 | 0.085 |
| 71.5 | A | -0.018 | 0.014 | -0.025 | 0.087 | 0.040 | -0.038 |
| 73.1 | A | 0.128 | -0.023 | -0.083 | 0.001 | -0.036 | 0.011 |
| 74.6 | A | 0.018 | 0.041 | -0.113 | 0.052 | 0.037 | 0.069 |
| 77.8 | A | -0.032 | -0.023 | -0.004 | 0.035 | 0.030 | 0.019 |
| 80.1 | A | 0.009 | 0.016 | -0.054 | 0.047 | 0.034 | -0.027 |
| 80.7 | A | -0.075 | -0.015 | 0.030 | -0.047 | -0.027 | 0.030 |
| 81.3 | A | -0.004 | 0.066 | -0.071 | -0.099 | -0.147 | 0.118 |
| 84.3 | A | -0.134 | -0.007 | 0.064 | -0.040 | -0.019 | 0.057 |
| 85.6 | A | 0.042 | 0.072 | -0.026 | 0.096 | 0.014 | -0.023 |
| 88.0 | A | 0.044 | -0.110 | 0.060 | 0.029 | -0.091 | 0.028 |
| 89.9 | A | 0.099 | 0.000 | -0.030 | 0.034 | 0.032 | -0.035 |
| 92.2 | A | 0.052 | 0.011 | -0.046 | -0.065 | -0.010 | 0.069 |
| 94.3 | A | 0.111 | -0.058 | -0.026 | 0.042 | -0.001 | -0.029 |
| 97.9 | A | 0.034 | -0.050 | 0.040 | -0.051 | -0.018 | 0.001 |
| 98.5 | A | -0.022 | -0.046 | 0.064 | -0.020 | -0.033 | -0.024 |
| 101.4 | A | 0.155 | -0.060 | -0.060 | 0.017 | -0.058 | -0.018 |
| 103.6 | A | -0.115 | 0.033 | 0.079 | -0.020 | 0.001 | 0.036 |
| 104.5 | A | 0.060 | -0.075 | -0.012 | 0.044 | -0.053 | -0.026 |
| 104.7 | A | 0.085 | -0.054 | -0.015 | -0.066 | 0.013 | 0.004 |
| 106.6 | A | -0.020 | -0.026 | 0.034 | 0.101 | -0.034 | -0.044 |
| 108.7 | A | -0.065 | 0.081 | -0.034 | -0.038 | 0.062 | 0.006 |
| 110.7 | A | -0.045 | -0.002 | 0.035 | -0.006 | 0.064 | -0.004 |
| 114.5 | A | -0.015 | 0.009 | -0.009 | -0.021 | 0.033 | -0.029 |
| 114.8 | A | 0.050 | -0.022 | 0.013 | 0.009 | 0.038 | -0.019 |
| 116.0 | A | -0.057 | -0.014 | 0.010 | 0.007 | -0.002 | 0.002 |
| 116.7 | A | -0.019 | 0.054 | 0.044 | 0.008 | -0.047 | -0.012 |
| 119.3 | A | -0.004 | 0.034 | 0.001 | -0.039 | 0.021 | -0.012 |
| 122.7 | A | 0.012 | -0.075 | 0.027 | -0.051 | -0.073 | -0.029 |
| 124.2 | A | 0.052 | -0.020 | -0.043 | 0.001 | 0.014 | 0.041 |
| 125.5 | A | -0.043 | -0.088 | 0.012 | 0.002 | 0.015 | 0.006 |
| 128.6 | A | 0.046 | 0.061 | -0.061 | -0.017 | 0.012 | 0.012 |
| 130.5 | A | 0.070 | -0.027 | -0.069 | 0.041 | 0.032 | -0.034 |
| 134.7 | A | 0.075 | 0.006 | -0.044 | 0.031 | 0.083 | -0.010 |
| 135.5 | A | -0.003 | 0.101 | -0.033 | 0.022 | -0.012 | 0.028 |
| 139.3 | A | -0.043 | 0.139 | -0.074 | 0.051 | -0.018 | 0.050 |
| 142.0 | A | -0.034 | 0.016 | 0.050 | -0.032 | 0.076 | -0.039 |
| 145.7 | A | 0.030 | 0.022 | 0.026 | 0.045 | -0.091 | 0.005 |
| 149.4 | A | -0.068 | 0.032 | 0.031 | -0.016 | -0.006 | -0.004 |
| 158.0 | A | 0.010 | -0.015 | -0.032 | 0.102 | -0.078 | -0.017 |
| 158.5 | A | -0.009 | 0.023 | -0.050 | -0.044 | 0.010 | -0.016 |
| 161.4 | A | -0.020 | -0.083 | 0.009 | -0.054 | -0.064 | 0.110 |
| 162.5 | A | 0.008 | -0.014 | -0.085 | 0.013 | -0.050 | -0.002 |
| 164.9 | A | -0.025 | 0.039 | 0.044 | 0.055 | 0.032 | -0.068 |
| 169.0 | A | 0.025 | 0.031 | 0.008 | -0.023 | 0.069 | -0.032 |
| 176.6 | A | -0.066 | -0.011 | 0.198 | -0.025 | -0.024 | -0.049 |
| 179.4 | A | -0.009 | -0.027 | -0.043 | -0.014 | -0.070 | -0.024 |
| 182.4 | A | -0.003 | -0.015 | 0.014 | -0.004 | -0.020 | 0.010 |
| 188.6 | A | 0.006 | -0.015 | 0.001 | -0.005 | -0.031 | 0.041 |
| 194.8 | A | -0.148 | -0.015 | 0.303 | -0.074 | -0.050 | -0.148 |
| 198.3 | A | 0.039 | -0.074 | 0.105 | 0.011 | -0.022 | -0.062 |
| 229.1 | A | -0.009 | -0.228 | 0.314 | 0.089 | 0.088 | 0.285 |
| 231.0 | A | -0.029 | 0.274 | -0.293 | 0.004 | -0.064 | -0.280 |
| 260.9 | A | -0.038 | 0.065 | 0.019 | 0.022 | -0.013 | 0.048 |
| 262.5 | A | -0.023 | 0.015 | 0.041 | -0.010 | 0.007 | -0.052 |
| 263.4 | A | 0.033 | 0.025 | -0.024 | -0.025 | 0.019 | -0.008 |
| 264.2 | A | -0.021 | -0.054 | 0.055 | -0.055 | -0.009 | 0.057 |
| 265.9 | A | -0.024 | 0.013 | 0.021 | 0.049 | -0.045 | 0.037 |
| 267.8 | A | 0.541 | -0.501 | 0.026 | 0.328 | -0.190 | -0.210 |
| 275.5 | A | -0.042 | 0.016 | -0.027 | 0.026 | 0.033 | 0.010 |
| 279.0 | A | -0.113 | -0.004 | 0.090 | -0.014 | -0.074 | -0.044 |
| 282.9 | A | 0.042 | 0.029 | 0.021 | 0.002 | 0.023 | 0.003 |
| 284.7 | A | 0.084 | -0.119 | 0.033 | 0.001 | -0.110 | 0.005 |
| 310.1 | A | 0.091 | 0.130 | 0.124 | 0.115 | 0.232 | -0.145 |
| 311.6 | A | -0.032 | 0.024 | 0.155 | 0.001 | 0.105 | -0.087 |
| 314.0 | A | 0.104 | 0.222 | 0.199 | 0.187 | 0.272 | -0.140 |
| 315.2 | A | 0.108 | 0.115 | 0.090 | 0.163 | 0.178 | -0.127 |
| 322.9 | A | 0.213 | 0.423 | 0.350 | 0.273 | 0.607 | -0.306 |
| 325.5 | A | -0.079 | -0.690 | -0.681 | -0.638 | -0.480 | 0.293 |
| 330.5 | A | 0.269 | -0.424 | -0.113 | -0.362 | -0.064 | 0.019 |
| 334.3 | A | -0.841 | 0.717 | -0.116 | 0.934 | -0.822 | 0.439 |
| 348.4 | A | 0.027 | -0.050 | 0.212 | -0.095 | 0.009 | -0.075 |
| 350.0 | A | 0.060 | 0.042 | 0.066 | -0.019 | 0.034 | -0.020 |
| 353.0 | A | 0.059 | 0.028 | 0.048 | 0.019 | 0.050 | -0.035 |
| 354.0 | A | 0.013 | 0.013 | -0.015 | 0.059 | 0.022 | -0.020 |
| 381.7 | A | 0.060 | 0.002 | -0.099 | -0.052 | 0.013 | 0.035 |
| 383.2 | A | -0.010 | -0.080 | -0.147 | 0.038 | 0.010 | 0.008 |
| 384.4 | A | 0.112 | 0.027 | -0.059 | 0.017 | 0.038 | 0.023 |
| 385.8 | A | 0.057 | -0.063 | -0.091 | -0.002 | 0.059 | -0.005 |
| 398.8 | A | 0.188 | -0.013 | -0.022 | 0.020 | 0.041 | 0.031 |
| 401.0 | A | -0.087 | -0.024 | 0.051 | -0.052 | -0.039 | -0.031 |
| 401.5 | A | -0.044 | -0.002 | 0.106 | -0.039 | 0.003 | -0.044 |
| 402.0 | A | -0.047 | -0.106 | -0.034 | 0.019 | -0.007 | -0.009 |
| 415.4 | A | -0.577 | -0.237 | 0.725 | -0.180 | -0.262 | -0.369 |
| 415.8 | A | 0.615 | 0.306 | -0.948 | 0.222 | 0.349 | 0.397 |
| 430.2 | A | 0.036 | 0.060 | -0.095 | 0.014 | 0.022 | 0.060 |
| 439.9 | A | 0.349 | -0.302 | -0.019 | 0.183 | -0.116 | -0.120 |
| 464.9 | A | 0.083 | 0.052 | -0.141 | 0.034 | 0.032 | 0.049 |
| 466.6 | A | -0.098 | -0.103 | -0.080 | 0.002 | -0.046 | -0.055 |
| 473.7 | A | 0.082 | 0.008 | 0.012 | 0.042 | -0.015 | 0.053 |
| 476.3 | A | -0.085 | -0.061 | -0.002 | -0.023 | 0.031 | -0.059 |
| 478.7 | A | 0.146 | -0.024 | 0.177 | 0.016 | 0.009 | 0.058 |
| 480.1 | A | -0.025 | -0.031 | 0.019 | 0.021 | 0.003 | -0.020 |
| 491.9 | A | 0.074 | 0.108 | -0.083 | 0.063 | 0.020 | 0.118 |
| 494.1 | A | 0.031 | -0.062 | -0.029 | -0.035 | 0.061 | -0.026 |
| 499.9 | A | -0.171 | -0.154 | -0.273 | 0.013 | 0.115 | -0.102 |
| 501.8 | A | 0.140 | 0.038 | 0.087 | -0.051 | -0.056 | 0.088 |
| 533.5 | A | 0.047 | -0.038 | 0.012 | -0.010 | 0.071 | -0.011 |
| 535.0 | A | 0.006 | 0.117 | 0.276 | 0.154 | 0.228 | -0.073 |
| 536.2 | A | 0.125 | 0.180 | 0.441 | 0.273 | 0.396 | -0.039 |
| 548.4 | A | 0.452 | -0.488 | -0.017 | 0.234 | -0.151 | -0.176 |
| 556.8 | A | 0.013 | -0.049 | 0.002 | 0.057 | 0.016 | -0.007 |
| 558.6 | A | -0.263 | 0.190 | -0.045 | -0.202 | 0.163 | 0.084 |
| 565.7 | A | 0.096 | -0.114 | -0.026 | 0.030 | -0.083 | -0.029 |
| 566.5 | A | -0.033 | -0.079 | -0.046 | 0.045 | 0.023 | 0.012 |
| 568.8 | A | -0.030 | 0.125 | -0.041 | -0.038 | 0.037 | 0.065 |
| 569.0 | A | 0.005 | -0.054 | -0.022 | -0.015 | -0.074 | -0.021 |
| 588.8 | A | 0.165 | 0.049 | 0.053 | 0.007 | -0.003 | 0.039 |
| 590.6 | A | -0.121 | -0.110 | 0.039 | -0.007 | -0.099 | -0.083 |
| 591.5 | A | -0.163 | 0.051 | -0.070 | -0.025 | 0.089 | 0.019 |
| 592.7 | A | -0.137 | -0.155 | -0.181 | 0.011 | 0.049 | 0.004 |
| 640.3 | A | 2.109 | 2.017 | 1.560 | -0.164 | -0.163 | 0.091 |
| 641.9 | A | -2.320 | -2.366 | -2.477 | 0.137 | 0.277 | 0.070 |
| 677.3 | A | 0.250 | -0.413 | -0.070 | 0.025 | -0.010 | -0.092 |
| 679.1 | A | 0.023 | 0.018 | 0.239 | 0.053 | -0.052 | -0.019 |
| 682.2 | A | 0.163 | -0.688 | -0.060 | 0.021 | -0.149 | -0.126 |
| 683.1 | A | 0.061 | -0.275 | -0.090 | -0.041 | 0.037 | 0.068 |
| 754.9 | A | -0.035 | 0.025 | 0.103 | -0.005 | 0.039 | -0.052 |
| 756.0 | A | -0.064 | 0.071 | 0.074 | -0.049 | -0.011 | 0.025 |
| 758.3 | A | 0.088 | 0.040 | -0.154 | 0.039 | 0.117 | 0.046 |
| 759.5 | A | 0.321 | 0.126 | 0.104 | 0.074 | 0.021 | 0.064 |
| 791.2 | A | 0.179 | -0.061 | -0.029 | 0.027 | 0.011 | -0.153 |
| 795.8 | A | -0.492 | 0.547 | 0.021 | 0.519 | -0.381 | 0.226 |
| 851.9 | A | 0.297 | 0.129 | -0.345 | 0.065 | 0.115 | 0.195 |
| 856.6 | A | 0.242 | 0.179 | -0.246 | 0.113 | 0.142 | 0.188 |
| 907.3 | A | -0.149 | -0.004 | 0.071 | -0.002 | -0.027 | -0.019 |
| 911.4 | A | -0.047 | -0.003 | 0.075 | 0.085 | 0.005 | -0.125 |
| 917.3 | A | 0.327 | -0.457 | 0.040 | -0.130 | -0.013 | -0.186 |
| 920.6 | A | -0.003 | 0.098 | -0.053 | -0.006 | 0.112 | -0.028 |
| 961.2 | A | -0.088 | -0.137 | 0.058 | 0.110 | -0.040 | -0.115 |
| 965.9 | A | -0.149 | -0.013 | 0.163 | -0.047 | -0.022 | -0.036 |
| 967.6 | A | 0.022 | 0.086 | -0.160 | 0.025 | 0.098 | -0.013 |
| 969.9 | A | -0.366 | -0.056 | -0.129 | -0.034 | 0.109 | -0.117 |
| 981.8 | A | -0.029 | -0.017 | 0.117 | -0.009 | -0.045 | -0.003 |
| 995.8 | A | 0.357 | -0.421 | -0.082 | 0.273 | -0.153 | -0.187 |
| 1066.9 | A | -0.855 | -0.063 | 0.833 | -0.219 | -0.233 | -0.195 |
| 1085.3 | A | 0.305 | -0.124 | 0.252 | 0.020 | -0.265 | 0.060 |
| 1088.2 | A | -0.093 | 0.138 | 0.826 | 0.575 | -0.444 | -0.112 |
| 1089.7 | A | 0.150 | -0.137 | 0.203 | 0.247 | -0.285 | -0.100 |
| 1094.2 | A | -0.191 | 0.370 | 0.296 | -0.284 | 0.114 | 0.205 |
| 1102.2 | A | 1.398 | -1.547 | -0.046 | 0.835 | -0.520 | -0.709 |
| 1117.0 | A | 1.390 | 0.008 | 0.878 | -0.153 | 0.032 | 0.018 |
| 1121.4 | A | 0.542 | 0.133 | 1.173 | -0.294 | -0.022 | -0.025 |
| 1122.5 | A | 0.735 | -0.542 | -0.015 | 0.296 | -0.072 | -0.210 |
| 1124.0 | A | 0.117 | 0.276 | 0.065 | 0.012 | 0.220 | -0.009 |
| 1138.5 | A | 3.787 | 3.270 | 3.437 | -0.033 | 0.049 | 0.369 |
| 1141.6 | A | -2.744 | -2.962 | -3.387 | -0.069 | 0.058 | -0.132 |
| 1240.3 | A | -0.003 | -0.248 | 0.409 | -0.018 | -0.698 | -0.077 |
| 1249.2 | A | -0.715 | 0.251 | 0.848 | -0.008 | -0.027 | -0.715 |
| 1253.0 | A | -0.831 | 0.480 | 0.194 | 0.535 | -0.614 | 0.111 |
| 1256.5 | A | -0.185 | -0.462 | 0.431 | -0.457 | -0.252 | 0.100 |
| 1258.0 | A | -0.310 | -0.679 | 0.875 | -0.711 | -0.173 | -0.380 |
| 1262.2 | A | -0.113 | 0.073 | 0.361 | 0.119 | 0.046 | -0.403 |
| 1264.7 | A | 0.330 | 0.072 | -0.521 | 0.103 | 0.073 | 0.123 |
| 1267.4 | A | 0.075 | -0.337 | -0.233 | 0.454 | -0.471 | 0.264 |
| 1269.8 | A | 0.076 | -0.296 | -0.143 | -0.706 | 0.331 | -0.110 |
| 1273.8 | A | 0.362 | -0.085 | -0.088 | -0.143 | 0.250 | -0.088 |
| 1275.5 | A | -0.262 | 0.164 | 0.227 | 0.984 | -0.700 | -0.190 |
| 1284.2 | A | 0.263 | -0.418 | -0.457 | -0.319 | 0.010 | -0.074 |

#### The lines of a powder

A powder sees only a tensor's mean a and its anisotropy γ, summed in squares over any partners. The activity, here for each primitive cell, is 45a² + 7γ², and the depolarisation ratio is 3γ²/(45a² + 4γ²), which is 0.75 unless the mode keeps the whole symmetry. For the strongest line, at 1138 cm⁻¹ (A), a² = 12.2374 and γ² = 0.6274 Å⁴/amu, so 45a² + 7γ² = 555.07. A line's area is the activity times (ν₀ − ν)⁴ (n + 1)/ν, where ν₀ is the laser's 18,797 cm⁻¹ and n is the mode's occupation, here 0.004 at 300 K. These modes include polar ones. Light that is sent straight back makes a wave along its own path, whose field mixes those modes and moves some of their scattering to other frequencies. So the waves were found for 300 directions, and each one's scattering was shared among the modes that it is made of, with a weight of 1/(1 + (Δ/15 cm⁻¹)⁴) for its distance Δ from each. That usually lowers a polar line's activity, and mixing can raise it. The depolarisation ratios are those of the plain tensors. For this line the activity that is seen becomes 554.76. As the share of the light that is sent straight back, this line's is 29.9 × 10⁻⁹ per cm and steradian.

| cm⁻¹ | Symmetry | a² | γ² | Activity (Å⁴/amu) | Activity seen | Depolarisation | Area (strongest = 100) | Kinetic energy and motion |
| --- | --- | --- | --- | --- | --- | --- | --- | --- |
| 33.0 | A | 0 | 0.0175 | 0.124 | 0.124 | 0.73 | 6.7 | Tl 70%, O 16% |
| 33.5 | A | 0.0002 | 0.0166 | 0.126 | 0.124 | 0.65 | 6.5 | Tl 50%, O 24% |
| 38.5 | A | 0.0002 | 0.0257 | 0.188 | 0.153 | 0.69 | 6.1 | Tl 84% |
| 39.5 | A | 0.0005 | 0.0289 | 0.223 | 0.238 | 0.64 | 9.1 | Tl 69% |
| 40.7 | A | 0.0002 | 0.0227 | 0.168 | 0.164 | 0.68 | 5.9 | Tl 58%, O 17%, Rb 15% |
| 42.0 | A | 0.0006 | 0.0262 | 0.209 | 0.220 | 0.60 | 7.4 | Tl 84% |
| 43.2 | A | 0.0006 | 0.0379 | 0.293 | 0.310 | 0.63 | 9.9 | Tl 64%, O 16% |
| 44.6 | A | 0 | 0.0226 | 0.160 | 0.157 | 0.73 | 4.8 | Tl 58%, Rb 18% |
| 48.2 | A | 0 | 0.0242 | 0.169 | 0.231 | 0.75 | 6.1 | Tl 63%, O 15% |
| 49.6 | A | 0 | 0.0152 | 0.106 | 0.127 | 0.75 | 3.1 | Tl 53%, O 19%, Rb 16% |
| 51.7 | A | 0.0006 | 0.0650 | 0.481 | 0.365 | 0.68 | 8.3 | Tl 66% |
| 52.9 | A | 0.0001 | 0.0376 | 0.268 | 0.298 | 0.73 | 6.5 | Tl 74% |
| 55.2 | A | 0.0002 | 0.0536 | 0.383 | 0.363 | 0.72 | 7.3 | Tl 37%, Rb 27%, O 21% |
| 58.5 | A | 0 | 0.0287 | 0.201 | 0.190 | 0.75 | 3.4 | Tl 41%, Rb 30%, O 17% |
| 59.3 | A | 0.0001 | 0.0324 | 0.233 | 0.218 | 0.72 | 3.8 | Tl 47%, O 21%, Rb 19% |
| 62.4 | A | 0 | 0.0033 | 0.0245 | 0.0274 | 0.68 | 0.4 | Rb 34%, O 34%, P 17% |
| 64.8 | A | 0.0012 | 0.149 | 1.09 | 1.06 | 0.69 | 15.8 | O 38%, Tl 25%, K 16% |
| 67.9 | A | 0.0002 | 0.0598 | 0.429 | 0.396 | 0.72 | 5.4 | Rb 31%, O 28%, Tl 23% |
| 69.6 | A | 0 | 0.0704 | 0.493 | 0.500 | 0.75 | 6.5 | O 38%, Rb 29% |
| 71.5 | A | 0.0001 | 0.0329 | 0.235 | 0.236 | 0.73 | 2.9 | Rb 35%, O 35%, P 16% |
| 73.1 | A | 0.0001 | 0.0397 | 0.280 | 0.294 | 0.74 | 3.5 | Rb 49%, O 31% |
| 74.6 | A | 0.0003 | 0.0470 | 0.344 | 0.332 | 0.70 | 3.8 | O 36%, Rb 34%, P 19% |
| 77.8 | A | 0.0004 | 0.0081 | 0.0739 | 0.0721 | 0.49 | 0.8 | O 39%, Rb 30%, P 18% |
| 80.1 | A | 0.0001 | 0.0166 | 0.120 | 0.112 | 0.71 | 1.1 | Rb 38%, O 35% |
| 80.7 | A | 0.0004 | 0.0199 | 0.157 | 0.328 | 0.61 | 3.3 | Rb 43%, O 34% |
| 81.3 | A | 0 | 0.150 | 1.05 | 0.890 | 0.75 | 8.7 | O 34%, Rb 30% |
| 84.3 | A | 0.0007 | 0.0455 | 0.349 | 0.335 | 0.64 | 3.1 | O 51%, P 18% |
| 85.6 | A | 0.0009 | 0.0376 | 0.303 | 0.295 | 0.59 | 2.6 | O 43%, P 18%, Rb 18% |
| 88.0 | A | 0 | 0.0565 | 0.396 | 0.395 | 0.75 | 3.4 | O 43%, Rb 28% |
| 89.9 | A | 0.0005 | 0.0236 | 0.189 | 0.162 | 0.60 | 1.3 | O 36%, Rb 35% |
| 92.2 | A | 0 | 0.0346 | 0.244 | 0.252 | 0.74 | 2.0 | O 44%, Rb 27% |
| 94.3 | A | 0.0001 | 0.0321 | 0.228 | 0.280 | 0.73 | 2.1 | Rb 38%, O 33%, K 15% |
| 97.9 | A | 0.0001 | 0.0166 | 0.119 | 0.126 | 0.72 | 0.9 | Rb 36%, O 28%, K 22% |
| 98.5 | A | 0 | 0.0162 | 0.113 | 0.142 | 0.75 | 1.0 | K 38%, Rb 29%, O 23% |
| 101.4 | A | 0.0001 | 0.0582 | 0.414 | 0.312 | 0.73 | 2.1 | O 43%, Rb 29% |
| 103.6 | A | 0 | 0.0357 | 0.250 | 0.176 | 0.75 | 1.1 | Rb 36%, O 29%, K 23% |
| 104.5 | A | 0.0001 | 0.0300 | 0.214 | 0.256 | 0.73 | 1.6 | O 35%, Rb 31%, P 17% |
| 104.7 | A | 0 | 0.0292 | 0.205 | 0.231 | 0.74 | 1.4 | O 37%, Rb 23%, K 20% |
| 106.6 | A | 0 | 0.0436 | 0.306 | 0.248 | 0.75 | 1.5 | O 36%, K 32%, P 17% |
| 108.7 | A | 0 | 0.0337 | 0.237 | 0.261 | 0.74 | 1.5 | O 36%, K 31%, Rb 17% |
| 110.7 | A | 0 | 0.0172 | 0.121 | 0.128 | 0.74 | 0.7 | Rb 32%, O 30%, K 25% |
| 114.5 | A | 0 | 0.0075 | 0.0541 | 0.0583 | 0.72 | 0.3 | O 38%, Rb 29%, P 15% |
| 114.8 | A | 0.0002 | 0.0096 | 0.0753 | 0.0780 | 0.61 | 0.4 | O 42%, Rb 20%, K 18% |
| 116.0 | A | 0.0004 | 0.0036 | 0.0438 | 0.0836 | 0.32 | 0.4 | K 42%, O 33% |
| 116.7 | A | 0.0007 | 0.0121 | 0.116 | 0.0997 | 0.46 | 0.5 | K 44%, O 30% |
| 119.3 | A | 0.0001 | 0.0077 | 0.0586 | 0.0926 | 0.65 | 0.5 | K 39%, O 28%, Rb 20% |
| 122.7 | A | 0.0001 | 0.0351 | 0.252 | 0.181 | 0.72 | 0.8 | K 53%, O 27% |
| 124.2 | A | 0 | 0.0130 | 0.0914 | 0.118 | 0.74 | 0.5 | K 48%, O 31% |
| 125.5 | A | 0.0016 | 0.0085 | 0.129 | 0.103 | 0.24 | 0.5 | O 46%, K 24%, P 20% |
| 128.6 | A | 0.0002 | 0.0150 | 0.116 | 0.144 | 0.64 | 0.6 | K 40%, O 35% |
| 130.5 | A | 0.0001 | 0.0267 | 0.190 | 0.179 | 0.73 | 0.8 | K 46%, O 33% |
| 134.7 | A | 0.0002 | 0.0344 | 0.248 | 0.181 | 0.71 | 0.7 | K 56%, O 29% |
| 135.5 | A | 0.0005 | 0.0191 | 0.154 | 0.208 | 0.59 | 0.8 | K 45%, O 37% |
| 139.3 | A | 0.0001 | 0.0563 | 0.396 | 0.277 | 0.74 | 1.0 | K 43%, O 39% |
| 142.0 | A | 0.0001 | 0.0304 | 0.218 | 0.229 | 0.72 | 0.8 | K 44%, O 38% |
| 145.7 | A | 0.0007 | 0.0309 | 0.247 | 0.236 | 0.60 | 0.8 | K 44%, O 42% |
| 149.4 | A | 0 | 0.0107 | 0.0753 | 0.122 | 0.75 | 0.4 | K 46%, O 39% |
| 158.0 | A | 0.0002 | 0.0517 | 0.369 | 0.337 | 0.73 | 1.0 | O 63%, K 28% |
| 158.5 | A | 0.0001 | 0.0110 | 0.0837 | 0.138 | 0.65 | 0.4 | O 76% |
| 161.4 | A | 0.0010 | 0.0636 | 0.490 | 0.271 | 0.64 | 0.8 | O 79% |
| 162.5 | A | 0.0009 | 0.0150 | 0.147 | 0.187 | 0.44 | 0.5 | O 78% |
| 164.9 | A | 0.0004 | 0.0304 | 0.229 | 0.232 | 0.66 | 0.7 | O 82% |
| 169.0 | A | 0.0004 | 0.0193 | 0.155 | 0.232 | 0.60 | 0.6 | O 82% |
| 176.6 | A | 0.0016 | 0.0693 | 0.558 | 0.549 | 0.59 | 1.4 | O 91% |
| 179.4 | A | 0.0007 | 0.0181 | 0.157 | 0.157 | 0.53 | 0.4 | O 91% |
| 182.4 | A | 0 | 0.0022 | 0.0156 | 0.0223 | 0.74 | 0.1 | O 89% |
| 188.6 | A | 0 | 0.0084 | 0.0591 | 0.0610 | 0.74 | 0.1 | O 89% |
| 194.8 | A | 0.0022 | 0.250 | 1.85 | 1.91 | 0.68 | 4.1 | O 95% |
| 198.3 | A | 0.0005 | 0.0379 | 0.290 | 0.238 | 0.65 | 0.5 | O 95% |
| 229.1 | A | 0.0007 | 0.514 | 3.63 | 3.61 | 0.74 | 5.9 | O 91% |
| 231.0 | A | 0.0003 | 0.489 | 3.43 | 3.46 | 0.75 | 5.6 | O 92% |
| 260.9 | A | 0.0002 | 0.0167 | 0.128 | 0.127 | 0.65 | 0.2 | O 86% |
| 262.5 | A | 0.0001 | 0.0116 | 0.0866 | 0.0831 | 0.67 | 0.1 | O 85% |
| 263.4 | A | 0.0001 | 0.0060 | 0.0475 | 0.0479 | 0.61 | 0.1 | O 87% |
| 264.2 | A | 0 | 0.0283 | 0.200 | 0.197 | 0.74 | 0.3 | O 90% |
| 265.9 | A | 0 | 0.0191 | 0.134 | 0.137 | 0.75 | 0.2 | O 93% |
| 267.8 | A | 0.0005 | 1.38 | 9.68 | 9.68 | 0.75 | 12.4 | O 99% |
| 275.5 | A | 0.0003 | 0.0083 | 0.0718 | 0.0715 | 0.53 | 0.1 | O 92% |
| 279.0 | A | 0.0001 | 0.0539 | 0.381 | 0.385 | 0.74 | 0.5 | O 92% |
| 282.9 | A | 0.0009 | 0.0019 | 0.0552 | 0.0567 | 0.12 | 0.1 | O 93% |
| 284.7 | A | 0 | 0.0699 | 0.489 | 0.484 | 0.75 | 0.6 | O 93% |
| 310.1 | A | 0.0132 | 0.266 | 2.45 | 2.48 | 0.48 | 2.5 | O 87% |
| 311.6 | A | 0.0024 | 0.0834 | 0.691 | 0.686 | 0.57 | 0.7 | O 87% |
| 314.0 | A | 0.0306 | 0.398 | 4.16 | 4.20 | 0.40 | 4.2 | O 87% |
| 315.2 | A | 0.0109 | 0.224 | 2.06 | 1.98 | 0.48 | 2.0 | O 87% |
| 322.9 | A | 0.108 | 1.64 | 16.4 | 16.6 | 0.43 | 15.9 | O 87% |
| 325.5 | A | 0.234 | 2.54 | 28.3 | 28.5 | 0.37 | 27.1 | O 87% |
| 330.5 | A | 0.0080 | 0.767 | 5.73 | 12.4 | 0.67 | 11.5 | O 89% |
| 334.3 | A | 0.0064 | 7.05 | 49.6 | 42.4 | 0.74 | 38.8 | O 89% |
| 348.4 | A | 0.0040 | 0.0980 | 0.865 | 0.871 | 0.52 | 0.7 | O 85%, P 15% |
| 350.0 | A | 0.0032 | 0.0062 | 0.186 | 0.178 | 0.11 | 0.2 | O 86% |
| 353.0 | A | 0.0020 | 0.0129 | 0.182 | 0.182 | 0.27 | 0.2 | O 84%, P 16% |
| 354.0 | A | 0 | 0.0137 | 0.0967 | 0.0983 | 0.74 | 0.1 | O 84%, P 16% |
| 381.7 | A | 0.0002 | 0.0318 | 0.230 | 0.230 | 0.71 | 0.2 | O 77%, P 22% |
| 383.2 | A | 0.0062 | 0.0188 | 0.412 | 0.413 | 0.16 | 0.3 | O 77%, P 22% |
| 384.4 | A | 0.0007 | 0.0288 | 0.233 | 0.233 | 0.59 | 0.2 | O 77%, P 23% |
| 385.8 | A | 0.0010 | 0.0289 | 0.249 | 0.249 | 0.53 | 0.2 | O 78%, P 22% |
| 398.8 | A | 0.0026 | 0.0514 | 0.477 | 0.479 | 0.48 | 0.3 | O 89% |
| 401.0 | A | 0.0004 | 0.0300 | 0.228 | 0.219 | 0.65 | 0.2 | O 89% |
| 401.5 | A | 0.0004 | 0.0284 | 0.217 | 0.231 | 0.65 | 0.2 | O 89% |
| 402.0 | A | 0.0039 | 0.0059 | 0.217 | 0.217 | 0.09 | 0.2 | O 90% |
| 415.4 | A | 0.0009 | 2.08 | 14.6 | 13.5 | 0.75 | 9.0 | O 64%, P 35% |
| 415.8 | A | 0.0001 | 3.04 | 21.3 | 22.5 | 0.75 | 15.0 | O 65%, P 35% |
| 430.2 | A | 0 | 0.0338 | 0.237 | 0.402 | 0.75 | 0.3 | O 93% |
| 439.9 | A | 0.0001 | 0.503 | 3.52 | 3.24 | 0.75 | 2.0 | O 96% |
| 464.9 | A | 0 | 0.0578 | 0.405 | 0.433 | 0.75 | 0.2 | P 50%, O 50% |
| 466.6 | A | 0.0088 | 0.0159 | 0.505 | 0.180 | 0.10 | 0.1 | O 50%, P 50% |
| 473.7 | A | 0.0011 | 0.0195 | 0.188 | 0.224 | 0.45 | 0.1 | O 66%, P 34% |
| 476.3 | A | 0.0024 | 0.0205 | 0.252 | 0.265 | 0.32 | 0.1 | O 67%, P 33% |
| 478.7 | A | 0.0099 | 0.0461 | 0.770 | 0.777 | 0.22 | 0.4 | O 67%, P 32% |
| 480.1 | A | 0.0002 | 0.0047 | 0.0400 | 0.0436 | 0.55 | 0.0 | O 66%, P 34% |
| 491.9 | A | 0.0011 | 0.0859 | 0.650 | 0.648 | 0.66 | 0.3 | O 60%, P 40% |
| 494.1 | A | 0.0004 | 0.0238 | 0.185 | 0.186 | 0.63 | 0.1 | O 62%, P 38% |
| 499.9 | A | 0.0398 | 0.0839 | 2.38 | 2.35 | 0.12 | 1.2 | O 61%, P 38% |
| 501.8 | A | 0.0078 | 0.0484 | 0.689 | 0.646 | 0.27 | 0.3 | O 63%, P 37% |
| 533.5 | A | 0 | 0.0216 | 0.153 | 0.733 | 0.73 | 0.3 | O 78%, P 22% |
| 535.0 | A | 0.0177 | 0.298 | 2.88 | 2.56 | 0.45 | 1.2 | O 86% |
| 536.2 | A | 0.0617 | 0.785 | 8.27 | 8.23 | 0.40 | 3.9 | O 87% |
| 548.4 | A | 0.0003 | 0.989 | 6.94 | 6.40 | 0.75 | 2.9 | O 76%, P 24% |
| 556.8 | A | 0.0001 | 0.0140 | 0.104 | 0.320 | 0.68 | 0.1 | O 64%, P 36% |
| 558.6 | A | 0.0016 | 0.377 | 2.71 | 2.48 | 0.72 | 1.1 | O 66%, P 34% |
| 565.7 | A | 0.0002 | 0.0596 | 0.427 | 0.415 | 0.72 | 0.2 | O 85% |
| 566.5 | A | 0.0028 | 0.0096 | 0.191 | 0.194 | 0.18 | 0.1 | O 85% |
| 568.8 | A | 0.0003 | 0.0469 | 0.343 | 0.345 | 0.70 | 0.2 | O 84%, P 16% |
| 569.0 | A | 0.0006 | 0.0210 | 0.173 | 0.176 | 0.57 | 0.1 | O 84%, P 16% |
| 588.8 | A | 0.0079 | 0.0178 | 0.480 | 0.483 | 0.12 | 0.2 | O 77%, P 23% |
| 590.6 | A | 0.0041 | 0.0746 | 0.707 | 0.703 | 0.46 | 0.3 | O 77%, P 23% |
| 591.5 | A | 0.0037 | 0.0612 | 0.594 | 0.598 | 0.45 | 0.2 | O 77%, P 23% |
| 592.7 | A | 0.0248 | 0.0090 | 1.18 | 1.17 | 0.02 | 0.5 | O 77%, P 23% |
| 640.3 | A | 3.59 | 0.444 | 165 | 165 | 0.01 | 61.7 | O 62%, P 38% |
| 641.9 | A | 5.70 | 0.321 | 259 | 259 | 0.00 | 96.4 | O 62%, P 38% |
| 677.3 | A | 0.0061 | 0.357 | 2.77 | 2.78 | 0.63 | 1.0 | O 53%, P 47% |
| 679.1 | A | 0.0087 | 0.0651 | 0.848 | 0.842 | 0.30 | 0.3 | O 53%, P 47% |
| 682.2 | A | 0.0381 | 0.700 | 6.61 | 6.65 | 0.47 | 2.3 | O 54%, P 46% |
| 683.1 | A | 0.0103 | 0.108 | 1.22 | 1.20 | 0.36 | 0.4 | O 54%, P 46% |
| 754.9 | A | 0.0010 | 0.0271 | 0.233 | 0.236 | 0.53 | 0.1 | P 56%, O 44%; stretches P–O |
| 756.0 | A | 0.0007 | 0.0278 | 0.227 | 0.229 | 0.58 | 0.1 | P 55%, O 45%; stretches P–O |
| 758.3 | A | 0.0001 | 0.101 | 0.713 | 0.743 | 0.74 | 0.2 | P 55%, O 45%; stretches P–O |
| 759.5 | A | 0.0337 | 0.0733 | 2.03 | 2.01 | 0.12 | 0.6 | P 55%, O 45%; stretches P–O |
| 791.2 | A | 0.0009 | 0.123 | 0.903 | 1.97 | 0.69 | 0.6 | P 61%, O 39%; stretches P–O |
| 795.8 | A | 0.0006 | 2.21 | 15.5 | 14.2 | 0.75 | 4.0 | P 60%, O 40%; stretches P–O |
| 851.9 | A | 0.0007 | 0.500 | 3.53 | 4.02 | 0.74 | 1.0 | O 89%; stretches P–O |
| 856.6 | A | 0.0034 | 0.416 | 3.06 | 2.43 | 0.69 | 0.6 | O 89%; stretches P–O |
| 907.3 | A | 0.0008 | 0.0407 | 0.319 | 0.356 | 0.62 | 0.1 | O 83%, P 17%; stretches P–O |
| 911.4 | A | 0.0001 | 0.0799 | 0.563 | 0.576 | 0.74 | 0.1 | O 83%, P 17%; stretches P–O |
| 917.3 | A | 0.0009 | 0.626 | 4.43 | 4.31 | 0.74 | 1.0 | O 82%, P 17%; stretches P–O |
| 920.6 | A | 0.0002 | 0.0577 | 0.413 | 0.447 | 0.72 | 0.1 | O 82%, P 18%; stretches P–O |
| 961.2 | A | 0.0031 | 0.111 | 0.919 | 1.12 | 0.57 | 0.2 | O 84%, P 16%; stretches P–O |
| 965.9 | A | 0 | 0.0856 | 0.599 | 0.447 | 0.75 | 0.1 | O 84%, P 16%; stretches P–O |
| 967.6 | A | 0.0003 | 0.0801 | 0.575 | 0.618 | 0.72 | 0.1 | O 85%, P 15%; stretches P–O |
| 969.9 | A | 0.0338 | 0.159 | 2.64 | 2.42 | 0.22 | 0.5 | O 85%, P 15%; stretches P–O |
| 981.8 | A | 0.0006 | 0.0263 | 0.209 | 0.471 | 0.61 | 0.1 | O 89%; stretches P–O |
| 995.8 | A | 0.0024 | 0.855 | 6.09 | 5.41 | 0.73 | 1.2 | O 95%; stretches P–O |
| 1066.9 | A | 0.0008 | 2.56 | 18.0 | 9.86 | 0.75 | 1.9 | O 77%, P 23%; stretches P–O |
| 1085.3 | A | 0.0208 | 0.387 | 3.65 | 5.73 | 0.47 | 1.1 | O 76%, P 24%; stretches P–O |
| 1088.2 | A | 0.0843 | 2.31 | 19.9 | 19.9 | 0.53 | 3.8 | O 77%, P 23%; stretches P–O |
| 1089.7 | A | 0.0052 | 0.558 | 4.14 | 4.89 | 0.68 | 0.9 | O 76%, P 24%; stretches P–O |
| 1094.2 | A | 0.0250 | 0.686 | 5.93 | 7.10 | 0.53 | 1.3 | O 75%, P 25%; stretches P–O |
| 1102.2 | A | 0.0042 | 10.9 | 76.6 | 68.4 | 0.75 | 12.9 | O 70%, P 30%; stretches P–O |
| 1117.0 | A | 0.575 | 1.54 | 36.7 | 36.7 | 0.14 | 6.8 | O 73%, P 27%; stretches P–O |
| 1121.4 | A | 0.379 | 1.09 | 24.7 | 24.5 | 0.15 | 4.5 | O 73%, P 27%; stretches P–O |
| 1122.5 | A | 0.0035 | 1.65 | 11.7 | 11.2 | 0.73 | 2.1 | O 73%, P 27%; stretches P–O |
| 1124.0 | A | 0.0232 | 0.183 | 2.32 | 2.38 | 0.31 | 0.4 | O 73%, P 27%; stretches P–O |
| 1138.5 | A | 12.2 | 0.627 | 555 | 555 | 0.00 | 100.0 | O 70%, P 30%; stretches P–O |
| 1141.6 | A | 9.19 | 0.398 | 416 | 417 | 0.00 | 74.9 | O 70%, P 30%; stretches P–O |
| 1240.3 | A | 0.0028 | 1.81 | 12.8 | 12.9 | 0.74 | 2.1 | O 54%, P 46%; stretches P–O |
| 1249.2 | A | 0.0164 | 3.40 | 24.6 | 21.5 | 0.71 | 3.4 | O 54%, P 46%; stretches P–O |
| 1253.0 | A | 0.0027 | 3.45 | 24.3 | 24.7 | 0.74 | 3.9 | O 54%, P 46%; stretches P–O |
| 1256.5 | A | 0.0052 | 1.47 | 10.5 | 7.00 | 0.72 | 1.1 | O 54%, P 46%; stretches P–O |
| 1258.0 | A | 0.0014 | 4.02 | 28.2 | 29.8 | 0.75 | 4.7 | O 54%, P 46%; stretches P–O |
| 1262.2 | A | 0.0114 | 0.708 | 5.47 | 5.78 | 0.63 | 0.9 | O 53%, P 47%; stretches P–O |
| 1264.7 | A | 0.0016 | 0.663 | 4.71 | 5.16 | 0.73 | 0.8 | O 54%, P 46%; stretches P–O |
| 1267.4 | A | 0.0272 | 1.63 | 12.6 | 8.63 | 0.63 | 1.4 | O 53%, P 47%; stretches P–O |
| 1269.8 | A | 0.0147 | 1.97 | 14.4 | 16.3 | 0.69 | 2.5 | O 53%, P 47%; stretches P–O |
| 1273.8 | A | 0.0040 | 0.472 | 3.48 | 7.71 | 0.68 | 1.2 | O 53%, P 47%; stretches P–O |
| 1275.5 | A | 0.0019 | 4.70 | 33.0 | 27.5 | 0.75 | 4.3 | O 53%, P 47%; stretches P–O |
| 1284.2 | A | 0.0416 | 0.815 | 7.58 | 7.81 | 0.48 | 1.2 | O 53%, P 47%; stretches P–O |

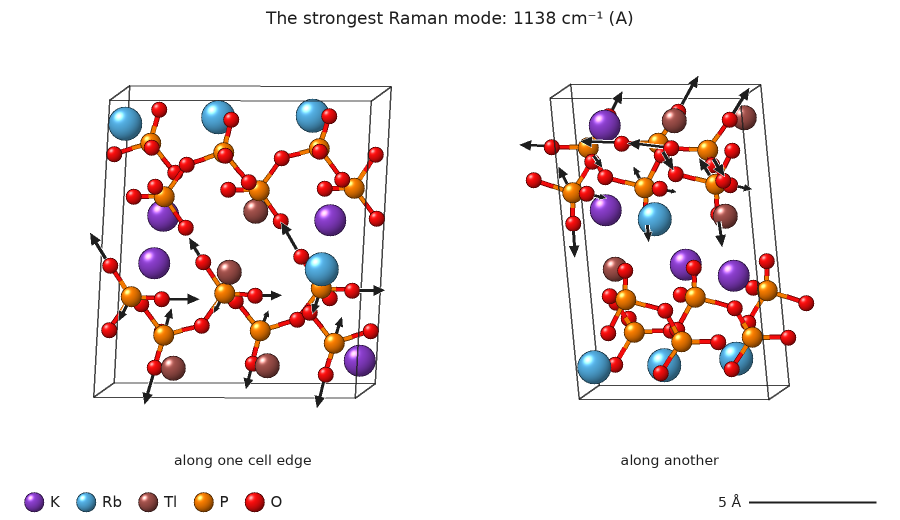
The strongest Raman mode of ordering F1-287 (P1), at 1138 cm⁻¹ (A). Its kinetic energy and motion: O 70%, P 30%; stretches P–O. The arrows give the atoms' displacements, much enlarged and seen along two edges of the cell. Those under 15% of the largest are left out.

With each line a Lorentzian of 6 cm⁻¹, an assumed width, the spectrum's peaks are as follows, in % of the tallest.

| cm⁻¹ | Height |
| --- | --- |
| 34 | 14.0 |
| 42 | 25.0 |
| 52 | 19.2 |
| 65 | 18.0 |
| 81 | 13.5 |
| 104 | 5.8 |
| 124 | 2.2 |
| 129 | 2.0 |
| 135 | 2.1 |
| 139 | 2.0 |
| 161 | 1.9 |
| 177 | 1.5 |
| 195 | 3.1 |
| 230 | 7.2 |
| 268 | 8.8 |
| 284 | 1.2 |
| 315 | 8.2 |
| 325 | 29.6 |
| 334 | 32.0 |
| 384 | 0.9 |
| 416 | 16.2 |
| 440 | 1.7 |
| 465 | 0.4 |
| 478 | 0.6 |
| 500 | 1.2 |
| 536 | 3.7 |
| 548 | 2.4 |
| 558 | 1.3 |
| 566 | 0.7 |
| 592 | 1.1 |
| 641 | 100.0 |
| 682 | 2.7 |
| 759 | 0.7 |
| 796 | 2.9 |
| 852 | 0.9 |
| 917 | 0.8 |
| 962 | 0.3 |
| 970 | 0.5 |
| 982 | 0.2 |
| 996 | 0.9 |
| 1067 | 1.7 |
| 1088 | 4.5 |
| 1102 | 10.0 |
| 1118 | 8.5 |
| 1122 | 9.2 |
| 1139 | 94.5 |
| 1240 | 2.1 |
| 1253 | 5.1 |
| 1258 | 5.5 |
| 1270 | 3.9 |
| 1275 | 4.5 |
| 1284 | 1.5 |

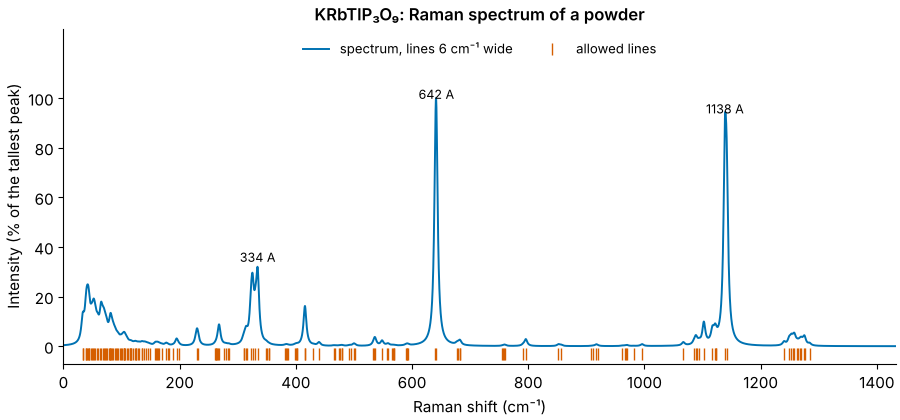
The Stokes Raman spectrum of a powder of ordering F1-287 (P1), for a laser at 532 nm and 300 K, with resonance left out, with an assumed width of 6 cm⁻¹. The ticks mark every real line that symmetry allows.

#### Error bars

The program's estimate of 0.174 Å² is 2% of the largest slope, 9.25 Å². An area goes as a slope's square, so the strongest lines' areas are within about 4%, and weak lines' less well.

The error bars are numerical, and rounded up. They leave out the functional's own error, which is usually the larger, and all effects of temperature.

### Ordering F1-2576 (P1)

#### The Raman tensors

A vibration scatters light if it changes the polarisability. The modes are from r²SCAN+rVV10. Third-order perturbation theory in r²SCAN, in our DFT code, gives how a shift of each atom changes the cell's polarisability. It bounds its own error by the change between its k-meshes and by a sum rule.

It returned these slopes of the polarisability in Å², for a shift of each atom along each axis, and 0.188 Å² as its estimate of any one's error. They were then made to sum to zero over the atoms, and averaged over the symmetry.

| Atom | Shift | xx | yy | zz | yz | xz | xy |
| --- | --- | --- | --- | --- | --- | --- | --- |
| Rb1 | x | -0.0690 | 0.4010 | -0.1923 | 0.4601 | 0.4567 | -0.3632 |
| Rb1 | y | -0.4835 | 0.4055 | -0.1553 | -0.0808 | 0.4337 | 0.4800 |
| Rb1 | z | 0.5277 | -0.0853 | -0.4891 | -0.1308 | -0.2876 | 0.4300 |
| Rb2 | x | -0.2141 | 0.0872 | 0.2652 | -0.1451 | -0.0083 | 0.1268 |
| Rb2 | y | 0.2320 | -0.4320 | -0.2081 | -0.0335 | -0.4006 | 0.0155 |
| Rb2 | z | 0.0312 | 0.1944 | 0.4914 | 0.1116 | 0.2025 | -0.2163 |
| Rb3 | x | -0.3144 | 0.2917 | 0.0005 | -0.3998 | -0.4682 | 0.1127 |
| Rb3 | y | -0.1356 | -0.5711 | -0.1737 | 0.2221 | -0.1227 | -0.0785 |
| Rb3 | z | -0.4337 | 0.1628 | 0.7423 | 0.1242 | 0.2035 | -0.3807 |
| Rb4 | x | -0.3485 | 0.3713 | 0.3670 | -0.4213 | -0.3229 | 0.2813 |
| Rb4 | y | 0.1920 | -0.3859 | 0.0677 | -0.0201 | -0.3088 | 0.2091 |
| Rb4 | z | -0.0249 | -0.1891 | 0.5738 | 0.3709 | 0.1683 | -0.5689 |
| Tl1 | x | 1.1237 | -0.7889 | -0.3590 | 1.3890 | 1.4067 | -0.6589 |
| Tl1 | y | -0.7590 | 1.4615 | -0.0716 | -0.0791 | 1.4043 | -0.3453 |
| Tl1 | z | 1.3238 | -0.0554 | -1.7725 | -0.3348 | -0.9271 | 1.1279 |
| Tl2 | x | 0.4035 | 0.2308 | -0.4650 | 1.1736 | 1.0804 | -1.0094 |
| Tl2 | y | -1.1694 | 0.9278 | -0.4294 | -0.1537 | 1.0423 | 0.4314 |
| Tl2 | z | 1.0796 | -0.5162 | -2.1326 | -0.8772 | -0.9369 | 0.9960 |
| Tl3 | x | 1.8146 | -1.3171 | 0.2657 | 1.5183 | 1.4445 | -0.2598 |
| Tl3 | y | -0.2771 | 1.4659 | -0.7588 | -0.2118 | 0.9755 | -0.8670 |
| Tl3 | z | 0.5569 | 0.0464 | -2.0480 | -0.6665 | -0.4219 | 1.0113 |
| Tl4 | x | 0.0035 | -0.3218 | 0.4517 | -1.1267 | -1.5340 | 0.9876 |
| Tl4 | y | 0.9916 | -1.0614 | 0.5105 | 0.3806 | -0.8339 | -0.4159 |
| Tl4 | z | -0.8052 | 0.4302 | 1.8764 | 0.8387 | 0.7775 | -0.7813 |
| K1 | x | -0.3020 | -0.0793 | -0.2142 | -0.1924 | -0.0314 | 0.0381 |
| K1 | y | 0.4685 | -0.4349 | 0.1835 | -0.0907 | -0.4613 | -0.0213 |
| K1 | z | 0.1821 | -0.0193 | 0.2425 | -0.0135 | 0.1498 | -0.1487 |
| K2 | x | 0.2665 | 0.1030 | 0.2034 | 0.2137 | 0.0456 | -0.0021 |
| K2 | y | -0.5154 | 0.4748 | -0.0914 | 0.0518 | 0.4963 | 0.1135 |
| K2 | z | 0.0260 | -0.0506 | -0.4511 | -0.0616 | -0.1936 | 0.3198 |
| K3 | x | 0.3201 | -0.3541 | -0.1151 | 0.3538 | 0.2226 | -0.2310 |
| K3 | y | -0.2470 | 0.3555 | 0.0745 | 0.0223 | 0.4027 | -0.0901 |
| K3 | z | 0.0891 | -0.1369 | -0.1775 | -0.0970 | -0.2072 | 0.0903 |
| K4 | x | -0.0262 | -0.3577 | 0.1012 | -0.3019 | -0.2106 | 0.2202 |
| K4 | y | 0.3670 | -0.3652 | 0.0784 | -0.0302 | -0.3830 | -0.3432 |
| K4 | z | -0.2522 | 0.1750 | 0.1700 | -0.1053 | 0.1988 | -0.0924 |
| P1 | x | -2.2301 | 1.2899 | 1.1789 | -0.2299 | -0.7820 | -0.0545 |
| P1 | y | 2.0861 | -0.4964 | 2.1715 | -0.4087 | 0.9786 | -0.8015 |
| P1 | z | 0.8963 | 2.2815 | 0.9495 | -1.6439 | 0.3994 | 2.5654 |
| P2 | x | 0.5239 | 2.1092 | 0.1427 | 1.2871 | 0.6638 | 0.2939 |
| P2 | y | -0.1207 | -1.8596 | -0.0297 | -0.9382 | -0.2950 | -1.3325 |
| P2 | z | 0.3513 | -0.4613 | 0.6639 | 1.0872 | -0.9551 | 0.5008 |
| P3 | x | 0.5208 | -0.9708 | 0.7320 | -1.3730 | 0.5572 | -0.7831 |
| P3 | y | -0.3924 | -0.0170 | 0.6168 | -0.6487 | 0.4821 | -0.8864 |
| P3 | z | -0.0801 | -0.2240 | -1.6036 | 2.4236 | -1.4220 | 0.4699 |
| P4 | x | -0.4100 | 1.0408 | -1.4065 | 0.1539 | 1.3361 | -1.2287 |
| P4 | y | -1.0497 | 0.1477 | -2.5748 | 0.8454 | -0.8574 | 0.5133 |
| P4 | z | -0.2489 | 0.1580 | -1.2886 | -0.7883 | 0.8175 | 0.5076 |
| P5 | x | -1.0946 | 2.3123 | -0.4842 | 1.3948 | 0.2390 | -0.2787 |
| P5 | y | 2.6159 | 1.0245 | -0.1536 | 0.3787 | 1.4407 | -0.5100 |
| P5 | z | -0.4536 | -0.7669 | 0.4534 | -1.3234 | 0.7514 | -0.1670 |
| P6 | x | 0.7227 | -0.8200 | -1.2680 | 0.5716 | -0.3237 | 0.8766 |
| P6 | y | 0.8040 | 0.0404 | 1.7305 | -1.3604 | 1.5342 | -0.5638 |
| P6 | z | 0.7283 | -0.3368 | -0.4087 | 0.7385 | -0.1233 | -0.4534 |
| P7 | x | 1.4409 | -1.1201 | -3.4201 | -0.3376 | 1.5054 | -0.7732 |
| P7 | y | -0.3299 | 0.9114 | -0.6606 | 1.1328 | 0.0990 | -0.9826 |
| P7 | z | 0.2353 | -1.0639 | -1.0835 | 0.4878 | -0.2355 | -0.1725 |
| P8 | x | -0.6510 | -2.1490 | 0.0701 | -1.2731 | -0.7610 | -0.5443 |
| P8 | y | 0.2411 | 1.8013 | 0.0061 | 1.0362 | 0.4523 | 0.9403 |
| P8 | z | -0.1460 | 0.4661 | -0.7577 | -1.0662 | 0.6719 | 0.1237 |
| P9 | x | -0.2946 | 3.1814 | 0.4757 | 0.9860 | -0.2189 | 1.2135 |
| P9 | y | -0.8635 | 2.3136 | -0.7748 | 0.9469 | 0.4818 | 0.2689 |
| P9 | z | 0.5773 | 1.9849 | 0.1343 | -1.5150 | 0.7316 | 2.0204 |
| P10 | x | 3.1814 | -0.9207 | -0.8734 | -1.4645 | 1.6359 | -0.5380 |
| P10 | y | 2.4215 | -0.9454 | 0.1463 | -0.8525 | 0.5904 | -0.1242 |
| P10 | z | 2.8506 | -0.0168 | 1.2193 | 2.1446 | -1.5267 | 0.6307 |
| P11 | x | 0.4202 | -0.6548 | -0.9992 | -1.1459 | 0.7969 | -0.5024 |
| P11 | y | 0.4464 | 0.1684 | 2.1818 | 0.4262 | -0.4817 | -1.4494 |
| P11 | z | 0.3296 | -1.1886 | -1.0170 | 1.2034 | -1.5489 | 0.6918 |
| P12 | x | -2.4518 | 1.4035 | -2.3407 | 1.9351 | -0.6897 | 0.4536 |
| P12 | y | -2.8346 | 1.7971 | -1.0078 | 1.1223 | -0.0939 | 0.5193 |
| P12 | z | -1.9911 | 0.2661 | -2.1136 | -2.1533 | 2.6075 | -0.1680 |
| O1 | x | 3.2995 | 0.0497 | 0.8211 | 0.3102 | -0.1991 | -0.6309 |
| O1 | y | 0.5642 | 1.4836 | 0.5425 | -0.5976 | 0.3875 | 0.2936 |
| O1 | z | -0.7099 | -1.1156 | -1.2673 | 0.8193 | -0.2880 | 0.0762 |
| O2 | x | 1.7534 | 1.6875 | 1.0736 | 0.6487 | -0.0677 | 0.0304 |
| O2 | y | 0.1889 | 2.1614 | 0.8247 | -0.4423 | 0.4469 | 0.5293 |
| O2 | z | -0.7078 | -1.0970 | -1.6010 | -0.7130 | 0.5881 | 0.2028 |
| O3 | x | -2.5835 | -0.7019 | -1.3965 | -0.0007 | -0.1393 | 0.4444 |
| O3 | y | -0.6598 | -1.9237 | -0.9621 | 0.8161 | -0.8640 | -0.1108 |
| O3 | z | 0.4734 | 1.2950 | 1.7964 | -0.9018 | 0.3379 | -0.3448 |
| O4 | x | -1.4663 | -1.4480 | -0.7879 | -0.4045 | 0.1170 | 0.0500 |
| O4 | y | -0.1225 | -1.8680 | -0.2369 | 0.4241 | -0.2598 | -0.6301 |
| O4 | z | 0.2277 | 0.6273 | 1.4415 | 0.2092 | -0.6345 | -0.7182 |
| O5 | x | -3.9037 | -2.4804 | -0.9196 | -0.4622 | -1.3609 | -0.4340 |
| O5 | y | -3.9280 | -6.8993 | -1.9404 | -1.2806 | -1.0258 | -0.7135 |
| O5 | z | 0.0101 | 0.0881 | 0.2831 | -0.8167 | -0.6800 | 0.2355 |
| O6 | x | -5.5698 | -4.9539 | -2.7416 | -1.1135 | -1.0022 | -0.5847 |
| O6 | y | 0.3841 | -0.9716 | 0.0591 | -0.8604 | 0.0902 | -1.0259 |
| O6 | z | -0.0621 | -0.2954 | 0.0132 | -0.3176 | -1.1105 | 0.0602 |
| O7 | x | 2.8513 | 1.6080 | 1.6725 | -0.1298 | 0.3725 | 0.8498 |
| O7 | y | 2.1478 | 4.8371 | 2.5757 | 0.3657 | -0.1553 | 1.0563 |
| O7 | z | -0.1410 | 0.1134 | -0.3044 | 1.0827 | 0.8179 | -0.3066 |
| O8 | x | 5.1817 | 2.3819 | 5.2977 | -0.8804 | -0.9949 | 0.7433 |
| O8 | y | 0.3500 | 1.2612 | 1.1111 | 0.2448 | -0.2397 | 1.0060 |
| O8 | z | -0.0020 | 0.4380 | -0.1968 | 0.5119 | 1.5073 | -0.3635 |
| O9 | x | 0.0636 | 0.8247 | -0.1029 | -0.0020 | -1.2006 | 1.1792 |
| O9 | y | 2.2671 | 3.6175 | 1.1264 | -1.6562 | -0.0169 | 1.6795 |
| O9 | z | -3.3312 | -3.7184 | -4.2347 | 1.0155 | -0.1128 | -1.3446 |
| O10 | x | 3.0679 | 1.0546 | 1.7672 | 0.0315 | -1.3771 | 0.1438 |
| O10 | y | -0.0244 | -0.7551 | -0.3994 | -1.2647 | 0.3423 | 0.4171 |
| O10 | z | -2.5195 | -2.3569 | -4.7201 | -0.3673 | 0.7083 | -0.0869 |
| O11 | x | -0.1327 | -0.6443 | -0.4511 | -0.0978 | 1.0327 | -0.5477 |
| O11 | y | -1.2396 | -3.0438 | -2.4938 | 2.5703 | -0.9318 | 0.3844 |
| O11 | z | 1.9630 | 3.4188 | 6.2598 | -2.5444 | 1.3445 | -1.1700 |
| O12 | x | -2.8190 | -1.7186 | -2.5540 | 0.0519 | 0.8543 | 0.6459 |
| O12 | y | 0.3852 | 1.2600 | 1.1037 | 1.1447 | -0.2345 | -0.4498 |
| O12 | z | 1.9118 | 2.4007 | 5.7003 | -0.0933 | -0.0987 | -1.1511 |
| O13 | x | 2.9510 | 0.2741 | 1.4970 | -0.0484 | -0.3407 | -0.2120 |
| O13 | y | 0.6675 | 1.5722 | 0.6276 | -0.4591 | 0.5215 | 0.3320 |
| O13 | z | -1.0443 | -1.0789 | -1.1907 | 0.5110 | -0.2653 | 0.3912 |
| O14 | x | 1.4218 | 1.7083 | 1.3438 | 0.5021 | -0.2400 | 0.0758 |
| O14 | y | -0.0506 | 1.8223 | 1.0211 | -0.2648 | -0.1783 | 0.5355 |
| O14 | z | -0.4735 | -0.8417 | -1.1831 | 0.0229 | 0.3178 | 0.4483 |
| O15 | x | -3.2242 | -0.3810 | -0.4821 | -0.2479 | -0.3896 | 0.4957 |
| O15 | y | -0.4083 | -1.5461 | -0.9094 | 0.5498 | -0.5309 | -0.0758 |
| O15 | z | 0.1436 | 1.1462 | 1.9431 | -0.6776 | 0.1583 | -0.3614 |
| O16 | x | -1.6232 | -1.8526 | -0.9704 | -0.7891 | 0.0261 | -0.0926 |
| O16 | y | -0.2761 | -2.2632 | -0.7557 | 0.1774 | -0.6243 | -0.3212 |
| O16 | z | 0.6392 | 1.5440 | 1.8369 | 0.7531 | -0.5445 | -0.1149 |
| O17 | x | -2.9037 | -3.8842 | -1.2142 | -0.5990 | -0.5904 | -1.3700 |
| O17 | y | -1.5809 | -8.3610 | -1.8459 | -1.5894 | -0.2889 | -1.5433 |
| O17 | z | 0.0178 | -0.5566 | 0.1611 | -0.9493 | -0.7231 | -0.1421 |
| O18 | x | -5.2101 | -2.9723 | -2.9832 | 0.3416 | -0.2734 | -0.4287 |
| O18 | y | -0.1166 | -1.3136 | -0.4312 | -0.3785 | -0.0972 | -1.0766 |
| O18 | z | 0.0041 | -0.2028 | 0.1501 | -0.2113 | -1.2678 | 0.2042 |
| O19 | x | 2.8634 | 1.8819 | 1.0639 | 0.0082 | 0.5504 | 0.8919 |
| O19 | y | 2.3810 | 5.4028 | 2.0878 | 0.5017 | -0.0658 | 1.0934 |
| O19 | z | -0.0564 | 0.0416 | -0.2024 | 0.9608 | 0.7591 | -0.1094 |
| O20 | x | 5.3291 | 5.3968 | 2.3848 | 1.2339 | 0.8978 | 0.8621 |
| O20 | y | -0.2952 | 1.1537 | -0.1080 | 0.8351 | 0.0220 | 1.1840 |
| O20 | z | -0.0455 | 0.3434 | 0.1684 | 0.2894 | 1.0026 | -0.0890 |
| O21 | x | 0.1212 | 0.6577 | 0.4358 | 0.1033 | -1.1151 | 0.8368 |
| O21 | y | 1.4506 | 2.8993 | 1.7909 | -1.4314 | 0.0563 | 0.3833 |
| O21 | z | -1.9842 | -2.5425 | -4.3081 | 0.8202 | -0.2266 | 0.2644 |
| O22 | x | 2.6872 | 1.8167 | 2.6430 | -0.2971 | -0.7279 | -0.6674 |
| O22 | y | -0.4560 | -1.5770 | -1.0060 | -0.9861 | 0.0422 | 0.4328 |
| O22 | z | -2.0745 | -2.5926 | -5.0223 | 0.5170 | -0.1826 | 1.0441 |
| O23 | x | 0.3104 | -0.0892 | 0.4372 | -0.3083 | 0.8835 | -0.5729 |
| O23 | y | -1.6147 | -3.4408 | -2.8736 | 1.0384 | 0.1459 | 0.1363 |
| O23 | z | 1.9211 | 3.0115 | 5.9102 | 0.2024 | -0.2977 | -0.6703 |
| O24 | x | -2.8466 | -1.2764 | -1.8271 | -0.0411 | 1.2724 | 0.0609 |
| O24 | y | 0.1880 | 1.0588 | 0.4772 | 1.2057 | -0.3388 | -0.3520 |
| O24 | z | 2.0995 | 2.4003 | 4.4575 | 0.3772 | -0.6549 | -0.2542 |
| O25 | x | 2.1992 | 0.7155 | 1.0051 | 0.3068 | 0.2891 | -0.5436 |
| O25 | y | 0.5815 | 1.2718 | 0.5636 | -0.6380 | 0.3752 | 0.3246 |
| O25 | z | -0.6567 | -1.2806 | -1.5815 | 0.7656 | -0.2319 | 0.0892 |
| O26 | x | 1.6797 | 1.4954 | 1.6198 | 0.9966 | -0.5128 | -0.1465 |
| O26 | y | -0.5596 | 2.1329 | 0.6331 | -0.1790 | 0.5011 | 0.4652 |
| O26 | z | -1.3759 | -0.5975 | -1.9625 | -0.6655 | 0.8591 | 0.3825 |
| O27 | x | -2.4138 | -0.8815 | -1.1501 | -0.2729 | -0.3740 | 0.1943 |
| O27 | y | -0.6949 | -1.1680 | -0.8878 | 0.5614 | -0.6372 | 0.0575 |
| O27 | z | 0.5736 | 0.7684 | 1.7217 | -0.7749 | 0.3573 | -0.5597 |
| O28 | x | -1.6412 | -1.6937 | -0.9077 | -0.9199 | 0.3833 | 0.1635 |
| O28 | y | 0.5508 | -3.2128 | -0.1712 | -0.0973 | -0.5653 | -0.7159 |
| O28 | z | 1.2008 | 0.3525 | 1.8085 | 0.6811 | -0.8036 | -0.8292 |
| O29 | x | -3.3074 | -0.9971 | -2.0761 | 0.5083 | -0.7124 | -0.3715 |
| O29 | y | -4.3666 | -4.3511 | -4.2768 | 0.3077 | -0.2638 | -0.6593 |
| O29 | z | -0.5691 | -0.5249 | 0.3122 | -1.0137 | -1.0580 | 0.2011 |
| O30 | x | -9.5543 | -2.0847 | -2.6245 | 0.3011 | -1.7266 | 0.7108 |
| O30 | y | -0.9406 | -1.1999 | -0.5161 | -0.4042 | -0.0873 | -0.9730 |
| O30 | z | -0.6244 | 0.1328 | 0.4414 | -0.3776 | -1.2477 | 0.1048 |
| O31 | x | 2.5501 | 1.3491 | 3.1104 | -0.5564 | -0.2396 | 0.9612 |
| O31 | y | 2.2090 | 3.8679 | 5.0189 | -0.1198 | -1.0604 | 1.1565 |
| O31 | z | -0.0114 | 0.3591 | -0.6044 | 1.3121 | 1.1189 | -0.3603 |
| O32 | x | 8.5199 | 1.8636 | 4.9602 | -0.9146 | 0.7926 | -0.7178 |
| O32 | y | 0.9282 | 0.9373 | 1.1112 | 0.1706 | -0.3029 | 0.8682 |
| O32 | z | 0.4817 | -0.0442 | -1.0890 | 0.5776 | 1.5165 | -0.3487 |
| O33 | x | -0.0078 | 0.8585 | -0.1151 | 0.0331 | -1.0539 | 0.9403 |
| O33 | y | 1.9828 | 3.3361 | 1.5129 | -1.8970 | 0.0059 | 1.1856 |
| O33 | z | -2.4825 | -4.0866 | -4.4685 | 1.0142 | -0.0997 | -0.7795 |
| O34 | x | 3.8727 | 1.1069 | 2.0701 | 1.1626 | -2.1998 | -0.0435 |
| O34 | y | -0.0460 | -0.6909 | -0.7134 | -1.4756 | 0.5491 | 0.5226 |
| O34 | z | -4.2109 | -2.5840 | -5.9818 | -2.0721 | 1.9223 | 0.5930 |
| O35 | x | -0.0240 | -0.5887 | -0.4143 | -0.3468 | 1.0392 | -0.5055 |
| O35 | y | -1.8294 | -3.0510 | -3.4127 | 1.8492 | -0.5589 | 0.5607 |
| O35 | z | 1.9133 | 3.1827 | 6.8257 | -0.8994 | 0.6916 | -1.5733 |
| O36 | x | -3.8275 | -1.0502 | -1.6008 | -1.1333 | 2.2870 | 0.2125 |
| O36 | y | 0.2949 | 0.8344 | 1.0751 | 1.6026 | -0.7339 | -0.6366 |
| O36 | z | 4.1529 | 2.7979 | 6.5144 | 2.1986 | -2.3734 | -0.9566 |

Summing over the atoms with a mode's eigenvector, over the roots of the masses, gives its Raman tensor, in Å²/√amu. A degenerate mode has one for each partner.

| cm⁻¹ | Symmetry | xx | yy | zz | yz | xz | xy |
| --- | --- | --- | --- | --- | --- | --- | --- |
| 31.2 | A | -0.042 | 0.046 | 0.048 | -0.004 | -0.004 | 0.037 |
| 36.9 | A | -0.022 | 0.036 | 0.010 | -0.030 | 0.052 | -0.041 |
| 38.7 | A | 0.016 | -0.057 | 0.028 | 0.054 | -0.005 | -0.040 |
| 39.0 | A | -0.056 | 0.107 | -0.047 | -0.037 | 0.038 | -0.030 |
| 40.4 | A | 0.012 | 0.031 | -0.126 | -0.080 | -0.045 | 0.042 |
| 42.2 | A | -0.015 | -0.036 | 0.035 | -0.083 | -0.092 | 0.058 |
| 43.5 | A | -0.063 | -0.007 | 0.107 | -0.026 | 0.039 | 0.020 |
| 44.5 | A | 0.085 | -0.065 | -0.084 | -0.008 | 0.003 | 0.012 |
| 47.5 | A | -0.006 | -0.067 | 0.017 | -0.036 | -0.008 | -0.033 |
| 49.9 | A | -0.027 | -0.026 | -0.006 | 0.006 | 0.005 | -0.027 |
| 53.4 | A | -0.093 | 0.055 | 0.079 | 0.051 | 0.108 | -0.064 |
| 54.2 | A | -0.097 | 0.130 | -0.024 | -0.057 | 0.048 | -0.021 |
| 54.8 | A | -0.094 | 0.028 | 0.111 | -0.032 | -0.086 | 0.010 |
| 57.0 | A | 0.014 | 0.053 | -0.186 | -0.078 | -0.053 | 0.128 |
| 59.2 | A | 0.045 | -0.018 | -0.049 | -0.012 | -0.067 | -0.009 |
| 61.8 | A | 0.053 | -0.014 | -0.028 | 0.018 | 0.067 | -0.044 |
| 62.6 | A | 0.106 | -0.073 | -0.046 | -0.001 | -0.055 | 0.040 |
| 65.7 | A | 0.042 | -0.037 | 0.018 | 0.019 | 0.007 | -0.037 |
| 68.7 | A | -0.094 | 0.046 | 0.042 | -0.078 | -0.096 | 0.040 |
| 70.5 | A | 0.153 | -0.023 | -0.157 | -0.007 | -0.038 | 0.069 |
| 72.9 | A | 0.018 | 0.045 | -0.046 | 0.035 | 0.042 | -0.030 |
| 73.7 | A | -0.039 | 0.026 | 0.025 | 0.012 | 0.070 | 0.040 |
| 76.4 | A | -0.064 | -0.014 | 0.034 | 0.044 | 0.050 | -0.033 |
| 77.9 | A | 0.106 | -0.001 | -0.007 | -0.057 | -0.100 | 0.012 |
| 80.4 | A | 0.131 | -0.167 | -0.013 | 0.025 | -0.048 | -0.033 |
| 83.1 | A | -0.039 | 0.111 | -0.067 | 0.083 | 0.135 | -0.067 |
| 84.2 | A | -0.019 | 0.022 | -0.048 | 0.021 | -0.018 | 0.023 |
| 85.5 | A | -0.004 | 0.027 | -0.036 | -0.072 | -0.132 | 0.042 |
| 87.5 | A | 0.101 | -0.070 | -0.033 | 0.110 | 0.061 | -0.101 |
| 89.2 | A | -0.025 | 0.005 | 0.017 | 0.024 | 0.004 | -0.039 |
| 91.5 | A | 0.051 | 0.009 | -0.022 | 0.047 | -0.048 | 0.017 |
| 93.6 | A | -0.023 | 0.030 | 0.029 | -0.028 | 0.008 | 0.021 |
| 95.5 | A | 0.022 | 0.100 | -0.120 | -0.053 | 0.017 | 0.057 |
| 97.3 | A | 0.047 | -0.009 | -0.018 | 0.040 | 0.061 | -0.019 |
| 97.4 | A | 0.087 | -0.033 | -0.068 | 0.083 | -0.064 | -0.026 |
| 98.5 | A | 0.007 | -0.055 | -0.008 | 0.036 | 0.002 | -0.056 |
| 101.9 | A | -0.034 | -0.003 | 0.019 | -0.005 | 0.004 | 0.012 |
| 105.3 | A | -0.034 | -0.005 | 0.015 | 0.016 | -0.014 | -0.004 |
| 105.5 | A | -0.040 | -0.052 | 0.063 | 0.053 | -0.005 | 0.011 |
| 107.4 | A | -0.002 | 0.015 | -0.040 | 0.047 | -0.005 | 0.032 |
| 110.5 | A | -0.071 | 0.019 | 0.065 | -0.011 | 0.038 | -0.042 |
| 111.9 | A | -0.016 | 0.031 | 0.024 | 0.044 | 0.009 | -0.005 |
| 112.7 | A | -0.025 | -0.020 | 0.023 | -0.019 | -0.078 | 0.061 |
| 119.0 | A | 0.050 | 0.065 | -0.085 | 0.052 | 0.022 | -0.028 |
| 121.7 | A | 0.027 | 0.009 | -0.022 | -0.032 | -0.022 | 0.005 |
| 122.6 | A | -0.034 | 0.067 | 0.065 | 0.012 | -0.009 | 0.078 |
| 123.6 | A | -0.009 | -0.019 | 0.011 | 0.025 | -0.082 | 0.066 |
| 123.9 | A | 0.001 | -0.029 | 0.001 | -0.061 | -0.054 | -0.025 |
| 127.0 | A | -0.081 | -0.005 | 0.050 | 0.065 | 0.027 | -0.024 |
| 128.1 | A | 0.056 | -0.001 | -0.051 | 0.035 | 0.010 | 0.000 |
| 130.8 | A | -0.017 | 0.025 | -0.021 | 0.046 | 0.029 | 0.044 |
| 133.4 | A | -0.009 | 0.098 | -0.023 | 0.026 | -0.059 | 0.032 |
| 135.6 | A | -0.022 | 0.056 | -0.001 | 0.025 | 0.032 | 0.023 |
| 137.2 | A | 0.092 | -0.049 | 0.022 | 0.016 | -0.007 | -0.009 |
| 139.4 | A | -0.051 | 0.098 | -0.012 | 0.043 | 0.019 | -0.026 |
| 142.7 | A | -0.061 | 0.075 | -0.019 | -0.024 | 0.043 | 0.045 |
| 144.0 | A | -0.047 | 0.106 | -0.108 | 0.023 | 0.054 | 0.003 |
| 154.4 | A | -0.018 | -0.011 | -0.050 | 0.085 | -0.056 | -0.035 |
| 158.4 | A | -0.038 | -0.002 | -0.061 | -0.113 | 0.067 | -0.035 |
| 161.4 | A | -0.001 | -0.005 | -0.082 | 0.014 | -0.013 | 0.000 |
| 163.2 | A | -0.052 | 0.069 | 0.019 | -0.030 | 0.045 | -0.044 |
| 165.5 | A | -0.006 | 0.010 | -0.059 | 0.018 | 0.013 | -0.009 |
| 170.6 | A | -0.034 | -0.047 | -0.040 | 0.008 | -0.050 | 0.013 |
| 178.0 | A | -0.047 | 0.013 | 0.204 | 0.018 | -0.024 | -0.042 |
| 183.7 | A | 0.013 | 0.077 | -0.078 | 0.064 | -0.012 | 0.028 |
| 183.8 | A | -0.004 | -0.026 | -0.028 | 0.035 | -0.039 | 0.030 |
| 186.4 | A | 0.062 | 0.000 | -0.155 | -0.011 | 0.015 | 0.085 |
| 190.3 | A | -0.126 | 0.012 | 0.167 | -0.034 | -0.087 | -0.114 |
| 195.6 | A | 0.004 | 0.061 | -0.193 | -0.015 | 0.014 | 0.049 |
| 230.2 | A | 0.009 | 0.243 | -0.324 | -0.028 | -0.086 | -0.252 |
| 230.6 | A | -0.015 | -0.230 | 0.275 | 0.048 | 0.035 | 0.328 |
| 260.3 | A | 0.159 | -0.113 | 0.013 | 0.042 | -0.027 | -0.045 |
| 260.7 | A | -0.072 | 0.018 | 0.016 | 0.050 | -0.043 | 0.010 |
| 263.6 | A | -0.085 | 0.061 | 0.089 | 0.008 | 0.005 | -0.076 |
| 265.6 | A | -0.068 | 0.093 | 0.010 | -0.064 | 0.077 | -0.009 |
| 266.1 | A | -0.138 | 0.215 | -0.038 | -0.184 | 0.091 | 0.095 |
| 267.7 | A | 0.439 | -0.478 | -0.047 | 0.255 | -0.177 | -0.214 |
| 275.0 | A | 0.033 | -0.053 | 0.039 | -0.007 | -0.045 | -0.010 |
| 278.1 | A | 0.031 | -0.006 | -0.027 | 0.053 | 0.003 | -0.030 |
| 282.6 | A | -0.012 | -0.025 | -0.020 | -0.050 | -0.055 | 0.029 |
| 284.1 | A | -0.172 | -0.027 | -0.072 | -0.013 | 0.021 | 0.030 |
| 309.9 | A | 0.147 | 0.082 | 0.084 | 0.179 | 0.253 | -0.162 |
| 311.3 | A | 0.136 | 0.054 | 0.101 | 0.060 | 0.164 | -0.082 |
| 314.0 | A | -0.153 | -0.144 | -0.231 | -0.292 | -0.204 | 0.220 |
| 315.8 | A | 0.076 | 0.039 | 0.029 | 0.044 | 0.086 | -0.047 |
| 322.2 | A | -0.216 | -0.505 | -0.459 | -0.427 | -0.610 | 0.346 |
| 325.8 | A | -0.294 | -0.414 | -0.655 | -0.199 | -0.703 | 0.381 |
| 330.5 | A | -0.097 | 0.086 | -0.025 | -0.020 | -0.206 | 0.149 |
| 333.9 | A | 0.855 | -0.933 | -0.103 | -1.088 | 0.628 | -0.308 |
| 348.2 | A | 0.041 | 0.127 | -0.077 | 0.158 | 0.060 | 0.046 |
| 349.2 | A | 0.087 | 0.060 | -0.003 | 0.081 | 0.042 | 0.004 |
| 352.9 | A | 0.119 | -0.021 | -0.014 | -0.066 | 0.095 | 0.038 |
| 355.2 | A | -0.060 | -0.078 | -0.026 | -0.040 | -0.010 | -0.007 |
| 382.5 | A | -0.035 | 0.101 | 0.080 | 0.076 | -0.036 | -0.013 |
| 383.2 | A | -0.050 | 0.069 | 0.147 | 0.081 | -0.066 | 0.015 |
| 384.3 | A | -0.128 | -0.015 | 0.066 | 0.016 | -0.072 | 0.019 |
| 385.1 | A | -0.037 | 0.026 | 0.103 | 0.070 | -0.062 | -0.023 |
| 398.2 | A | -0.001 | -0.016 | -0.079 | 0.010 | -0.042 | 0.047 |
| 398.8 | A | -0.048 | -0.037 | 0.013 | 0.017 | 0.011 | -0.002 |
| 402.7 | A | 0.120 | 0.013 | -0.108 | 0.014 | 0.018 | 0.037 |
| 403.8 | A | -0.004 | 0.071 | -0.063 | 0.013 | 0.030 | 0.020 |
| 415.6 | A | -0.546 | -0.267 | 0.702 | -0.147 | -0.262 | -0.379 |
| 416.0 | A | -0.653 | -0.270 | 0.988 | -0.240 | -0.362 | -0.394 |
| 429.5 | A | 0.051 | -0.056 | -0.012 | 0.025 | -0.022 | -0.024 |
| 440.1 | A | -0.282 | 0.347 | -0.005 | -0.180 | 0.114 | 0.166 |
| 464.8 | A | 0.110 | 0.048 | -0.097 | 0.012 | 0.051 | 0.048 |
| 466.5 | A | 0.106 | 0.061 | 0.103 | 0.027 | 0.011 | 0.030 |
| 474.2 | A | 0.087 | -0.028 | 0.090 | -0.058 | 0.047 | -0.002 |
| 475.1 | A | 0.032 | 0.000 | -0.016 | -0.012 | 0.000 | 0.015 |
| 478.8 | A | 0.051 | 0.017 | 0.036 | 0.032 | 0.029 | 0.044 |
| 479.8 | A | -0.230 | -0.041 | -0.186 | 0.045 | -0.045 | -0.062 |
| 491.6 | A | -0.045 | -0.033 | -0.112 | 0.019 | 0.042 | -0.024 |
| 492.7 | A | -0.106 | -0.036 | -0.007 | 0.024 | -0.047 | -0.046 |
| 500.1 | A | 0.154 | 0.122 | 0.126 | -0.006 | -0.025 | 0.117 |
| 502.3 | A | -0.073 | 0.082 | 0.148 | 0.047 | 0.006 | -0.035 |
| 533.5 | A | -0.045 | 0.030 | 0.015 | 0.058 | 0.001 | 0.015 |
| 535.6 | A | 0.069 | 0.053 | 0.319 | 0.170 | 0.257 | -0.108 |
| 537.0 | A | 0.095 | 0.175 | 0.369 | 0.254 | 0.395 | -0.024 |
| 548.6 | A | -0.469 | 0.442 | -0.024 | -0.244 | 0.127 | 0.215 |
| 556.9 | A | 0.061 | -0.008 | 0.022 | 0.042 | 0.006 | -0.003 |
| 558.6 | A | -0.234 | 0.242 | 0.014 | -0.238 | 0.154 | 0.112 |
| 566.1 | A | 0.043 | 0.117 | 0.030 | -0.083 | -0.056 | 0.025 |
| 566.7 | A | 0.090 | -0.022 | 0.073 | 0.067 | -0.010 | -0.021 |
| 567.8 | A | -0.020 | 0.038 | -0.005 | -0.026 | 0.003 | 0.008 |
| 569.2 | A | -0.089 | -0.137 | -0.145 | 0.037 | 0.008 | -0.028 |
| 588.7 | A | 0.051 | -0.058 | -0.102 | 0.022 | 0.033 | 0.010 |
| 589.6 | A | 0.017 | -0.004 | -0.147 | 0.024 | 0.087 | 0.051 |
| 591.7 | A | 0.086 | 0.199 | 0.198 | -0.021 | 0.002 | 0.059 |
| 592.3 | A | 0.016 | -0.217 | -0.171 | 0.032 | -0.015 | -0.017 |
| 640.3 | A | -2.222 | -2.095 | -1.749 | 0.083 | 0.221 | -0.065 |
| 641.2 | A | 2.219 | 2.250 | 2.364 | -0.212 | -0.223 | -0.070 |
| 678.3 | A | 0.061 | -0.081 | -0.150 | -0.056 | 0.079 | -0.006 |
| 679.1 | A | 0.113 | 0.498 | 0.103 | 0.168 | 0.109 | 0.050 |
| 682.0 | A | -0.046 | -0.151 | -0.006 | -0.175 | 0.085 | 0.053 |
| 682.4 | A | -0.037 | 0.577 | 0.274 | -0.167 | 0.159 | 0.154 |
| 755.0 | A | -0.093 | 0.041 | -0.281 | 0.027 | 0.038 | 0.058 |
| 756.0 | A | -0.487 | -0.051 | -0.026 | -0.139 | -0.143 | -0.076 |
| 757.5 | A | 0.362 | 0.205 | 0.492 | 0.025 | 0.060 | -0.054 |
| 758.6 | A | 0.118 | 0.051 | -0.081 | 0.045 | 0.100 | 0.059 |
| 791.1 | A | 0.049 | -0.061 | 0.066 | 0.155 | -0.154 | 0.089 |
| 795.8 | A | 0.543 | -0.589 | 0.040 | -0.535 | 0.319 | -0.223 |
| 851.8 | A | -0.323 | -0.154 | 0.320 | -0.081 | -0.120 | -0.211 |
| 858.2 | A | 0.335 | 0.065 | -0.241 | 0.095 | 0.140 | 0.138 |
| 908.9 | A | 0.146 | 0.016 | -0.153 | -0.003 | 0.033 | 0.068 |
| 910.1 | A | -0.123 | 0.052 | 0.099 | -0.165 | 0.088 | 0.086 |
| 918.2 | A | -0.150 | 0.109 | -0.096 | -0.007 | 0.230 | -0.131 |
| 922.9 | A | -0.202 | 0.393 | -0.146 | 0.165 | 0.141 | 0.017 |
| 962.1 | A | 0.142 | -0.058 | -0.024 | -0.045 | 0.103 | -0.130 |
| 962.9 | A | 0.186 | 0.017 | -0.019 | -0.039 | 0.041 | 0.033 |
| 967.2 | A | -0.392 | 0.024 | -0.152 | 0.010 | 0.009 | 0.002 |
| 971.4 | A | 0.165 | -0.188 | -0.078 | 0.000 | 0.088 | -0.093 |
| 980.4 | A | 0.019 | -0.122 | 0.126 | -0.077 | 0.007 | -0.089 |
| 995.5 | A | -0.458 | 0.431 | -0.091 | -0.226 | 0.213 | 0.182 |
| 1067.1 | A | 0.335 | 0.596 | -0.867 | 0.115 | 0.359 | 0.408 |
| 1084.9 | A | -0.409 | 0.399 | -0.120 | -0.220 | 0.114 | 0.504 |
| 1087.0 | A | 0.304 | 0.063 | 0.138 | 0.110 | 0.020 | -0.003 |
| 1091.6 | A | 1.067 | -0.653 | -0.236 | 0.079 | 0.031 | -0.400 |
| 1093.8 | A | 0.054 | 0.057 | 0.047 | 0.209 | -0.265 | 0.173 |
| 1102.3 | A | 1.425 | -1.367 | 0.071 | 0.861 | -0.638 | -0.446 |
| 1116.9 | A | -0.472 | 0.225 | -0.602 | 0.277 | 0.286 | -0.099 |
| 1120.8 | A | 0.517 | -0.222 | 0.965 | -0.314 | -0.114 | -0.136 |
| 1123.0 | A | 0.155 | 0.323 | 0.363 | -0.123 | -0.044 | 0.012 |
| 1123.7 | A | 0.884 | -0.118 | 0.682 | 0.293 | -0.306 | -0.067 |
| 1137.1 | A | 3.532 | 3.560 | 3.518 | 0.037 | -0.032 | 0.498 |
| 1142.2 | A | -3.020 | -2.769 | -3.463 | 0.088 | -0.067 | -0.016 |
| 1242.2 | A | 0.551 | -0.376 | -0.625 | -0.454 | 0.820 | 0.092 |
| 1249.9 | A | 0.226 | -0.299 | 0.103 | 0.490 | -0.334 | -0.114 |
| 1253.1 | A | 0.682 | 0.736 | -1.067 | 0.337 | 0.602 | 0.281 |
| 1256.1 | A | 0.057 | -0.660 | 0.533 | -1.068 | 0.303 | -0.454 |
| 1257.1 | A | 0.185 | 0.075 | -0.346 | -0.013 | -0.223 | 0.773 |
| 1260.1 | A | -0.029 | 0.409 | -0.128 | 0.393 | 0.180 | -0.274 |
| 1264.6 | A | -0.222 | -0.188 | 0.492 | -0.024 | -0.070 | -0.364 |
| 1269.3 | A | 0.226 | 0.034 | 0.228 | -0.306 | 0.380 | -0.350 |
| 1270.6 | A | -0.206 | 0.403 | 0.175 | 0.841 | -0.372 | -0.207 |
| 1273.5 | A | 0.194 | 0.347 | 0.067 | -0.249 | 0.610 | -0.195 |
| 1273.8 | A | 0.173 | 0.078 | 0.319 | -0.447 | 0.306 | -0.163 |
| 1280.5 | A | 0.337 | -0.304 | -0.264 | 0.341 | -0.200 | -0.031 |

#### The lines of a powder

A powder sees only a tensor's mean a and its anisotropy γ, summed in squares over any partners. The activity, here for each primitive cell, is 45a² + 7γ², and the depolarisation ratio is 3γ²/(45a² + 4γ²), which is 0.75 unless the mode keeps the whole symmetry. For the strongest line, at 1137 cm⁻¹ (A), a² = 12.5090 and γ² = 0.7525 Å⁴/amu, so 45a² + 7γ² = 568.17. A line's area is the activity times (ν₀ − ν)⁴ (n + 1)/ν, where ν₀ is the laser's 18,797 cm⁻¹ and n is the mode's occupation, here 0.004 at 300 K. These modes include polar ones. Light that is sent straight back makes a wave along its own path, whose field mixes those modes and moves some of their scattering to other frequencies. So the waves were found for 300 directions, and each one's scattering was shared among the modes that it is made of, with a weight of 1/(1 + (Δ/15 cm⁻¹)⁴) for its distance Δ from each. That usually lowers a polar line's activity, and mixing can raise it. The depolarisation ratios are those of the plain tensors. For this line the activity that is seen becomes 567.45. As the share of the light that is sent straight back, this line's is 30.6 × 10⁻⁹ per cm and steradian.

| cm⁻¹ | Symmetry | a² | γ² | Activity (Å⁴/amu) | Activity seen | Depolarisation | Area (strongest = 100) | Kinetic energy and motion |
| --- | --- | --- | --- | --- | --- | --- | --- | --- |
| 31.2 | A | 0.0003 | 0.0123 | 0.0990 | 0.0945 | 0.59 | 5.5 | Tl 56%, O 23% |
| 36.9 | A | 0.0001 | 0.0183 | 0.131 | 0.120 | 0.72 | 5.1 | Tl 76% |
| 38.7 | A | 0 | 0.0200 | 0.141 | 0.133 | 0.74 | 5.1 | Tl 74% |
| 39.0 | A | 0 | 0.0363 | 0.254 | 0.255 | 0.75 | 9.7 | Tl 75% |
| 40.4 | A | 0.0008 | 0.0525 | 0.402 | 0.405 | 0.64 | 14.5 | Tl 56%, O 17%, Rb 17% |
| 42.2 | A | 0 | 0.0603 | 0.424 | 0.444 | 0.75 | 14.6 | Tl 83% |
| 43.5 | A | 0.0002 | 0.0302 | 0.218 | 0.216 | 0.71 | 6.7 | Tl 73% |
| 44.5 | A | 0.0004 | 0.0263 | 0.204 | 0.201 | 0.63 | 6.0 | Tl 48%, O 23% |
| 47.5 | A | 0.0003 | 0.0129 | 0.106 | 0.105 | 0.58 | 2.7 | Tl 53%, O 18%, Rb 16% |
| 49.9 | A | 0.0004 | 0.0028 | 0.0377 | 0.0560 | 0.29 | 1.3 | Tl 67% |
| 53.4 | A | 0.0002 | 0.0810 | 0.575 | 0.577 | 0.73 | 12.1 | Tl 74% |
| 54.2 | A | 0 | 0.0585 | 0.410 | 0.446 | 0.75 | 9.1 | Tl 61%, O 15% |
| 54.8 | A | 0.0002 | 0.0571 | 0.409 | 0.420 | 0.72 | 8.4 | Tl 55%, O 16% |
| 57.0 | A | 0.0016 | 0.125 | 0.948 | 0.811 | 0.66 | 15.1 | Tl 45%, O 23% |
| 59.2 | A | 0.0001 | 0.0208 | 0.148 | 0.147 | 0.73 | 2.5 | O 29%, Rb 27%, Tl 23% |
| 61.8 | A | 0 | 0.0258 | 0.181 | 0.222 | 0.75 | 3.5 | Rb 36%, O 32% |
| 62.6 | A | 0 | 0.0416 | 0.292 | 0.267 | 0.75 | 4.1 | Rb 33%, O 31%, Tl 19% |
| 65.7 | A | 0.0001 | 0.0102 | 0.0738 | 0.0681 | 0.70 | 1.0 | Rb 40%, O 29% |
| 68.7 | A | 0 | 0.0701 | 0.491 | 0.435 | 0.75 | 5.7 | O 35%, Rb 31% |
| 70.5 | A | 0.0001 | 0.0914 | 0.643 | 0.654 | 0.74 | 8.2 | O 54%, P 25% |
| 72.9 | A | 0 | 0.0185 | 0.131 | 0.138 | 0.74 | 1.6 | O 35%, Rb 30% |
| 73.7 | A | 0 | 0.0244 | 0.172 | 0.183 | 0.74 | 2.1 | O 36%, Rb 31% |
| 76.4 | A | 0.0002 | 0.0236 | 0.175 | 0.183 | 0.68 | 2.0 | O 45%, P 18%, Rb 16% |
| 77.9 | A | 0.0011 | 0.0524 | 0.415 | 0.400 | 0.61 | 4.1 | O 48%, P 24%, Rb 17% |
| 80.4 | A | 0.0003 | 0.0785 | 0.561 | 0.521 | 0.72 | 5.1 | Rb 38%, O 37% |
| 83.1 | A | 0 | 0.116 | 0.815 | 0.831 | 0.75 | 7.7 | O 45%, Rb 29%, P 16% |
| 84.2 | A | 0.0002 | 0.0076 | 0.0629 | 0.148 | 0.56 | 1.3 | Rb 51%, O 27% |
| 85.5 | A | 0 | 0.0757 | 0.530 | 0.395 | 0.75 | 3.5 | Rb 38%, O 30% |
| 87.5 | A | 0 | 0.102 | 0.714 | 0.636 | 0.75 | 5.3 | O 31%, Rb 29%, K 19% |
| 89.2 | A | 0 | 0.0076 | 0.0532 | 0.132 | 0.75 | 1.1 | O 39%, Rb 30%, K 18% |
| 91.5 | A | 0.0002 | 0.0184 | 0.136 | 0.124 | 0.68 | 1.0 | Rb 32%, K 27%, O 27% |
| 93.6 | A | 0.0001 | 0.0066 | 0.0522 | 0.0568 | 0.60 | 0.4 | Rb 52%, O 22%, K 17% |
| 95.5 | A | 0 | 0.0561 | 0.393 | 0.348 | 0.75 | 2.5 | O 35%, Rb 25%, K 23% |
| 97.3 | A | 0 | 0.0207 | 0.147 | 0.219 | 0.73 | 1.5 | O 40%, K 27%, Rb 15% |
| 97.4 | A | 0 | 0.0550 | 0.386 | 0.314 | 0.75 | 2.2 | O 36%, K 26%, Rb 22% |
| 98.5 | A | 0.0003 | 0.0166 | 0.132 | 0.156 | 0.61 | 1.1 | O 34%, Rb 31%, K 19% |
| 101.9 | A | 0 | 0.0027 | 0.0204 | 0.0266 | 0.66 | 0.2 | Rb 45%, O 30% |
| 105.3 | A | 0.0001 | 0.0032 | 0.0254 | 0.0828 | 0.61 | 0.5 | O 35%, Rb 24%, K 23% |
| 105.5 | A | 0.0001 | 0.0207 | 0.149 | 0.109 | 0.71 | 0.7 | K 39%, O 31% |
| 107.4 | A | 0.0001 | 0.0121 | 0.0883 | 0.114 | 0.70 | 0.7 | O 33%, K 26%, Rb 24% |
| 110.5 | A | 0 | 0.0243 | 0.171 | 0.132 | 0.74 | 0.7 | O 41%, Rb 28%, P 16% |
| 111.9 | A | 0.0002 | 0.0080 | 0.0633 | 0.119 | 0.61 | 0.6 | K 34%, O 31%, Rb 20% |
| 112.7 | A | 0.0001 | 0.0326 | 0.230 | 0.184 | 0.74 | 1.0 | K 49%, O 25% |
| 119.0 | A | 0.0001 | 0.0323 | 0.231 | 0.191 | 0.72 | 0.9 | O 41%, Rb 27%, P 15% |
| 121.7 | A | 0 | 0.0064 | 0.0454 | 0.117 | 0.72 | 0.5 | K 44%, O 29%, Rb 16% |
| 122.6 | A | 0.0011 | 0.0290 | 0.251 | 0.182 | 0.53 | 0.8 | K 37%, O 34%, Rb 15% |
| 123.6 | A | 0 | 0.0358 | 0.252 | 0.212 | 0.74 | 1.0 | K 48%, O 33% |
| 123.9 | A | 0.0001 | 0.0227 | 0.162 | 0.165 | 0.72 | 0.7 | O 39%, K 36%, P 16% |
| 127.0 | A | 0.0001 | 0.0298 | 0.215 | 0.187 | 0.71 | 0.8 | K 50%, O 27% |
| 128.1 | A | 0 | 0.0124 | 0.0868 | 0.129 | 0.75 | 0.5 | K 39%, O 31%, Rb 16% |
| 130.8 | A | 0 | 0.0165 | 0.116 | 0.102 | 0.74 | 0.4 | K 44%, O 32% |
| 133.4 | A | 0.0005 | 0.0285 | 0.222 | 0.162 | 0.63 | 0.6 | K 55%, O 30% |
| 135.6 | A | 0.0001 | 0.0114 | 0.0853 | 0.155 | 0.67 | 0.6 | O 40%, K 37% |
| 137.2 | A | 0.0005 | 0.0163 | 0.135 | 0.130 | 0.57 | 0.5 | K 47%, O 37% |
| 139.4 | A | 0.0001 | 0.0264 | 0.191 | 0.194 | 0.71 | 0.7 | K 40%, O 39% |
| 142.7 | A | 0 | 0.0278 | 0.195 | 0.232 | 0.75 | 0.8 | K 53%, O 31% |
| 144.0 | A | 0.0003 | 0.0466 | 0.338 | 0.291 | 0.70 | 1.0 | O 52%, K 24% |
| 154.4 | A | 0.0007 | 0.0362 | 0.285 | 0.275 | 0.62 | 0.8 | O 68%, K 20% |
| 158.4 | A | 0.0011 | 0.0578 | 0.456 | 0.356 | 0.61 | 1.0 | O 83% |
| 161.4 | A | 0.0009 | 0.0074 | 0.0913 | 0.112 | 0.32 | 0.3 | O 79% |
| 163.2 | A | 0.0001 | 0.0258 | 0.187 | 0.182 | 0.71 | 0.5 | O 86% |
| 165.5 | A | 0.0003 | 0.0056 | 0.0541 | 0.0633 | 0.45 | 0.2 | O 81% |
| 170.6 | A | 0.0016 | 0.0082 | 0.129 | 0.134 | 0.23 | 0.3 | O 83% |
| 178.0 | A | 0.0032 | 0.0600 | 0.563 | 0.552 | 0.47 | 1.3 | O 91% |
| 183.7 | A | 0 | 0.0330 | 0.231 | 0.231 | 0.75 | 0.5 | O 89% |
| 183.8 | A | 0.0004 | 0.0116 | 0.0984 | 0.144 | 0.55 | 0.3 | O 91% |
| 186.4 | A | 0.0010 | 0.0600 | 0.463 | 0.395 | 0.64 | 0.9 | O 90% |
| 190.3 | A | 0.0003 | 0.130 | 0.925 | 1.09 | 0.73 | 2.4 | O 94% |
| 195.6 | A | 0.0018 | 0.0618 | 0.514 | 0.395 | 0.56 | 0.8 | O 96% |
| 230.2 | A | 0.0006 | 0.459 | 3.24 | 3.18 | 0.74 | 5.0 | O 92% |
| 230.6 | A | 0.0001 | 0.525 | 3.68 | 3.72 | 0.75 | 5.9 | O 92% |
| 260.3 | A | 0.0004 | 0.0689 | 0.500 | 0.503 | 0.71 | 0.7 | O 86% |
| 260.7 | A | 0.0002 | 0.0213 | 0.156 | 0.156 | 0.69 | 0.2 | O 89% |
| 263.6 | A | 0.0005 | 0.0439 | 0.328 | 0.334 | 0.67 | 0.4 | O 87% |
| 265.6 | A | 0.0001 | 0.0497 | 0.354 | 0.570 | 0.73 | 0.7 | O 95% |
| 266.1 | A | 0.0002 | 0.253 | 1.78 | 1.59 | 0.74 | 2.0 | O 87% |
| 267.7 | A | 0.0008 | 1.06 | 7.45 | 7.41 | 0.74 | 9.3 | O 97% |
| 275.0 | A | 0 | 0.0144 | 0.103 | 0.101 | 0.73 | 0.1 | O 92% |
| 278.1 | A | 0 | 0.0138 | 0.0966 | 0.0975 | 0.75 | 0.1 | O 92% |
| 282.6 | A | 0.0004 | 0.0193 | 0.152 | 0.153 | 0.62 | 0.2 | O 93% |
| 284.1 | A | 0.0081 | 0.0213 | 0.514 | 0.513 | 0.14 | 0.6 | O 93% |
| 309.9 | A | 0.0108 | 0.370 | 3.08 | 3.07 | 0.56 | 3.1 | O 88% |
| 311.3 | A | 0.0094 | 0.117 | 1.24 | 1.23 | 0.39 | 1.2 | O 87% |
| 314.0 | A | 0.0309 | 0.534 | 5.13 | 5.09 | 0.45 | 5.0 | O 87% |
| 315.8 | A | 0.0023 | 0.0361 | 0.356 | 0.359 | 0.44 | 0.3 | O 88% |
| 322.2 | A | 0.155 | 2.10 | 21.6 | 21.8 | 0.41 | 20.6 | O 87% |
| 325.8 | A | 0.206 | 2.14 | 24.3 | 24.1 | 0.36 | 22.4 | O 86% |
| 330.5 | A | 0.0001 | 0.220 | 1.55 | 5.69 | 0.74 | 5.2 | O 89% |
| 333.9 | A | 0.0037 | 7.42 | 52.1 | 47.9 | 0.75 | 42.9 | O 89% |
| 348.2 | A | 0.0009 | 0.123 | 0.903 | 0.911 | 0.69 | 0.8 | O 85% |
| 349.2 | A | 0.0023 | 0.0314 | 0.323 | 0.315 | 0.41 | 0.3 | O 85% |
| 352.9 | A | 0.0008 | 0.0630 | 0.477 | 0.476 | 0.66 | 0.4 | O 84%, P 16% |
| 355.2 | A | 0.0030 | 0.0073 | 0.186 | 0.187 | 0.13 | 0.2 | O 84%, P 15% |
| 382.5 | A | 0.0024 | 0.0379 | 0.372 | 0.372 | 0.44 | 0.3 | O 77%, P 23% |
| 383.2 | A | 0.0031 | 0.0630 | 0.579 | 0.579 | 0.49 | 0.4 | O 77%, P 22% |
| 384.3 | A | 0.0007 | 0.0459 | 0.351 | 0.350 | 0.64 | 0.3 | O 77%, P 22% |
| 385.1 | A | 0.0009 | 0.0429 | 0.343 | 0.342 | 0.60 | 0.2 | O 77%, P 22% |
| 398.2 | A | 0.0010 | 0.0174 | 0.169 | 0.170 | 0.45 | 0.1 | O 88% |
| 398.8 | A | 0.0006 | 0.0044 | 0.0568 | 0.0565 | 0.31 | 0.0 | O 88% |
| 402.7 | A | 0.0001 | 0.0446 | 0.315 | 0.317 | 0.74 | 0.2 | O 90% |
| 403.8 | A | 0 | 0.0178 | 0.125 | 0.124 | 0.75 | 0.1 | O 90% |
| 415.6 | A | 0.0014 | 1.99 | 14.0 | 13.9 | 0.74 | 9.1 | O 65%, P 35% |
| 416.0 | A | 0.0005 | 3.24 | 22.7 | 22.8 | 0.75 | 14.9 | O 65%, P 35% |
| 429.5 | A | 0 | 0.0138 | 0.0977 | 0.504 | 0.73 | 0.3 | O 93% |
| 440.1 | A | 0.0004 | 0.517 | 3.64 | 3.15 | 0.74 | 1.9 | O 97% |
| 464.8 | A | 0.0004 | 0.0493 | 0.364 | 0.381 | 0.68 | 0.2 | O 50%, P 50% |
| 466.5 | A | 0.0081 | 0.0071 | 0.416 | 0.143 | 0.05 | 0.1 | P 50%, O 50% |
| 474.2 | A | 0.0025 | 0.0302 | 0.322 | 0.325 | 0.39 | 0.2 | O 66%, P 34% |
| 475.1 | A | 0 | 0.0029 | 0.0216 | 0.0283 | 0.67 | 0.0 | O 66%, P 34% |
| 478.8 | A | 0.0012 | 0.0124 | 0.141 | 0.162 | 0.36 | 0.1 | O 67%, P 33% |
| 479.8 | A | 0.0232 | 0.0528 | 1.41 | 1.35 | 0.13 | 0.7 | O 67%, P 33% |
| 491.6 | A | 0.0040 | 0.0137 | 0.276 | 0.280 | 0.17 | 0.1 | O 61%, P 39% |
| 492.7 | A | 0.0024 | 0.0224 | 0.267 | 0.285 | 0.34 | 0.1 | O 61%, P 39% |
| 500.1 | A | 0.0180 | 0.0436 | 1.11 | 1.08 | 0.13 | 0.5 | O 62%, P 38% |
| 502.3 | A | 0.0027 | 0.0489 | 0.464 | 0.447 | 0.46 | 0.2 | O 62%, P 37% |
| 533.5 | A | 0 | 0.0155 | 0.109 | 0.947 | 0.75 | 0.4 | O 78%, P 22% |
| 535.6 | A | 0.0216 | 0.387 | 3.68 | 3.02 | 0.46 | 1.4 | O 86% |
| 537.0 | A | 0.0455 | 0.723 | 7.11 | 7.08 | 0.44 | 3.3 | O 87% |
| 548.6 | A | 0.0003 | 0.988 | 6.93 | 6.36 | 0.75 | 2.8 | O 76%, P 24% |
| 556.9 | A | 0.0006 | 0.0090 | 0.0916 | 0.275 | 0.42 | 0.1 | O 63%, P 37% |
| 558.6 | A | 0.0001 | 0.450 | 3.15 | 2.98 | 0.75 | 1.3 | O 66%, P 34% |
| 566.1 | A | 0.0040 | 0.0387 | 0.452 | 0.453 | 0.35 | 0.2 | O 84%, P 15% |
| 566.7 | A | 0.0022 | 0.0262 | 0.283 | 0.284 | 0.38 | 0.1 | O 85% |
| 567.8 | A | 0 | 0.0050 | 0.0360 | 0.0371 | 0.72 | 0.0 | O 85%, P 15% |
| 569.2 | A | 0.0154 | 0.0093 | 0.756 | 0.754 | 0.04 | 0.3 | O 85%, P 15% |
| 588.7 | A | 0.0013 | 0.0235 | 0.223 | 0.231 | 0.46 | 0.1 | O 77%, P 23% |
| 589.6 | A | 0.0020 | 0.0559 | 0.482 | 0.467 | 0.53 | 0.2 | O 77%, P 23% |
| 591.7 | A | 0.0259 | 0.0246 | 1.34 | 1.35 | 0.06 | 0.5 | O 77%, P 23% |
| 592.3 | A | 0.0154 | 0.0503 | 1.04 | 1.05 | 0.17 | 0.4 | O 77%, P 23% |
| 640.3 | A | 4.09 | 0.360 | 186 | 183 | 0.01 | 66.7 | O 62%, P 38% |
| 641.2 | A | 5.19 | 0.316 | 236 | 239 | 0.00 | 87.2 | O 62%, P 38% |
| 678.3 | A | 0.0032 | 0.0627 | 0.583 | 0.589 | 0.48 | 0.2 | O 53%, P 47% |
| 679.1 | A | 0.0566 | 0.280 | 4.51 | 4.52 | 0.23 | 1.5 | O 53%, P 47% |
| 682.0 | A | 0.0046 | 0.138 | 1.17 | 1.16 | 0.55 | 0.4 | O 54%, P 46% |
| 682.4 | A | 0.0736 | 0.512 | 6.90 | 6.90 | 0.29 | 2.3 | O 54%, P 46% |
| 755.0 | A | 0.0124 | 0.0950 | 1.22 | 1.13 | 0.30 | 0.3 | P 55%, O 45%; stretches P–O |
| 756.0 | A | 0.0353 | 0.337 | 3.95 | 3.85 | 0.34 | 1.1 | P 55%, O 45%; stretches P–O |
| 757.5 | A | 0.125 | 0.0835 | 6.19 | 6.35 | 0.04 | 1.9 | P 55%, O 45%; stretches P–O |
| 758.6 | A | 0.0008 | 0.0769 | 0.577 | 0.584 | 0.67 | 0.2 | P 55%, O 45%; stretches P–O |
| 791.1 | A | 0.0003 | 0.181 | 1.28 | 3.17 | 0.74 | 0.9 | P 61%, O 39%; stretches P–O |
| 795.8 | A | 0 | 2.28 | 16.0 | 13.9 | 0.75 | 3.8 | P 60%, O 40%; stretches P–O |
| 851.8 | A | 0.0027 | 0.529 | 3.82 | 4.17 | 0.71 | 1.1 | O 89%; stretches P–O |
| 858.2 | A | 0.0028 | 0.392 | 2.87 | 2.43 | 0.69 | 0.6 | O 89%; stretches P–O |
| 908.9 | A | 0 | 0.0845 | 0.592 | 0.575 | 0.75 | 0.1 | O 83%, P 17%; stretches P–O |
| 910.1 | A | 0.0001 | 0.168 | 1.18 | 1.17 | 0.75 | 0.3 | O 83%, P 17%; stretches P–O |
| 918.2 | A | 0.0021 | 0.267 | 1.96 | 1.87 | 0.69 | 0.4 | O 82%, P 18%; stretches P–O |
| 922.9 | A | 0.0002 | 0.467 | 3.28 | 3.26 | 0.75 | 0.7 | O 82%, P 17%; stretches P–O |
| 962.1 | A | 0.0004 | 0.122 | 0.874 | 0.856 | 0.72 | 0.2 | O 84%, P 16%; stretches P–O |
| 962.9 | A | 0.0038 | 0.0486 | 0.510 | 0.527 | 0.40 | 0.1 | O 85%, P 15%; stretches P–O |
| 967.2 | A | 0.0301 | 0.131 | 2.27 | 2.22 | 0.21 | 0.5 | O 85%, P 15%; stretches P–O |
| 971.4 | A | 0.0011 | 0.147 | 1.08 | 1.31 | 0.69 | 0.3 | O 85%, P 15%; stretches P–O |
| 980.4 | A | 0.0001 | 0.0881 | 0.619 | 1.05 | 0.74 | 0.2 | O 89%; stretches P–O |
| 995.5 | A | 0.0016 | 0.988 | 6.99 | 5.10 | 0.74 | 1.1 | O 95%; stretches P–O |
| 1067.1 | A | 0.0005 | 2.75 | 19.3 | 11.0 | 0.75 | 2.1 | O 77%, P 23%; stretches P–O |
| 1084.9 | A | 0.0019 | 1.45 | 10.2 | 10.9 | 0.74 | 2.0 | O 76%, P 24%; stretches P–O |
| 1087.0 | A | 0.0283 | 0.0831 | 1.86 | 2.29 | 0.16 | 0.4 | O 77%, P 23%; stretches P–O |
| 1091.6 | A | 0.0035 | 2.92 | 20.6 | 20.0 | 0.74 | 3.7 | O 76%, P 24%; stretches P–O |
| 1093.8 | A | 0.0028 | 0.431 | 3.14 | 5.00 | 0.70 | 0.9 | O 75%, P 25%; stretches P–O |
| 1102.3 | A | 0.0018 | 9.89 | 69.3 | 61.4 | 0.75 | 11.3 | O 70%, P 30%; stretches P–O |
| 1116.9 | A | 0.0800 | 1.10 | 11.3 | 11.4 | 0.41 | 2.0 | O 73%, P 27%; stretches P–O |
| 1120.8 | A | 0.176 | 1.47 | 18.2 | 18.2 | 0.32 | 3.3 | O 73%, P 27%; stretches P–O |
| 1123.0 | A | 0.0785 | 0.0881 | 4.15 | 4.07 | 0.07 | 0.7 | O 73%, P 27%; stretches P–O |
| 1123.7 | A | 0.233 | 1.39 | 20.2 | 20.5 | 0.26 | 3.7 | O 73%, P 27%; stretches P–O |
| 1137.1 | A | 12.5 | 0.753 | 568 | 567 | 0.00 | 100.0 | O 70%, P 30%; stretches P–O |
| 1142.2 | A | 9.51 | 0.408 | 431 | 431 | 0.00 | 75.6 | O 70%, P 30%; stretches P–O |
| 1242.2 | A | 0.0225 | 3.81 | 27.7 | 27.7 | 0.70 | 4.4 | O 54%, P 46%; stretches P–O |
| 1249.9 | A | 0.0001 | 1.32 | 9.23 | 11.1 | 0.75 | 1.7 | O 54%, P 46%; stretches P–O |
| 1253.1 | A | 0.0136 | 4.82 | 34.4 | 34.1 | 0.73 | 5.3 | O 54%, P 46%; stretches P–O |
| 1256.1 | A | 0.0005 | 5.40 | 37.8 | 32.9 | 0.75 | 5.1 | O 54%, P 46%; stretches P–O |
| 1257.1 | A | 0.0008 | 2.18 | 15.3 | 11.9 | 0.75 | 1.8 | O 54%, P 46%; stretches P–O |
| 1260.1 | A | 0.0070 | 1.03 | 7.53 | 7.66 | 0.70 | 1.2 | O 54%, P 46%; stretches P–O |
| 1264.6 | A | 0.0007 | 0.900 | 6.34 | 6.35 | 0.74 | 1.0 | O 54%, P 46%; stretches P–O |
| 1269.3 | A | 0.0264 | 1.12 | 9.04 | 7.01 | 0.59 | 1.1 | O 53%, P 47%; stretches P–O |
| 1270.6 | A | 0.0154 | 2.95 | 21.3 | 21.9 | 0.71 | 3.3 | O 53%, P 47%; stretches P–O |
| 1273.5 | A | 0.0410 | 1.48 | 12.2 | 12.8 | 0.57 | 2.0 | O 53%, P 47%; stretches P–O |
| 1273.8 | A | 0.0361 | 1.00 | 8.66 | 8.66 | 0.53 | 1.3 | O 54%, P 46%; stretches P–O |
| 1280.5 | A | 0.0060 | 0.858 | 6.28 | 6.72 | 0.70 | 1.0 | O 53%, P 47%; stretches P–O |

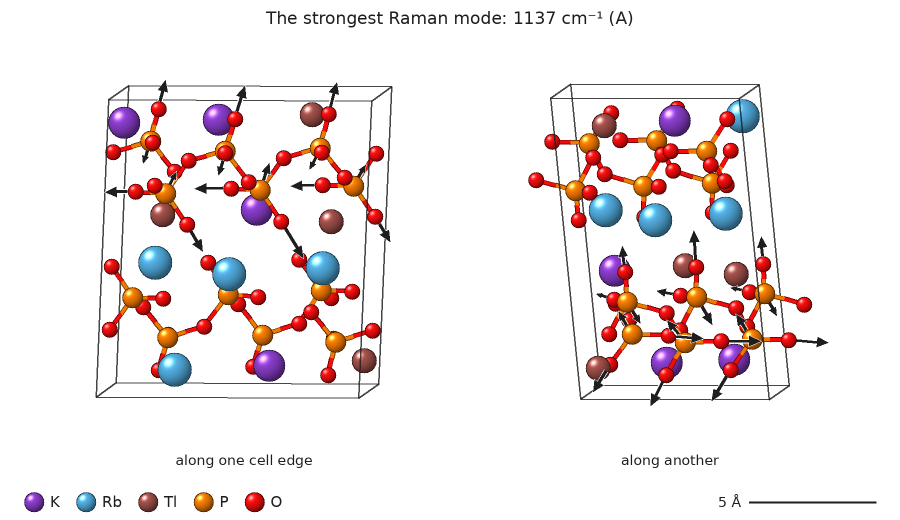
The strongest Raman mode of ordering F1-2576 (P1), at 1137 cm⁻¹ (A). Its kinetic energy and motion: O 70%, P 30%; stretches P–O. The arrows give the atoms' displacements, much enlarged and seen along two edges of the cell. Those under 15% of the largest are left out.

With each line a Lorentzian of 6 cm⁻¹, an assumed width, the spectrum's peaks are as follows, in % of the tallest.

| cm⁻¹ | Height |
| --- | --- |
| 41 | 32.1 |
| 55 | 29.1 |
| 70 | 13.7 |
| 83 | 13.1 |
| 96 | 6.4 |
| 106 | 2.9 |
| 111 | 2.8 |
| 123 | 3.1 |
| 136 | 1.9 |
| 143 | 1.9 |
| 158 | 1.5 |
| 171 | 0.8 |
| 178 | 1.5 |
| 190 | 2.3 |
| 230 | 7.4 |
| 268 | 8.0 |
| 284 | 1.2 |
| 315 | 8.1 |
| 326 | 25.4 |
| 334 | 32.9 |
| 384 | 1.1 |
| 416 | 15.9 |
| 440 | 1.6 |
| 465 | 0.4 |
| 480 | 0.7 |
| 492 | 0.4 |
| 500 | 0.6 |
| 536 | 3.4 |
| 548 | 2.3 |
| 558 | 1.4 |
| 567 | 0.7 |
| 592 | 1.2 |
| 641 | 100.0 |
| 682 | 2.9 |
| 757 | 2.2 |
| 796 | 2.8 |
| 852 | 0.8 |
| 858 | 0.6 |
| 910 | 0.4 |
| 922 | 0.7 |
| 967 | 0.5 |
| 980 | 0.3 |
| 996 | 0.8 |
| 1067 | 1.8 |
| 1086 | 2.8 |
| 1092 | 4.3 |
| 1102 | 8.7 |
| 1124 | 8.9 |
| 1138 | 80.1 |
| 1142 | 68.9 |
| 1242 | 3.7 |
| 1256 | 7.3 |
| 1271 | 4.6 |

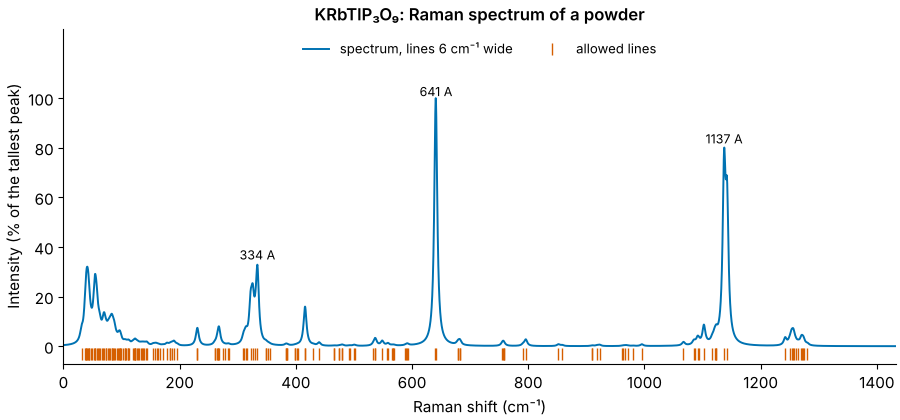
The Stokes Raman spectrum of a powder of ordering F1-2576 (P1), for a laser at 532 nm and 300 K, with resonance left out, with an assumed width of 6 cm⁻¹. The ticks mark every real line that symmetry allows.

#### Error bars

The program's estimate of 0.188 Å² is 2% of the largest slope, 9.55 Å². An area goes as a slope's square, so the strongest lines' areas are within about 4%, and weak lines' less well.

The error bars are numerical, and rounded up. They leave out the functional's own error, which is usually the larger, and all effects of temperature.

### The polymorph's average

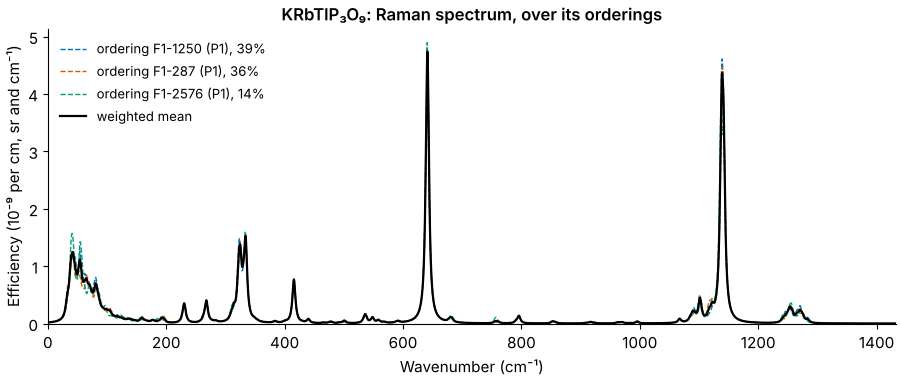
The Raman spectrum of each ordering that was calculated, with the share of the polymorph that it stands for at 300 K, and their mean, weighted by those shares alone. Real disorder would also widen the lines.

```
Our DFT code, r²SCAN, the Raman tensors by third-order perturbation theory: 60 atoms (P1 at rest), 2×2×2 k-points, 500 eV, 12 s on one NVIDIA H100 GPU
Our DFT code, r²SCAN, the Raman tensors by third-order perturbation theory: 60 atoms (P1 at rest), 2×2×2 k-points, 500 eV, 11.8 min on one NVIDIA GB200 GPU
Our DFT code, r²SCAN, the Raman tensors by third-order perturbation theory: 60 atoms (P1 at rest), 2×2×2 k-points, 500 eV, 11.8 min on one NVIDIA GB200 GPU
```

### Limits

The polarisability is the static one. Widths are assumed, and overtones and longitudinal lines are left out.

## Isotope shifts of the vibrations: polymorph F1 of KRbTlP3O9

### Ordering F1-1250 (P1)

It stands for 39% of the polymorph at 300 K. Its modes are its own, so what follows isn't averaged with other orderings.

The modes are from r²SCAN+rVV10, in our DFT code.

Changing an isotope changes the masses and leaves the force constants alone, so the shifts show which atoms each line belongs to. The dynamical matrix was built again from the force constants that were calculated for the vibrations at Γ, with each of the elements below in turn given another mass, and modes were paired by the overlap of their eigenvectors. A star marks a pair whose squared overlap is under 0.7, where the new mass mixes neighbouring modes and the shift means little. The masses are physical constants.

| Element | Usual mass (amu) | Substituted mass (amu) |
| --- | --- | --- |
| K | 39.098 | 40.962 |
| Rb | 85.468 | 86.909 |
| O | 15.999 | 17.999 |

| cm⁻¹ | Symmetry | K's share (%), and shift with ⁴¹K (cm⁻¹) | Rb's share (%), and shift with ⁸⁷Rb (cm⁻¹) | O's share (%), and shift with ¹⁸O (cm⁻¹) |
| --- | --- | --- | --- | --- |
| 32.8 | A | 1, -0.01 | 7, -0.02 | 20, -0.40 |
| 35.2 | A | 2, -0.02 | 11, -0.03 | 22, -0.49 |
| 37.9 | A | 1, -0.01 | 3, -0.01 | 3, -0.08 |
| 39.3 | A | 1, -0.01 | 5, -0.02 | 6, -0.17 |
| 40.4 | A | 2, -0.02 | 21, -0.07 | 25, -0.60 |
| 41.7 | A | 5, -0.05 | 5, -0.02 | 15, -0.40 |
| 42.3 | A | 4, -0.04 | 12, -0.04 | 18, -0.49 |
| 45.0 | A | 4, -0.04 | 9, -0.03 | 15, -0.41 |
| 46.6 | A | 1, -0.01 | 5, -0.02 | 7, -0.21 |
| 49.1 | A | 2, -0.02 | 7, -0.03 | 9, -0.29 |
| 52.4 | A | 11, -0.14 | 15, -0.07 | 30, -0.92 |
| 53.7 | A | 5, -0.06 | 13, -0.06 | 14, -0.48 |
| 54.9 | A | 6, -0.08 | 21, -0.10 | 20, -0.65 |
| 55.7 | A | 2, -0.03 | 19, -0.09 | 13, -0.43 |
| 61.1 | A | 9, -0.13 | 25, -0.13 | 38, -1.40 |
| 62.2 | A | 10, -0.14 | 21, -0.11 | 27, -1.01 |
| 64.9 | A | 4, -0.06 | 41, -0.23 | 24, -0.95 |
| 65.9 | A | 11, -0.17 | 16, -0.09 | 35, -1.41 |
| 70.0 | A | 7, -0.13 | 12, -0.07 | 44, -1.84 |
| 71.2 | A | 8, -0.14 | 24, -0.17 | 40, -1.86 |
| 71.6 | A | 8, -0.14 | 39, -0.22 | 32, -1.37 |
| 73.3 | A | 8, -0.14 | 40, -0.24 | 35, -1.50 |
| 76.4 | A | 10, -0.18 | 41, -0.27 | 31, -1.59 |
| 78.3 | A | 7, -0.13 | 19, -0.12 | 50, -2.38 |
| 80.5 | A | 5, -0.09 | 37, -0.25 | 39, -2.20 |
| 81.5 | A | 16, -0.43* | 29, -0.18* | 38, -1.75* |
| 81.6 | A | 15, -0.17* | 40, -0.29* | 30, -1.47* |
| 83.3 | A | 11, -0.22 | 36, -0.25 | 34, -1.64 |
| 85.9 | A | 5, -0.12 | 53, -0.40 | 28, -2.02* |
| 86.8 | A | 13, -0.26 | 32, -0.20 | 40, -1.31* |
| 91.1 | A | 7, -0.16 | 43, -0.33 | 32, -1.80 |
| 93.6 | A | 15, -0.36 | 32, -0.25 | 34, -1.94 |
| 95.6 | A | 16, -0.38 | 24, -0.18 | 40, -2.12 |
| 98.4 | A | 22, -0.54 | 39, -0.32 | 28, -1.80 |
| 100.1 | A | 10, -0.26 | 20, -0.17 | 48, -2.70 |
| 102.7 | A | 22, -0.58 | 29, -0.25 | 34, -2.05 |
| 104.0 | A | 29, -0.80 | 9, -0.08 | 39, -2.61 |
| 107.0 | A | 36, -0.94 | 19, -0.17 | 31, -2.31 |
| 108.1 | A | 19, -0.42 | 26, -0.24 | 37, -2.07 |
| 109.2 | A | 36, -0.81 | 17, -0.15 | 33, -1.87 |
| 112.1 | A | 30, -0.79 | 16, -0.16 | 36, -2.25 |
| 114.0 | A | 32, -0.84 | 26, -0.25 | 29, -1.93 |
| 115.8 | A | 36, -1.03 | 24, -0.23 | 27, -1.93 |
| 117.1 | A | 41, -1.21 | 13, -0.13 | 33, -2.56 |
| 119.6 | A | 35, -0.88 | 12, -0.11 | 38, -2.36 |
| 121.3 | A | 35, -1.01 | 17, -0.17 | 33, -2.49 |
| 122.2 | A | 52, -1.33 | 6, -0.06 | 32, -2.10 |
| 125.5 | A | 54, -1.60 | 11, -0.11 | 26, -2.06 |
| 126.7 | A | 27, -0.84 | 20, -0.21 | 38, -2.80 |
| 129.0 | A | 53, -1.43 | 10, -0.10 | 26, -1.87 |
| 132.2 | A | 49, -1.66 | 4, -0.05 | 33, -3.00 |
| 133.1 | A | 48, -1.31 | 7, -0.08 | 33, -2.15 |
| 136.4 | A | 32, -1.05 | 11, -0.12 | 42, -3.31 |
| 138.4 | A | 48, -1.50 | 9, -0.10 | 32, -2.60 |
| 139.9 | A | 18, -0.51 | 20, -0.23 | 48, -3.72 |
| 147.1 | A | 51, -1.66 | 4, -0.05 | 35, -2.93 |
| 148.6 | A | 44, -1.51 | 4, -0.05 | 41, -3.73 |
| 157.1 | A | 28, -0.97 | 2, -0.03 | 62, -5.42 |
| 159.1 | A | 11, -0.39 | 3, -0.03 | 78, -6.90 |
| 162.6 | A | 3, -0.12 | 2, -0.03 | 87, -8.08 |
| 163.6 | A | 5, -0.18 | 4, -0.06 | 84, -7.86 |
| 166.1 | A | 14, -0.47 | 2, -0.03 | 76, -6.99 |
| 168.7 | A | 8, -0.27 | 2, -0.03 | 83, -7.73 |
| 175.8 | A | 3, -0.13 | 1, -0.01 | 91, -9.09 |
| 179.9 | A | 3, -0.13 | 1, -0.01 | 89, -9.19 |
| 184.3 | A | 1, -0.06 | 1, -0.02 | 90, -9.50 |
| 187.6 | A | 1, -0.03 | 1, -0.02 | 90, -9.70 |
| 192.1 | A | 1, -0.03 | 1, -0.01 | 96, -10.54 |
| 197.8 | A | 0, -0.01 | 0, 0.00 | 96, -10.83 |
| 229.8 | A | 1, -0.07 | 1, -0.02 | 91, -12.08 |
| 230.9 | A | 1, -0.06 | 1, -0.02 | 92, -12.17 |
| 262.0 | A | 0, -0.02 | 0, 0.00 | 86, -13.13 |
| 262.4 | A | 0, -0.02 | 0, 0.00 | 86, -12.99 |
| 263.1 | A | 0, -0.01 | 0, 0.00 | 87, -13.41 |
| 264.5 | A | 0, -0.02 | 0, 0.00 | 86, -12.97 |
| 265.2 | A | 0, 0.00 | 0, 0.00 | 98, -14.75* |
| 268.0 | A | 0, -0.02 | 0, -0.01 | 98, -14.98 |
| 276.1 | A | 0, 0.00 | 0, 0.00 | 92, -14.61 |
| 277.5 | A | 0, -0.01 | 0, 0.00 | 92, -14.64 |
| 283.0 | A | 0, -0.01 | 0, 0.00 | 92, -15.01 |
| 283.8 | A | 0, -0.01 | 0, 0.00 | 93, -15.10 |
| 309.3 | A | 0, -0.01 | 0, 0.00 | 87, -15.59 |
| 312.3 | A | 0, -0.01 | 0, 0.00 | 87, -15.76 |
| 313.9 | A | 0, -0.01 | 0, 0.00 | 87, -15.81 |
| 317.1 | A | 0, -0.01 | 0, 0.00 | 88, -16.04 |
| 322.2 | A | 0, -0.01 | 0, 0.00 | 87, -16.28 |
| 324.7 | A | 0, -0.01 | 0, 0.00 | 86, -16.27 |
| 330.6 | A | 0, -0.01 | 0, 0.00 | 89, -16.99 |
| 334.3 | A | 0, -0.01 | 0, 0.00 | 89, -17.25 |
| 348.2 | A | 0, -0.01 | 0, 0.00 | 85, -17.18 |
| 350.0 | A | 0, -0.01 | 0, 0.00 | 85, -17.35 |
| 353.3 | A | 0, 0.00 | 0, 0.00 | 85, -17.35 |
| 354.8 | A | 0, 0.00 | 0, 0.00 | 84, -17.37 |
| 382.5 | A | 0, 0.00 | 0, 0.00 | 77, -17.19 |
| 383.4 | A | 0, -0.01 | 0, 0.00 | 77, -17.09 |
| 384.1 | A | 0, -0.01 | 0, 0.00 | 77, -17.26 |
| 385.8 | A | 0, -0.02 | 0, 0.00 | 77, -17.30 |
| 399.5 | A | 0, 0.00 | 0, 0.00 | 89, -20.62 |
| 400.1 | A | 0, 0.00 | 0, 0.00 | 89, -20.59 |
| 401.0 | A | 0, 0.00 | 0, 0.00 | 89, -20.64 |
| 401.7 | A | 0, 0.00 | 0, 0.00 | 90, -20.81 |
| 415.3 | A | 0, -0.01 | 0, 0.00 | 64, -15.83 |
| 416.0 | A | 0, -0.01 | 0, 0.00 | 65, -15.94 |
| 430.2 | A | 0, 0.00 | 0, 0.00 | 93, -23.01 |
| 440.2 | A | 0, -0.01 | 0, 0.00 | 97, -24.47 |
| 464.6 | A | 0, 0.00 | 0, 0.00 | 50, -13.16 |
| 466.7 | A | 0, 0.00 | 0, 0.00 | 50, -13.13 |
| 474.5 | A | 0, 0.00 | 0, 0.00 | 67, -18.32 |
| 475.0 | A | 0, 0.00 | 0, 0.00 | 66, -18.29 |
| 478.3 | A | 0, -0.01 | 0, 0.00 | 67, -18.49 |
| 480.1 | A | 0, -0.01 | 0, 0.00 | 67, -18.60 |
| 491.6 | A | 0, -0.01 | 0, 0.00 | 60, -17.09 |
| 493.7 | A | 0, -0.01 | 0, 0.00 | 61, -17.42 |
| 499.9 | A | 0, -0.02 | 0, 0.00 | 62, -17.94 |
| 501.6 | A | 0, -0.02 | 0, 0.00 | 62, -18.07 |
| 533.5 | A | 0, 0.00 | 0, 0.00 | 78, -23.23* |
| 535.2 | A | 0, 0.00 | 0, 0.00 | 85, -27.27* |
| 537.2 | A | 0, 0.00 | 0, 0.00 | 87, -27.39* |
| 548.3 | A | 0, -0.01 | 0, 0.00 | 76, -24.35 |
| 556.9 | A | 0, 0.00 | 0, 0.00 | 63, -21.17 |
| 558.8 | A | 0, 0.00 | 0, 0.00 | 65, -21.51* |
| 565.2 | A | 0, 0.00 | 0, 0.00 | 85, -27.37* |
| 566.9 | A | 0, 0.00 | 0, 0.00 | 86, -27.97 |
| 568.7 | A | 0, 0.00 | 0, 0.00 | 85, -27.78 |
| 569.3 | A | 0, 0.00 | 0, 0.00 | 85, -27.91 |
| 588.8 | A | 0, 0.00 | 0, 0.00 | 77, -26.26 |
| 590.1 | A | 0, -0.01 | 0, 0.00 | 77, -26.43 |
| 591.2 | A | 0, -0.01 | 0, 0.00 | 77, -26.56 |
| 592.6 | A | 0, -0.01 | 0, 0.00 | 77, -26.60 |
| 640.3 | A | 0, 0.00 | 0, 0.00 | 62, -22.65 |
| 641.9 | A | 0, 0.00 | 0, 0.00 | 62, -22.68 |
| 677.2 | A | 0, 0.00 | 0, 0.00 | 53, -20.62 |
| 679.9 | A | 0, 0.00 | 0, 0.00 | 53, -20.87 |
| 681.6 | A | 0, 0.00 | 0, 0.00 | 54, -20.96 |
| 682.9 | A | 0, 0.00 | 0, 0.00 | 54, -21.10 |
| 753.8 | A | 0, 0.00 | 0, 0.00 | 45, -19.01 |
| 755.5 | A | 0, 0.00 | 0, 0.00 | 45, -19.15 |
| 757.5 | A | 0, 0.00 | 0, 0.00 | 45, -19.24 |
| 761.2 | A | 0, 0.00 | 0, 0.00 | 45, -19.50 |
| 790.8 | A | 0, 0.00 | 0, 0.00 | 39, -16.81 |
| 795.8 | A | 0, -0.01 | 0, 0.00 | 40, -17.47 |
| 852.9 | A | 0, 0.00 | 0, 0.00 | 89, -43.15 |
| 856.6 | A | 0, 0.00 | 0, 0.00 | 89, -43.15 |
| 906.3 | A | 0, 0.00 | 0, 0.00 | 83, -42.64 |
| 912.1 | A | 0, 0.00 | 0, 0.00 | 83, -42.95 |
| 916.0 | A | 0, 0.00 | 0, 0.00 | 82, -42.79 |
| 923.8 | A | 0, -0.01 | 0, 0.00 | 82, -43.05 |
| 961.9 | A | 0, 0.00 | 0, 0.00 | 84, -46.41 |
| 964.1 | A | 0, 0.00 | 0, 0.00 | 84, -46.53 |
| 967.3 | A | 0, 0.00 | 0, 0.00 | 85, -46.87 |
| 971.2 | A | 0, 0.00 | 0, 0.00 | 85, -46.95 |
| 979.7 | A | 0, 0.00 | 0, 0.00 | 89, -50.66 |
| 995.2 | A | 0, 0.00 | 0, 0.00 | 95, -54.44 |
| 1067.5 | A | 0, 0.00 | 0, 0.00 | 77, -45.88 |
| 1084.3 | A | 0, 0.00 | 0, 0.00 | 76, -46.13 |
| 1090.3 | A | 0, 0.00 | 0, 0.00 | 76, -46.43 |
| 1091.0 | A | 0, 0.00 | 0, 0.00 | 76, -46.28 |
| 1094.1 | A | 0, 0.00 | 0, 0.00 | 75, -45.96 |
| 1100.9 | A | 0, 0.00 | 0, 0.00 | 69, -42.67 |
| 1117.1 | A | 0, 0.00 | 0, 0.00 | 73, -45.43 |
| 1121.7 | A | 0, 0.00 | 0, 0.00 | 73, -45.74 |
| 1122.9 | A | 0, 0.00 | 0, 0.00 | 73, -45.88 |
| 1124.0 | A | 0, 0.00 | 0, 0.00 | 73, -45.87 |
| 1138.2 | A | 0, 0.00 | 0, 0.00 | 70, -44.79 |
| 1141.3 | A | 0, 0.00 | 0, 0.00 | 70, -44.91 |
| 1245.3 | A | 0, 0.00 | 0, 0.00 | 55, -38.27 |
| 1246.3 | A | 0, 0.00 | 0, 0.00 | 54, -37.75 |
| 1251.3 | A | 0, 0.00 | 0, 0.00 | 54, -37.74 |
| 1254.2 | A | 0, 0.00 | 0, 0.00 | 54, -37.88 |
| 1257.1 | A | 0, 0.00 | 0, 0.00 | 54, -38.14 |
| 1264.5 | A | 0, 0.00 | 0, 0.00 | 54, -38.36* |
| 1265.1 | A | 0, 0.00 | 0, 0.00 | 54, -38.03* |
| 1267.0 | A | 0, 0.00 | 0, 0.00 | 54, -38.12 |
| 1270.6 | A | 0, 0.00 | 0, 0.00 | 53, -37.69 |
| 1272.1 | A | 0, 0.00 | 0, 0.00 | 53, -37.81 |
| 1276.5 | A | 0, 0.00 | 0, 0.00 | 53, -38.03 |
| 1283.5 | A | 0, 0.00 | 0, 0.00 | 53, -38.51 |

For a small change of mass, or a mode that the element dominates, and unless the mode mixes with a near one of its own symmetry, a shift is close to ω[√(1 − s(1 − m/m′)) − 1], where m and m′ are the two masses and s is the element's share of the kinetic energy. That is exact for a diatomic molecule, and for any mode to first order in the change of mass. For the mode at 995 cm⁻¹ (A) with ¹⁸O that is 995.2 × [√(1 − 0.950 × 0.1111) − 1] = -54.02 cm⁻¹, against -54.44 from the whole matrix. The shifts are harmonic, and leave out the change of volume and the disorder of a mixture of isotopes.

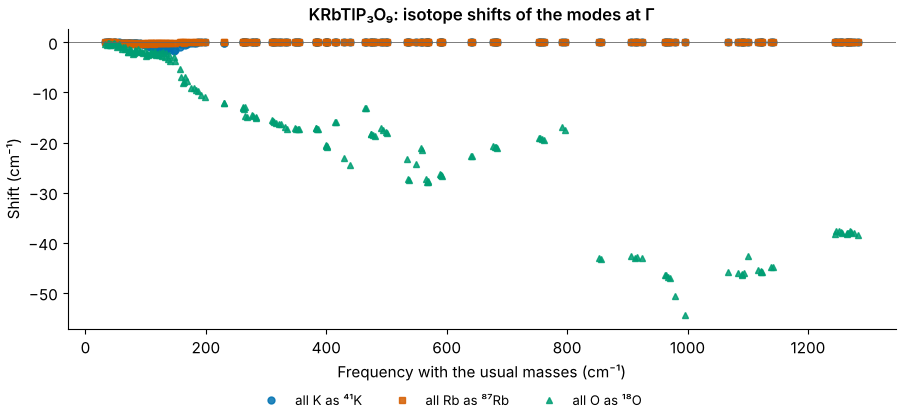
How far each real mode at Γ of ordering F1-1250 (P1) moves when all atoms of one element are given another isotope's mass.

### Ordering F1-287 (P1)

It stands for 36% of the polymorph at 300 K. Its modes are its own, so what follows isn't averaged with other orderings.

The modes are from r²SCAN+rVV10, in our DFT code.

Changing an isotope changes the masses and leaves the force constants alone, so the shifts show which atoms each line belongs to. The dynamical matrix was built again from the force constants that were calculated for the vibrations at Γ, with each of the elements below in turn given another mass, and modes were paired by the overlap of their eigenvectors. A star marks a pair whose squared overlap is under 0.7, where the new mass mixes neighbouring modes and the shift means little. The masses are physical constants.

| Element | Usual mass (amu) | Substituted mass (amu) |
| --- | --- | --- |
| K | 39.098 | 40.962 |
| Rb | 85.468 | 86.909 |
| O | 15.999 | 17.999 |

| cm⁻¹ | Symmetry | K's share (%), and shift with ⁴¹K (cm⁻¹) | Rb's share (%), and shift with ⁸⁷Rb (cm⁻¹) | O's share (%), and shift with ¹⁸O (cm⁻¹) |
| --- | --- | --- | --- | --- |
| 33.0 | A | 1, 0.00 | 5, -0.02 | 16, -0.34 |
| 33.5 | A | 1, -0.01 | 13, -0.04 | 24, -0.50 |
| 38.5 | A | 2, -0.02 | 3, -0.01 | 7, -0.20 |
| 39.5 | A | 3, -0.03 | 9, -0.03 | 13, -0.33 |
| 40.7 | A | 3, -0.03 | 15, -0.05 | 17, -0.40 |
| 42.0 | A | 1, -0.01 | 4, -0.01 | 7, -0.20 |
| 43.2 | A | 5, -0.05 | 7, -0.02 | 16, -0.45 |
| 44.6 | A | 3, -0.03 | 18, -0.07 | 14, -0.39 |
| 48.2 | A | 6, -0.07 | 9, -0.04 | 15, -0.45 |
| 49.6 | A | 3, -0.03 | 16, -0.07 | 19, -0.58 |
| 51.7 | A | 5, -0.06 | 10, -0.05 | 12, -0.39 |
| 52.9 | A | 2, -0.02 | 10, -0.05 | 10, -0.31 |
| 55.2 | A | 4, -0.05 | 27, -0.12 | 21, -0.71 |
| 58.5 | A | 4, -0.06 | 30, -0.15 | 17, -0.62 |
| 59.3 | A | 5, -0.07 | 19, -0.10 | 21, -0.77 |
| 62.4 | A | 9, -0.14 | 34, -0.18 | 34, -1.31 |
| 64.8 | A | 16, -0.25 | 6, -0.04 | 38, -1.50 |
| 67.9 | A | 5, -0.08 | 31, -0.18 | 28, -1.13 |
| 69.6 | A | 9, -0.15 | 29, -0.17 | 38, -1.65 |
| 71.5 | A | 8, -0.15 | 35, -0.22 | 35, -1.58 |
| 73.1 | A | 4, -0.07 | 49, -0.30 | 31, -1.41 |
| 74.6 | A | 3, -0.05 | 34, -0.22 | 36, -1.73 |
| 77.8 | A | 9, -0.17 | 30, -0.20 | 39, -1.88 |
| 80.1 | A | 7, -0.14 | 38, -0.28 | 35, -1.91 |
| 80.7 | A | 8, -0.16 | 43, -0.27 | 34, -1.42* |
| 81.3 | A | 15, -0.28 | 30, -0.20 | 34, -1.59 |
| 84.3 | A | 10, -0.22 | 12, -0.08 | 51, -2.52 |
| 85.6 | A | 14, -0.28 | 18, -0.13 | 43, -2.34 |
| 88.0 | A | 12, -0.27 | 28, -0.20 | 43, -2.10 |
| 89.9 | A | 10, -0.22 | 35, -0.26 | 36, -2.06 |
| 92.2 | A | 12, -0.26 | 27, -0.21 | 44, -2.34 |
| 94.3 | A | 15, -0.37 | 38, -0.29 | 33, -1.87 |
| 97.9 | A | 22, -0.50 | 36, -0.30 | 28, -1.64 |
| 98.5 | A | 38, -0.92 | 29, -0.24 | 23, -1.32 |
| 101.4 | A | 10, -0.29 | 29, -0.24 | 43, -2.52 |
| 103.6 | A | 23, -0.66 | 36, -0.32 | 29, -1.62* |
| 104.5 | A | 17, -0.48* | 31, -0.29 | 35, -1.48* |
| 104.7 | A | 20, -0.47* | 23, -0.16 | 37, -3.32* |
| 106.6 | A | 32, -0.71 | 11, -0.09 | 36, -2.09 |
| 108.7 | A | 31, -0.75 | 17, -0.15 | 36, -2.21 |
| 110.7 | A | 25, -0.71 | 32, -0.29 | 30, -1.95 |
| 114.5 | A | 15, -0.48 | 29, -0.28 | 38, -2.41* |
| 114.8 | A | 18, -0.53* | 20, -0.18 | 42, -3.13* |
| 116.0 | A | 42, -1.19 | 13, -0.13 | 33, -2.32 |
| 116.7 | A | 44, -1.06 | 12, -0.11 | 30, -1.94 |
| 119.3 | A | 39, -0.93 | 20, -0.20 | 28, -1.85 |
| 122.7 | A | 53, -1.45 | 10, -0.10 | 27, -2.00 |
| 124.2 | A | 48, -1.35 | 9, -0.09 | 31, -2.42* |
| 125.5 | A | 24, -0.74 | 9, -0.10 | 46, -3.21* |
| 128.6 | A | 40, -1.19 | 13, -0.14 | 35, -2.69 |
| 130.5 | A | 46, -1.36 | 10, -0.11 | 33, -2.54 |
| 134.7 | A | 56, -1.73 | 5, -0.05 | 29, -2.49* |
| 135.5 | A | 45, -1.32 | 6, -0.06 | 37, -2.72* |
| 139.3 | A | 43, -1.34 | 6, -0.07 | 39, -3.08 |
| 142.0 | A | 44, -1.46 | 7, -0.08 | 38, -3.35 |
| 145.7 | A | 44, -1.47 | 3, -0.04 | 42, -3.63 |
| 149.4 | A | 46, -1.54 | 3, -0.04 | 39, -3.43 |
| 158.0 | A | 28, -1.00 | 2, -0.02 | 63, -5.38 |
| 158.5 | A | 14, -0.49 | 2, -0.03 | 76, -7.20 |
| 161.4 | A | 13, -0.42 | 1, -0.02 | 79, -6.90 |
| 162.5 | A | 13, -0.42 | 1, -0.02 | 78, -7.00 |
| 164.9 | A | 7, -0.23 | 2, -0.03 | 82, -7.58 |
| 169.0 | A | 9, -0.31 | 2, -0.03 | 82, -7.77 |
| 176.6 | A | 3, -0.12 | 1, -0.02 | 91, -9.13 |
| 179.4 | A | 3, -0.10 | 1, -0.02 | 91, -9.34 |
| 182.4 | A | 2, -0.08 | 1, -0.01 | 89, -9.36 |
| 188.6 | A | 2, -0.06 | 1, -0.02 | 89, -9.68 |
| 194.8 | A | 1, -0.02 | 1, -0.01 | 95, -10.59 |
| 198.3 | A | 0, -0.02 | 1, -0.01 | 95, -10.75 |
| 229.1 | A | 1, -0.07 | 1, -0.01 | 91, -12.05 |
| 231.0 | A | 1, -0.07 | 1, -0.02 | 92, -12.15 |
| 260.9 | A | 0, -0.03 | 0, 0.00 | 86, -12.95 |
| 262.5 | A | 0, -0.02 | 0, -0.01 | 85, -12.90* |
| 263.4 | A | 0, -0.02 | 0, 0.00 | 87, -13.86* |
| 264.2 | A | 0, -0.01 | 0, 0.00 | 90, -13.56* |
| 265.9 | A | 0, -0.01 | 0, 0.00 | 93, -13.76 |
| 267.8 | A | 0, -0.02 | 0, -0.01 | 99, -15.13 |
| 275.5 | A | 0, 0.00 | 0, 0.00 | 92, -14.57 |
| 279.0 | A | 0, 0.00 | 0, 0.00 | 92, -14.75 |
| 282.9 | A | 0, -0.01 | 0, 0.00 | 93, -15.04 |
| 284.7 | A | 0, -0.01 | 0, 0.00 | 93, -15.16 |
| 310.1 | A | 0, -0.01 | 0, 0.00 | 87, -15.66 |
| 311.6 | A | 0, -0.01 | 0, 0.00 | 87, -15.72 |
| 314.0 | A | 0, -0.01 | 0, 0.00 | 87, -15.85 |
| 315.2 | A | 0, -0.01 | 0, 0.00 | 87, -15.88 |
| 322.9 | A | 0, -0.01 | 0, 0.00 | 87, -16.27 |
| 325.5 | A | 0, -0.01 | 0, 0.00 | 87, -16.36 |
| 330.5 | A | 0, -0.01 | 0, 0.00 | 89, -16.97 |
| 334.3 | A | 0, -0.01 | 0, 0.00 | 89, -17.24 |
| 348.4 | A | 0, -0.01 | 0, 0.00 | 85, -17.13 |
| 350.0 | A | 0, 0.00 | 0, 0.00 | 86, -17.39 |
| 353.0 | A | 0, 0.00 | 0, 0.00 | 84, -17.27 |
| 354.0 | A | 0, 0.00 | 0, 0.00 | 84, -17.32 |
| 381.7 | A | 0, -0.01 | 0, 0.00 | 77, -17.18 |
| 383.2 | A | 0, -0.01 | 0, 0.00 | 77, -17.23 |
| 384.4 | A | 0, -0.01 | 0, 0.00 | 77, -17.17 |
| 385.8 | A | 0, -0.01 | 0, 0.00 | 78, -17.40 |
| 398.8 | A | 0, 0.00 | 0, 0.00 | 89, -20.55 |
| 401.0 | A | 0, 0.00 | 0, 0.00 | 89, -20.67 |
| 401.5 | A | 0, 0.00 | 0, 0.00 | 89, -20.67 |
| 402.0 | A | 0, 0.00 | 0, 0.00 | 90, -20.77 |
| 415.4 | A | 0, -0.01 | 0, 0.00 | 64, -15.87 |
| 415.8 | A | 0, -0.01 | 0, 0.00 | 65, -16.01 |
| 430.2 | A | 0, 0.00 | 0, 0.00 | 93, -22.92 |
| 439.9 | A | 0, -0.01 | 0, 0.00 | 96, -24.33 |
| 464.9 | A | 0, 0.00 | 0, 0.00 | 50, -13.11 |
| 466.6 | A | 0, 0.00 | 0, 0.00 | 50, -13.27 |
| 473.7 | A | 0, 0.00 | 0, 0.00 | 66, -18.08 |
| 476.3 | A | 0, 0.00 | 0, 0.00 | 67, -18.45 |
| 478.7 | A | 0, -0.01 | 0, 0.00 | 67, -18.69 |
| 480.1 | A | 0, -0.01 | 0, 0.00 | 66, -18.37 |
| 491.9 | A | 0, -0.01 | 0, 0.00 | 60, -17.12 |
| 494.1 | A | 0, -0.01 | 0, 0.00 | 62, -17.61 |
| 499.9 | A | 0, -0.01 | 0, 0.00 | 61, -17.80 |
| 501.8 | A | 0, -0.02 | 0, 0.00 | 63, -18.35 |
| 533.5 | A | 0, 0.00 | 0, 0.00 | 78, -23.57 |
| 535.0 | A | 0, 0.00 | 0, 0.00 | 86, -27.07 |
| 536.2 | A | 0, 0.00 | 0, 0.00 | 87, -27.19 |
| 548.4 | A | 0, -0.01 | 0, 0.00 | 76, -24.37 |
| 556.8 | A | 0, 0.00 | 0, 0.00 | 64, -21.49 |
| 558.6 | A | 0, 0.00 | 0, 0.00 | 66, -22.02 |
| 565.7 | A | 0, 0.00 | 0, 0.00 | 85, -27.78 |
| 566.5 | A | 0, 0.00 | 0, 0.00 | 85, -27.87 |
| 568.8 | A | 0, 0.00 | 0, 0.00 | 84, -27.27 |
| 569.0 | A | 0, 0.00 | 0, 0.00 | 84, -27.20 |
| 588.8 | A | 0, -0.01 | 0, 0.00 | 77, -26.38 |
| 590.6 | A | 0, -0.01 | 0, 0.00 | 77, -26.34 |
| 591.5 | A | 0, -0.01 | 0, 0.00 | 77, -26.61 |
| 592.7 | A | 0, 0.00 | 0, 0.00 | 77, -26.64 |
| 640.3 | A | 0, 0.00 | 0, 0.00 | 62, -22.65 |
| 641.9 | A | 0, 0.00 | 0, 0.00 | 62, -22.64 |
| 677.3 | A | 0, 0.00 | 0, 0.00 | 53, -20.54 |
| 679.1 | A | 0, 0.00 | 0, 0.00 | 53, -20.78 |
| 682.2 | A | 0, 0.00 | 0, 0.00 | 54, -21.07 |
| 683.1 | A | 0, 0.00 | 0, 0.00 | 54, -21.07 |
| 754.9 | A | 0, 0.00 | 0, 0.00 | 44, -18.99 |
| 756.0 | A | 0, -0.01 | 0, 0.00 | 45, -19.17 |
| 758.3 | A | 0, 0.00 | 0, 0.00 | 45, -19.39 |
| 759.5 | A | 0, 0.00 | 0, 0.00 | 45, -19.44 |
| 791.2 | A | 0, 0.00 | 0, 0.00 | 39, -16.84 |
| 795.8 | A | 0, -0.01 | 0, 0.00 | 40, -17.51 |
| 851.9 | A | 0, 0.00 | 0, 0.00 | 89, -43.08 |
| 856.6 | A | 0, 0.00 | 0, 0.00 | 89, -43.20 |
| 907.3 | A | 0, 0.00 | 0, 0.00 | 83, -42.80 |
| 911.4 | A | 0, 0.00 | 0, 0.00 | 83, -42.79 |
| 917.3 | A | 0, 0.00 | 0, 0.00 | 82, -42.90 |
| 920.6 | A | 0, 0.00 | 0, 0.00 | 82, -42.84 |
| 961.2 | A | 0, 0.00 | 0, 0.00 | 84, -46.44 |
| 965.9 | A | 0, 0.00 | 0, 0.00 | 84, -46.67 |
| 967.6 | A | 0, -0.01 | 0, 0.00 | 85, -46.87 |
| 969.9 | A | 0, 0.00 | 0, 0.00 | 85, -47.08 |
| 981.8 | A | 0, 0.00 | 0, 0.00 | 89, -50.56 |
| 995.8 | A | 0, 0.00 | 0, 0.00 | 95, -54.42 |
| 1066.9 | A | 0, 0.00 | 0, 0.00 | 77, -45.88 |
| 1085.3 | A | 0, 0.00 | 0, 0.00 | 76, -45.97 |
| 1088.2 | A | 0, 0.00 | 0, 0.00 | 77, -46.49 |
| 1089.7 | A | 0, 0.00 | 0, 0.00 | 76, -46.10 |
| 1094.2 | A | 0, 0.00 | 0, 0.00 | 75, -46.01 |
| 1102.2 | A | 0, 0.00 | 0, 0.00 | 70, -42.83 |
| 1117.0 | A | 0, 0.00 | 0, 0.00 | 73, -45.46 |
| 1121.4 | A | 0, 0.00 | 0, 0.00 | 73, -45.71 |
| 1122.5 | A | 0, 0.00 | 0, 0.00 | 73, -45.84 |
| 1124.0 | A | 0, 0.00 | 0, 0.00 | 73, -45.78 |
| 1138.5 | A | 0, 0.00 | 0, 0.00 | 70, -44.74 |
| 1141.6 | A | 0, 0.00 | 0, 0.00 | 70, -44.87 |
| 1240.3 | A | 0, 0.00 | 0, 0.00 | 54, -37.80 |
| 1249.2 | A | 0, 0.00 | 0, 0.00 | 54, -37.98 |
| 1253.0 | A | 0, 0.00 | 0, 0.00 | 54, -37.94 |
| 1256.5 | A | 0, 0.00 | 0, 0.00 | 54, -38.06 |
| 1258.0 | A | 0, 0.00 | 0, 0.00 | 54, -38.33 |
| 1262.2 | A | 0, 0.00 | 0, 0.00 | 53, -37.74 |
| 1264.7 | A | 0, 0.00 | 0, 0.00 | 54, -38.47 |
| 1267.4 | A | 0, 0.00 | 0, 0.00 | 53, -37.94 |
| 1269.8 | A | 0, 0.00 | 0, 0.00 | 53, -37.76 |
| 1273.8 | A | 0, 0.00 | 0, 0.00 | 53, -38.02 |
| 1275.5 | A | 0, 0.00 | 0, 0.00 | 53, -38.01 |
| 1284.2 | A | 0, 0.00 | 0, 0.00 | 53, -38.33 |

For a small change of mass, or a mode that the element dominates, and unless the mode mixes with a near one of its own symmetry, a shift is close to ω[√(1 − s(1 − m/m′)) − 1], where m and m′ are the two masses and s is the element's share of the kinetic energy. That is exact for a diatomic molecule, and for any mode to first order in the change of mass. For the mode at 996 cm⁻¹ (A) with ¹⁸O that is 995.8 × [√(1 − 0.950 × 0.1111) − 1] = -54.03 cm⁻¹, against -54.42 from the whole matrix. The shifts are harmonic, and leave out the change of volume and the disorder of a mixture of isotopes.

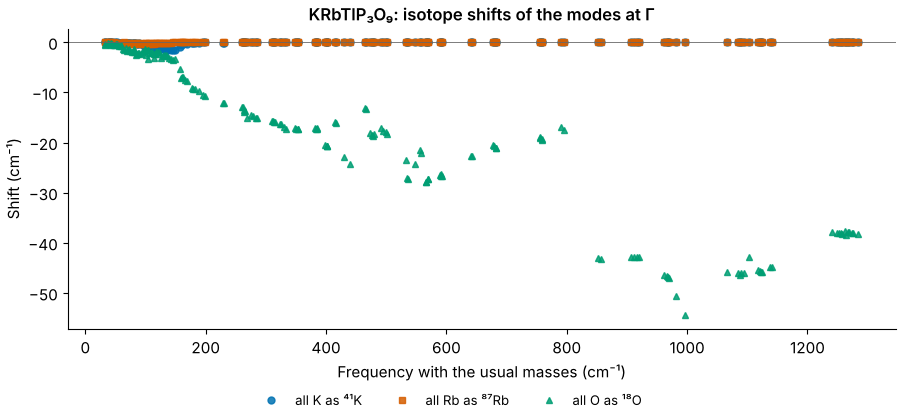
How far each real mode at Γ of ordering F1-287 (P1) moves when all atoms of one element are given another isotope's mass.

### Ordering F1-2576 (P1)

It stands for 14% of the polymorph at 300 K. Its modes are its own, so what follows isn't averaged with other orderings.

The modes are from r²SCAN+rVV10, in our DFT code.

Changing an isotope changes the masses and leaves the force constants alone, so the shifts show which atoms each line belongs to. The dynamical matrix was built again from the force constants that were calculated for the vibrations at Γ, with each of the elements below in turn given another mass, and modes were paired by the overlap of their eigenvectors. A star marks a pair whose squared overlap is under 0.7, where the new mass mixes neighbouring modes and the shift means little. The masses are physical constants.

| Element | Usual mass (amu) | Substituted mass (amu) |
| --- | --- | --- |
| Rb | 85.468 | 86.909 |
| K | 39.098 | 40.962 |
| O | 15.999 | 17.999 |

| cm⁻¹ | Symmetry | Rb's share (%), and shift with ⁸⁷Rb (cm⁻¹) | K's share (%), and shift with ⁴¹K (cm⁻¹) | O's share (%), and shift with ¹⁸O (cm⁻¹) |
| --- | --- | --- | --- | --- |
| 31.2 | A | 8, -0.02 | 1, 0.00 | 23, -0.45 |
| 36.9 | A | 4, -0.01 | 1, -0.01 | 13, -0.32 |
| 38.7 | A | 7, -0.02 | 3, -0.02 | 12, -0.33 |
| 39.0 | A | 5, -0.02 | 4, -0.04 | 10, -0.24 |
| 40.4 | A | 17, -0.06 | 2, -0.02 | 17, -0.41 |
| 42.2 | A | 3, -0.01 | 3, -0.03 | 7, -0.21 |
| 43.5 | A | 9, -0.03 | 3, -0.03 | 10, -0.27 |
| 44.5 | A | 13, -0.05 | 5, -0.06 | 23, -0.63 |
| 47.5 | A | 16, -0.06 | 6, -0.06 | 18, -0.51 |
| 49.9 | A | 11, -0.05 | 4, -0.04 | 12, -0.38 |
| 53.4 | A | 8, -0.04 | 3, -0.03 | 10, -0.37 |
| 54.2 | A | 12, -0.05 | 5, -0.06 | 15, -0.50 |
| 54.8 | A | 14, -0.06 | 7, -0.09 | 16, -0.52 |
| 57.0 | A | 10, -0.05 | 11, -0.15 | 23, -0.74 |
| 59.2 | A | 27, -0.14 | 8, -0.12 | 29, -1.04 |
| 61.8 | A | 36, -0.19 | 5, -0.08 | 32, -1.20 |
| 62.6 | A | 33, -0.17 | 5, -0.08 | 31, -1.19 |
| 65.7 | A | 40, -0.22 | 10, -0.15 | 29, -1.15 |
| 68.7 | A | 31, -0.18 | 6, -0.10 | 35, -1.49 |
| 70.5 | A | 5, -0.03 | 9, -0.16 | 54, -2.28 |
| 72.9 | A | 30, -0.19 | 10, -0.17 | 35, -1.64 |
| 73.7 | A | 31, -0.20 | 12, -0.21 | 36, -1.63 |
| 76.4 | A | 16, -0.10 | 7, -0.13 | 45, -2.09 |
| 77.9 | A | 17, -0.11 | 8, -0.14 | 48, -2.24 |
| 80.4 | A | 38, -0.26 | 7, -0.14 | 37, -1.98 |
| 83.1 | A | 29, -0.19 | 7, -0.15 | 45, -2.05 |
| 84.2 | A | 51, -0.36 | 9, -0.19 | 27, -1.40 |
| 85.5 | A | 38, -0.26 | 14, -0.29 | 30, -1.56 |
| 87.5 | A | 29, -0.21 | 19, -0.41 | 31, -1.62 |
| 89.2 | A | 30, -0.22 | 18, -0.38 | 39, -2.08 |
| 91.5 | A | 32, -0.25 | 27, -0.59 | 27, -1.59 |
| 93.6 | A | 52, -0.40 | 17, -0.42 | 22, -1.27 |
| 95.5 | A | 25, -0.20 | 23, -0.53 | 35, -2.13 |
| 97.3 | A | 15, -0.13 | 27, -0.93* | 40, -2.64* |
| 97.4 | A | 22, -0.19 | 26, -0.30* | 36, -1.96* |
| 98.5 | A | 31, -0.24 | 19, -0.44 | 34, -1.57 |
| 101.9 | A | 45, -0.38 | 12, -0.30 | 30, -1.72 |
| 105.3 | A | 24, -0.21 | 23, -0.53 | 35, -2.27 |
| 105.5 | A | 15, -0.12 | 39, -0.98 | 31, -1.86 |
| 107.4 | A | 24, -0.21 | 26, -0.71 | 33, -2.04 |
| 110.5 | A | 28, -0.26 | 12, -0.36 | 41, -2.61 |
| 111.9 | A | 20, -0.18 | 34, -0.85 | 31, -2.00 |
| 112.7 | A | 12, -0.11 | 49, -1.19 | 25, -1.58 |
| 119.0 | A | 27, -0.27 | 14, -0.41 | 41, -2.85 |
| 121.7 | A | 16, -0.16 | 44, -1.32 | 29, -2.29 |
| 122.6 | A | 15, -0.16 | 37, -1.23 | 34, -2.49* |
| 123.6 | A | 10, -0.09 | 48, -1.25 | 33, -2.19 |
| 123.9 | A | 9, -0.09 | 36, -0.94 | 39, -2.85 |
| 127.0 | A | 13, -0.14 | 50, -1.45 | 27, -2.02 |
| 128.1 | A | 16, -0.17 | 39, -1.17 | 31, -2.33 |
| 130.8 | A | 11, -0.12 | 44, -1.18 | 32, -2.43 |
| 133.4 | A | 5, -0.05 | 55, -1.67 | 30, -2.50 |
| 135.6 | A | 8, -0.09 | 37, -1.09 | 40, -2.90 |
| 137.2 | A | 5, -0.06 | 47, -1.45 | 37, -3.05 |
| 139.4 | A | 7, -0.08 | 40, -1.26 | 39, -3.14 |
| 142.7 | A | 7, -0.09 | 53, -1.72 | 31, -2.32* |
| 144.0 | A | 11, -0.13 | 24, -0.71 | 52, -4.37* |
| 154.4 | A | 3, -0.03 | 20, -0.66 | 68, -5.85 |
| 158.4 | A | 3, -0.04 | 4, -0.14 | 83, -7.43 |
| 161.4 | A | 2, -0.02 | 12, -0.43 | 79, -7.25 |
| 163.2 | A | 3, -0.03 | 4, -0.14 | 86, -7.82 |
| 165.5 | A | 2, -0.03 | 9, -0.32 | 81, -7.63 |
| 170.6 | A | 5, -0.07 | 4, -0.16 | 83, -8.05 |
| 178.0 | A | 1, -0.02 | 1, -0.05 | 91, -9.29 |
| 183.7 | A | 2, -0.03 | 1, -0.03 | 89, -9.33 |
| 183.8 | A | 2, -0.02 | 1, -0.03 | 91, -9.68 |
| 186.4 | A | 1, -0.02 | 2, -0.07 | 90, -9.60 |
| 190.3 | A | 1, -0.01 | 1, -0.04 | 94, -10.26 |
| 195.6 | A | 1, -0.01 | 0, -0.01 | 96, -10.73 |
| 230.2 | A | 1, -0.01 | 1, -0.07 | 92, -12.18 |
| 230.6 | A | 1, -0.02 | 1, -0.06 | 92, -12.16 |
| 260.3 | A | 0, 0.00 | 0, -0.03 | 86, -12.85* |
| 260.7 | A | 0, -0.01 | 0, -0.01 | 89, -13.66* |
| 263.6 | A | 0, 0.00 | 0, -0.01 | 87, -13.35 |
| 265.6 | A | 0, 0.00 | 0, -0.01 | 95, -14.20 |
| 266.1 | A | 0, -0.01 | 0, -0.01 | 87, -13.81* |
| 267.7 | A | 0, -0.01 | 0, -0.01 | 97, -14.26* |
| 275.0 | A | 0, 0.00 | 0, 0.00 | 92, -14.61 |
| 278.1 | A | 0, 0.00 | 0, -0.02 | 92, -14.65 |
| 282.6 | A | 0, 0.00 | 0, -0.01 | 93, -15.02 |
| 284.1 | A | 0, 0.00 | 0, -0.01 | 93, -15.10 |
| 309.9 | A | 0, 0.00 | 0, 0.00 | 88, -15.69 |
| 311.3 | A | 0, 0.00 | 0, 0.00 | 87, -15.68 |
| 314.0 | A | 0, 0.00 | 0, -0.01 | 87, -15.81 |
| 315.8 | A | 0, 0.00 | 0, -0.01 | 88, -16.00 |
| 322.2 | A | 0, 0.00 | 0, -0.01 | 87, -16.26 |
| 325.8 | A | 0, 0.00 | 0, -0.01 | 86, -16.32 |
| 330.5 | A | 0, 0.00 | 0, -0.01 | 89, -16.96 |
| 333.9 | A | 0, 0.00 | 0, -0.01 | 89, -17.22 |
| 348.2 | A | 0, 0.00 | 0, -0.01 | 85, -17.25 |
| 349.2 | A | 0, 0.00 | 0, 0.00 | 85, -17.25 |
| 352.9 | A | 0, 0.00 | 0, -0.01 | 84, -17.20 |
| 355.2 | A | 0, 0.00 | 0, 0.00 | 84, -17.42 |
| 382.5 | A | 0, 0.00 | 0, -0.01 | 77, -17.15 |
| 383.2 | A | 0, 0.00 | 0, -0.01 | 77, -17.25 |
| 384.3 | A | 0, 0.00 | 0, -0.01 | 77, -17.25 |
| 385.1 | A | 0, 0.00 | 0, -0.01 | 77, -17.30 |
| 398.2 | A | 0, 0.00 | 0, 0.00 | 88, -20.28 |
| 398.8 | A | 0, 0.00 | 0, 0.00 | 88, -20.34 |
| 402.7 | A | 0, 0.00 | 0, 0.00 | 90, -20.93 |
| 403.8 | A | 0, 0.00 | 0, 0.00 | 90, -20.96 |
| 415.6 | A | 0, 0.00 | 0, -0.01 | 65, -15.90 |
| 416.0 | A | 0, 0.00 | 0, -0.01 | 65, -15.97 |
| 429.5 | A | 0, 0.00 | 0, 0.00 | 93, -23.04 |
| 440.1 | A | 0, 0.00 | 0, 0.00 | 97, -24.47 |
| 464.8 | A | 0, 0.00 | 0, 0.00 | 50, -13.23 |
| 466.5 | A | 0, 0.00 | 0, 0.00 | 50, -13.16 |
| 474.2 | A | 0, 0.00 | 0, -0.01 | 66, -18.15 |
| 475.1 | A | 0, 0.00 | 0, 0.00 | 66, -18.21 |
| 478.8 | A | 0, 0.00 | 0, -0.01 | 67, -18.56 |
| 479.8 | A | 0, 0.00 | 0, -0.01 | 67, -18.53 |
| 491.6 | A | 0, 0.00 | 0, -0.01 | 61, -17.30 |
| 492.7 | A | 0, 0.00 | 0, -0.01 | 61, -17.31 |
| 500.1 | A | 0, 0.00 | 0, -0.01 | 62, -17.97 |
| 502.3 | A | 0, 0.00 | 0, -0.03 | 62, -18.16 |
| 533.5 | A | 0, 0.00 | 0, 0.00 | 78, -23.30* |
| 535.6 | A | 0, 0.00 | 0, 0.00 | 86, -27.21 |
| 537.0 | A | 0, 0.00 | 0, 0.00 | 87, -27.48* |
| 548.6 | A | 0, 0.00 | 0, -0.01 | 76, -24.34 |
| 556.9 | A | 0, 0.00 | 0, 0.00 | 63, -21.10 |
| 558.6 | A | 0, 0.00 | 0, 0.00 | 66, -21.90 |
| 566.1 | A | 0, 0.00 | 0, 0.00 | 84, -27.32 |
| 566.7 | A | 0, 0.00 | 0, 0.00 | 85, -27.68 |
| 567.8 | A | 0, 0.00 | 0, 0.00 | 85, -27.84 |
| 569.2 | A | 0, 0.00 | 0, 0.00 | 85, -27.77 |
| 588.7 | A | 0, 0.00 | 0, -0.01 | 77, -26.29 |
| 589.6 | A | 0, 0.00 | 0, 0.00 | 77, -26.42 |
| 591.7 | A | 0, 0.00 | 0, -0.01 | 77, -26.55 |
| 592.3 | A | 0, 0.00 | 0, -0.01 | 77, -26.64 |
| 640.3 | A | 0, 0.00 | 0, 0.00 | 62, -22.60 |
| 641.2 | A | 0, 0.00 | 0, 0.00 | 62, -22.61 |
| 678.3 | A | 0, 0.00 | 0, 0.00 | 53, -20.75 |
| 679.1 | A | 0, 0.00 | 0, 0.00 | 53, -20.76 |
| 682.0 | A | 0, 0.00 | 0, 0.00 | 54, -21.01 |
| 682.4 | A | 0, 0.00 | 0, 0.00 | 54, -21.10 |
| 755.0 | A | 0, 0.00 | 0, 0.00 | 45, -19.10 |
| 756.0 | A | 0, 0.00 | 0, 0.00 | 45, -19.16 |
| 757.5 | A | 0, 0.00 | 0, 0.00 | 45, -19.23 |
| 758.6 | A | 0, 0.00 | 0, 0.00 | 45, -19.21 |
| 791.1 | A | 0, 0.00 | 0, 0.00 | 39, -16.87 |
| 795.8 | A | 0, 0.00 | 0, -0.01 | 40, -17.48 |
| 851.8 | A | 0, 0.00 | 0, 0.00 | 89, -43.08 |
| 858.2 | A | 0, 0.00 | 0, 0.00 | 89, -43.23 |
| 908.9 | A | 0, 0.00 | 0, 0.00 | 83, -42.86 |
| 910.1 | A | 0, 0.00 | 0, 0.00 | 83, -42.74 |
| 918.2 | A | 0, 0.00 | 0, -0.01 | 82, -42.77 |
| 922.9 | A | 0, 0.00 | 0, 0.00 | 82, -43.16 |
| 962.1 | A | 0, 0.00 | 0, 0.00 | 84, -46.49 |
| 962.9 | A | 0, 0.00 | 0, 0.00 | 85, -46.52 |
| 967.2 | A | 0, 0.00 | 0, 0.00 | 85, -46.91 |
| 971.4 | A | 0, 0.00 | 0, 0.00 | 85, -47.11 |
| 980.4 | A | 0, 0.00 | 0, 0.00 | 89, -50.51 |
| 995.5 | A | 0, 0.00 | 0, 0.00 | 95, -54.39 |
| 1067.1 | A | 0, 0.00 | 0, 0.00 | 77, -45.79 |
| 1084.9 | A | 0, 0.00 | 0, 0.00 | 76, -46.03 |
| 1087.0 | A | 0, 0.00 | 0, 0.00 | 77, -46.46 |
| 1091.6 | A | 0, 0.00 | 0, 0.00 | 76, -46.08 |
| 1093.8 | A | 0, 0.00 | 0, 0.00 | 75, -45.96 |
| 1102.3 | A | 0, 0.00 | 0, 0.00 | 70, -42.89 |
| 1116.9 | A | 0, 0.00 | 0, 0.00 | 73, -45.45 |
| 1120.8 | A | 0, 0.00 | 0, 0.00 | 73, -45.79 |
| 1123.0 | A | 0, 0.00 | 0, 0.00 | 73, -45.73 |
| 1123.7 | A | 0, 0.00 | 0, 0.00 | 73, -45.83 |
| 1137.1 | A | 0, 0.00 | 0, 0.00 | 70, -44.66 |
| 1142.2 | A | 0, 0.00 | 0, 0.00 | 70, -44.98 |
| 1242.2 | A | 0, 0.00 | 0, 0.00 | 54, -38.02 |
| 1249.9 | A | 0, 0.00 | 0, 0.00 | 54, -37.74 |
| 1253.1 | A | 0, 0.00 | 0, 0.00 | 54, -38.05 |
| 1256.1 | A | 0, 0.00 | 0, 0.00 | 54, -38.12 |
| 1257.1 | A | 0, 0.00 | 0, 0.00 | 54, -38.09 |
| 1260.1 | A | 0, 0.00 | 0, 0.00 | 54, -37.94 |
| 1264.6 | A | 0, 0.00 | 0, 0.00 | 54, -38.55 |
| 1269.3 | A | 0, 0.00 | 0, 0.00 | 53, -37.71 |
| 1270.6 | A | 0, 0.00 | 0, 0.00 | 53, -37.77 |
| 1273.5 | A | 0, 0.00 | 0, 0.00 | 53, -37.87 |
| 1273.8 | A | 0, 0.00 | 0, 0.00 | 54, -38.31 |
| 1280.5 | A | 0, 0.00 | 0, 0.00 | 53, -38.24 |

For a small change of mass, or a mode that the element dominates, and unless the mode mixes with a near one of its own symmetry, a shift is close to ω[√(1 − s(1 − m/m′)) − 1], where m and m′ are the two masses and s is the element's share of the kinetic energy. That is exact for a diatomic molecule, and for any mode to first order in the change of mass. For the mode at 996 cm⁻¹ (A) with ¹⁸O that is 995.5 × [√(1 − 0.949 × 0.1111) − 1] = -53.98 cm⁻¹, against -54.39 from the whole matrix. The shifts are harmonic, and leave out the change of volume and the disorder of a mixture of isotopes.

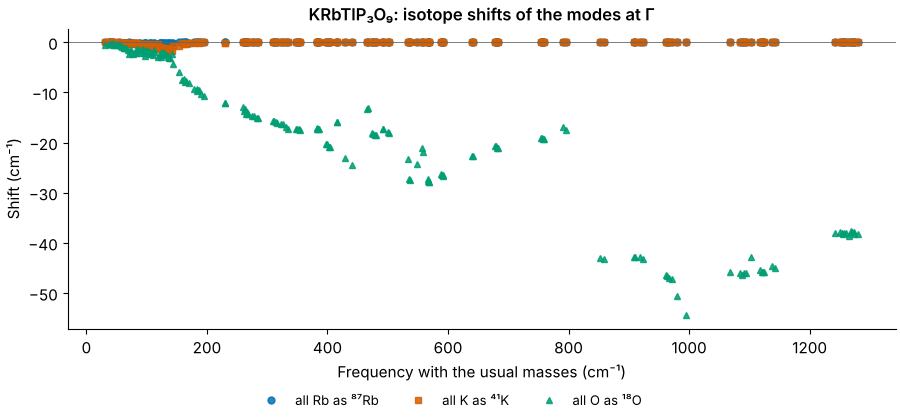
How far each real mode at Γ of ordering F1-2576 (P1) moves when all atoms of one element are given another isotope's mass.
